# Simulated properties of Sr2Eu2MnMo12Pb7O36, polymorph F4

The nominal charges in Sr2Eu2MnMo12Pb7O36 are Sr +2, Eu +2, Mn +2, Mo +4, Pb +2 and O -2. A structure search gave the polymorphs and their orderings their names. “The learned potential” is the interatomic potential of that search. PET-MAD and PET-OMat are open learned potentials, and are named wherever they're used. Our DFT code, like VASP, is a plane-wave DFT code. These logs supplement a report on the compound, whose other calculations supply the inputs that aren't derived here.

S629, an ordered state of polymorph F4, as partly relaxed in r²SCAN+rVV10 with no U, in fractional coordinates:
Imm2; a 7.941, b 7.955, c 23.896, α 90.0, β 90.0, γ 90.0
Sr 2b 0.500 0.000 0.499
Sr 2a 0.500 0.500 0.331
Eu 2a 0.500 0.500 0.498
Eu 2b 0.500 0.000 0.326
Mn 2b 0.000 0.500 0.498
Mo 8e 0.254 0.252 0.416
Mo 8e 0.749 0.752 0.081
Mo 8e 0.751 0.749 0.250
Pb 2b 0.000 0.500 0.164
Pb 2a 0.000 0.000 0.161
Pb 2b 0.000 0.500 0.343
Pb 2a 0.000 0.000 0.335
Pb 2a 0.000 0.000 0.498
Pb 2b 0.500 0.000 0.157
Pb 2a 0.500 0.500 0.163
O 4c 0.700 0.500 0.081
O 4c 0.204 0.000 0.417
O 4d 0.000 0.247 0.245
O 4d 0.000 0.300 0.092
O 4c 0.307 0.500 0.415
O 4c 0.253 0.500 0.250
O 8e 0.293 0.252 0.499
O 8e 0.229 0.748 0.333
O 4d 0.500 0.816 0.065
O 4d 0.000 0.314 0.431
O 4c 0.744 0.000 0.252
O 4c 0.808 0.000 0.083
O 8e 0.724 0.247 0.166
O 4d 0.500 0.803 0.404
O 4d 0.500 0.750 0.258
Sr has 12 O at 2.53–3.09 Å; Eu has 6 or 8 O at 2.43–2.63 Å; Mn has 4 O at 2.18 Å; Mo has 6 O at 1.98–2.10 Å; Pb has 4 to 12 O at 2.35–3.12 Å (uncounted ones from 2.87).
By those neighbours, the Sr polyhedra share corners with one another and form chains; no two Eu share an anion; no two Mn share an anion; the Mo polyhedra share corners with one another and form a three-dimensional network; the Pb polyhedra share corners and edges with one another and form a three-dimensional network. All the bonds between cations and anions together form a three-dimensional network.

A calculation below may use another cell or other axes, or relax the structure again.

## Magnetism of Sr2Eu2MnMo12Pb7O36, polymorph F4

These runs look for the magnetic ground state. They fix a Hubbard U, try several fillings of the open shells, and go on to compare spin orders where there are any to compare.

Starting structure, polymorph F4 (state F4-956), from a relaxation in r²SCAN+rVV10 that didn't meet its tolerances
atoms  volume (Å³ an atom)
60     12.593

Our DFT code, linear response in r²SCAN+U, polymorph F4, in a first state, with U in = Eu 4.0 eV, Mn 4.0 eV, Mo 4.0 eV, cell repeated 1×1×1
Crystal: 60 atoms, lattice volume = 755.589 Å³
Mn (atom 36 and its equivalents): n₀ = 5.1575, χ₀ = -0.0422 eV⁻¹, χ = -0.0375 eV⁻¹, U = 3.006 eV
Mo (atom 39 and its equivalents): n₀ = 4.1623, χ₀ = -0.4805 eV⁻¹, χ = -0.1657 eV⁻¹, U = 3.885 eV
Mo (atom 40 and its equivalents): n₀ = 4.0959, χ₀ = -0.3496 eV⁻¹, χ = -0.1657 eV⁻¹, U = 3.167 eV
Mo (atom 41 and its equivalents): n₀ = 4.1659, χ₀ = -0.5849 eV⁻¹, χ = -0.1709 eV⁻¹, U = 4.032 eV
Mo (atom 42 and its equivalents): n₀ = 4.1230, χ₀ = -0.3936 eV⁻¹, χ = -0.1709 eV⁻¹, U = 3.272 eV
Mo (atom 43 and its equivalents): n₀ = 4.1085, χ₀ = -0.3708 eV⁻¹, χ = -0.1682 eV⁻¹, U = 3.208 eV
Mo (atom 44 and its equivalents): n₀ = 4.1002, χ₀ = -0.3401 eV⁻¹, χ = -0.1654 eV⁻¹, U = 3.098 eV
Eu (atom 51 and its equivalents): n₀ = 6.8552, χ₀ = -1.1007 eV⁻¹, χ = -0.1254 eV⁻¹, U = 7.011 eV
(the other sites' lines are left out, though they count in each element's mean)

Our DFT code, linear response in r²SCAN+U, polymorph F4, in the lowest state of an earlier search, with U in = Eu 7.18 eV, Mn 3.01 eV, Mo 3.44 eV, cell repeated 1×1×1
Crystal: 60 atoms, lattice volume = 755.589 Å³
Mn (atom 36 and its equivalents): n₀ = 5.1707, χ₀ = -0.0485 eV⁻¹, χ = -0.0420 eV⁻¹, U = 3.196 eV
Mo (atom 39 and its equivalents): n₀ = 4.1732, χ₀ = -0.4964 eV⁻¹, χ = -0.1679 eV⁻¹, U = 3.878 eV
Mo (atom 40 and its equivalents): n₀ = 4.1141, χ₀ = -0.3510 eV⁻¹, χ = -0.1661 eV⁻¹, U = 3.161 eV
Mo (atom 41 and its equivalents): n₀ = 4.1232, χ₀ = -0.4862 eV⁻¹, χ = -0.1713 eV⁻¹, U = 3.734 eV
Mo (atom 42 and its equivalents): n₀ = 4.1382, χ₀ = -0.3894 eV⁻¹, χ = -0.1710 eV⁻¹, U = 3.255 eV
Mo (atom 43 and its equivalents): n₀ = 4.1172, χ₀ = -0.3629 eV⁻¹, χ = -0.1675 eV⁻¹, U = 3.199 eV
Mo (atom 44 and its equivalents): n₀ = 4.1234, χ₀ = -0.3516 eV⁻¹, χ = -0.1674 eV⁻¹, U = 3.118 eV
Mo (atom 45 and its equivalents): n₀ = 4.1349, χ₀ = -0.3751 eV⁻¹, χ = -0.1706 eV⁻¹, U = 3.176 eV
Mo (atom 46 and its equivalents): n₀ = 4.1819, χ₀ = -0.5034 eV⁻¹, χ = -0.1680 eV⁻¹, U = 3.900 eV
Mo (atom 47 and its equivalents): n₀ = 4.1284, χ₀ = -0.3774 eV⁻¹, χ = -0.1692 eV⁻¹, U = 3.242 eV
Mo (atom 48 and its equivalents): n₀ = 4.1142, χ₀ = -0.3554 eV⁻¹, χ = -0.1663 eV⁻¹, U = 3.189 eV
Mo (atom 49 and its equivalents): n₀ = 4.1358, χ₀ = -0.3949 eV⁻¹, χ = -0.1708 eV⁻¹, U = 3.291 eV
Mo (atom 50 and its equivalents): n₀ = 4.1632, χ₀ = -0.5103 eV⁻¹, χ = -0.1691 eV⁻¹, U = 3.890 eV
Eu (atom 51 and its equivalents): n₀ = 6.9920, χ₀ = -0.0269 eV⁻¹, χ = -0.0218 eV⁻¹, U = 8.570 eV
Eu (atom 52 and its equivalents): n₀ = 6.9887, χ₀ = -0.0308 eV⁻¹, χ = -0.0244 eV⁻¹, U = 8.527 eV

Our DFT code, linear response in r²SCAN+U, polymorph F4, in the lowest state of the search below, with U in = Eu 8.55 eV, Mn 3.2 eV, Mo 3.42 eV, cell repeated 1×1×1
Crystal: 60 atoms, lattice volume = 755.589 Å³
Mn (atom 36 and its equivalents): n₀ = 5.1671, χ₀ = -0.0471 eV⁻¹, χ = -0.0410 eV⁻¹, U = 3.176 eV
Mo (atom 39 and its equivalents): n₀ = 4.0979, χ₀ = -0.4490 eV⁻¹, χ = -0.1706 eV⁻¹, U = 3.603 eV
Mo (atom 40 and its equivalents): n₀ = 4.1173, χ₀ = -0.3511 eV⁻¹, χ = -0.1665 eV⁻¹, U = 3.145 eV
Mo (atom 41 and its equivalents): n₀ = 4.1100, χ₀ = -0.4313 eV⁻¹, χ = -0.1687 eV⁻¹, U = 3.580 eV
Mo (atom 42 and its equivalents): n₀ = 4.1274, χ₀ = -0.3856 eV⁻¹, χ = -0.1702 eV⁻¹, U = 3.268 eV
Mo (atom 43 and its equivalents): n₀ = 4.1056, χ₀ = -0.3570 eV⁻¹, χ = -0.1666 eV⁻¹, U = 3.191 eV
Mo (atom 44 and its equivalents): n₀ = 4.1168, χ₀ = -0.3524 eV⁻¹, χ = -0.1670 eV⁻¹, U = 3.140 eV
Mo (atom 45 and its equivalents): n₀ = 4.2702, χ₀ = -0.4469 eV⁻¹, χ = -0.1644 eV⁻¹, U = 3.731 eV
Mo (atom 46 and its equivalents): n₀ = 4.1363, χ₀ = -0.5060 eV⁻¹, χ = -0.1741 eV⁻¹, U = 3.688 eV
Mo (atom 47 and its equivalents): n₀ = 4.1682, χ₀ = -0.4058 eV⁻¹, χ = -0.1712 eV⁻¹, U = 3.321 eV
Mo (atom 48 and its equivalents): n₀ = 4.1071, χ₀ = -0.3465 eV⁻¹, χ = -0.1654 eV⁻¹, U = 3.151 eV
Mo (atom 49 and its equivalents): n₀ = 4.1312, χ₀ = -0.3843 eV⁻¹, χ = -0.1697 eV⁻¹, U = 3.275 eV
Mo (atom 50 and its equivalents): n₀ = 4.0916, χ₀ = -0.4441 eV⁻¹, χ = -0.1704 eV⁻¹, U = 3.588 eV
Eu (atom 51 and its equivalents): n₀ = 7.0012, χ₀ = -0.0119 eV⁻¹, χ = -0.0109 eV⁻¹, U = 7.752 eV
Eu (atom 52 and its equivalents): n₀ = 6.9987, χ₀ = -0.0144 eV⁻¹, χ = -0.0129 eV⁻¹, U = 7.984 eV



Occupation-matrix control in r²SCAN+U, polymorph F4, Mn with 5 electrons: 5 of 5 starts converged (the shell has 1 high-spin filling), and the lowest 5 are listed
start                        above lowest (eV an ion)  gap (eV)  moments (μB)
↑ z2 xz yz x2-y2 xy, ↓ none  0.0000                    0.00      Mn +4.22 Mo |m| 1.03 to 1.18 Eu +6.78,+6.78
↑ z2 xz x2-y2 xy, ↓ x2-y2    0.0000                    0.00      Mn +4.22 Mo |m| 1.02 to 1.18 Eu +6.78,+6.78
↑ z2 yz x2-y2 xy, ↓ x2-y2    0.0000                    0.00      Mn +4.22 Mo |m| 1.03 to 1.18 Eu +6.78,+6.78
↑ z2 x2-y2 xy, ↓ z2 x2-y2    2.5400                    0.00      Mn +0.88 Mo |m| 1.03 to 1.18 Eu +6.78,+6.78
↑ z2 x2-y2 xy, ↓ x2-y2 xy    2.5400                    0.00      Mn +0.88 Mo |m| 1.03 to 1.18 Eu +6.78,+6.78

Occupation-matrix control in r²SCAN+U, polymorph F4, Mo with 2 electrons: 12 of 12 starts converged (the shell has 10 high-spin fillings), and the lowest 10 are listed
start               above lowest (eV an ion)  gap (eV)  moments (μB)
↑ z2 xy, ↓ none     0.0000                    0.00      Mn +4.22 Mo |m| 1.01 to 1.38 Eu +6.78,+6.78
↑ xz yz, ↓ none     0.0012                    0.14      Mn +4.22 Mo |m| 0.99 to 1.25 Eu +6.78,+6.78
↑ z2 x2-y2, ↓ none  0.0016                    0.00      Mn +4.22 Mo |m| 1.02 to 1.20 Eu +6.78,+6.78
↑ xz x2-y2, ↓ none  0.0021                    0.00      Mn +4.22 Mo |m| 1.03 to 1.23 Eu +6.78,+6.78
↑ yz x2-y2, ↓ none  0.0021                    0.00      Mn +4.22 Mo |m| 1.03 to 1.23 Eu +6.78,+6.78
↑ xz xy, ↓ none     0.0033                    0.00      Mn +4.22 Mo |m| 1.03 to 1.18 Eu +6.78,+6.78
↑ yz xy, ↓ none     0.0033                    0.00      Mn +4.22 Mo |m| 1.03 to 1.18 Eu +6.78,+6.78
↑ z2 xz, ↓ none     0.0033                    0.00      Mn +4.22 Mo |m| 1.03 to 1.18 Eu +6.78,+6.78
↑ x2-y2 xy, ↓ none  0.0050                    0.00      O |m| 0.00 to 0.10 Mn +4.22 Mo |m| 1.04 to 1.20 Eu +6.78,+6.78
↑ z2 yz, ↓ none     0.0125                    0.00      Mn +4.22 Mo |m| 0.99 to 1.25 Eu +6.78,+6.78

Occupation-matrix control in r²SCAN+U, polymorph F4, Eu with 7 electrons: 1 of 1 starts converged (its two orbital bases give 1 distinct high-spin filling), and the lowest 1 are listed
start                                              above lowest (eV an ion)  gap (eV)  moments (μB)
↑ x3 y3 z3 x(y2-z2) y(z2-x2) z(x2-y2) xyz, ↓ none  0.0000                    0.00      Mn +4.22 Mo |m| 1.03 to 1.18 Eu +6.78,+6.78

U-ramping in r²SCAN+U, polymorph F4
share of U  E (eV)         gap (eV)
0           -192125.87736  0.0
0.1         -192121.49008  0.0
0.2         -192117.1737   0.0
0.4         -192108.89368  0.0
0.6         -192098.41964  0.0
0.8         -192091.0268   0.0
1           -192083.93508  0.0

The routes to the ground state at that U, polymorph F4. Each is named for its start, which the run is free to leave. The fillings tried have the nominal charge's count of electrons, or one within an electron of it. Where none of them beat the state that the search began with, an element's lowest filling is that state's
route                          E (eV)         gap (eV)  moments (μB)
lowest of all                  -192087.73181  0.0       Mn +4.22 Mo |m| 1.01 to 1.38 Eu +6.78,+6.78
each element's lowest filling  -192087.7318   0.0       Mn +4.22 Mo |m| 1.01 to 1.38 Eu +6.78,+6.78
Our code's search              -192087.69243  0.0       Mn +4.22 Mo |m| 1.03 to 1.18 Eu +6.78,+6.78
U-ramping                      -192083.93508  0.0       Mn +4.22 Mo |m| 0.90 to 1.31 Eu -0.97,-6.78

Unlike fillings after relaxation of the cell and atoms in r²SCAN+U+D4, polymorph F4. The spin orders are calculated on filling 2
state      atoms  volume (Å³ an atom)  space group  E (eV)         gap (eV)  moments (μB)
filling 1  60     12.952               P1           -192096.21711  0.0       Mn +4.26 Mo |m| 0.97 to 1.44 Eu +6.80,+6.81
filling 2  60     12.98                P1           -192096.29826  0.505     Mn +4.26 Mo |m| 0.66 to 1.65 Eu +6.80,+6.81
filling 3  60     12.875               P1           -192092.71235  0.864     Mn +4.26 Mo |m| 0.00 to 1.11 Eu +6.80,+6.82

The same in HSE06+D4, polymorph F4
state      E (eV)         gap (eV)  moments (μB)
filling 2  -191845.89902  0.253     O |m| 0.01 to 0.11 Mn +4.25 Mo |m| 0.61 to 1.58 Eu +6.77,+6.76
filling 1  -191845.77748  0.0       O |m| 0.01 to 0.10 Mn +4.25 Mo |m| 0.92 to 1.34 Eu +6.76,+6.76
filling 3  -191844.4187   0.778     Mn +4.24 Mo |m| 0.02 to 1.00 Eu +6.77,+6.78

The primitive cell to which the supercells and wavevectors below refer, and its spins, polymorph F4
a =  -0.0147  -8.0680  -0.0028  (Å; length 8.068)
b =  -8.0226  -0.0147  -0.0152  (Å; length 8.023)
c =   0.0171  -0.0041 -12.0318  (Å; length 12.032)
element  fractional position   moment (μB)
Mn       0.9971 0.5023 0.6664  +4.26
Mo       0.7537 0.7457 0.1688  +1.09
Mo       0.7455 0.2536 0.5055  +1.12
Mo       0.7512 0.2509 0.1705  +1.16
Mo       0.7526 0.7501 0.8330  +1.14
Mo       0.7458 0.7505 0.5048  +1.14
Mo       0.7531 0.2507 0.8307  +1.12
Mo       0.2473 0.2515 0.8326  +1.15
Mo       0.2457 0.2533 0.1705  +1.09
Mo       0.2529 0.2533 0.5037  +1.11
Mo       0.2514 0.7495 0.5055  +1.09
Mo       0.2466 0.7490 0.8363  +1.65
Mo       0.2482 0.7486 0.1697  +0.66
Eu       0.4947 0.0039 0.3264  +6.80
Eu       0.5009 0.4993 0.3247  +6.81

Collinear spin orders in r²SCAN+U, polymorph F4: the lowest 14 of 31, each against parallel spins in its own supercell (rows of the matrix on the primitive cell)
supercell    spins            above parallel (meV a primitive cell)  gap (eV)
100/010/001  ddddddduuuuuuuu  -312.323                               0.84
100/010/001  udddddduuuuuudu  -309.226                               0.84
100/010/001  udddddduuuuuuuu  -307.263                               0.84
100/010/001  duuuuuudddddduu  -303.289                               0.84
100/010/001  udddddduuuuuuud  -299.857                               0.84
100/010/001  uduuududduuuduu  -270.017                               1.07
100/010/001  uududdddudddudd  -234.062                               0.79
100/010/001  duuudduuuuddudd  -222.183                               0.67
100/010/001  dduduududuuuddd  -212.980                               0.75
100/010/001  dduudduddduuuuu  -203.815                               0.59
100/010/001  dddduudddduuddu  -199.061                               0.66
100/010/001  dudduuduuuddddu  -198.058                               0.60
100/010/001  uduudduddduuudu  -195.919                               0.60
100/010/001  uuuududuudddudu  -193.827                               0.77

The order that is called the lowest from here on, polymorph F4
ddddddduuuuuuuu in 100/010/001

Orders of polymorph F4 that are left out of that ranking and of the fit
supercell    spins            above parallel (meV a primitive cell)  why
100/010/001  uddudddduduuuud  -146.647                               A shell's filling changed, in it or in its cell's parallel start.

Heisenberg fit, E = −Σ J s·s′ over pairs of unit spins within 7.0 Å, polymorph F4: 31 orders, rms energy 191.280 meV, rms miss of an order that is left out 41.960 meV
pair   distance (Å)  pairs a cell  J (meV)         error (meV)
Eu–Eu  3.97–4.05     2             not determined
Eu–Mn  5.74–5.78     2             not determined
Eu–Mn  6.98–6.98     1             not determined
Eu–Mo  3.39–3.58     16            -0.814          0.795
Eu–Mo  6.54–6.73     38            not determined
Eu–Mo  6.74–6.79     10            not determined
Mn–Mo  3.44–3.49     8             -3.460          2.166
Mn–Mo  6.59–6.73     24            not determined
Mo–Mo  3.91–4.09     36            1.290           0.499
Mo–Mo  5.59–5.78     72            -2.413          0.287
Mo–Mo  6.89–7.00     39            -0.298          0.281

Our DFT code, HSE06, polymorph F4, the lowest order, run in supercell 100/010/001
Crystal: 60 atoms, lattice volume = 778.773 Å³
Magnetization: 9.0000 μB (280.0000 up, 271.0000 down)
Absolute magnetization: 41.9609 μB (∫|ρ↑−ρ↓|, with the PAW one-centre terms)
E sigma→0 (E₀):  -191831.382612 eV

Our DFT code, HSE06, polymorph F4, a rival (udddddduuuuuudu in 100/010/001), run in supercell 100/010/001
Crystal: 60 atoms, lattice volume = 778.773 Å³
Magnetization: 5.0000 μB (278.0000 up, 273.0000 down)
Absolute magnetization: 41.9419 μB (∫|ρ↑−ρ↓|, with the PAW one-centre terms)
E sigma→0 (E₀):  -191831.383809 eV

No Monte Carlo for polymorph F4, as the fit doesn't determine the couplings: the nearest pair's is undetermined, or its error is over half of the largest
range of the orders' energies, a spin, over k_B (K): 242

The lowest order after its own relaxation in r²SCAN+U+D4, polymorph F4
state         atoms  volume (Å³ an atom)  space group  E (eV)         gap (eV)  moments (μB)
lowest order  60     12.928               P1           -192096.64302  0.843     Mn -4.25 Mo |m| 0.59 to 1.63 Eu +6.79,+6.82



Our DFT code, the lowest of the runs with spin–orbit coupling, polymorph F4. Fully relativistic potentials give this energy a zero of its own.
r²SCAN+U gives a shell that isn't half full too little orbital moment, in an f shell by several times, so its orbital and total moments here are unreliable
Magnetization: |M| = 8.9522 μB,  M = (+6.3341, -6.3262, -0.0013) μB
E sigma→0 (E₀):  -191737.957875 eV
--- Hubbard shell moments (per corrected site; Tr N in electrons; μ in μ_B) ---
  shell 0 (Mn): Tr N=5.1730  μ_S=(-3.3740, +3.3722, -0.0070)  μ_L=(-0.0005, +0.0007, +0.0002)  μ=(-3.3745, +3.3729, -0.0069)
  shell 1 (Mo): Tr N=4.0985  μ_S=(-1.2556, +1.2554, -0.0045)  μ_L=(+0.0686, -0.0781, +0.0049)  μ=(-1.1870, +1.1773, +0.0004)
  shell 2 (Mo): Tr N=4.1075  μ_S=(-1.2553, +1.2567, -0.0024)  μ_L=(+0.0253, -0.0856, -0.0035)  μ=(-1.2300, +1.1711, -0.0060)
  shell 3 (Mo): Tr N=4.1175  μ_S=(-1.2576, +1.2552, -0.0024)  μ_L=(+0.0692, -0.0152, +0.0018)  μ=(-1.1884, +1.2399, -0.0006)
  shell 4 (Mo): Tr N=4.0973  μ_S=(-1.2807, +1.2812, -0.0009)  μ_L=(+0.0198, -0.0824, +0.0063)  μ=(-1.2608, +1.1988, +0.0054)
  (the other shells' lines are left out)

Our DFT code, high-frequency dielectric response in HSE06, polymorph F4
The run left the spins that it started with, so it sets no share of exact exchange, and the final method is HSE06+D4.

### Limits

An order is the lowest only among the collinear ones that were tried, and on the one state of the open shells that they started from. Any temperature is for classical spins with fitted couplings. For an open f shell that isn't half filled, those leave out the shell's large anisotropy, and the temperature is no prediction.

## Vibrations at the zone centre, in DFT: polymorph F4 of Sr2Eu2MnMo12Pb7O36

The state of this polymorph that was run is S629.

### The relaxed cell

A calculation with spin can converge on a state that isn't the lowest. With a U, here 8.55 eV on Eu, 3.2 eV on Mn and 3.42 eV on Mo, several fillings of a partly filled shell can each be self-consistent too. So a single point in r²SCAN+rVV10+U came before the relaxation, on a coarse k-mesh and with scf.lower_state_search set to standard. At that setting our DFT code can try other magnetic orders of the same cell and keep a lower one. It doesn't always try any, and no setting proves that a state is the lowest.

That run ended at an energy of -446.7957 eV, with a net moment of 5.00 μB in its cell. It left the order that it started from, going from opposed moments (1 Mn, 8 Mo and 2 Eu up, 4 Mo down) to opposed moments (1 Mn, 6 Mo and 1 Eu up, 6 Mo and 1 Eu down). The relaxed cell has a net moment of 5.00 μB, with opposed moments (1 Mn, 6 Mo and 1 Eu up, 6 Mo and 1 Eu down). The table has each atom that was given a starting moment or ended either run with at least 0.3 μB. These moments needn't add up to the cell's.

| Atom | Start (μB) | After the single point (μB) | Relaxed (μB) |
|---|---:|---:|---:|
| Mn1 | 4.41 | 4.46 | 4.46 |
| Mo1 | 1.47 | -1.29 | -1.26 |
| Mo2 | 1.57 | -1.31 | -1.26 |
| Mo3 | 1.47 | 1.29 | 1.27 |
| Mo4 | 1.57 | 1.30 | 1.29 |
| Mo5 | -0.45 | 1.19 | 1.24 |
| Mo6 | 1.47 | 1.29 | 1.27 |
| Mo7 | -0.45 | -1.21 | -1.27 |
| Mo8 | 1.47 | -1.29 | -1.27 |
| Mo9 | 1.57 | 1.31 | 1.26 |
| Mo10 | -0.45 | -1.19 | -1.24 |
| Mo11 | 1.57 | -1.30 | -1.28 |
| Mo12 | -0.45 | 1.21 | 1.27 |
| Eu1 | 6.25 | -6.86 | -6.88 |
| Eu2 | 6.25 | 6.85 | 6.87 |

Frequencies are curvatures of the energy at its minimum, and a low one moves a lot with a small error in the structure. So the cell and the atoms were relaxed again with the settings that give the forces: r²SCAN+rVV10 with a Hubbard U of 8.55 eV on Eu, 3.2 eV on Mn and 3.42 eV on Mo in our DFT code, with projector-augmented waves up to 594 eV and a mesh of 4×4×3 k-points through Γ. All the runs here are without spin–orbit coupling. Our DFT code's steps follow, between which the energy can also shift slightly as the basis follows the cell. The aim was forces under 0.004 eV/Å and stresses under 0.01 GPa.

| Step | Energy above the lowest (meV/atom) | Largest force component (eV/Å) | Pressure (GPa) |
| --- | --- | --- | --- |
| 1 | 22.541 | 1.9256 | 3.547 |
| 2 | 8.192 | 0.5596 | -3.743 |
| 3 | 1.370 | 0.3311 | 0.102 |
| 4 | 0.652 | 0.2522 | 0.167 |
| 5 | 0.151 | 0.0675 | 0.013 |
| 6 | 0.038 | 0.0328 | 0.001 |
| 7 | 0.006 | 0.0210 | -0.004 |
| 8 | 0.001 | 0.0068 | 0.002 |
| 9 | 0.000 | 0.0032 | 0.001 |

The volume went from 12.580 to 12.812 Å³ per atom. The total energy at rest is -7.4692 eV per atom, which compares only with runs of the same build and settings and the same U. The space group is P1 and the point group 1. The gap on this mesh is 1.11 eV. The primitive cell that it returned, averaged over that symmetry, has these vectors, as rows in Å. They fix the Cartesian axes x, y and z of every tensor below:

```
 -7.9439   -0.0048   -0.0010
  0.0048    8.0869    0.0009
  3.9680   -4.0424  -11.9666
```

| Atom | Fractional coordinates in the primitive cell | Moment (μB) |
| --- | --- | --- |
| O1 | 0.21407 0.42271 0.83763 | 0.01 |
| O2 | 0.37842 0.57820 0.16644 | -0.01 |
| O3 | 0.76158 -0.00686 0.52016 | 0.03 |
| O4 | 0.91409 0.20315 0.81511 | 0.03 |
| O5 | 0.75860 0.52695 0.52040 | -0.03 |
| O6 | 0.90089 0.61207 0.81515 | -0.03 |
| O7 | 0.28752 0.09122 0.17082 | 0.01 |
| O8 | 0.51360 0.24436 0.49709 | 0.01 |
| O9 | 0.20957 0.74703 0.00123 | 0.02 |
| O10 | 0.20970 0.25633 0.00264 | 0.01 |
| O11 | 0.44523 0.41662 0.33357 | 0.00 |
| O12 | 0.45217 0.91678 0.32890 | -0.05 |
| O13 | 0.88391 0.08025 0.17171 | 0.02 |
| O14 | -0.01721 0.25210 0.49584 | -0.01 |
| O15 | 0.44123 0.74607 0.86995 | -0.01 |
| O16 | 0.56137 0.87506 0.13159 | -0.04 |
| O17 | 0.42859 0.12369 0.87017 | 0.03 |
| O18 | 0.57032 0.25671 0.13098 | 0.06 |
| O19 | 0.02579 0.74505 0.50111 | -0.02 |
| O20 | 0.11840 0.91186 0.83419 | 0.03 |
| O21 | 0.87515 0.41460 0.32894 | 0.04 |
| O22 | 0.88891 0.91588 0.33350 | 0.00 |
| O23 | 0.11920 0.08264 0.67005 | 0.01 |
| O24 | 0.12448 0.58704 0.67397 | 0.02 |
| O25 | 0.47452 0.75555 0.50029 | 0.00 |
| O26 | 0.71600 0.92249 0.83469 | 0.00 |
| O27 | 0.08787 0.39084 0.18792 | 0.04 |
| O28 | 0.23971 0.47310 0.47862 | -0.02 |
| O29 | 0.09985 0.79705 0.18719 | -0.06 |
| O30 | 0.23901 1.00601 0.47894 | 0.00 |
| O31 | 0.62347 0.41466 0.83741 | -0.01 |
| O32 | 0.78806 0.58799 0.16592 | 0.00 |
| O33 | 0.54937 0.08574 0.67404 | -0.02 |
| O34 | 0.55063 0.58814 0.67011 | -0.01 |
| O35 | 0.79284 0.74696 0.00250 | 0.01 |
| O36 | 0.79225 0.25446 0.00115 | 0.01 |
| Mn1 | 0.50126 -0.00064 0.00289 | 4.46 |
| Sr1 | 0.00305 0.50328 0.00604 | 0.00 |
| Sr2 | 0.16840 0.16752 0.33535 | 0.00 |
| Mo1 | 0.33291 0.83598 0.16584 | -1.26 |
| Mo2 | 0.17133 0.67029 0.83864 | -1.26 |
| Mo3 | 0.33192 0.32949 0.16600 | 1.27 |
| Mo4 | 0.17274 0.16691 0.83869 | 1.29 |
| Mo5 | 0.99924 0.50014 0.50212 | 1.24 |
| Mo6 | 0.83343 0.33005 0.16590 | 1.27 |
| Mo7 | 1.00086 -0.00026 0.50117 | -1.27 |
| Mo8 | 0.83396 0.83648 0.16574 | -1.27 |
| Mo9 | 0.66732 0.16809 0.83849 | 1.26 |
| Mo10 | 0.50286 0.00196 0.50220 | -1.24 |
| Mo11 | 0.66572 0.67178 0.83874 | -1.28 |
| Mo12 | 0.50025 0.50150 0.50128 | 1.27 |
| Eu1 | 0.00182 0.00255 0.00355 | -6.88 |
| Eu2 | 0.17074 0.67210 0.34225 | 6.87 |
| Pb1 | 0.83617 0.33605 0.67193 | 0.00 |
| Pb2 | 0.84009 0.84010 0.68038 | 0.00 |
| Pb3 | 0.66496 0.16462 0.32903 | 0.00 |
| Pb4 | 0.66643 0.66604 0.33240 | 0.00 |
| Pb5 | 0.50398 0.50164 0.00805 | 0.00 |
| Pb6 | 0.33489 0.83525 0.67048 | 0.00 |
| Pb7 | 0.33628 0.33633 0.67250 | 0.00 |

The spins are collinear and not all parallel, with 5.0 μB in the cell: opposed moments (1 Mn, 6 Mo and 1 Eu up, 6 Mo and 1 Eu down), reached from a start in another order; the magnetic calculations found this polymorph's lowest order in another arrangement of its atoms, so it isn't used here.

The U is the same as in the magnetic calculations, where it is calculated by linear response but marked as unsettled. A U belongs to its program's projectors, so this one is our DFT code's alone.

The tensors are averaged over the crystal's symmetry without its spins, which this order may break slightly.

### Displaced cells and force constants

Each atom that symmetry doesn't relate to an earlier one was moved by 0.015 Å, in as many directions as its site's symmetry needs, and in both senses unless symmetry turns one into the other. That takes 360 cells, where there would be 360 without symmetry. Our DFT code returned these energies in eV (at zero smearing) and forces along x, y and z in eV/Å, with the shifts in Å:

```
at rest; energy -448.149255
O1 -0.00003 -0.00041 0.00007
O2 0.00071 0.00038 -0.00025
O3 -0.00068 0.00141 -0.00117
O4 0.00027 -0.00096 0.00056
O5 0.00093 0.00056 0.00028
O6 0.00054 -0.00061 0.00092
O7 -0.00002 -0.00072 -0.00074
O8 -0.00063 0.00003 -0.00034
O9 0.00051 -0.00007 -0.00001
O10 -0.00009 0.00025 -0.00106
O11 -0.00022 0.00077 -0.00057
O12 0.00057 0.00011 -0.00033
O13 0.00008 0.00030 -0.00029
O14 -0.00036 -0.00030 -0.00025
O15 -0.00017 -0.00200 0.00057
O16 -0.00037 -0.00087 -0.00072
O17 -0.00029 -0.00209 0.00041
O18 -0.00092 -0.00014 0.00095
O19 0.00114 -0.00027 -0.00066
O20 -0.00055 -0.00012 -0.00018
O21 0.00025 0.00009 -0.00183
O22 -0.00001 0.00007 -0.00019
O23 -0.00031 0.00027 0.00063
O24 -0.00052 0.00040 -0.00031
O25 -0.00036 -0.00084 -0.00046
O26 0.00031 0.00056 -0.00067
O27 -0.00048 0.00029 0.00058
O28 0.00042 0.00007 0.00011
O29 0.00106 -0.00003 -0.00008
O30 -0.00113 0.00009 -0.00004
O31 0.00045 -0.00053 0.00027
O32 0.00024 0.00068 -0.00022
O33 0.00020 0.00000 0.00053
O34 0.00057 -0.00032 -0.00031
O35 0.00063 -0.00016 -0.00011
O36 0.00065 -0.00073 -0.00104
Mn1 0.00029 0.00119 -0.00099
Sr1 -0.00010 -0.00053 0.00117
Sr2 0.00002 -0.00048 0.00054
Mo1 -0.00068 0.00134 0.00090
Mo2 -0.00153 0.00250 -0.00024
Mo3 0.00064 -0.00212 0.00104
Mo4 0.00001 0.00325 0.00084
Mo5 0.00029 -0.00015 -0.00065
Mo6 0.00008 -0.00024 0.00133
Mo7 0.00089 -0.00187 0.00045
Mo8 -0.00141 0.00099 0.00074
Mo9 -0.00172 0.00022 0.00068
Mo10 0.00124 0.00020 -0.00010
Mo11 0.00160 0.00207 -0.00101
Mo12 -0.00140 -0.00120 0.00070
Eu1 -0.00033 -0.00010 0.00044
Eu2 -0.00004 0.00008 -0.00017
Pb1 -0.00021 -0.00107 -0.00015
Pb2 0.00036 0.00028 0.00063
Pb3 -0.00049 0.00011 0.00028
Pb4 0.00035 -0.00023 0.00002
Pb5 -0.00066 -0.00061 0.00021
Pb6 0.00018 0.00137 0.00007
Pb7 0.00020 -0.00018 -0.00088

O1 moved by -0.01500 -0.00001 0.00000; energy -448.148751
O1 0.06735 0.00224 0.00153
O2 0.00510 0.00054 -0.00216
O3 -0.00102 0.00159 -0.00259
O4 -0.01226 0.01189 -0.00210
O5 0.00094 0.00027 -0.00127
O6 -0.01267 -0.01106 -0.00104
O7 0.00005 -0.00162 0.00014
O8 -0.00614 -0.00025 0.00065
O9 0.00065 -0.00847 0.00793
O10 0.00067 0.00371 0.00446
O11 -0.00020 0.00072 0.00047
O12 0.00104 -0.00004 0.00199
O13 -0.00054 0.00045 -0.00005
O14 0.00182 0.00009 0.00001
O15 -0.00061 0.00207 0.00036
O16 0.00136 0.00065 -0.00146
O17 0.00195 -0.00490 0.00033
O18 -0.00047 -0.00230 -0.00002
O19 0.00176 -0.00031 -0.00119
O20 0.01071 -0.00375 0.00014
O21 0.00025 -0.00018 -0.00252
O22 0.00011 0.00067 -0.00106
O23 0.00256 0.00079 -0.00356
O24 0.00344 -0.00132 -0.00550
O25 -0.00074 -0.00089 -0.00085
O26 -0.00168 -0.00017 -0.00058
O27 -0.00146 0.00026 0.00131
O28 0.00069 0.00227 0.00158
O29 -0.00037 0.00002 0.00119
O30 -0.00098 -0.00216 0.00132
O31 -0.00843 -0.00138 0.00034
O32 -0.00820 0.00247 -0.00950
O33 -0.00230 -0.00244 -0.00043
O34 -0.00243 0.00206 -0.00199
O35 -0.00124 0.00053 0.00164
O36 -0.00156 -0.00161 -0.00035
Mn1 -0.00067 0.00145 -0.00083
Sr1 0.00847 -0.00110 -0.00757
Sr2 0.00030 -0.00042 -0.00072
Mo1 -0.00286 0.00146 -0.00334
Mo2 -0.03428 0.00455 0.00016
Mo3 -0.00092 -0.00036 -0.00272
Mo4 -0.02970 0.00356 0.00269
Mo5 -0.00222 -0.00128 0.00178
Mo6 0.00237 0.00261 0.00156
Mo7 -0.00148 -0.00116 0.00304
Mo8 0.00034 -0.00393 0.00045
Mo9 0.00603 0.00553 -0.00009
Mo10 0.00434 0.00200 -0.00040
Mo11 0.01195 -0.00069 -0.00249
Mo12 0.00167 -0.00253 0.00069
Eu1 0.00167 0.00027 -0.00141
Eu2 0.00057 -0.00003 -0.00014
Pb1 0.00754 -0.00092 0.01217
Pb2 0.00198 0.00030 0.00396
Pb3 -0.00109 0.00030 0.00029
Pb4 -0.00095 -0.00031 0.00184
Pb5 -0.00678 -0.00130 0.00580
Pb6 -0.00064 0.00159 0.00000
Pb7 -0.00279 -0.00007 -0.00190

O1 moved by 0.01500 0.00001 0.00000; energy -448.148753
O1 -0.06685 -0.00296 -0.00138
O2 -0.00361 0.00023 0.00164
O3 -0.00034 0.00122 0.00026
O4 0.01317 -0.01429 0.00326
O5 0.00092 0.00086 0.00184
O6 0.01406 0.01025 0.00293
O7 -0.00009 0.00015 -0.00161
O8 0.00486 0.00030 -0.00127
O9 0.00027 0.00824 -0.00789
O10 -0.00087 -0.00324 -0.00655
O11 -0.00025 0.00083 -0.00158
O12 0.00012 0.00027 -0.00257
O13 0.00069 0.00016 -0.00052
O14 -0.00252 -0.00068 -0.00049
O15 0.00038 -0.00590 0.00076
O16 -0.00206 -0.00239 0.00002
O17 -0.00245 0.00057 0.00050
O18 -0.00135 0.00200 0.00192
O19 0.00052 -0.00023 -0.00013
O20 -0.01193 0.00347 -0.00055
O21 0.00026 0.00037 -0.00116
O22 -0.00012 -0.00053 0.00067
O23 -0.00316 -0.00024 0.00474
O24 -0.00446 0.00201 0.00468
O25 0.00002 -0.00079 -0.00008
O26 0.00230 0.00127 -0.00076
O27 0.00048 0.00032 -0.00015
O28 0.00015 -0.00209 -0.00133
O29 0.00244 -0.00006 -0.00133
O30 -0.00127 0.00230 -0.00137
O31 0.00908 0.00032 0.00017
O32 0.00860 -0.00109 0.00899
O33 0.00274 0.00242 0.00150
O34 0.00360 -0.00269 0.00136
O35 0.00251 -0.00082 -0.00187
O36 0.00286 0.00013 -0.00175
Mn1 0.00122 0.00094 -0.00116
Sr1 -0.00857 0.00000 0.00995
Sr2 -0.00026 -0.00054 0.00178
Mo1 0.00149 0.00121 0.00506
Mo2 0.03113 0.00007 -0.00056
Mo3 0.00219 -0.00385 0.00475
Mo4 0.02952 0.00356 -0.00093
Mo5 0.00280 0.00093 -0.00303
Mo6 -0.00220 -0.00306 0.00113
Mo7 0.00323 -0.00257 -0.00212
Mo8 -0.00316 0.00587 0.00106
Mo9 -0.00952 -0.00499 0.00146
Mo10 -0.00183 -0.00156 0.00017
Mo11 -0.00884 0.00473 0.00047
Mo12 -0.00446 0.00010 0.00069
Eu1 -0.00227 -0.00046 0.00227
Eu2 -0.00065 0.00018 -0.00020
Pb1 -0.00796 -0.00122 -0.01261
Pb2 -0.00121 0.00028 -0.00269
Pb3 0.00011 -0.00008 0.00026
Pb4 0.00164 -0.00016 -0.00179
Pb5 0.00515 0.00004 -0.00563
Pb6 0.00094 0.00117 0.00016
Pb7 0.00277 -0.00032 0.00054

O1 moved by 0.00001 0.01500 0.00000; energy -448.147059
O1 -0.00439 -0.29292 -0.00136
O2 0.00057 -0.00649 0.00131
O3 -0.00158 0.00174 -0.00164
O4 -0.01134 0.00111 -0.00521
O5 0.00212 -0.00024 0.00022
O6 0.01043 -0.00084 0.00404
O7 -0.00050 0.00722 0.00045
O8 0.00007 0.00039 -0.00202
O9 0.00734 0.01324 -0.02022
O10 -0.00346 0.00523 0.01675
O11 -0.00020 0.00071 0.00364
O12 -0.00124 -0.00047 -0.00875
O13 0.00039 0.00131 -0.00061
O14 -0.00035 -0.00218 -0.00059
O15 -0.01013 0.00312 -0.00144
O16 -0.00400 -0.00053 -0.00069
O17 0.00803 0.00599 0.00450
O18 0.00012 -0.00028 0.00232
O19 0.00092 0.00119 -0.00001
O20 0.00369 0.09371 0.00015
O21 -0.00008 0.00001 0.00204
O22 -0.00010 -0.00031 -0.00274
O23 0.00117 0.00912 -0.02001
O24 -0.00291 0.01639 0.03038
O25 -0.00038 -0.00069 -0.00033
O26 0.00073 0.00450 -0.00082
O27 -0.00169 0.00012 0.00151
O28 -0.00072 -0.00088 0.00019
O29 0.00445 -0.00127 -0.00207
O30 -0.00066 0.00029 -0.00166
O31 0.00153 -0.00382 0.00043
O32 0.00201 -0.00007 0.00200
O33 -0.00090 0.00108 -0.00229
O34 0.00252 -0.00204 0.00381
O35 0.00025 -0.00100 -0.00304
O36 0.00057 -0.00029 0.00093
Mn1 0.00081 -0.00543 -0.00201
Sr1 -0.00027 0.00791 -0.00010
Sr2 -0.00010 -0.00119 0.00121
Mo1 0.00169 0.00197 0.00963
Mo2 0.00171 0.07463 -0.00424
Mo3 0.00026 -0.00348 -0.01091
Mo4 -0.00232 0.06048 0.00633
Mo5 -0.00075 0.00189 -0.00900
Mo6 0.00047 -0.00124 -0.00140
Mo7 0.00229 -0.00125 0.00995
Mo8 -0.00210 0.00235 0.00223
Mo9 -0.00317 -0.00093 0.00077
Mo10 0.00080 -0.00131 0.00191
Mo11 0.00343 0.00354 -0.00236
Mo12 -0.00102 -0.00017 -0.00138
Eu1 -0.00059 -0.00616 0.00006
Eu2 -0.00022 0.00096 0.00002
Pb1 0.00118 0.00800 0.00217
Pb2 -0.00135 -0.00421 -0.00042
Pb3 -0.00020 -0.00135 0.00079
Pb4 0.00097 0.00092 -0.00031
Pb5 -0.00315 0.00609 -0.00494
Pb6 0.00213 -0.00710 -0.00014
Pb7 -0.00279 0.01292 0.00290

O1 moved by -0.00001 -0.01500 0.00000; energy -448.147087
O1 0.00058 0.28909 0.00103
O2 0.00071 0.00746 -0.00177
O3 0.00031 0.00112 -0.00067
O4 0.01199 -0.00283 0.00661
O5 -0.00026 0.00137 0.00035
O6 -0.00937 -0.00065 -0.00224
O7 0.00047 -0.00887 -0.00199
O8 -0.00125 -0.00033 0.00121
O9 -0.00624 -0.01342 0.01917
O10 0.00351 -0.00436 -0.01974
O11 -0.00023 0.00085 -0.00500
O12 0.00240 0.00069 0.00811
O13 -0.00022 -0.00072 0.00003
O14 -0.00041 0.00156 0.00007
O15 0.00954 -0.00716 0.00257
O16 0.00322 -0.00129 -0.00074
O17 -0.00887 -0.01012 -0.00385
O18 -0.00204 0.00011 -0.00045
O19 0.00135 -0.00171 -0.00128
O20 -0.00464 -0.09276 -0.00030
O21 0.00059 0.00018 -0.00565
O22 0.00008 0.00044 0.00245
O23 -0.00185 -0.00865 0.02241
O24 0.00183 -0.01558 -0.03001
O25 -0.00033 -0.00097 -0.00061
O26 -0.00011 -0.00334 -0.00052
O27 0.00082 0.00051 -0.00035
O28 0.00156 0.00095 -0.00001
O29 -0.00230 0.00117 0.00190
O30 -0.00166 -0.00001 0.00156
O31 -0.00044 0.00280 0.00009
O32 -0.00127 0.00137 -0.00209
O33 0.00132 -0.00095 0.00341
O34 -0.00133 0.00129 -0.00440
O35 0.00100 0.00061 0.00275
O36 0.00081 -0.00109 -0.00301
Mn1 -0.00012 0.00788 0.00007
Sr1 0.00025 -0.00900 0.00215
Sr2 0.00014 0.00025 -0.00008
Mo1 -0.00293 0.00079 -0.00756
Mo2 -0.00264 -0.05776 0.00350
Mo3 0.00098 -0.00085 0.01332
Mo4 0.00390 -0.06413 -0.00485
Mo5 0.00136 -0.00211 0.00756
Mo6 -0.00034 0.00065 0.00403
Mo7 -0.00053 -0.00259 -0.00941
Mo8 -0.00075 -0.00017 -0.00078
Mo9 -0.00020 0.00108 0.00065
Mo10 0.00162 0.00158 -0.00205
Mo11 -0.00017 0.00075 0.00037
Mo12 -0.00187 -0.00213 0.00289
Eu1 -0.00021 0.00606 0.00084
Eu2 0.00012 -0.00083 -0.00036
Pb1 -0.00134 -0.01026 -0.00213
Pb2 0.00199 0.00471 0.00176
Pb3 -0.00077 0.00161 -0.00020
Pb4 -0.00023 -0.00142 0.00029
Pb5 0.00141 -0.00734 0.00449
Pb6 -0.00165 0.00982 0.00032
Pb7 0.00265 -0.01339 -0.00396

O1 moved by 0.00450 -0.00458 -0.01356; energy -448.148556
O1 -0.01765 0.08862 0.06722
O2 0.00110 0.00113 -0.00332
O3 0.00018 0.00243 -0.00187
O4 0.00771 -0.00481 0.00816
O5 -0.00003 0.00001 -0.00060
O6 0.00057 0.00190 0.00427
O7 0.00042 -0.00194 -0.00343
O8 0.00398 0.00106 -0.00619
O9 0.00272 0.01603 -0.00487
O10 0.00229 -0.01157 -0.01435
O11 0.00042 0.00027 -0.00624
O12 0.00065 0.00075 -0.00314
O13 -0.00005 0.00022 -0.00151
O14 -0.00265 0.00051 -0.00262
O15 0.00267 -0.00405 0.00408
O16 -0.00045 0.00082 -0.00229
O17 -0.00350 -0.00437 0.00130
O18 -0.00186 -0.00184 -0.00171
O19 0.00079 -0.00162 -0.00252
O20 -0.00443 -0.02569 0.00731
O21 0.00030 -0.00049 -0.00672
O22 -0.00053 0.00104 -0.00352
O23 -0.00228 0.00687 0.00966
O24 -0.00100 -0.02250 -0.01816
O25 0.00016 -0.00051 -0.00178
O26 0.00075 -0.00067 0.00198
O27 0.00033 -0.00032 -0.00132
O28 0.00131 -0.00244 -0.00310
O29 0.00071 0.00071 -0.00170
O30 -0.00195 0.00302 -0.00264
O31 0.00270 0.00093 0.00662
O32 -0.00655 0.00275 -0.01149
O33 0.00395 0.00356 0.00548
O34 0.00375 -0.00435 0.00164
O35 0.00142 0.00167 0.00201
O36 0.00119 -0.00229 0.00033
Mn1 0.00151 0.00314 -0.00239
Sr1 -0.00991 -0.00225 0.00610
Sr2 0.00001 -0.00047 0.00434
Mo1 -0.00049 -0.00001 0.00796
Mo2 0.00674 -0.02070 -0.02325
Mo3 0.00048 -0.00053 0.01318
Mo4 0.00904 -0.01467 -0.03375
Mo5 0.00335 0.00033 0.00771
Mo6 0.00057 0.00330 0.00586
Mo7 0.00306 -0.00296 0.00081
Mo8 -0.00056 -0.00450 0.00341
Mo9 -0.00330 -0.00100 -0.00740
Mo10 -0.00116 -0.00444 0.00230
Mo11 -0.00118 0.00244 -0.00738
Mo12 -0.00478 0.00186 0.00568
Eu1 -0.00255 0.00147 -0.00054
Eu2 0.00010 0.00008 0.00353
Pb1 0.00404 -0.00482 -0.00232
Pb2 0.00135 0.00191 -0.00160
Pb3 -0.00064 0.00024 0.00423
Pb4 -0.00011 -0.00021 0.00424
Pb5 0.00478 -0.00242 0.00157
Pb6 -0.00258 0.00529 -0.00089
Pb7 -0.00495 -0.00599 -0.00643

O1 moved by -0.00450 0.00458 0.01356; energy -448.148548
O1 0.01848 -0.08964 -0.06809
O2 0.00027 -0.00031 0.00284
O3 -0.00152 0.00039 -0.00046
O4 -0.00715 0.00284 -0.00692
O5 0.00189 0.00112 0.00116
O6 0.00029 -0.00320 -0.00249
O7 -0.00045 0.00042 0.00194
O8 -0.00536 -0.00102 0.00561
O9 -0.00177 -0.01613 0.00506
O10 -0.00225 0.01159 0.01154
O11 -0.00086 0.00128 0.00509
O12 0.00052 -0.00053 0.00261
O13 0.00020 0.00038 0.00095
O14 0.00198 -0.00109 0.00213
O15 -0.00289 0.00006 -0.00293
O16 -0.00025 -0.00258 0.00087
O17 0.00296 0.00022 -0.00049
O18 0.00001 0.00158 0.00361
O19 0.00148 0.00108 0.00122
O20 0.00328 0.02542 -0.00756
O21 0.00021 0.00067 0.00306
O22 0.00052 -0.00089 0.00318
O23 0.00165 -0.00648 -0.00809
O24 0.00008 0.02387 0.01781
O25 -0.00088 -0.00118 0.00085
O26 -0.00014 0.00176 -0.00335
O27 -0.00128 0.00090 0.00248
O28 -0.00046 0.00263 0.00335
O29 0.00136 -0.00075 0.00157
O30 -0.00032 -0.00289 0.00262
O31 -0.00177 -0.00199 -0.00608
O32 0.00702 -0.00138 0.01099
O33 -0.00360 -0.00365 -0.00447
O34 -0.00265 0.00377 -0.00239
O35 -0.00014 -0.00196 -0.00216
O36 0.00013 0.00080 -0.00242
Mn1 -0.00092 -0.00070 0.00035
Sr1 0.00973 0.00105 -0.00387
Sr2 0.00004 -0.00048 -0.00330
Mo1 -0.00087 0.00270 -0.00630
Mo2 -0.00963 0.02651 0.02223
Mo3 0.00079 -0.00370 -0.01089
Mo4 -0.00922 0.02085 0.03563
Mo5 -0.00281 -0.00064 -0.00906
Mo6 -0.00042 -0.00375 -0.00319
Mo7 -0.00137 -0.00080 -0.00004
Mo8 -0.00227 0.00645 -0.00196
Mo9 -0.00013 0.00144 0.00885
Mo10 0.00370 0.00492 -0.00254
Mo11 0.00438 0.00167 0.00538
Mo12 0.00200 -0.00432 -0.00425
Eu1 0.00191 -0.00158 0.00135
Eu2 -0.00018 0.00006 -0.00388
Pb1 -0.00441 0.00259 0.00221
Pb2 -0.00058 -0.00134 0.00303
Pb3 -0.00033 -0.00001 -0.00369
Pb4 0.00080 -0.00027 -0.00421
Pb5 -0.00628 0.00112 -0.00147
Pb6 0.00293 -0.00252 0.00114
Pb7 0.00457 0.00557 0.00579

O2 moved by -0.01500 -0.00001 0.00000; energy -448.148680
O1 0.00435 -0.00033 0.00196
O2 0.07603 -0.00106 -0.00737
O3 -0.00031 0.00389 -0.00297
O4 -0.00088 -0.00126 -0.00076
O5 0.00145 -0.00208 -0.00094
O6 -0.00041 -0.00042 0.00021
O7 0.01184 0.00261 -0.00101
O8 -0.00034 0.00079 0.00034
O9 0.00180 -0.00362 -0.00497
O10 0.00027 0.00879 -0.01094
O11 0.00304 0.00363 0.00607
O12 0.00436 -0.00079 0.00355
O13 -0.00224 0.00118 -0.00038
O14 -0.00060 -0.00033 0.00015
O15 0.00018 -0.00039 0.00154
O16 0.00215 0.00220 -0.00066
O17 0.00157 -0.00364 0.00133
O18 -0.00086 -0.00471 0.00116
O19 -0.00334 -0.00082 -0.00213
O20 -0.00074 0.00043 -0.00137
O21 -0.00241 -0.00228 0.00010
O22 -0.00205 0.00259 0.00058
O23 -0.00015 0.00019 -0.00129
O24 -0.00032 0.00061 -0.00165
O25 0.00170 -0.00141 -0.00040
O26 -0.00028 0.00024 -0.00089
O27 -0.01574 0.01260 0.00120
O28 -0.00025 0.00034 0.00127
O29 -0.01204 -0.01341 0.00090
O30 -0.00139 0.00005 0.00099
O31 -0.00787 -0.00188 0.00998
O32 -0.00835 0.00185 -0.00030
O33 0.00026 -0.00073 0.00168
O34 0.00049 -0.00009 0.00139
O35 -0.00183 0.00076 -0.00093
O36 -0.00161 -0.00164 -0.00281
Mn1 -0.00080 0.00124 -0.00118
Sr1 0.00950 0.00019 0.01034
Sr2 0.00137 -0.00060 -0.00216
Mo1 -0.03219 0.00321 -0.00125
Mo2 -0.00345 0.00071 0.00412
Mo3 -0.03258 -0.01052 0.00151
Mo4 -0.00279 0.00372 0.00531
Mo5 0.00281 0.00188 -0.00041
Mo6 0.01161 0.00213 0.00271
Mo7 0.00357 -0.00328 0.00113
Mo8 0.00721 -0.00441 0.00147
Mo9 -0.00004 0.00531 0.00078
Mo10 -0.00115 -0.00076 -0.00217
Mo11 0.00400 -0.00093 -0.00170
Mo12 -0.00304 -0.00034 -0.00315
Eu1 0.00206 -0.00050 0.00267
Eu2 0.00687 0.00037 -0.01046
Pb1 0.00053 -0.00108 -0.00024
Pb2 0.00080 0.00025 0.00205
Pb3 -0.00221 -0.00017 0.00022
Pb4 -0.00440 0.00031 0.00027
Pb5 -0.01213 0.00016 -0.00009
Pb6 -0.00005 0.00145 0.00017
Pb7 -0.00102 -0.00024 -0.00263

O2 moved by 0.01500 0.00001 0.00000; energy -448.148706
O1 -0.00435 -0.00049 -0.00179
O2 -0.07383 0.00171 0.00653
O3 -0.00103 -0.00103 0.00061
O4 0.00140 -0.00069 0.00187
O5 0.00044 0.00317 0.00150
O6 0.00148 -0.00079 0.00164
O7 -0.01201 -0.00404 -0.00045
O8 -0.00092 -0.00071 -0.00100
O9 -0.00080 0.00348 0.00493
O10 -0.00053 -0.00822 0.00873
O11 -0.00349 -0.00198 -0.00703
O12 -0.00320 0.00099 -0.00416
O13 0.00240 -0.00056 -0.00020
O14 -0.00012 -0.00027 -0.00065
O15 -0.00051 -0.00359 -0.00039
O16 -0.00281 -0.00379 -0.00077
O17 -0.00212 -0.00055 -0.00050
O18 -0.00090 0.00425 0.00076
O19 0.00561 0.00027 0.00078
O20 -0.00037 -0.00066 0.00100
O21 0.00293 0.00247 -0.00377
O22 0.00205 -0.00244 -0.00097
O23 -0.00046 0.00034 0.00250
O24 -0.00071 0.00019 0.00102
O25 -0.00241 -0.00029 -0.00055
O26 0.00089 0.00088 -0.00045
O27 0.01509 -0.01243 -0.00007
O28 0.00107 -0.00020 -0.00104
O29 0.01446 0.01380 -0.00109
O30 -0.00088 0.00015 -0.00108
O31 0.00871 0.00082 -0.00936
O32 0.00859 -0.00048 -0.00010
O33 0.00015 0.00072 -0.00061
O34 0.00065 -0.00056 -0.00197
O35 0.00309 -0.00105 0.00072
O36 0.00292 0.00015 0.00074
Mn1 0.00136 0.00113 -0.00081
Sr1 -0.00956 -0.00124 -0.00802
Sr2 -0.00129 -0.00037 0.00324
Mo1 0.03066 -0.00111 0.00304
Mo2 0.00037 0.00425 -0.00455
Mo3 0.03378 0.00671 0.00055
Mo4 0.00278 0.00279 -0.00357
Mo5 -0.00222 -0.00214 -0.00088
Mo6 -0.01152 -0.00252 -0.00004
Mo7 -0.00178 -0.00049 -0.00019
Mo8 -0.01008 0.00629 0.00001
Mo9 -0.00339 -0.00483 0.00056
Mo10 0.00363 0.00113 0.00193
Mo11 -0.00081 0.00504 -0.00036
Mo12 0.00023 -0.00203 0.00448
Eu1 -0.00266 0.00029 -0.00178
Eu2 -0.00689 -0.00021 0.01019
Pb1 -0.00095 -0.00106 -0.00007
Pb2 -0.00009 0.00030 -0.00076
Pb3 0.00117 0.00036 0.00033
Pb4 0.00469 -0.00074 -0.00062
Pb5 0.01025 -0.00136 0.00109
Pb6 0.00041 0.00128 -0.00002
Pb7 0.00141 -0.00012 0.00086

O2 moved by 0.00001 0.01500 0.00000; energy -448.147199
O1 -0.00024 -0.00746 0.00156
O2 0.00033 -0.27428 0.00159
O3 -0.00087 0.00163 -0.00184
O4 -0.00181 -0.00206 -0.00105
O5 0.00310 -0.00043 0.00116
O6 0.00161 -0.00083 0.00212
O7 -0.00432 0.09558 -0.00039
O8 -0.00033 0.00362 -0.00068
O9 0.00240 0.00577 0.01138
O10 -0.00555 0.01233 -0.02288
O11 0.00165 0.01507 0.02346
O12 -0.00180 0.00966 -0.01597
O13 -0.00022 0.00439 -0.00040
O14 -0.00044 0.00049 -0.00014
O15 -0.00134 -0.00196 0.00139
O16 -0.00902 0.00756 0.00200
O17 0.00241 -0.00160 0.00018
O18 0.00832 0.00575 -0.00216
O19 0.00046 -0.00112 -0.00184
O20 -0.00008 0.00713 0.00088
O21 -0.00259 -0.00146 0.00118
O22 0.00108 0.00066 -0.00209
O23 0.00010 -0.00035 -0.00459
O24 -0.00096 0.00028 0.00493
O25 -0.00023 -0.00394 -0.00109
O26 0.00015 0.00137 -0.00078
O27 -0.01283 0.00132 0.00173
O28 -0.00203 -0.00014 0.00061
O29 0.01445 0.00221 -0.00252
O30 -0.00084 0.00025 -0.00093
O31 -0.00100 -0.00115 0.00246
O32 -0.00072 -0.00227 -0.00049
O33 0.00015 -0.00018 -0.00200
O34 0.00020 -0.00062 0.00555
O35 0.00068 0.00006 0.00192
O36 0.00076 -0.00169 -0.00309
Mn1 -0.00004 -0.00488 -0.00126
Sr1 -0.00025 0.00787 -0.00028
Sr2 0.00076 -0.00426 0.00092
Mo1 0.00363 0.05726 0.00702
Mo2 -0.00016 0.00213 -0.01194
Mo3 0.00141 0.04960 -0.00223
Mo4 -0.00225 0.00461 0.00856
Mo5 0.00088 0.00072 -0.00162
Mo6 0.00051 0.00042 0.00026
Mo7 0.00134 -0.00257 0.00342
Mo8 -0.00092 -0.00057 0.00125
Mo9 -0.00124 0.00152 0.00179
Mo10 0.00060 -0.00026 0.00666
Mo11 0.00142 0.00121 -0.00440
Mo12 -0.00083 0.00068 -0.00753
Eu1 -0.00018 -0.00513 0.00010
Eu2 -0.00052 0.00645 0.00172
Pb1 -0.00034 -0.00033 -0.00050
Pb2 0.00005 -0.00016 0.00060
Pb3 -0.00197 -0.00807 0.00076
Pb4 0.00362 0.01234 0.00395
Pb5 0.00264 0.00693 -0.00489
Pb6 0.00070 0.00078 0.00013
Pb7 0.00051 0.00008 -0.00172

O2 moved by -0.00001 -0.01500 0.00000; energy -448.147176
O1 0.00006 0.00649 -0.00145
O2 -0.00272 0.27730 -0.00200
O3 -0.00049 0.00112 -0.00042
O4 0.00243 0.00016 0.00220
O5 -0.00128 0.00161 -0.00058
O6 -0.00046 -0.00043 -0.00027
O7 0.00448 -0.09778 -0.00118
O8 -0.00094 -0.00359 -0.00004
O9 -0.00136 -0.00606 -0.01146
O10 0.00550 -0.01180 0.02169
O11 -0.00209 -0.01353 -0.02553
O12 0.00293 -0.00948 0.01503
O13 0.00039 -0.00382 -0.00019
O14 -0.00027 -0.00110 -0.00036
O15 0.00094 -0.00209 -0.00029
O16 0.00800 -0.00929 -0.00341
O17 -0.00308 -0.00255 0.00063
O18 -0.01046 -0.00601 0.00410
O19 0.00189 0.00063 0.00066
O20 -0.00101 -0.00727 -0.00118
O21 0.00316 0.00176 -0.00490
O22 -0.00106 -0.00064 0.00170
O23 -0.00072 0.00088 0.00594
O24 -0.00009 0.00050 -0.00537
O25 -0.00051 0.00226 0.00020
O26 0.00049 -0.00023 -0.00056
O27 0.01198 -0.00047 -0.00058
O28 0.00292 0.00030 -0.00039
O29 -0.01217 -0.00258 0.00228
O30 -0.00141 -0.00009 0.00085
O31 0.00214 0.00015 -0.00224
O32 0.00136 0.00358 0.00009
O33 0.00025 0.00020 0.00302
O34 0.00094 -0.00002 -0.00623
O35 0.00062 -0.00046 -0.00214
O36 0.00055 0.00031 0.00105
Mn1 0.00070 0.00727 -0.00079
Sr1 0.00023 -0.00896 0.00283
Sr2 -0.00079 0.00333 0.00024
Mo1 -0.00321 -0.04494 -0.00494
Mo2 -0.00283 0.00296 0.01134
Mo3 0.00192 -0.06478 0.00437
Mo4 0.00237 0.00186 -0.00714
Mo5 -0.00035 -0.00113 0.00024
Mo6 -0.00034 -0.00102 0.00243
Mo7 0.00038 -0.00110 -0.00258
Mo8 -0.00190 0.00274 0.00026
Mo9 -0.00222 -0.00127 -0.00040
Mo10 0.00193 0.00073 -0.00681
Mo11 0.00174 0.00305 0.00244
Mo12 -0.00199 -0.00315 0.00918
Eu1 -0.00062 0.00494 0.00070
Eu2 0.00061 -0.00631 -0.00225
Pb1 -0.00013 -0.00180 0.00019
Pb2 0.00063 0.00070 0.00059
Pb3 0.00110 0.00834 -0.00012
Pb4 -0.00340 -0.01279 -0.00444
Pb5 -0.00439 -0.00818 0.00597
Pb6 -0.00031 0.00192 -0.00003
Pb7 -0.00003 -0.00041 0.00001

O2 moved by 0.00450 -0.00458 -0.01356; energy -448.148494
O1 -0.00299 0.00031 -0.00413
O2 -0.02786 0.08387 0.07486
O3 -0.00092 0.00302 -0.00376
O4 0.00092 -0.00054 -0.00092
O5 -0.00018 -0.00050 -0.00320
O6 0.00070 -0.00102 -0.00107
O7 -0.00255 -0.03109 0.00628
O8 -0.00086 -0.00166 -0.00276
O9 -0.00140 -0.00957 -0.00583
O10 -0.00284 0.01139 -0.00059
O11 -0.00201 -0.02262 -0.02157
O12 0.00110 0.00872 0.00331
O13 0.00075 -0.00119 0.00215
O14 -0.00032 -0.00129 -0.00189
O15 0.00045 -0.00444 -0.00199
O16 0.00154 -0.00486 0.00172
O17 -0.00128 0.00057 -0.00179
O18 -0.00320 0.00044 0.00518
O19 -0.00060 -0.00029 -0.00544
O20 -0.00140 -0.00163 -0.00245
O21 -0.00128 -0.00243 0.00072
O22 -0.00255 0.00217 0.00294
O23 -0.00060 0.00088 -0.00211
O24 -0.00064 -0.00025 -0.00476
O25 0.00017 0.00135 -0.00304
O26 0.00113 0.00113 -0.00218
O27 0.00969 -0.00493 0.00453
O28 0.00200 -0.00089 -0.00170
O29 0.00235 0.00483 0.00532
O30 -0.00094 0.00081 -0.00124
O31 0.01168 0.00162 -0.01658
O32 0.00321 0.00093 0.00727
O33 0.00018 0.00145 -0.00315
O34 0.00107 -0.00084 -0.00806
O35 0.00191 -0.00243 0.00188
O36 0.00161 0.00207 0.00175
Mn1 -0.00017 0.00279 -0.00206
Sr1 0.00401 -0.00241 0.00021
Sr2 -0.00155 0.00097 0.00015
Mo1 0.00607 -0.01843 -0.03724
Mo2 -0.00087 0.00531 0.00845
Mo3 0.01114 -0.01551 -0.01989
Mo4 0.00202 0.00168 0.00550
Mo5 0.00092 0.00294 0.00228
Mo6 -0.00433 -0.00156 -0.00707
Mo7 0.00190 -0.00408 0.00390
Mo8 -0.00475 0.00387 -0.00792
Mo9 -0.00362 -0.00840 0.00377
Mo10 0.00013 -0.00057 0.00344
Mo11 -0.00084 0.00735 0.00445
Mo12 -0.00313 -0.00184 0.01313
Eu1 0.00031 0.00121 -0.00138
Eu2 -0.00826 -0.00250 0.00505
Pb1 -0.00087 -0.00089 0.00506
Pb2 0.00037 0.00002 0.00481
Pb3 0.00318 0.00346 -0.00165
Pb4 0.00869 -0.00472 -0.00581
Pb5 0.00220 -0.00314 -0.00327
Pb6 0.00025 0.00106 0.00387
Pb7 0.00113 0.00021 0.00449

O2 moved by -0.00450 0.00458 0.01356; energy -448.148480
O1 0.00296 -0.00113 0.00427
O2 0.03059 -0.08206 -0.07635
O3 -0.00043 -0.00019 0.00143
O4 -0.00041 -0.00141 0.00201
O5 0.00204 0.00163 0.00377
O6 0.00037 -0.00019 0.00291
O7 0.00250 0.02961 -0.00789
O8 -0.00041 0.00171 0.00208
O9 0.00258 0.00975 0.00606
O10 0.00264 -0.01083 -0.00178
O11 0.00154 0.02357 0.01997
O12 0.00001 -0.00836 -0.00399
O13 -0.00060 0.00182 -0.00273
O14 -0.00040 0.00069 0.00140
O15 -0.00079 0.00047 0.00313
O16 -0.00226 0.00321 -0.00320
O17 0.00075 -0.00478 0.00262
O18 0.00149 -0.00066 -0.00331
O19 0.00289 -0.00025 0.00408
O20 0.00029 0.00142 0.00209
O21 0.00177 0.00260 -0.00434
O22 0.00251 -0.00200 -0.00331
O23 -0.00001 -0.00035 0.00331
O24 -0.00039 0.00105 0.00413
O25 -0.00090 -0.00302 0.00210
O26 -0.00052 -0.00003 0.00083
O27 -0.01070 0.00551 -0.00329
O28 -0.00116 0.00102 0.00192
O29 -0.00036 -0.00494 -0.00546
O30 -0.00132 -0.00061 0.00116
O31 -0.01096 -0.00269 0.01740
O32 -0.00272 0.00042 -0.00777
O33 0.00023 -0.00147 0.00423
O34 0.00007 0.00022 0.00745
O35 -0.00068 0.00215 -0.00212
O36 -0.00034 -0.00359 -0.00388
Mn1 0.00074 -0.00045 0.00012
Sr1 -0.00410 0.00139 0.00227
Sr2 0.00162 -0.00191 0.00087
Mo1 -0.00745 0.02128 0.03893
Mo2 -0.00220 -0.00034 -0.00900
Mo3 -0.00973 0.01002 0.02259
Mo4 -0.00206 0.00484 -0.00372
Mo5 -0.00034 -0.00321 -0.00358
Mo6 0.00448 0.00111 0.00977
Mo7 -0.00013 0.00032 -0.00297
Mo8 0.00198 -0.00193 0.00943
Mo9 0.00021 0.00896 -0.00243
Mo10 0.00236 0.00095 -0.00367
Mo11 0.00406 -0.00329 -0.00650
Mo12 0.00032 -0.00058 -0.01163
Eu1 -0.00093 -0.00145 0.00230
Eu2 0.00820 0.00265 -0.00546
Pb1 0.00046 -0.00125 -0.00537
Pb2 0.00036 0.00052 -0.00352
Pb3 -0.00414 -0.00325 0.00216
Pb4 -0.00826 0.00426 0.00548
Pb5 -0.00464 0.00194 0.00492
Pb6 0.00010 0.00167 -0.00372
Pb7 -0.00077 -0.00057 -0.00627

O3 moved by -0.01500 -0.00001 0.00000; energy -448.146918
O1 -0.00034 0.00058 0.00057
O2 0.00101 0.00059 -0.00051
O3 0.31259 0.00167 -0.00169
O4 0.00275 -0.00090 0.00113
O5 0.00378 0.00103 0.00005
O6 -0.00016 -0.00018 0.00167
O7 -0.00011 -0.00103 -0.00121
O8 -0.01210 -0.01806 -0.00196
O9 0.00046 -0.00015 -0.00100
O10 -0.00020 -0.00009 -0.00167
O11 0.00030 0.00097 -0.00202
O12 -0.00409 -0.00020 -0.01361
O13 -0.00031 0.00255 0.00004
O14 -0.00446 0.00919 -0.00045
O15 0.00026 -0.00186 0.00092
O16 0.00244 -0.00100 -0.00199
O17 -0.00130 -0.00276 -0.00047
O18 -0.00063 -0.00010 0.00078
O19 -0.00373 -0.00909 -0.00026
O20 0.00040 -0.00136 0.00087
O21 0.00079 0.00023 -0.00116
O22 -0.00738 0.00076 0.01492
O23 -0.01761 0.00103 -0.01964
O24 -0.00047 0.00066 -0.00084
O25 -0.02005 0.01537 -0.00232
O26 0.00109 0.00180 -0.00109
O27 -0.00074 0.00050 0.00042
O28 -0.00225 -0.00028 0.00024
O29 -0.00251 0.00002 -0.00044
O30 -0.09861 0.00183 0.00069
O31 0.00045 -0.00170 0.00093
O32 0.00082 -0.00156 0.00010
O33 -0.00783 -0.00033 0.00956
O34 -0.00019 -0.00026 0.00185
O35 0.00056 -0.00036 0.00497
O36 0.00079 -0.00071 0.00046
Mn1 -0.00007 0.00108 -0.00094
Sr1 0.00024 -0.00004 0.00116
Sr2 0.00266 -0.00129 0.00155
Mo1 0.00081 0.00134 0.00761
Mo2 -0.00187 0.00221 0.00008
Mo3 0.00098 -0.00195 0.00255
Mo4 -0.00177 0.00372 0.00957
Mo5 -0.00029 0.00009 -0.00014
Mo6 0.00033 -0.00044 0.00096
Mo7 -0.07555 0.00138 0.00622
Mo8 -0.00248 0.00112 -0.00381
Mo9 -0.00210 -0.00001 -0.00509
Mo10 -0.05259 -0.00290 -0.00081
Mo11 0.00131 0.00204 -0.00352
Mo12 -0.00207 -0.00246 -0.00053
Eu1 0.00027 -0.00051 0.00015
Eu2 0.00296 0.00102 0.00101
Pb1 -0.00433 -0.00026 -0.00213
Pb2 -0.00531 -0.00123 -0.00128
Pb3 -0.00718 -0.00064 0.00199
Pb4 -0.00664 -0.00017 0.00179
Pb5 -0.00119 -0.00046 0.00005
Pb6 0.00580 0.00224 -0.00225
Pb7 0.00465 -0.00075 -0.00207

O3 moved by 0.01500 0.00001 0.00000; energy -448.146902
O1 0.00034 -0.00130 -0.00044
O2 0.00029 0.00021 -0.00008
O3 -0.31293 -0.00041 -0.00325
O4 -0.00207 -0.00099 0.00005
O5 -0.00206 0.00013 0.00033
O6 0.00115 -0.00118 0.00063
O7 0.00005 -0.00044 -0.00026
O8 0.01061 0.01956 0.00135
O9 0.00058 0.00001 0.00102
O10 0.00004 0.00059 -0.00050
O11 -0.00088 0.00061 0.00099
O12 0.00506 0.00042 0.01291
O13 0.00046 -0.00189 -0.00055
O14 0.00399 -0.00980 -0.00008
O15 -0.00063 -0.00214 0.00022
O16 -0.00318 -0.00073 0.00058
O17 0.00067 -0.00146 0.00120
O18 -0.00120 -0.00019 0.00108
O19 0.00611 0.00843 -0.00106
O20 -0.00126 0.00100 -0.00105
O21 -0.00014 0.00002 -0.00246
O22 0.00771 -0.00060 -0.01350
O23 0.01670 -0.00047 0.01901
O24 -0.00043 0.00015 0.00016
O25 0.01957 -0.01850 0.00143
O26 -0.00069 -0.00081 -0.00008
O27 -0.00022 0.00009 0.00076
O28 0.00322 0.00042 -0.00002
O29 0.00459 -0.00009 0.00033
O30 0.09555 -0.00173 -0.00104
O31 0.00040 0.00070 -0.00039
O32 -0.00022 0.00282 -0.00059
O33 0.00820 0.00032 -0.00860
O34 0.00121 -0.00037 -0.00265
O35 0.00070 0.00003 -0.00506
O36 0.00050 -0.00076 -0.00258
Mn1 0.00066 0.00132 -0.00105
Sr1 -0.00044 -0.00107 0.00114
Sr2 -0.00263 0.00030 -0.00057
Mo1 -0.00213 0.00136 -0.00582
Mo2 -0.00140 0.00268 -0.00060
Mo3 0.00037 -0.00235 -0.00046
Mo4 0.00152 0.00282 -0.00730
Mo5 0.00063 -0.00034 -0.00108
Mo6 -0.00025 -0.00007 0.00176
Mo7 0.06419 -0.00422 -0.00376
Mo8 -0.00035 0.00090 0.00476
Mo9 -0.00123 0.00054 0.00644
Mo10 0.06787 0.00423 0.00206
Mo11 0.00220 0.00207 0.00146
Mo12 -0.00050 0.00005 0.00201
Eu1 -0.00094 0.00034 0.00064
Eu2 -0.00305 -0.00083 -0.00151
Pb1 0.00394 -0.00125 0.00128
Pb2 0.00601 0.00122 0.00165
Pb3 0.00618 0.00118 -0.00113
Pb4 0.00728 -0.00068 -0.00120
Pb5 -0.00014 -0.00079 0.00039
Pb6 -0.00541 0.00066 0.00258
Pb7 -0.00421 0.00023 0.00045

O3 moved by 0.00001 0.01500 0.00000; energy -448.148691
O1 -0.00022 -0.00011 -0.00123
O2 -0.00171 0.00063 -0.00290
O3 -0.00198 -0.07664 -0.00523
O4 0.00013 -0.00401 -0.00028
O5 0.00049 0.00455 -0.00042
O6 0.00116 0.01009 -0.00480
O7 0.00014 -0.00033 -0.00015
O8 0.01652 0.01790 0.00144
O9 0.00050 0.00034 0.00034
O10 -0.00020 0.00031 -0.00140
O11 -0.00089 0.00349 -0.00002
O12 0.00123 -0.00170 0.00187
O13 -0.00054 0.00041 0.00042
O14 -0.00925 0.00747 0.00013
O15 0.00021 -0.00094 0.00073
O16 -0.00006 -0.00156 0.00014
O17 -0.00028 -0.00276 0.00044
O18 -0.00111 0.00099 0.00175
O19 0.00826 0.00532 -0.00125
O20 0.00441 -0.00002 0.00504
O21 0.00121 0.00326 -0.00148
O22 -0.00141 -0.00207 0.00308
O23 -0.00151 -0.00169 -0.00178
O24 -0.00028 0.00304 -0.00041
O25 -0.01558 0.00557 -0.00186
O26 -0.00444 -0.00059 0.00422
O27 -0.00054 0.00065 0.00059
O28 0.00062 0.00358 0.00010
O29 0.00094 -0.00043 0.00015
O30 -0.00167 -0.01106 0.00067
O31 0.00076 -0.00134 -0.00071
O32 0.00282 -0.00036 -0.00258
O33 0.00056 -0.00197 -0.00106
O34 0.00022 0.00212 -0.00145
O35 0.00126 -0.00021 0.00037
O36 0.00052 -0.00107 -0.00098
Mn1 0.00022 0.00097 -0.00182
Sr1 -0.00001 -0.00019 0.00185
Sr2 -0.00020 -0.00096 -0.00172
Mo1 -0.00097 0.00254 -0.00038
Mo2 -0.00080 -0.00182 -0.00047
Mo3 0.00055 -0.00463 0.00099
Mo4 0.00032 0.00607 0.00220
Mo5 0.00005 -0.01162 -0.00053
Mo6 0.00033 -0.00180 0.00165
Mo7 0.00119 0.03800 0.00137
Mo8 -0.00152 0.00250 -0.00102
Mo9 -0.00181 0.00408 0.00183
Mo10 0.00258 0.02364 0.00064
Mo11 -0.00031 -0.00041 -0.00068
Mo12 -0.00003 -0.01232 0.00127
Eu1 -0.00032 -0.00028 -0.00053
Eu2 -0.00015 0.00054 0.00106
Pb1 0.00052 -0.00343 0.00921
Pb2 0.00017 0.00432 -0.00730
Pb3 0.00061 -0.00439 -0.00724
Pb4 -0.00004 -0.00155 0.00636
Pb5 -0.00068 -0.00050 0.00154
Pb6 0.00019 0.00156 -0.00138
Pb7 -0.00019 -0.00124 0.00153

O3 moved by -0.00001 -0.01500 0.00000; energy -448.148650
O1 0.00015 -0.00072 0.00137
O2 0.00320 0.00013 0.00245
O3 0.00038 0.07913 0.00346
O4 0.00042 0.00206 0.00139
O5 0.00142 -0.00343 0.00100
O6 -0.00004 -0.01123 0.00644
O7 -0.00018 -0.00113 -0.00134
O8 -0.01742 -0.01799 -0.00207
O9 0.00051 -0.00050 -0.00042
O10 0.00003 0.00019 -0.00072
O11 0.00047 -0.00194 -0.00114
O12 -0.00011 0.00193 -0.00273
O13 0.00070 0.00018 -0.00101
O14 0.00815 -0.00779 -0.00060
O15 -0.00055 -0.00304 0.00040
O16 -0.00069 -0.00021 -0.00160
O17 -0.00030 -0.00141 0.00040
O18 -0.00073 -0.00125 0.00018
O19 -0.00627 -0.00600 -0.00002
O20 -0.00564 -0.00020 -0.00548
O21 -0.00073 -0.00308 -0.00218
O22 0.00145 0.00218 -0.00364
O23 0.00101 0.00223 0.00325
O24 -0.00081 -0.00225 -0.00021
O25 0.01498 -0.00691 0.00094
O26 0.00518 0.00177 -0.00565
O27 -0.00043 -0.00006 0.00056
O28 0.00015 -0.00343 0.00013
O29 0.00117 0.00037 -0.00032
O30 -0.00094 0.01115 -0.00070
O31 0.00017 0.00027 0.00127
O32 -0.00241 0.00174 0.00218
O33 -0.00020 0.00197 0.00230
O34 0.00097 -0.00277 0.00086
O35 0.00001 -0.00010 -0.00067
O36 0.00079 -0.00038 -0.00109
Mn1 0.00037 0.00141 -0.00015
Sr1 -0.00018 -0.00088 0.00051
Sr2 0.00026 0.00005 0.00283
Mo1 -0.00039 0.00012 0.00230
Mo2 -0.00219 0.00685 0.00003
Mo3 0.00072 0.00042 0.00111
Mo4 -0.00028 0.00040 -0.00063
Mo5 0.00058 0.01131 -0.00080
Mo6 -0.00014 0.00135 0.00101
Mo7 0.00126 -0.04166 -0.00054
Mo8 -0.00127 -0.00054 0.00259
Mo9 -0.00165 -0.00369 -0.00057
Mo10 -0.00009 -0.02310 -0.00093
Mo11 0.00338 0.00456 -0.00130
Mo12 -0.00278 0.00990 0.00011
Eu1 -0.00034 0.00007 0.00144
Eu2 0.00009 -0.00043 -0.00137
Pb1 -0.00100 0.00143 -0.00959
Pb2 0.00051 -0.00407 0.00851
Pb3 -0.00164 0.00463 0.00776
Pb4 0.00070 0.00101 -0.00640
Pb5 -0.00065 -0.00073 -0.00113
Pb6 0.00022 0.00111 0.00148
Pb7 0.00062 0.00095 -0.00332

O3 moved by 0.00450 -0.00458 -0.01356; energy -448.148534
O1 -0.00116 -0.00036 -0.00097
O2 -0.00026 0.00089 -0.00272
O3 -0.09239 0.02901 0.06618
O4 -0.00163 0.00024 -0.00135
O5 0.00033 -0.00144 0.00647
O6 0.00269 -0.00234 -0.00756
O7 -0.00036 -0.00128 -0.00218
O8 -0.00463 -0.00496 0.00322
O9 -0.00010 -0.00039 -0.00356
O10 -0.00027 0.00052 -0.00385
O11 -0.00224 0.00045 0.00065
O12 -0.00646 0.00078 -0.00551
O13 0.00086 -0.00190 -0.00235
O14 0.00462 -0.00835 0.00217
O15 -0.00020 -0.00259 -0.00087
O16 -0.00251 -0.00090 -0.00246
O17 -0.00047 -0.00166 -0.00092
O18 -0.00074 -0.00097 -0.00112
O19 0.00073 0.00233 0.00231
O20 -0.00631 0.00011 -0.00669
O21 0.00249 0.00023 -0.00223
O22 0.01609 -0.00073 -0.02455
O23 -0.00633 0.00148 0.00377
O24 -0.00231 -0.00100 0.00039
O25 0.00847 -0.00419 0.00336
O26 0.00515 0.00223 -0.00630
O27 -0.00031 0.00032 -0.00036
O28 0.00095 -0.00093 0.00205
O29 0.00322 0.00016 -0.00208
O30 0.02792 0.00232 0.00821
O31 0.00177 0.00007 -0.00100
O32 0.00038 0.00239 -0.00318
O33 0.01003 0.00118 -0.00272
O34 0.00236 -0.00148 0.00109
O35 0.00064 -0.00024 -0.00894
O36 0.00104 -0.00030 -0.00441
Mn1 0.00056 0.00164 0.00193
Sr1 -0.00035 -0.00093 0.00378
Sr2 -0.00077 0.00151 0.00091
Mo1 -0.00081 0.00123 0.00637
Mo2 0.00223 0.00586 0.00383
Mo3 0.00132 -0.00244 0.00440
Mo4 0.00251 0.00146 0.00373
Mo5 0.00253 0.00399 -0.00515
Mo6 -0.00126 -0.00016 0.00489
Mo7 0.02255 -0.01530 -0.01997
Mo8 0.00099 0.00176 0.01222
Mo9 -0.00316 -0.00262 0.00687
Mo10 0.01634 -0.00659 -0.03710
Mo11 -0.00377 0.00359 0.00452
Mo12 -0.00349 0.00305 -0.00540
Eu1 -0.00068 0.00010 0.00400
Eu2 -0.00114 -0.00236 -0.00106
Pb1 0.00051 -0.00485 -0.00131
Pb2 0.00202 -0.00088 0.00550
Pb3 0.00235 0.00953 0.00489
Pb4 0.00369 -0.00677 0.00006
Pb5 -0.00021 -0.00103 0.00386
Pb6 -0.00168 0.00236 -0.00090
Pb7 -0.00133 -0.00092 -0.00294

O3 moved by -0.00450 0.00458 0.01356; energy -448.148517
O1 0.00110 -0.00048 0.00111
O2 0.00169 -0.00013 0.00222
O3 0.09292 -0.02579 -0.06908
O4 0.00210 -0.00214 0.00241
O5 0.00150 0.00252 -0.00582
O6 -0.00158 0.00098 0.00932
O7 0.00032 -0.00017 0.00070
O8 0.00328 0.00496 -0.00394
O9 0.00112 0.00024 0.00352
O10 0.00009 0.00000 0.00173
O11 0.00183 0.00110 -0.00178
O12 0.00777 -0.00057 0.00493
O13 -0.00071 0.00250 0.00177
O14 -0.00542 0.00772 -0.00270
O15 -0.00014 -0.00140 0.00200
O16 0.00174 -0.00086 0.00103
O17 -0.00008 -0.00251 0.00177
O18 -0.00110 0.00071 0.00304
O19 0.00160 -0.00266 -0.00361
O20 0.00510 -0.00031 0.00625
O21 -0.00201 -0.00003 -0.00144
O22 -0.01664 0.00083 0.02470
O23 0.00595 -0.00095 -0.00204
O24 0.00123 0.00176 -0.00099
O25 -0.00918 0.00244 -0.00418
O26 -0.00448 -0.00108 0.00491
O27 -0.00066 0.00027 0.00151
O28 -0.00008 0.00108 -0.00182
O29 -0.00110 -0.00023 0.00193
O30 -0.02992 -0.00219 -0.00834
O31 -0.00085 -0.00110 0.00155
O32 0.00010 -0.00102 0.00274
O33 -0.00921 -0.00112 0.00360
O34 -0.00116 0.00081 -0.00169
O35 0.00063 -0.00008 0.00865
O36 0.00027 -0.00115 0.00230
Mn1 0.00003 0.00073 -0.00391
Sr1 0.00015 -0.00014 -0.00143
Sr2 0.00081 -0.00245 0.00020
Mo1 -0.00056 0.00145 -0.00458
Mo2 -0.00523 -0.00082 -0.00427
Mo3 -0.00004 -0.00181 -0.00232
Mo4 -0.00240 0.00501 -0.00228
Mo5 -0.00190 -0.00435 0.00382
Mo6 0.00143 -0.00033 -0.00220
Mo7 -0.02291 0.01154 0.02072
Mo8 -0.00378 0.00022 -0.01085
Mo9 -0.00030 0.00303 -0.00542
Mo10 -0.01405 0.00714 0.03736
Mo11 0.00688 0.00057 -0.00650
Mo12 0.00063 -0.00542 0.00678
Eu1 0.00002 -0.00029 -0.00311
Eu2 0.00105 0.00249 0.00076
Pb1 -0.00090 0.00272 0.00092
Pb2 -0.00122 0.00108 -0.00447
Pb3 -0.00331 -0.00932 -0.00432
Pb4 -0.00297 0.00622 0.00006
Pb5 -0.00111 -0.00020 -0.00344
Pb6 0.00197 0.00033 0.00100
Pb7 0.00168 0.00059 0.00116

O4 moved by -0.01500 -0.00001 0.00000; energy -448.147070
O1 -0.01276 0.01151 0.00012
O2 -0.00044 0.00255 -0.00063
O3 0.00177 0.00157 -0.00250
O4 0.29172 0.00615 0.00314
O5 0.00029 -0.00011 -0.00222
O6 0.00341 -0.00185 0.00169
O7 0.00055 -0.00307 -0.00184
O8 -0.00040 -0.00021 0.00025
O9 0.00137 -0.00010 -0.00096
O10 -0.00556 -0.00154 -0.02705
O11 -0.00034 0.00098 -0.00586
O12 0.00029 -0.00006 -0.00243
O13 0.00015 0.00154 -0.00003
O14 0.00160 0.00007 -0.00221
O15 -0.00268 -0.00276 0.00148
O16 -0.00103 -0.00095 -0.00112
O17 -0.08431 -0.00789 -0.00549
O18 -0.00520 0.00053 -0.00084
O19 0.00149 -0.00113 -0.00054
O20 0.00063 -0.01038 0.00162
O21 -0.00048 -0.00026 0.00071
O22 0.00000 0.00033 0.00134
O23 -0.01829 -0.00269 0.02792
O24 0.00046 -0.00039 0.00272
O25 -0.00104 -0.00050 -0.00040
O26 -0.00172 0.01227 -0.00150
O27 0.00325 0.00010 0.00156
O28 0.00101 -0.00009 -0.00004
O29 0.00182 -0.00041 0.00012
O30 -0.00240 0.00015 0.00184
O31 -0.01293 -0.01032 0.00119
O32 -0.00072 -0.00027 -0.00045
O33 -0.01111 0.00165 -0.00932
O34 -0.00087 -0.00083 -0.00293
O35 0.00065 -0.00013 0.00210
O36 -0.00558 0.00114 0.01270
Mn1 0.00241 0.00308 0.00027
Sr1 -0.00753 0.00018 -0.00126
Sr2 -0.00085 -0.00073 0.00075
Mo1 -0.00087 0.00186 0.00207
Mo2 -0.00310 0.00067 -0.00257
Mo3 -0.00068 -0.00261 0.01173
Mo4 -0.07820 0.00250 -0.00263
Mo5 -0.00168 0.00155 -0.00097
Mo6 0.00214 -0.00053 -0.00523
Mo7 -0.00265 -0.00288 -0.01150
Mo8 -0.00092 0.00068 -0.00106
Mo9 -0.05645 -0.00184 0.00335
Mo10 0.00218 0.00056 0.00546
Mo11 0.00346 0.00343 -0.00038
Mo12 -0.00010 -0.00157 0.00330
Eu1 -0.00600 -0.00022 -0.00110
Eu2 -0.00040 0.00027 -0.00020
Pb1 -0.00782 0.00399 0.00465
Pb2 -0.00673 -0.00315 0.00312
Pb3 0.00079 0.00000 0.00110
Pb4 0.00150 -0.00001 0.00061
Pb5 0.00580 -0.00156 0.00012
Pb6 0.00547 0.00300 -0.00072
Pb7 0.00765 -0.00135 -0.00111

O4 moved by 0.01500 0.00001 0.00000; energy -448.147094
O1 0.01266 -0.01184 0.00001
O2 0.00185 -0.00170 0.00010
O3 -0.00305 0.00129 0.00012
O4 -0.28790 -0.00373 0.00099
O5 0.00157 0.00111 0.00248
O6 -0.00238 0.00047 0.00028
O7 -0.00057 0.00152 0.00032
O8 -0.00100 0.00033 -0.00104
O9 -0.00030 -0.00007 0.00094
O10 0.00577 0.00210 0.02374
O11 -0.00010 0.00057 0.00453
O12 0.00084 0.00029 0.00175
O13 0.00000 -0.00094 -0.00054
O14 -0.00219 -0.00063 0.00163
O15 0.00228 -0.00126 -0.00031
O16 0.00028 -0.00079 -0.00032
O17 0.08249 0.00320 0.00605
O18 0.00329 -0.00081 0.00272
O19 0.00082 0.00053 -0.00078
O20 -0.00151 0.00993 -0.00192
O21 0.00099 0.00044 -0.00442
O22 -0.00001 -0.00019 -0.00165
O23 0.01744 0.00316 -0.02515
O24 -0.00141 0.00117 -0.00325
O25 0.00029 -0.00120 -0.00055
O26 0.00215 -0.01120 0.00020
O27 -0.00418 0.00051 -0.00040
O28 -0.00015 0.00023 0.00025
O29 0.00031 0.00031 -0.00024
O30 0.00007 0.00004 -0.00187
O31 0.01388 0.00954 -0.00068
O32 0.00118 0.00163 0.00000
O33 0.01155 -0.00172 0.01041
O34 0.00190 0.00017 0.00230
O35 0.00056 -0.00021 -0.00226
O36 0.00674 -0.00258 -0.01472
Mn1 -0.00177 -0.00058 -0.00221
Sr1 0.00726 -0.00108 0.00322
Sr2 0.00088 -0.00023 0.00037
Mo1 -0.00052 0.00084 -0.00027
Mo2 -0.00006 0.00432 0.00202
Mo3 0.00195 -0.00163 -0.00924
Mo4 0.06647 0.00160 0.00248
Mo5 0.00205 -0.00178 -0.00027
Mo6 -0.00194 0.00007 0.00787
Mo7 0.00422 -0.00091 0.01195
Mo8 -0.00187 0.00130 0.00248
Mo9 0.06267 0.00046 -0.00335
Mo10 0.00042 -0.00024 -0.00559
Mo11 -0.00005 0.00070 -0.00173
Mo12 -0.00252 -0.00078 -0.00174
Eu1 0.00524 -0.00008 0.00179
Eu2 0.00031 -0.00012 -0.00012
Pb1 0.00740 -0.00560 -0.00437
Pb2 0.00737 0.00327 -0.00154
Pb3 -0.00175 0.00020 -0.00045
Pb4 -0.00078 -0.00043 -0.00051
Pb5 -0.00704 0.00025 0.00034
Pb6 -0.00499 -0.00009 0.00081
Pb7 -0.00713 0.00083 -0.00074

O4 moved by 0.00001 0.01500 0.00000; energy -448.148591
O1 -0.01325 0.00156 -0.00072
O2 0.00101 -0.00076 -0.00025
O3 -0.00073 -0.00163 -0.00146
O4 -0.00475 -0.08796 -0.03564
O5 0.00049 0.01128 0.00226
O6 0.00170 0.00917 0.00108
O7 0.00047 0.00031 0.00045
O8 0.00392 -0.00197 0.00394
O9 -0.00010 0.00193 0.00015
O10 0.00216 -0.00334 0.00723
O11 -0.00025 0.00084 0.00160
O12 0.00063 -0.00002 0.00012
O13 -0.00036 0.00086 0.00047
O14 -0.00453 0.00018 0.00363
O15 0.00046 -0.00044 0.00015
O16 -0.00029 -0.00062 -0.00042
O17 0.00532 -0.01403 0.00090
O18 -0.00064 -0.00009 0.00190
O19 0.00093 0.00119 -0.00172
O20 0.00658 0.01416 -0.00062
O21 0.00004 0.00019 -0.00042
O22 -0.00004 -0.00005 -0.00071
O23 0.00399 -0.00163 -0.00928
O24 -0.00159 0.00376 -0.00151
O25 -0.00028 -0.00118 -0.00146
O26 -0.00850 0.00989 -0.00097
O27 -0.00057 -0.00081 0.00048
O28 -0.00009 0.00095 0.00030
O29 0.00069 0.00122 -0.00104
O30 -0.00025 -0.00092 -0.00067
O31 0.01137 -0.00062 -0.00048
O32 0.00006 0.00050 -0.00066
O33 -0.00139 -0.00235 -0.00176
O34 0.00201 0.00263 -0.00073
O35 0.00116 0.00137 -0.00114
O36 -0.00072 -0.00445 0.00151
Mn1 -0.00010 -0.00054 -0.00289
Sr1 0.00026 0.00013 0.00640
Sr2 0.00012 -0.00055 -0.00076
Mo1 -0.00007 0.00049 0.00058
Mo2 0.00182 -0.00894 0.00157
Mo3 0.00100 -0.00114 -0.00325
Mo4 0.01633 0.04264 0.00725
Mo5 0.00289 -0.00485 -0.00104
Mo6 -0.00010 0.00061 -0.00065
Mo7 0.00180 0.00114 0.00523
Mo8 -0.00159 -0.00012 0.00104
Mo9 -0.02030 0.03615 0.00483
Mo10 0.00036 0.00509 0.00112
Mo11 -0.00392 -0.00569 0.00077
Mo12 -0.00326 -0.00423 -0.00080
Eu1 0.00047 -0.00554 -0.00666
Eu2 0.00001 0.00014 -0.00010
Pb1 0.00072 0.01651 0.00917
Pb2 0.00140 -0.01067 0.01292
Pb3 -0.00050 0.00011 -0.00170
Pb4 0.00018 -0.00036 -0.00047
Pb5 -0.00110 0.00036 0.00246
Pb6 -0.00070 -0.00119 0.00251
Pb7 -0.00043 0.00128 -0.00211

O4 moved by -0.00001 -0.01500 0.00000; energy -448.148631
O1 0.01291 -0.00236 0.00084
O2 0.00043 0.00146 -0.00023
O3 -0.00064 0.00445 -0.00086
O4 0.00532 0.08370 0.03506
O5 0.00138 -0.01020 -0.00159
O6 -0.00059 -0.01025 0.00083
O7 -0.00053 -0.00170 -0.00192
O8 -0.00515 0.00201 -0.00458
O9 0.00111 -0.00208 -0.00021
O10 -0.00231 0.00385 -0.00887
O11 -0.00021 0.00070 -0.00263
O12 0.00052 0.00024 -0.00079
O13 0.00053 -0.00023 -0.00106
O14 0.00376 -0.00081 -0.00410
O15 -0.00080 -0.00354 0.00095
O16 -0.00045 -0.00112 -0.00102
O17 -0.00584 0.00975 -0.00006
O18 -0.00118 -0.00019 0.00004
O19 0.00133 -0.00171 0.00042
O20 -0.00806 -0.01486 0.00018
O21 0.00046 0.00000 -0.00319
O22 0.00003 0.00018 0.00030
O23 -0.00448 0.00227 0.01006
O24 0.00051 -0.00298 0.00092
O25 -0.00042 -0.00050 0.00055
O26 0.00950 -0.00909 -0.00042
O27 -0.00043 0.00139 0.00069
O28 0.00091 -0.00081 -0.00006
O29 0.00142 -0.00127 0.00087
O30 -0.00198 0.00110 0.00055
O31 -0.01019 -0.00045 0.00099
O32 0.00041 0.00084 0.00021
O33 0.00181 0.00236 0.00277
O34 -0.00081 -0.00328 0.00015
O35 0.00011 -0.00169 0.00087
O36 0.00195 0.00304 -0.00354
Mn1 0.00066 0.00284 0.00091
Sr1 -0.00043 -0.00095 -0.00425
Sr2 -0.00008 -0.00041 0.00184
Mo1 -0.00127 0.00218 0.00125
Mo2 -0.00483 0.01402 -0.00203
Mo3 0.00034 -0.00309 0.00515
Mo4 -0.01627 -0.03533 -0.00534
Mo5 -0.00225 0.00454 -0.00030
Mo6 0.00026 -0.00109 0.00327
Mo7 0.00003 -0.00487 -0.00412
Mo8 -0.00124 0.00209 0.00049
Mo9 0.01651 -0.03493 -0.00315
Mo10 0.00209 -0.00468 -0.00131
Mo11 0.00705 0.00987 -0.00279
Mo12 0.00040 0.00183 0.00212
Eu1 -0.00110 0.00530 0.00766
Eu2 -0.00009 0.00002 -0.00024
Pb1 -0.00107 -0.01751 -0.00820
Pb2 -0.00068 0.01116 -0.01182
Pb3 -0.00048 0.00010 0.00223
Pb4 0.00052 -0.00011 0.00049
Pb5 -0.00025 -0.00154 -0.00199
Pb6 0.00103 0.00385 -0.00239
Pb7 0.00080 -0.00154 0.00035

O4 moved by 0.00450 -0.00458 -0.01356; energy -448.148276
O1 0.00535 0.00080 0.00519
O2 -0.00022 0.00154 -0.00248
O3 -0.00091 0.00305 -0.00265
O4 -0.08512 0.05443 0.09730
O5 0.00076 -0.00759 -0.00959
O6 -0.00132 -0.00313 0.00943
O7 -0.00040 -0.00192 -0.00293
O8 -0.00585 0.00189 -0.00577
O9 -0.00046 0.00001 0.00111
O10 -0.01655 -0.00274 -0.02068
O11 -0.00019 0.00065 -0.00674
O12 0.00004 0.00036 -0.00258
O13 0.00058 -0.00148 -0.00211
O14 0.00371 -0.00051 -0.00447
O15 -0.00022 -0.00270 0.00211
O16 -0.00050 -0.00081 -0.00169
O17 0.02143 0.00141 0.00762
O18 -0.00016 -0.00089 -0.00136
O19 0.00225 -0.00123 -0.00120
O20 -0.00349 -0.00644 0.00330
O21 0.00149 -0.00002 -0.00776
O22 0.00004 0.00016 -0.00343
O23 0.01702 0.00420 -0.00966
O24 0.00159 -0.00152 0.00234
O25 -0.00101 -0.00051 -0.00103
O26 0.00458 -0.00986 0.00373
O27 -0.00055 0.00043 -0.00229
O28 0.00133 -0.00025 -0.00086
O29 0.00083 0.00082 -0.00201
O30 -0.00085 0.00047 -0.00221
O31 0.00297 0.00533 0.00401
O32 0.00123 0.00210 -0.00189
O33 -0.00383 0.00136 0.00815
O34 -0.00142 -0.00175 0.00321
O35 0.00141 -0.00021 0.00014
O36 0.01530 -0.00259 -0.01565
Mn1 -0.00007 0.00374 -0.00041
Sr1 0.00049 -0.00966 0.00352
Sr2 0.00002 0.00002 0.00373
Mo1 0.00048 0.00134 0.00349
Mo2 -0.00333 0.00605 -0.00631
Mo3 -0.00052 -0.00259 0.01201
Mo4 0.01797 -0.01189 -0.01888
Mo5 -0.00643 0.00295 0.00215
Mo6 -0.00211 -0.00003 0.01305
Mo7 0.00009 -0.00355 0.00981
Mo8 -0.00229 0.00135 0.00400
Mo9 0.02362 -0.01010 -0.03881
Mo10 0.00360 -0.00399 0.00042
Mo11 0.00564 0.00424 -0.00760
Mo12 0.00491 0.00138 0.00558
Eu1 0.00014 0.00949 0.00654
Eu2 -0.00011 -0.00046 0.00255
Pb1 0.00143 -0.01799 -0.02625
Pb2 0.00217 -0.00156 -0.00676
Pb3 -0.00058 0.00050 0.00484
Pb4 0.00042 -0.00029 0.00364
Pb5 -0.00158 -0.00345 0.00035
Pb6 -0.00117 0.00083 -0.00331
Pb7 -0.00170 0.00077 -0.00401

O4 moved by -0.00450 0.00458 0.01356; energy -448.148271
O1 -0.00542 -0.00166 -0.00512
O2 0.00165 -0.00080 0.00200
O3 -0.00048 -0.00022 0.00032
O4 0.08362 -0.05897 -0.09805
O5 0.00110 0.00886 0.01028
O6 0.00239 0.00188 -0.00771
O7 0.00034 0.00050 0.00146
O8 0.00464 -0.00186 0.00515
O9 0.00146 -0.00016 -0.00112
O10 0.01603 0.00325 0.01861
O11 -0.00026 0.00090 0.00568
O12 0.00110 -0.00014 0.00194
O13 -0.00042 0.00208 0.00153
O14 -0.00443 -0.00012 0.00395
O15 -0.00010 -0.00126 -0.00099
O16 -0.00024 -0.00094 0.00026
O17 -0.02151 -0.00570 -0.00660
O18 -0.00162 0.00059 0.00329
O19 0.00001 0.00071 -0.00012
O20 0.00241 0.00623 -0.00365
O21 -0.00098 0.00021 0.00409
O22 -0.00006 -0.00003 0.00306
O23 -0.01802 -0.00374 0.01086
O24 -0.00266 0.00233 -0.00300
O25 0.00030 -0.00118 0.00009
O26 -0.00389 0.01089 -0.00501
O27 -0.00046 0.00016 0.00345
O28 -0.00050 0.00039 0.00108
O29 0.00127 -0.00088 0.00185
O30 -0.00141 -0.00029 0.00212
O31 -0.00209 -0.00639 -0.00343
O32 -0.00075 -0.00074 0.00146
O33 0.00433 -0.00138 -0.00717
O34 0.00263 0.00115 -0.00388
O35 -0.00014 -0.00011 -0.00036
O36 -0.01354 0.00110 0.01298
Mn1 0.00061 -0.00141 -0.00163
Sr1 -0.00061 0.00874 -0.00143
Sr2 0.00002 -0.00097 -0.00265
Mo1 -0.00182 0.00134 -0.00171
Mo2 0.00030 -0.00104 0.00587
Mo3 0.00184 -0.00165 -0.01001
Mo4 -0.01787 0.01883 0.02044
Mo5 0.00708 -0.00325 -0.00346
Mo6 0.00224 -0.00046 -0.01024
Mo7 0.00170 -0.00021 -0.00886
Mo8 -0.00054 0.00064 -0.00252
Mo9 -0.02581 0.01066 0.04038
Mo10 -0.00111 0.00444 -0.00058
Mo11 -0.00248 -0.00008 0.00563
Mo12 -0.00780 -0.00381 -0.00423
Eu1 -0.00074 -0.00963 -0.00563
Eu2 0.00003 0.00061 -0.00289
Pb1 -0.00165 0.01798 0.02807
Pb2 -0.00143 0.00201 0.00813
Pb3 -0.00040 -0.00029 -0.00430
Pb4 0.00028 -0.00018 -0.00363
Pb5 0.00020 0.00222 0.00004
Pb6 0.00153 0.00187 0.00349
Pb7 0.00206 -0.00106 0.00235

O5 moved by -0.01500 -0.00001 0.00000; energy -448.146905
O1 0.00001 -0.00162 -0.00059
O2 0.00115 -0.00176 -0.00059
O3 0.00231 0.00185 -0.00110
O4 -0.00032 -0.00046 0.00023
O5 0.31231 0.00213 -0.00218
O6 0.00291 -0.00057 0.00038
O7 -0.00038 0.00146 -0.00100
O8 -0.00509 0.00959 -0.00015
O9 0.00064 -0.00004 -0.00152
O10 -0.00017 0.00008 -0.00593
O11 -0.00784 0.00144 -0.01389
O12 0.00093 0.00018 -0.00098
O13 0.00000 0.00004 0.00019
O14 -0.01157 -0.01958 0.00167
O15 -0.00122 -0.00268 0.00139
O16 -0.00009 -0.00077 -0.00052
O17 0.00008 -0.00203 0.00001
O18 0.00174 -0.00021 0.00222
O19 -0.01874 0.01739 0.00107
O20 0.00047 0.00124 0.00045
O21 -0.00423 -0.00015 0.01155
O22 0.00065 0.00025 0.00138
O23 -0.00095 0.00033 -0.00171
O24 -0.00858 -0.00001 -0.00937
O25 -0.00514 -0.00955 -0.00092
O26 0.00103 -0.00063 -0.00151
O27 -0.00382 0.00031 0.00095
O28 -0.09602 0.00207 -0.00103
O29 0.00078 0.00020 0.00011
O30 -0.00396 -0.00014 -0.00025
O31 0.00008 0.00039 -0.00024
O32 0.00066 0.00085 -0.00002
O33 0.00011 0.00027 0.00098
O34 -0.01651 0.00031 0.01810
O35 0.00043 -0.00053 0.00039
O36 0.00059 -0.00082 0.00002
Mn1 -0.00003 0.00103 -0.00110
Sr1 0.00023 -0.00001 0.00112
Sr2 0.00267 -0.00130 -0.00052
Mo1 -0.00032 0.00117 0.00133
Mo2 -0.00195 0.00216 0.00545
Mo3 -0.00053 -0.00198 0.00517
Mo4 -0.00047 0.00323 0.00327
Mo5 -0.06615 -0.00406 0.00174
Mo6 0.00159 -0.00021 -0.00538
Mo7 -0.00005 -0.00316 0.00178
Mo8 -0.00116 0.00120 -0.00077
Mo9 -0.00187 0.00005 0.00031
Mo10 0.00095 0.00034 -0.00049
Mo11 0.00015 0.00256 -0.00913
Mo12 -0.06433 0.00113 -0.00351
Eu1 0.00027 -0.00057 0.00063
Eu2 0.00301 0.00081 -0.00154
Pb1 -0.00436 -0.00084 0.00127
Pb2 -0.00534 -0.00072 0.00173
Pb3 -0.00717 -0.00092 -0.00116
Pb4 -0.00656 0.00009 -0.00126
Pb5 -0.00120 -0.00044 0.00035
Pb6 0.00579 0.00210 0.00263
Pb7 0.00456 -0.00055 0.00040

O5 moved by 0.01500 0.00001 0.00000; energy -448.146928
O1 -0.00001 0.00076 0.00072
O2 0.00014 0.00262 0.00005
O3 -0.00352 0.00093 -0.00143
O4 0.00096 -0.00133 0.00134
O5 -0.31145 0.00052 0.00012
O6 -0.00196 -0.00070 0.00153
O7 0.00035 -0.00297 -0.00041
O8 0.00359 -0.00952 -0.00055
O9 0.00039 -0.00010 0.00146
O10 0.00000 0.00044 0.00394
O11 0.00703 0.00008 0.01454
O12 0.00007 -0.00001 0.00036
O13 0.00017 0.00059 -0.00076
O14 0.01107 0.01752 -0.00209
O15 0.00093 -0.00128 -0.00035
O16 -0.00065 -0.00095 -0.00097
O17 -0.00065 -0.00215 0.00080
O18 -0.00358 -0.00009 -0.00028
O19 0.02076 -0.01648 -0.00235
O20 -0.00136 -0.00136 -0.00063
O21 0.00491 0.00033 -0.01524
O22 -0.00054 -0.00014 -0.00165
O23 0.00047 0.00019 0.00281
O24 0.00758 0.00080 0.00865
O25 0.00431 0.00799 -0.00004
O26 -0.00066 0.00186 0.00034
O27 0.00290 0.00028 0.00025
O28 0.09766 -0.00182 0.00098
O29 0.00132 -0.00027 -0.00025
O30 0.00156 0.00033 0.00016
O31 0.00078 -0.00153 0.00077
O32 -0.00006 0.00047 -0.00052
O33 0.00016 -0.00028 0.00000
O34 0.01795 -0.00096 -0.02065
O35 0.00081 0.00022 -0.00066
O36 0.00070 -0.00065 -0.00206
Mn1 0.00061 0.00132 -0.00089
Sr1 -0.00042 -0.00102 0.00118
Sr2 -0.00262 0.00037 0.00150
Mo1 -0.00096 0.00155 0.00052
Mo2 -0.00121 0.00274 -0.00594
Mo3 0.00182 -0.00231 -0.00361
Mo4 0.00017 0.00329 -0.00163
Mo5 0.05400 0.00284 -0.00157
Mo6 -0.00147 -0.00029 0.00804
Mo7 0.00159 -0.00056 -0.00080
Mo8 -0.00171 0.00084 0.00225
Mo9 -0.00136 0.00048 0.00101
Mo10 0.00178 0.00001 0.00037
Mo11 0.00329 0.00154 0.00771
Mo12 0.07464 -0.00442 0.00650
Eu1 -0.00093 0.00034 0.00017
Eu2 -0.00308 -0.00071 0.00103
Pb1 0.00388 -0.00195 -0.00213
Pb2 0.00605 0.00184 -0.00136
Pb3 0.00621 0.00082 0.00203
Pb4 0.00732 -0.00016 0.00186
Pb5 -0.00012 -0.00077 0.00009
Pb6 -0.00545 0.00045 -0.00230
Pb7 -0.00420 0.00035 -0.00202

O5 moved by 0.00001 0.01500 0.00000; energy -448.148679
O1 0.00026 -0.00120 0.00106
O2 0.00337 -0.00066 0.00217
O3 -0.00115 0.00540 -0.00047
O4 0.00086 0.00973 0.00613
O5 0.00011 -0.07728 0.00504
O6 0.00039 -0.00365 0.00175
O7 -0.00062 -0.00064 -0.00147
O8 -0.00925 0.00745 -0.00066
O9 0.00037 -0.00043 -0.00004
O10 0.00047 0.00020 -0.00157
O11 -0.00162 -0.00127 -0.00401
O12 0.00148 0.00319 -0.00066
O13 0.00024 0.00071 -0.00090
O14 0.01639 0.01760 -0.00220
O15 -0.00018 -0.00274 0.00061
O16 -0.00056 0.00026 -0.00150
O17 0.00010 -0.00108 0.00019
O18 -0.00058 -0.00078 0.00002
O19 -0.01431 0.00585 0.00072
O20 -0.00549 -0.00136 -0.00520
O21 0.00082 -0.00177 -0.00416
O22 -0.00072 0.00277 -0.00076
O23 -0.00071 0.00273 0.00177
O24 -0.00006 -0.00157 0.00147
O25 0.00693 0.00500 0.00021
O26 0.00539 0.00062 -0.00600
O27 -0.00062 -0.00011 0.00033
O28 0.00017 -0.01095 -0.00050
O29 0.00101 0.00032 -0.00011
O30 -0.00088 0.00360 0.00001
O31 0.00026 -0.00020 0.00155
O32 -0.00220 0.00093 0.00241
O33 0.00053 0.00263 0.00062
O34 -0.00071 -0.00227 0.00241
O35 0.00051 -0.00010 0.00024
O36 0.00063 -0.00030 -0.00145
Mn1 0.00023 0.00108 -0.00013
Sr1 -0.00001 -0.00019 0.00051
Sr2 -0.00023 -0.00101 0.00283
Mo1 -0.00043 -0.00023 0.00059
Mo2 -0.00162 0.00639 -0.00148
Mo3 0.00049 -0.00060 0.00283
Mo4 -0.00172 0.00075 0.00053
Mo5 0.00157 0.02317 -0.00128
Mo6 -0.00019 0.00095 0.00269
Mo7 0.00224 -0.01295 -0.00014
Mo8 -0.00151 -0.00152 0.00081
Mo9 -0.00104 -0.00415 0.00098
Mo10 0.00098 -0.01126 -0.00025
Mo11 0.00190 0.00490 -0.00250
Mo12 -0.00168 0.03843 -0.00044
Eu1 -0.00034 -0.00026 0.00143
Eu2 -0.00013 0.00066 -0.00131
Pb1 0.00051 -0.00358 -0.00962
Pb2 0.00023 0.00476 0.00847
Pb3 0.00068 -0.00443 0.00781
Pb4 0.00010 -0.00142 -0.00653
Pb5 -0.00067 -0.00047 -0.00111
Pb6 0.00017 0.00164 0.00149
Pb7 -0.00019 -0.00131 -0.00330

O5 moved by -0.00001 -0.01500 0.00000; energy -448.148661
O1 -0.00033 0.00041 -0.00091
O2 -0.00188 0.00138 -0.00263
O3 -0.00024 -0.00258 -0.00184
O4 -0.00035 -0.01174 -0.00522
O5 0.00200 0.07873 -0.00389
O6 0.00070 0.00244 0.00009
O7 0.00058 -0.00079 -0.00003
O8 0.00837 -0.00768 0.00002
O9 0.00065 0.00027 0.00003
O10 -0.00066 0.00031 -0.00063
O11 0.00112 0.00285 0.00268
O12 -0.00030 -0.00295 0.00000
O13 -0.00009 -0.00009 0.00031
O14 -0.01747 -0.01804 0.00174
O15 -0.00017 -0.00126 0.00054
O16 -0.00018 -0.00201 0.00008
O17 -0.00070 -0.00311 0.00062
O18 -0.00126 0.00052 0.00187
O19 0.01646 -0.00674 -0.00202
O20 0.00426 0.00105 0.00476
O21 -0.00029 0.00195 0.00031
O22 0.00068 -0.00262 0.00036
O23 0.00005 -0.00219 -0.00047
O24 -0.00092 0.00236 -0.00189
O25 -0.00736 -0.00655 -0.00111
O26 -0.00465 0.00048 0.00457
O27 -0.00035 0.00069 0.00081
O28 0.00102 0.01119 0.00079
O29 0.00110 -0.00039 -0.00005
O30 -0.00131 -0.00342 -0.00008
O31 0.00066 -0.00083 -0.00101
O32 0.00261 0.00042 -0.00280
O33 -0.00007 -0.00264 0.00043
O34 0.00174 0.00163 -0.00283
O35 0.00075 -0.00022 -0.00046
O36 0.00069 -0.00115 -0.00068
Mn1 0.00036 0.00130 -0.00185
Sr1 -0.00019 -0.00088 0.00184
Sr2 0.00025 0.00001 -0.00172
Mo1 -0.00095 0.00289 0.00120
Mo2 -0.00141 -0.00136 0.00090
Mo3 0.00077 -0.00362 -0.00065
Mo4 0.00185 0.00573 0.00120
Mo5 -0.00100 -0.02361 -0.00012
Mo6 0.00035 -0.00140 0.00010
Mo7 -0.00047 0.00924 0.00102
Mo8 -0.00130 0.00347 0.00069
Mo9 -0.00247 0.00455 0.00043
Mo10 0.00146 0.01168 0.00003
Mo11 0.00126 -0.00074 0.00037
Mo12 -0.00182 -0.04091 0.00177
Eu1 -0.00032 0.00006 -0.00052
Eu2 0.00003 -0.00046 0.00101
Pb1 -0.00089 0.00129 0.00923
Pb2 0.00051 -0.00391 -0.00727
Pb3 -0.00160 0.00462 -0.00729
Pb4 0.00065 0.00103 0.00648
Pb5 -0.00066 -0.00075 0.00152
Pb6 0.00015 0.00116 -0.00139
Pb7 0.00056 0.00089 0.00152

O5 moved by 0.00450 -0.00458 -0.01356; energy -448.148552
O1 -0.00153 0.00026 -0.00140
O2 -0.00131 0.00054 -0.00445
O3 -0.00153 0.00069 0.00450
O4 -0.00186 -0.00617 -0.01117
O5 -0.09280 0.02021 0.06576
O6 0.00103 0.00000 -0.00112
O7 -0.00020 0.00013 -0.00219
O8 0.00225 -0.00225 0.00226
O9 0.00012 -0.00029 -0.00237
O10 -0.00045 0.00045 -0.00663
O11 -0.01110 0.00253 -0.01475
O12 -0.00236 -0.00185 -0.00020
O13 0.00037 0.00081 -0.00168
O14 0.00023 0.00523 0.00328
O15 0.00067 -0.00154 -0.00125
O16 -0.00062 -0.00075 -0.00241
O17 -0.00073 -0.00217 -0.00073
O18 -0.00069 0.00039 -0.00110
O19 0.01355 -0.01088 0.00116
O20 -0.00300 -0.00190 -0.00307
O21 0.00971 0.00066 -0.01374
O22 0.00203 -0.00137 0.00041
O23 -0.00145 -0.00013 0.00267
O24 -0.00556 0.00059 0.00114
O25 -0.00146 -0.00174 0.00232
O26 0.00240 0.00106 -0.00333
O27 -0.00046 0.00030 -0.00152
O28 0.02987 0.00337 0.00927
O29 0.00108 -0.00040 -0.00111
O30 -0.00015 -0.00091 0.00200
O31 0.00194 -0.00136 -0.00123
O32 0.00242 -0.00014 -0.00439
O33 0.00185 -0.00036 0.00089
O34 0.01800 -0.00069 -0.01076
O35 0.00098 -0.00023 -0.00344
O36 0.00131 -0.00060 -0.00508
Mn1 0.00029 0.00087 0.00150
Sr1 -0.00009 -0.00064 0.00422
Sr2 -0.00064 -0.00166 0.00014
Mo1 0.00030 0.00232 0.00435
Mo2 0.00023 0.00308 0.00305
Mo3 -0.00104 -0.00382 0.00906
Mo4 0.00677 0.00325 0.00513
Mo5 0.01958 -0.00558 -0.03838
Mo6 -0.00053 -0.00091 0.01014
Mo7 0.00264 0.00136 -0.00609
Mo8 -0.00217 0.00270 0.00498
Mo9 -0.00578 -0.00035 0.00482
Mo10 -0.00061 0.00300 -0.00421
Mo11 -0.00012 0.00178 0.00796
Mo12 0.01770 -0.01370 -0.01553
Eu1 -0.00027 0.00007 0.00328
Eu2 -0.00064 0.00158 0.00031
Pb1 0.00113 0.00383 0.00339
Pb2 0.00232 -0.00053 -0.00019
Pb3 -0.00001 -0.00611 0.00134
Pb4 0.00131 0.00702 0.00506
Pb5 -0.00081 -0.00037 0.00460
Pb6 -0.00141 -0.00025 -0.00328
Pb7 -0.00073 0.00153 -0.00223

O5 moved by -0.00450 0.00458 0.01356; energy -448.148552
O1 0.00146 -0.00106 0.00154
O2 0.00280 0.00017 0.00399
O3 0.00021 0.00213 -0.00676
O4 0.00237 0.00413 0.01207
O5 0.09565 -0.01888 -0.06592
O6 0.00008 -0.00123 0.00293
O7 0.00015 -0.00155 0.00069
O8 -0.00352 0.00237 -0.00287
O9 0.00090 0.00015 0.00232
O10 0.00027 0.00005 0.00442
O11 0.01082 -0.00102 0.01353
O12 0.00355 0.00211 -0.00048
O13 -0.00021 -0.00019 0.00110
O14 -0.00080 -0.00560 -0.00382
O15 -0.00100 -0.00244 0.00237
O16 -0.00011 -0.00098 0.00096
O17 0.00015 -0.00202 0.00153
O18 -0.00110 -0.00066 0.00300
O19 -0.01136 0.01039 -0.00257
O20 0.00189 0.00162 0.00273
O21 -0.00972 -0.00054 0.01054
O22 -0.00208 0.00155 -0.00082
O23 0.00080 0.00066 -0.00139
O24 0.00453 0.00021 -0.00156
O25 0.00069 -0.00007 -0.00322
O26 -0.00181 0.00005 0.00201
O27 -0.00056 0.00029 0.00270
O28 -0.02919 -0.00320 -0.00928
O29 0.00103 0.00033 0.00095
O30 -0.00213 0.00110 -0.00208
O31 -0.00101 0.00030 0.00178
O32 -0.00199 0.00149 0.00398
O33 -0.00141 0.00035 0.00019
O34 -0.01642 0.00008 0.00988
O35 0.00028 -0.00008 0.00320
O36 0.00000 -0.00086 0.00300
Mn1 0.00029 0.00149 -0.00347
Sr1 -0.00010 -0.00042 -0.00186
Sr2 0.00069 0.00068 0.00098
Mo1 -0.00167 0.00034 -0.00255
Mo2 -0.00326 0.00190 -0.00360
Mo3 0.00229 -0.00040 -0.00693
Mo4 -0.00667 0.00327 -0.00337
Mo5 -0.02002 0.00496 0.03705
Mo6 0.00071 0.00045 -0.00755
Mo7 -0.00083 -0.00518 0.00696
Mo8 -0.00064 -0.00075 -0.00347
Mo9 0.00228 0.00081 -0.00345
Mo10 0.00306 -0.00257 0.00400
Mo11 0.00328 0.00233 -0.00988
Mo12 -0.02031 0.01141 0.01785
Eu1 -0.00038 -0.00027 -0.00239
Eu2 0.00059 -0.00141 -0.00061
Pb1 -0.00155 -0.00603 -0.00377
Pb2 -0.00159 0.00110 0.00137
Pb3 -0.00101 0.00627 -0.00069
Pb4 -0.00070 -0.00740 -0.00493
Pb5 -0.00053 -0.00085 -0.00418
Pb6 0.00177 0.00299 0.00338
Pb7 0.00110 -0.00189 0.00043

O6 moved by -0.01500 -0.00001 0.00000; energy -448.147091
O1 -0.01341 -0.01043 -0.00088
O2 -0.00023 -0.00065 -0.00003
O3 -0.00133 0.00087 0.00103
O4 0.00319 -0.00203 -0.00008
O5 0.00334 0.00069 0.00154
O6 0.28761 0.00234 0.00088
O7 0.00013 0.00060 -0.00099
O8 0.00124 0.00040 0.00155
O9 -0.00545 0.00179 -0.01361
O10 -0.00005 0.00032 -0.00311
O11 -0.00022 0.00104 -0.00209
O12 -0.00019 -0.00021 -0.00318
O13 0.00057 -0.00202 0.00083
O14 -0.00002 -0.00059 -0.00091
O15 -0.08436 -0.00794 0.00642
O16 -0.00486 -0.00024 0.00066
O17 -0.00260 -0.00269 -0.00036
O18 -0.00161 -0.00010 0.00115
O19 0.00050 0.00008 -0.00075
O20 -0.00225 0.01173 0.00068
O21 -0.00004 -0.00009 0.00023
O22 -0.00010 0.00031 0.00502
O23 -0.00158 -0.00019 0.00325
O24 -0.01202 0.00201 0.00982
O25 -0.00006 -0.00168 -0.00057
O26 0.00146 -0.00999 -0.00241
O27 0.00028 -0.00006 0.00041
O28 -0.00078 0.00013 -0.00174
O29 0.00498 -0.00031 -0.00120
O30 -0.00054 -0.00008 0.00010
O31 -0.01243 0.01110 0.00017
O32 -0.00096 0.00291 0.00014
O33 0.00099 -0.00068 -0.00251
O34 -0.01705 -0.00317 -0.02673
O35 -0.00485 -0.00187 0.02550
O36 0.00146 -0.00075 -0.00004
Mn1 0.00270 0.00339 -0.00246
Sr1 -0.00763 -0.00005 0.00319
Sr2 -0.00088 -0.00075 0.00040
Mo1 0.00127 0.00105 0.00773
Mo2 -0.06439 0.00218 -0.00417
Mo3 0.00104 -0.00244 0.00283
Mo4 0.00164 0.00445 0.00009
Mo5 0.00107 0.00026 -0.00619
Mo6 0.00002 0.00025 0.00020
Mo7 0.00199 -0.00228 -0.00204
Mo8 -0.00269 0.00033 -0.00963
Mo9 -0.00319 -0.00143 0.00298
Mo10 -0.00050 0.00186 0.00034
Mo11 -0.06446 0.00380 0.00080
Mo12 -0.00478 -0.00220 0.01248
Eu1 -0.00615 -0.00014 0.00169
Eu2 -0.00041 0.00028 -0.00008
Pb1 -0.00791 0.00339 -0.00443
Pb2 -0.00675 -0.00271 -0.00150
Pb3 0.00083 -0.00002 -0.00038
Pb4 0.00154 -0.00001 -0.00048
Pb5 0.00570 -0.00143 0.00033
Pb6 0.00546 0.00280 0.00076
Pb7 0.00765 -0.00118 -0.00071

O6 moved by 0.01500 0.00001 0.00000; energy -448.147090
O1 0.01332 0.00934 0.00098
O2 0.00167 0.00141 -0.00047
O3 -0.00001 0.00207 -0.00366
O4 -0.00260 0.00026 0.00132
O5 -0.00154 0.00039 -0.00102
O6 -0.28978 -0.00787 0.00397
O7 -0.00016 -0.00204 -0.00048
O8 -0.00263 -0.00038 -0.00231
O9 0.00661 -0.00196 0.01362
O10 -0.00008 0.00020 0.00105
O11 -0.00024 0.00050 0.00101
O12 0.00133 0.00044 0.00246
O13 -0.00044 0.00273 -0.00145
O14 -0.00056 -0.00008 0.00029
O15 0.08518 0.00440 -0.00553
O16 0.00418 -0.00151 -0.00212
O17 0.00207 -0.00147 0.00122
O18 -0.00023 -0.00017 0.00074
O19 0.00181 -0.00060 -0.00057
O20 0.00134 -0.01193 -0.00099
O21 0.00055 0.00027 -0.00391
O22 0.00008 -0.00017 -0.00559
O23 0.00109 0.00075 -0.00198
O24 0.01096 -0.00115 -0.01036
O25 -0.00070 0.00006 -0.00036
O26 -0.00107 0.01129 0.00113
O27 -0.00126 0.00068 0.00079
O28 0.00168 0.00001 0.00202
O29 -0.00290 0.00022 0.00104
O30 -0.00174 0.00027 -0.00021
O31 0.01338 -0.01259 0.00037
O32 0.00146 -0.00165 -0.00062
O33 -0.00068 0.00069 0.00363
O34 0.01842 0.00261 0.02756
O35 0.00571 0.00148 -0.02688
O36 -0.00020 -0.00070 -0.00203
Mn1 -0.00216 -0.00112 0.00054
Sr1 0.00749 -0.00120 -0.00124
Sr2 0.00094 -0.00020 0.00072
Mo1 -0.00265 0.00163 -0.00594
Mo2 0.05173 0.00460 0.00231
Mo3 0.00021 -0.00180 -0.00080
Mo4 -0.00185 0.00205 0.00151
Mo5 -0.00060 -0.00048 0.00496
Mo6 0.00018 -0.00074 0.00246
Mo7 -0.00040 -0.00151 0.00310
Mo8 -0.00011 0.00165 0.01150
Mo9 -0.00013 0.00187 -0.00169
Mo10 0.00320 -0.00153 -0.00048
Mo11 0.07940 0.00275 -0.00467
Mo12 0.00216 -0.00014 -0.01150
Eu1 0.00558 0.00003 -0.00100
Eu2 0.00034 -0.00013 -0.00024
Pb1 0.00746 -0.00608 0.00471
Pb2 0.00752 0.00369 0.00308
Pb3 -0.00182 0.00025 0.00102
Pb4 -0.00086 -0.00048 0.00058
Pb5 -0.00710 0.00027 0.00013
Pb6 -0.00520 -0.00024 -0.00066
Pb7 -0.00736 0.00100 -0.00113

O6 moved by 0.00001 0.01500 0.00000; energy -448.148606
O1 0.01050 -0.00049 0.00080
O2 0.00053 0.00019 0.00021
O3 -0.00118 0.01209 -0.00304
O4 0.00141 0.00867 0.00046
O5 0.00087 -0.00248 0.00061
O6 -0.00468 -0.08548 0.03551
O7 -0.00048 -0.00019 -0.00148
O8 -0.00482 0.00053 -0.00419
O9 -0.00077 -0.00372 -0.00236
O10 0.00046 0.00181 -0.00012
O11 -0.00026 0.00065 -0.00006
O12 0.00038 0.00023 -0.00173
O13 0.00059 0.00130 -0.00143
O14 0.00408 -0.00228 -0.00451
O15 0.00544 -0.01407 0.00041
O16 -0.00014 -0.00091 -0.00175
O17 0.00039 -0.00029 0.00104
O18 -0.00085 0.00009 0.00071
O19 0.00118 -0.00062 0.00038
O20 -0.00980 0.00952 -0.00005
O21 0.00030 -0.00002 -0.00224
O22 -0.00010 0.00012 -0.00228
O23 0.00114 0.00330 0.00107
O24 -0.00202 -0.00203 0.00192
O25 -0.00057 0.00058 0.00058
O26 0.00783 0.01528 -0.00048
O27 -0.00083 0.00151 0.00152
O28 0.00126 -0.00093 0.00071
O29 0.00098 -0.00114 0.00002
O30 -0.00166 0.00099 -0.00021
O31 -0.01250 0.00162 0.00102
O32 0.00052 -0.00047 -0.00019
O33 -0.00075 0.00334 0.00173
O34 0.00474 -0.00229 0.00920
O35 0.00287 -0.00386 -0.00794
O36 0.00003 0.00130 -0.00127
Mn1 -0.00012 -0.00044 0.00081
Sr1 0.00023 -0.00002 -0.00420
Sr2 0.00011 -0.00056 0.00182
Mo1 -0.00093 0.00221 0.00274
Mo2 -0.01928 0.03775 -0.00402
Mo3 0.00049 -0.00322 0.00078
Mo4 -0.00549 -0.00460 -0.00104
Mo5 -0.00053 0.00473 -0.00187
Mo6 0.00063 -0.00110 0.00168
Mo7 -0.00091 -0.00494 0.00197
Mo8 -0.00097 0.00199 0.00482
Mo9 0.00160 -0.01140 -0.00113
Mo10 0.00382 -0.00450 0.00024
Mo11 0.01747 0.04079 -0.00755
Mo12 -0.00056 0.00181 -0.00391
Eu1 0.00052 -0.00553 0.00784
Eu2 0.00000 0.00016 -0.00028
Pb1 0.00082 0.01553 -0.00822
Pb2 0.00138 -0.01060 -0.01175
Pb3 -0.00047 0.00008 0.00223
Pb4 0.00018 -0.00032 0.00048
Pb5 -0.00105 0.00021 -0.00206
Pb6 -0.00069 -0.00111 -0.00240
Pb7 -0.00039 0.00118 0.00036

O6 moved by -0.00001 -0.01500 0.00000; energy -448.148613
O1 -0.01083 -0.00030 -0.00069
O2 0.00090 0.00058 -0.00071
O3 -0.00018 -0.00923 0.00082
O4 -0.00089 -0.01075 0.00072
O5 0.00100 0.00361 -0.00003
O6 0.00574 0.08656 -0.03537
O7 0.00043 -0.00128 -0.00001
O8 0.00360 -0.00044 0.00355
O9 0.00187 0.00352 0.00239
O10 -0.00063 -0.00130 -0.00205
O11 -0.00019 0.00090 -0.00111
O12 0.00077 -0.00001 0.00111
O13 -0.00042 -0.00075 0.00087
O14 -0.00484 0.00170 0.00405
O15 -0.00584 0.01019 0.00072
O16 -0.00063 -0.00083 0.00034
O17 -0.00098 -0.00389 -0.00025
O18 -0.00099 -0.00037 0.00119
O19 0.00107 0.00008 -0.00168
O20 0.00831 -0.00944 -0.00035
O21 0.00021 0.00020 -0.00143
O22 0.00008 0.00003 0.00202
O23 -0.00181 -0.00276 0.00024
O24 0.00097 0.00281 -0.00257
O25 -0.00013 -0.00229 -0.00150
O26 -0.00683 -0.01371 -0.00095
O27 -0.00013 -0.00094 -0.00037
O28 -0.00045 0.00108 -0.00051
O29 0.00117 0.00108 -0.00017
O30 -0.00059 -0.00080 0.00014
O31 0.01369 -0.00268 -0.00048
O32 -0.00007 0.00188 -0.00024
O33 0.00119 -0.00332 -0.00066
O34 -0.00373 0.00154 -0.01032
O35 -0.00162 0.00354 0.00822
O36 0.00128 -0.00275 -0.00085
Mn1 0.00073 0.00289 -0.00278
Sr1 -0.00046 -0.00131 0.00635
Sr2 -0.00007 -0.00040 -0.00074
Mo1 -0.00043 0.00049 -0.00100
Mo2 0.01657 -0.03354 0.00386
Mo3 0.00081 -0.00102 0.00136
Mo4 0.00556 0.01105 0.00273
Mo5 0.00114 -0.00504 0.00059
Mo6 -0.00048 0.00064 0.00101
Mo7 0.00274 0.00120 -0.00116
Mo8 -0.00190 -0.00003 -0.00354
Mo9 -0.00508 0.01174 0.00252
Mo10 -0.00139 0.00491 -0.00048
Mo11 -0.01436 -0.03746 0.00577
Mo12 -0.00231 -0.00422 0.00552
Eu1 -0.00121 0.00537 -0.00683
Eu2 -0.00009 -0.00001 -0.00007
Pb1 -0.00134 -0.01882 0.00919
Pb2 -0.00068 0.01122 0.01285
Pb3 -0.00050 0.00014 -0.00169
Pb4 0.00053 -0.00015 -0.00047
Pb5 -0.00025 -0.00148 0.00252
Pb6 0.00108 0.00393 0.00251
Pb7 0.00082 -0.00163 -0.00212

O6 moved by 0.00450 -0.00458 -0.01356; energy -448.148545
O1 -0.00105 -0.00023 0.00386
O2 0.00040 -0.00033 -0.00230
O3 0.00014 0.00346 -0.01123
O4 -0.00033 -0.00370 0.00959
O5 -0.00027 0.00068 -0.00212
O6 -0.08629 -0.00759 0.07837
O7 -0.00030 -0.00008 -0.00190
O8 -0.00336 -0.00030 -0.00332
O9 -0.00938 0.00292 -0.00441
O10 -0.00129 -0.00072 -0.00009
O11 -0.00024 0.00059 -0.00317
O12 -0.00005 0.00039 -0.00378
O13 -0.00021 0.00234 -0.00245
O14 0.00192 -0.00079 -0.00277
O15 0.02528 0.00524 0.00428
O16 0.00144 -0.00070 -0.00342
O17 0.00085 -0.00190 0.00222
O18 -0.00042 -0.00037 0.00001
O19 0.00214 -0.00059 -0.00177
O20 0.00188 -0.00268 0.00348
O21 0.00092 0.00005 -0.00505
O22 0.00003 0.00000 -0.00822
O23 0.00168 0.00026 0.00227
O24 0.01129 -0.00047 0.00004
O25 -0.00153 -0.00022 -0.00160
O26 -0.00185 0.00417 0.00351
O27 -0.00051 -0.00109 -0.00183
O28 0.00035 0.00028 -0.00129
O29 -0.00123 0.00066 -0.00236
O30 -0.00209 -0.00003 -0.00100
O31 0.01081 -0.01013 0.00502
O32 0.00174 -0.00118 -0.00268
O33 -0.00175 0.00022 0.00426
O34 -0.00885 -0.00138 -0.00039
O35 0.01914 0.00642 -0.03055
O36 0.00153 -0.00207 -0.00038
Mn1 -0.00051 -0.00143 -0.00076
Sr1 0.00365 0.00777 0.00529
Sr2 0.00050 -0.00079 0.00303
Mo1 0.00036 0.00078 0.00720
Mo2 0.01996 -0.00813 -0.03561
Mo3 0.00135 -0.00160 0.00339
Mo4 -0.00165 0.00510 -0.00428
Mo5 -0.00200 0.00084 0.00386
Mo6 -0.00140 -0.00006 0.00442
Mo7 -0.00503 -0.00239 0.00601
Mo8 0.00036 0.00128 0.01542
Mo9 -0.00100 0.00482 -0.00568
Mo10 0.00751 -0.00106 0.00223
Mo11 0.01751 -0.00678 -0.01823
Mo12 0.00088 -0.00078 0.00576
Eu1 0.00217 -0.00625 0.00129
Eu2 0.00022 0.00047 0.00257
Pb1 0.00240 0.00347 -0.01917
Pb2 0.00216 0.01061 0.00215
Pb3 -0.00116 -0.00024 0.00409
Pb4 -0.00034 -0.00024 0.00368
Pb5 -0.00339 0.00216 0.00164
Pb6 -0.00108 0.00253 -0.00224
Pb7 -0.00204 -0.00127 -0.00495

O6 moved by -0.00450 0.00458 0.01356; energy -448.148564
O1 0.00104 -0.00055 -0.00372
O2 0.00101 0.00109 0.00180
O3 -0.00150 -0.00055 0.00900
O4 0.00084 0.00177 -0.00856
O5 0.00220 0.00041 0.00274
O6 0.08629 0.00698 -0.07596
O7 0.00026 -0.00137 0.00042
O8 0.00207 0.00039 0.00263
O9 0.01022 -0.00303 0.00428
O10 0.00108 0.00120 -0.00204
O11 -0.00020 0.00096 0.00202
O12 0.00119 -0.00017 0.00311
O13 0.00037 -0.00174 0.00187
O14 -0.00260 0.00018 0.00223
O15 -0.02572 -0.00916 -0.00323
O16 -0.00219 -0.00103 0.00198
O17 -0.00144 -0.00230 -0.00141
O18 -0.00142 0.00010 0.00190
O19 0.00013 0.00005 0.00047
O20 -0.00300 0.00244 -0.00391
O21 -0.00042 0.00013 0.00140
O22 -0.00005 0.00014 0.00788
O23 -0.00233 0.00030 -0.00102
O24 -0.01281 0.00129 -0.00044
O25 0.00082 -0.00148 0.00067
O26 0.00243 -0.00315 -0.00488
O27 -0.00045 0.00164 0.00295
O28 0.00046 -0.00015 0.00148
O29 0.00336 -0.00072 0.00219
O30 -0.00018 0.00022 0.00092
O31 -0.00981 0.00905 -0.00441
O32 -0.00126 0.00254 0.00224
O33 0.00220 -0.00022 -0.00323
O34 0.00985 0.00067 -0.00070
O35 -0.01734 -0.00650 0.02981
O36 -0.00020 0.00058 -0.00170
Mn1 0.00111 0.00385 -0.00128
Sr1 -0.00386 -0.00916 -0.00342
Sr2 -0.00046 -0.00017 -0.00193
Mo1 -0.00168 0.00190 -0.00537
Mo2 -0.02279 0.01295 0.03489
Mo3 -0.00004 -0.00263 -0.00128
Mo4 0.00172 0.00140 0.00596
Mo5 0.00261 -0.00110 -0.00525
Mo6 0.00153 -0.00040 -0.00174
Mo7 0.00685 -0.00138 -0.00513
Mo8 -0.00323 0.00070 -0.01387
Mo9 -0.00247 -0.00434 0.00708
Mo10 -0.00506 0.00142 -0.00246
Mo11 -0.01319 0.01103 0.01675
Mo12 -0.00378 -0.00160 -0.00413
Eu1 -0.00284 0.00607 -0.00046
Eu2 -0.00030 -0.00032 -0.00289
Pb1 -0.00283 -0.00616 0.01932
Pb2 -0.00153 -0.01008 -0.00079
Pb3 0.00019 0.00045 -0.00352
Pb4 0.00104 -0.00022 -0.00364
Pb5 0.00206 -0.00340 -0.00126
Pb6 0.00151 0.00023 0.00239
Pb7 0.00249 0.00089 0.00322

O7 moved by -0.01500 -0.00001 0.00000; energy -448.148572
O1 0.00005 0.00006 0.00040
O2 0.01271 0.00468 -0.00058
O3 -0.00076 0.00125 -0.00152
O4 0.00082 -0.00147 0.00049
O5 0.00058 0.00116 -0.00023
O6 0.00068 -0.00016 0.00051
O7 0.09083 -0.01044 -0.00233
O8 0.00103 -0.00057 -0.00036
O9 0.00395 0.00072 -0.00043
O10 0.00485 0.00013 0.00127
O11 0.00089 0.00578 -0.00684
O12 0.00234 -0.00153 -0.00215
O13 -0.01296 0.00186 -0.00006
O14 -0.00411 -0.00034 -0.00090
O15 -0.00081 -0.00222 0.00144
O16 -0.01269 -0.01348 -0.00002
O17 -0.00064 -0.00167 0.00139
O18 -0.01556 0.01125 0.00117
O19 0.00067 -0.00014 -0.00078
O20 0.00139 -0.00030 -0.00161
O21 -0.00222 0.00076 -0.00175
O22 -0.00250 -0.00007 0.00052
O23 -0.00035 0.00004 0.00148
O24 -0.00062 0.00060 -0.00029
O25 0.00004 -0.00014 -0.00077
O26 -0.00351 -0.00014 -0.00503
O27 -0.00392 -0.00915 0.00102
O28 0.00092 -0.00199 0.00180
O29 0.00166 0.00771 -0.00025
O30 -0.00101 0.00200 0.00187
O31 -0.00016 -0.00079 0.00051
O32 -0.00209 0.00088 -0.00010
O33 0.00001 -0.00036 -0.00025
O34 0.00064 -0.00013 -0.00160
O35 -0.00119 0.00146 -0.00027
O36 -0.00181 -0.00198 -0.00083
Mn1 0.00524 0.00199 -0.00756
Sr1 -0.00039 -0.00065 0.00268
Sr2 -0.01086 -0.00001 0.00541
Mo1 -0.03470 -0.01160 0.00137
Mo2 -0.00252 0.00142 -0.00001
Mo3 -0.04031 0.01416 0.00338
Mo4 -0.00135 0.00470 0.00018
Mo5 0.00202 -0.00037 -0.00080
Mo6 0.01402 0.00233 0.00242
Mo7 0.00289 -0.00182 0.00015
Mo8 0.00862 -0.00478 0.00080
Mo9 -0.00038 0.00272 0.00152
Mo10 -0.00051 -0.00006 0.00057
Mo11 0.00330 0.00057 0.00006
Mo12 -0.00345 -0.00115 0.00315
Eu1 -0.00820 0.00051 -0.00315
Eu2 -0.00050 -0.00009 -0.00166
Pb1 -0.00034 -0.00100 0.00019
Pb2 -0.00002 0.00027 0.00194
Pb3 0.00637 0.00025 0.00694
Pb4 0.00213 -0.00085 0.00124
Pb5 0.00078 -0.00094 -0.00255
Pb6 0.00050 0.00122 0.00002
Pb7 0.00048 -0.00016 -0.00129

O7 moved by 0.01500 0.00001 0.00000; energy -448.148566
O1 -0.00009 -0.00089 -0.00028
O2 -0.01114 -0.00398 0.00006
O3 -0.00059 0.00157 -0.00082
O4 -0.00030 -0.00046 0.00061
O5 0.00131 -0.00004 0.00080
O6 0.00039 -0.00107 0.00134
O7 -0.09208 0.00912 0.00093
O8 -0.00229 0.00065 -0.00033
O9 -0.00292 -0.00085 0.00037
O10 -0.00503 0.00025 -0.00358
O11 -0.00125 -0.00432 0.00586
O12 -0.00118 0.00173 0.00154
O13 0.01343 -0.00129 -0.00052
O14 0.00337 -0.00024 0.00034
O15 0.00048 -0.00178 -0.00029
O16 0.01159 0.01128 -0.00132
O17 0.00009 -0.00250 -0.00057
O18 0.01336 -0.01106 0.00082
O19 0.00161 -0.00040 -0.00053
O20 -0.00253 0.00007 0.00126
O21 0.00271 -0.00053 -0.00192
O22 0.00249 0.00016 -0.00092
O23 -0.00026 0.00049 -0.00028
O24 -0.00041 0.00019 -0.00034
O25 -0.00077 -0.00156 -0.00016
O26 0.00417 0.00127 0.00373
O27 0.00282 0.00998 0.00015
O28 -0.00011 0.00217 -0.00160
O29 0.00036 -0.00798 0.00011
O30 -0.00126 -0.00185 -0.00198
O31 0.00107 -0.00026 0.00003
O32 0.00258 0.00046 -0.00035
O33 0.00039 0.00036 0.00131
O34 0.00050 -0.00052 0.00101
O35 0.00245 -0.00181 0.00008
O36 0.00311 0.00054 -0.00125
Mn1 -0.00465 0.00037 0.00548
Sr1 0.00025 -0.00039 -0.00033
Sr2 0.01140 -0.00099 -0.00503
Mo1 0.03363 0.01492 0.00034
Mo2 -0.00054 0.00359 -0.00043
Mo3 0.04199 -0.01886 -0.00131
Mo4 0.00135 0.00178 0.00159
Mo5 -0.00145 0.00002 -0.00047
Mo6 -0.01379 -0.00291 0.00027
Mo7 -0.00113 -0.00190 0.00080
Mo8 -0.01142 0.00690 0.00070
Mo9 -0.00306 -0.00232 -0.00019
Mo10 0.00301 0.00047 -0.00079
Mo11 -0.00012 0.00359 -0.00213
Mo12 0.00068 -0.00126 -0.00182
Eu1 0.00800 -0.00076 0.00470
Eu2 0.00045 0.00026 0.00131
Pb1 -0.00009 -0.00114 -0.00048
Pb2 0.00074 0.00028 -0.00068
Pb3 -0.00741 -0.00006 -0.00633
Pb4 -0.00149 0.00040 -0.00123
Pb5 -0.00219 -0.00027 0.00297
Pb6 -0.00014 0.00152 0.00012
Pb7 -0.00009 -0.00020 -0.00044

O7 moved by 0.00001 0.01500 0.00000; energy -448.146688
O1 0.00083 0.00754 -0.00103
O2 -0.00276 0.09743 -0.00044
O3 -0.00038 0.00182 -0.00058
O4 0.00259 0.00004 0.00234
O5 -0.00130 0.00063 -0.00141
O6 -0.00074 -0.00006 -0.00041
O7 0.01261 -0.34247 -0.00176
O8 -0.00074 -0.00378 0.00090
O9 0.00082 0.00818 -0.01329
O10 0.00182 0.01515 0.02290
O11 -0.00795 0.01397 -0.02431
O12 0.00758 0.00843 0.01765
O13 -0.00182 -0.00393 -0.00020
O14 -0.00017 -0.00147 0.00101
O15 0.00132 -0.00195 -0.00071
O16 0.01216 0.00046 -0.00390
O17 -0.00288 -0.00390 0.00113
O18 -0.01088 -0.00181 0.00258
O19 0.00071 0.00054 -0.00068
O20 -0.00081 -0.00856 -0.00248
O21 0.00235 -0.00103 -0.00477
O22 -0.00109 0.00128 0.00210
O23 -0.00070 0.00074 0.00677
O24 0.00004 0.00040 -0.00648
O25 -0.00027 0.00273 0.00000
O26 -0.00071 -0.00070 -0.00203
O27 0.01452 0.00902 -0.00081
O28 0.00306 -0.00073 0.00020
O29 -0.01141 0.01488 0.00198
O30 -0.00165 0.00050 0.00150
O31 0.00026 0.00044 0.00064
O32 -0.00073 0.00486 -0.00025
O33 0.00035 -0.00002 0.00385
O34 0.00103 -0.00035 -0.00675
O35 0.00010 0.00070 -0.00238
O36 -0.00007 -0.00126 0.00130
Mn1 -0.00148 0.00802 0.00147
Sr1 -0.00117 -0.00803 0.00157
Sr2 0.00239 0.00819 -0.00397
Mo1 0.00037 0.05962 -0.00718
Mo2 -0.00311 0.00196 0.01348
Mo3 -0.01054 0.10686 0.00687
Mo4 0.00080 0.00398 -0.00719
Mo5 0.00078 0.00104 0.00085
Mo6 -0.00458 0.00197 0.00193
Mo7 0.00088 -0.00269 -0.00336
Mo8 0.00229 -0.00098 0.00016
Mo9 -0.00156 0.00123 -0.00117
Mo10 0.00121 -0.00049 -0.00819
Mo11 0.00179 0.00146 0.00318
Mo12 -0.00320 -0.00011 0.00848
Eu1 0.00201 0.00958 0.00495
Eu2 -0.00040 -0.00640 -0.00130
Pb1 0.00022 -0.00194 -0.00023
Pb2 0.00061 0.00075 0.00137
Pb3 -0.00368 0.01014 -0.00309
Pb4 0.00134 -0.00756 -0.00070
Pb5 0.00061 -0.00603 0.00036
Pb6 -0.00031 0.00218 0.00031
Pb7 -0.00038 -0.00054 -0.00084

O7 moved by -0.00001 -0.01500 0.00000; energy -448.146734
O1 -0.00094 -0.00855 0.00121
O2 0.00402 -0.09591 -0.00004
O3 -0.00098 0.00102 -0.00174
O4 -0.00199 -0.00197 -0.00119
O5 0.00313 0.00048 0.00197
O6 0.00190 -0.00115 0.00226
O7 -0.00730 0.33626 -0.00078
O8 -0.00050 0.00387 -0.00152
O9 0.00021 -0.00831 0.01316
O10 -0.00198 -0.01478 -0.02403
O11 0.00744 -0.01250 0.02225
O12 -0.00647 -0.00794 -0.01873
O13 0.00172 0.00459 -0.00040
O14 -0.00055 0.00083 -0.00137
O15 -0.00175 -0.00202 0.00183
O16 -0.01294 -0.00196 0.00252
O17 0.00224 -0.00030 -0.00034
O18 0.00907 0.00117 -0.00065
O19 0.00157 -0.00107 -0.00063
O20 -0.00020 0.00855 0.00210
O21 -0.00181 0.00113 0.00109
O22 0.00105 -0.00106 -0.00246
O23 0.00008 -0.00021 -0.00544
O24 -0.00111 0.00041 0.00610
O25 -0.00045 -0.00442 -0.00094
O26 0.00123 0.00180 0.00053
O27 -0.01510 -0.00849 0.00194
O28 -0.00218 0.00079 0.00008
O29 0.01391 -0.01505 -0.00226
O30 -0.00061 -0.00024 -0.00153
O31 0.00064 -0.00150 -0.00008
O32 0.00119 -0.00349 -0.00020
O33 0.00004 0.00001 -0.00282
O34 0.00012 -0.00029 0.00615
O35 0.00114 -0.00095 0.00213
O36 0.00135 -0.00026 -0.00337
Mn1 0.00183 -0.00566 -0.00320
Sr1 0.00090 0.00693 0.00077
Sr2 -0.00211 -0.00916 0.00465
Mo1 -0.00391 -0.06782 0.00989
Mo2 0.00005 0.00294 -0.01410
Mo3 0.00851 -0.09594 -0.00429
Mo4 -0.00070 0.00261 0.00864
Mo5 -0.00019 -0.00123 -0.00227
Mo6 0.00469 -0.00227 0.00074
Mo7 0.00093 -0.00112 0.00419
Mo8 -0.00510 0.00273 0.00136
Mo9 -0.00185 -0.00071 0.00259
Mo10 0.00126 0.00079 0.00804
Mo11 0.00142 0.00261 -0.00516
Mo12 0.00031 -0.00227 -0.00687
Eu1 -0.00246 -0.00981 -0.00365
Eu2 0.00026 0.00656 0.00104
Pb1 -0.00067 -0.00019 -0.00015
Pb2 0.00005 -0.00021 -0.00011
Pb3 0.00232 -0.00992 0.00332
Pb4 -0.00050 0.00709 0.00084
Pb5 -0.00179 0.00476 0.00001
Pb6 0.00073 0.00052 -0.00019
Pb7 0.00083 0.00020 -0.00097

O7 moved by 0.00450 -0.00458 -0.01356; energy -448.148353
O1 0.00047 -0.00411 -0.00174
O2 -0.00205 -0.03075 0.00707
O3 -0.00118 0.00080 -0.00264
O4 -0.00156 -0.00219 -0.00212
O5 0.00146 0.00101 -0.00079
O6 0.00068 -0.00025 -0.00002
O7 -0.03277 0.10524 0.08780
O8 -0.00191 0.00059 -0.00325
O9 0.00110 0.00661 0.00104
O10 -0.00162 -0.02311 -0.02082
O11 -0.00451 0.01318 -0.00148
O12 -0.00549 -0.01264 -0.00647
O13 0.00445 0.00107 0.00459
O14 0.00128 0.00044 -0.00463
O15 -0.00017 -0.00142 -0.00050
O16 0.00267 0.00481 0.00397
O17 0.00164 -0.00172 -0.00161
O18 0.01021 -0.00552 0.00405
O19 0.00125 0.00001 -0.00164
O20 -0.00039 0.00413 -0.00256
O21 -0.00069 0.00162 0.00152
O22 0.00018 -0.00159 0.00053
O23 0.00004 -0.00015 -0.00595
O24 -0.00048 0.00080 -0.00116
O25 -0.00026 -0.00187 -0.00233
O26 -0.00143 0.00054 -0.00455
O27 -0.00346 0.00147 0.00498
O28 -0.00006 0.00282 -0.00298
O29 0.00472 -0.00809 0.00303
O30 -0.00063 -0.00264 -0.00358
O31 0.00051 -0.00106 -0.00117
O32 0.00133 -0.00072 0.00212
O33 -0.00005 -0.00031 -0.00324
O34 0.00048 -0.00015 -0.00196
O35 0.00002 0.00033 0.00185
O36 0.00007 -0.00152 -0.00101
Mn1 -0.00739 -0.00222 0.00295
Sr1 0.00206 0.00247 -0.00006
Sr2 0.01175 -0.00300 -0.01575
Mo1 0.00900 -0.00971 -0.03276
Mo2 -0.00175 0.00105 0.00179
Mo3 0.01820 -0.03693 -0.02552
Mo4 -0.00060 0.00342 0.01269
Mo5 -0.00140 -0.00322 0.00109
Mo6 -0.00399 -0.00167 -0.00520
Mo7 -0.00070 0.00020 0.00534
Mo8 -0.00651 0.00335 -0.00460
Mo9 -0.00140 0.00170 0.00390
Mo10 0.00249 0.00180 0.00705
Mo11 0.00134 0.00095 0.00056
Mo12 0.00050 -0.00233 0.00534
Eu1 -0.00155 -0.00433 -0.01082
Eu2 -0.00095 0.00191 -0.00055
Pb1 -0.00019 -0.00039 0.00334
Pb2 0.00059 -0.00024 0.00388
Pb3 0.00808 -0.00273 0.00015
Pb4 0.00203 0.00185 -0.00253
Pb5 -0.00342 0.00137 0.00026
Pb6 0.00001 0.00077 0.00284
Pb7 -0.00007 0.00023 0.00219

O7 moved by -0.00450 0.00458 0.01356; energy -448.148332
O1 -0.00053 0.00328 0.00188
O2 0.00354 0.03164 -0.00748
O3 -0.00018 0.00202 0.00031
O4 0.00212 0.00026 0.00324
O5 0.00042 0.00011 0.00137
O6 0.00041 -0.00097 0.00185
O7 0.03113 -0.10866 -0.08787
O8 0.00061 -0.00050 0.00255
O9 -0.00005 -0.00688 -0.00105
O10 0.00152 0.02417 0.01913
O11 0.00411 -0.01169 0.00062
O12 0.00643 0.01244 0.00557
O13 -0.00431 -0.00045 -0.00511
O14 -0.00193 -0.00102 0.00407
O15 -0.00018 -0.00258 0.00164
O16 -0.00339 -0.00662 -0.00547
O17 -0.00224 -0.00246 0.00243
O18 -0.01213 0.00533 -0.00223
O19 0.00103 -0.00055 0.00033
O20 -0.00070 -0.00437 0.00222
O21 0.00119 -0.00141 -0.00514
O22 -0.00017 0.00171 -0.00089
O23 -0.00065 0.00067 0.00719
O24 -0.00055 0.00000 0.00056
O25 -0.00046 0.00015 0.00141
O26 0.00204 0.00059 0.00320
O27 0.00235 -0.00097 -0.00381
O28 0.00087 -0.00261 0.00317
O29 -0.00259 0.00792 -0.00313
O30 -0.00162 0.00277 0.00344
O31 0.00041 0.00001 0.00170
O32 -0.00086 0.00206 -0.00256
O33 0.00046 0.00030 0.00427
O34 0.00065 -0.00049 0.00136
O35 0.00125 -0.00065 -0.00208
O36 0.00124 0.00006 -0.00111
Mn1 0.00810 0.00460 -0.00494
Sr1 -0.00225 -0.00354 0.00245
Sr2 -0.01030 0.00201 0.01522
Mo1 -0.01037 0.01273 0.03483
Mo2 -0.00131 0.00393 -0.00228
Mo3 -0.01721 0.03450 0.02681
Mo4 0.00061 0.00312 -0.01109
Mo5 0.00195 0.00287 -0.00238
Mo6 0.00423 0.00118 0.00785
Mo7 0.00243 -0.00391 -0.00442
Mo8 0.00368 -0.00136 0.00605
Mo9 -0.00203 -0.00127 -0.00250
Mo10 0.00003 -0.00137 -0.00715
Mo11 0.00185 0.00319 -0.00259
Mo12 -0.00326 -0.00010 -0.00401
Eu1 0.00138 0.00406 0.01213
Eu2 0.00088 -0.00171 0.00018
Pb1 -0.00025 -0.00176 -0.00363
Pb2 0.00011 0.00080 -0.00262
Pb3 -0.00906 0.00287 0.00032
Pb4 -0.00135 -0.00225 0.00252
Pb5 0.00207 -0.00262 0.00024
Pb6 0.00035 0.00197 -0.00269
Pb7 0.00048 -0.00059 -0.00392

O8 moved by -0.01500 -0.00001 0.00000; energy -448.148759
O1 -0.00551 -0.00105 0.00358
O2 0.00101 0.00007 -0.00031
O3 -0.01199 -0.01566 -0.00358
O4 0.00059 -0.00555 -0.00364
O5 -0.00350 0.00953 -0.00096
O6 0.00249 0.00365 -0.00289
O7 0.00164 -0.00060 -0.00163
O8 0.06676 0.00329 0.00237
O9 0.00058 -0.00056 0.00064
O10 -0.00033 0.00033 -0.00141
O11 0.00335 0.00054 -0.00213
O12 0.00396 0.00000 -0.00214
O13 -0.00366 0.00008 -0.00082
O14 -0.00461 0.00005 0.00027
O15 0.00004 -0.00202 0.00112
O16 0.00055 -0.00336 0.00163
O17 -0.00046 -0.00212 0.00105
O18 -0.00121 0.00240 0.00360
O19 -0.00162 0.00011 -0.00078
O20 -0.00139 -0.00062 0.00000
O21 -0.00259 0.00267 -0.00257
O22 -0.00361 -0.00188 -0.00183
O23 -0.00415 0.00112 0.00180
O24 -0.00385 -0.00019 0.00045
O25 0.00557 -0.00300 -0.00124
O26 0.00130 0.00093 -0.00054
O27 -0.00119 0.00051 -0.00034
O28 -0.00645 -0.01120 0.00071
O29 0.00124 -0.00011 -0.00097
O30 -0.02288 0.01979 -0.00110
O31 0.00266 -0.00057 0.00213
O32 -0.00001 0.00077 -0.00016
O33 0.00171 0.00149 0.00371
O34 0.00229 -0.00190 0.00195
O35 0.00075 -0.00020 -0.00009
O36 0.00041 -0.00051 -0.00034
Mn1 0.00020 0.00125 -0.00210
Sr1 0.00007 -0.00060 0.00164
Sr2 0.00349 0.00082 0.01023
Mo1 -0.00343 0.00155 0.00219
Mo2 0.00058 0.00417 -0.00109
Mo3 -0.00098 -0.00207 0.00212
Mo4 0.00329 0.00258 0.00043
Mo5 0.01061 -0.00190 -0.00086
Mo6 0.00330 -0.00114 0.00081
Mo7 0.01660 -0.00012 0.00010
Mo8 0.00044 0.00190 0.00053
Mo9 -0.00411 -0.00079 -0.00203
Mo10 -0.01594 -0.00114 0.00151
Mo11 -0.00125 0.00251 -0.00220
Mo12 -0.03565 -0.00248 0.00007
Eu1 -0.00011 -0.00009 0.00094
Eu2 0.00033 -0.00050 0.00270
Pb1 -0.00370 -0.00116 0.00895
Pb2 0.00014 0.00042 0.00182
Pb3 0.00188 -0.00027 -0.00668
Pb4 -0.00037 -0.00039 -0.00056
Pb5 -0.00088 -0.00070 -0.00099
Pb6 0.00090 0.00104 -0.00227
Pb7 0.00667 0.00083 -0.01081

O8 moved by 0.01500 0.00001 0.00000; energy -448.148740
O1 0.00551 0.00026 -0.00355
O2 0.00043 0.00069 -0.00022
O3 0.01073 0.01828 0.00125
O4 -0.00002 0.00352 0.00469
O5 0.00517 -0.00808 0.00148
O6 -0.00137 -0.00478 0.00469
O7 -0.00168 -0.00084 0.00015
O8 -0.06808 -0.00313 -0.00323
O9 0.00044 0.00042 -0.00070
O10 0.00015 0.00017 -0.00073
O11 -0.00380 0.00094 0.00091
O12 -0.00278 0.00029 0.00126
O13 0.00382 0.00051 0.00031
O14 0.00388 -0.00065 -0.00075
O15 -0.00040 -0.00196 0.00003
O16 -0.00126 0.00155 -0.00304
O17 -0.00013 -0.00207 -0.00022
O18 -0.00063 -0.00262 -0.00165
O19 0.00390 -0.00059 -0.00054
O20 0.00028 0.00037 -0.00034
O21 0.00309 -0.00244 -0.00109
O22 0.00357 0.00199 0.00140
O23 0.00354 -0.00063 -0.00048
O24 0.00281 0.00104 -0.00105
O25 -0.00634 0.00155 0.00035
O26 -0.00068 0.00021 -0.00078
O27 0.00021 0.00009 0.00150
O28 0.00759 0.01175 -0.00044
O29 0.00085 0.00004 0.00081
O30 0.02078 -0.02000 0.00105
O31 -0.00178 -0.00050 -0.00158
O32 0.00048 0.00059 -0.00030
O33 -0.00134 -0.00145 -0.00248
O34 -0.00119 0.00122 -0.00251
O35 0.00052 -0.00012 -0.00013
O36 0.00090 -0.00094 -0.00172
Mn1 0.00039 0.00113 0.00010
Sr1 -0.00027 -0.00047 0.00072
Sr2 -0.00317 -0.00172 -0.00897
Mo1 0.00206 0.00115 -0.00025
Mo2 -0.00363 0.00073 0.00065
Mo3 0.00227 -0.00219 0.00005
Mo4 -0.00325 0.00398 0.00125
Mo5 -0.01005 0.00155 -0.00045
Mo6 -0.00310 0.00061 0.00185
Mo7 -0.01488 -0.00366 0.00080
Mo8 -0.00324 0.00014 0.00096
Mo9 0.00063 0.00125 0.00327
Mo10 0.01839 0.00181 -0.00176
Mo11 0.00442 0.00160 0.00015
Mo12 0.03278 -0.00074 0.00130
Eu1 -0.00055 -0.00011 -0.00007
Eu2 -0.00036 0.00062 -0.00300
Pb1 0.00304 -0.00091 -0.00928
Pb2 0.00052 0.00010 -0.00060
Pb3 -0.00307 0.00054 0.00731
Pb4 0.00101 -0.00012 0.00064
Pb5 -0.00044 -0.00053 0.00143
Pb6 -0.00046 0.00166 0.00237
Pb7 -0.00623 -0.00114 0.00913

O8 moved by 0.00001 0.01500 0.00000; energy -448.146632
O1 0.00022 -0.00007 -0.00103
O2 -0.00005 0.00400 0.00017
O3 0.01771 0.01929 0.00448
O4 0.00053 -0.00287 -0.00070
O5 -0.00868 0.00808 -0.00293
O6 0.00012 -0.00021 0.00107
O7 0.00061 -0.00459 0.00014
O8 -0.00441 -0.34922 -0.00134
O9 0.00057 0.00002 -0.00207
O10 -0.00007 0.00042 0.00296
O11 -0.00277 0.00885 0.01277
O12 0.00233 0.00492 -0.01707
O13 0.00014 -0.00079 0.00005
O14 -0.00063 -0.01355 0.00025
O15 0.00028 -0.00126 0.00014
O16 0.00022 -0.00231 -0.00107
O17 -0.00066 -0.00213 0.00126
O18 -0.00209 -0.00027 0.00155
O19 0.00011 0.01196 -0.00044
O20 -0.00009 -0.00028 0.00058
O21 0.00139 0.00072 0.00093
O22 -0.00257 -0.00022 -0.00654
O23 0.00087 -0.00073 0.00818
O24 -0.00153 0.00118 -0.00345
O25 -0.00303 0.11119 -0.00088
O26 0.00000 0.00159 0.00022
O27 0.00082 0.00100 0.00067
O28 0.01164 0.00883 0.00085
O29 0.00042 0.00027 -0.00080
O30 -0.02122 0.01079 -0.00351
O31 0.00009 -0.00243 0.00065
O32 0.00027 0.00146 -0.00106
O33 -0.00135 0.00186 0.01331
O34 0.00291 0.00422 -0.01170
O35 0.00056 -0.00015 -0.00310
O36 0.00070 -0.00084 0.00057
Mn1 0.00050 0.00154 -0.00124
Sr1 -0.00044 -0.00110 0.00147
Sr2 -0.00227 0.00823 -0.00011
Mo1 0.00024 0.00228 0.01005
Mo2 -0.00193 0.00109 0.00154
Mo3 -0.00037 -0.00218 -0.00798
Mo4 0.00159 0.00411 -0.00336
Mo5 0.00065 -0.00056 -0.00004
Mo6 0.00044 -0.00073 -0.00054
Mo7 0.00195 0.00069 0.00047
Mo8 -0.00097 0.00186 0.00363
Mo9 -0.00313 0.00109 -0.00566
Mo10 0.00377 0.08510 0.00072
Mo11 0.00240 0.00172 0.00472
Mo12 0.00085 0.07676 0.00347
Eu1 -0.00058 0.00032 0.00021
Eu2 -0.00015 -0.00534 0.00085
Pb1 0.00123 0.00752 0.00272
Pb2 0.00051 -0.00553 -0.00209
Pb3 0.00288 0.01041 -0.00331
Pb4 0.00073 -0.00806 0.00194
Pb5 -0.00004 -0.00094 0.00037
Pb6 0.00058 -0.00449 -0.00177
Pb7 -0.00184 0.00738 0.00077

O8 moved by -0.00001 -0.01500 0.00000; energy -448.146612
O1 -0.00033 -0.00079 0.00133
O2 0.00146 -0.00321 -0.00063
O3 -0.01998 -0.01659 -0.00687
O4 -0.00001 0.00110 0.00192
O5 0.01049 -0.00705 0.00343
O6 0.00090 -0.00117 0.00089
O7 -0.00061 0.00306 -0.00164
O8 0.00166 0.35314 0.00129
O9 0.00044 -0.00019 0.00208
O10 -0.00010 0.00010 -0.00499
O11 0.00233 -0.00743 -0.01365
O12 -0.00117 -0.00451 0.01667
O13 0.00001 0.00143 -0.00073
O14 -0.00003 0.01270 -0.00078
O15 -0.00062 -0.00275 0.00099
O16 -0.00099 0.00065 -0.00043
O17 0.00009 -0.00205 -0.00045
O18 0.00024 -0.00008 0.00029
O19 0.00215 -0.01237 -0.00088
O20 -0.00103 0.00003 -0.00096
O21 -0.00083 -0.00064 -0.00452
O22 0.00262 0.00047 0.00631
O23 -0.00151 0.00135 -0.00706
O24 0.00049 -0.00050 0.00277
O25 0.00249 -0.11368 -0.00008
O26 0.00062 -0.00049 -0.00159
O27 -0.00176 -0.00044 0.00051
O28 -0.01079 -0.00878 -0.00059
O29 0.00172 -0.00032 0.00066
O30 0.01960 -0.01039 0.00349
O31 0.00086 0.00143 -0.00009
O32 0.00020 -0.00011 0.00064
O33 0.00175 -0.00167 -0.01242
O34 -0.00173 -0.00495 0.01088
O35 0.00070 -0.00016 0.00290
O36 0.00060 -0.00062 -0.00271
Mn1 0.00009 0.00084 -0.00072
Sr1 0.00025 0.00002 0.00082
Sr2 0.00264 -0.00918 0.00152
Mo1 -0.00156 0.00037 -0.00832
Mo2 -0.00115 0.00405 -0.00206
Mo3 0.00167 -0.00195 0.00995
Mo4 -0.00163 0.00228 0.00502
Mo5 -0.00006 0.00049 -0.00124
Mo6 -0.00033 0.00034 0.00322
Mo7 -0.00011 -0.00453 0.00041
Mo8 -0.00189 0.00000 -0.00216
Mo9 -0.00024 -0.00070 0.00710
Mo10 -0.00037 -0.09992 -0.00149
Mo11 0.00084 0.00247 -0.00675
Mo12 -0.00299 -0.06729 -0.00225
Eu1 -0.00009 -0.00052 0.00067
Eu2 0.00003 0.00550 -0.00128
Pb1 -0.00193 -0.00965 -0.00359
Pb2 0.00024 0.00609 0.00352
Pb3 -0.00444 -0.01015 0.00445
Pb4 0.00003 0.00758 -0.00204
Pb5 -0.00129 -0.00030 0.00000
Pb6 -0.00025 0.00726 0.00203
Pb7 0.00260 -0.00771 -0.00288

O8 moved by 0.00450 -0.00458 -0.01356; energy -448.148647
O1 0.00244 0.00115 -0.00678
O2 0.00146 -0.00033 -0.00267
O3 -0.00446 -0.00047 0.00149
O4 0.00068 -0.00283 -0.00174
O5 0.00532 -0.00407 0.00411
O6 0.00183 0.00147 -0.00153
O7 -0.00071 -0.00068 -0.00327
O8 -0.01734 0.10790 0.04754
O9 0.00016 0.00057 -0.00329
O10 -0.00017 -0.00030 -0.00539
O11 0.00043 -0.01310 -0.00893
O12 0.00004 0.01126 -0.00250
O13 0.00168 0.00177 -0.00442
O14 0.00054 0.00397 0.00568
O15 -0.00011 -0.00172 -0.00077
O16 -0.00118 0.00242 -0.00465
O17 -0.00024 -0.00243 -0.00139
O18 -0.00011 -0.00299 -0.00307
O19 0.00251 -0.00429 0.00071
O20 -0.00037 -0.00001 -0.00146
O21 0.00327 -0.00419 -0.00221
O22 0.00407 0.00422 0.00360
O23 0.00090 -0.00308 -0.00075
O24 0.00116 0.00340 0.00041
O25 -0.00241 -0.03696 0.01500
O26 0.00004 -0.00009 -0.00217
O27 -0.00079 -0.00063 -0.00028
O28 -0.00297 -0.00106 0.00317
O29 0.00075 0.00048 -0.00073
O30 0.01013 -0.00683 0.00496
O31 -0.00034 -0.00021 -0.00280
O32 -0.00006 0.00050 -0.00147
O33 0.00115 -0.00867 -0.00851
O34 0.00072 0.00657 0.00097
O35 0.00081 0.00012 -0.00250
O36 0.00108 -0.00122 -0.00479
Mn1 0.00031 0.00109 0.00219
Sr1 -0.00013 -0.00033 0.00315
Sr2 0.00443 -0.00343 -0.00025
Mo1 0.00195 0.00016 0.00537
Mo2 -0.00143 -0.00138 0.00447
Mo3 0.00246 -0.00001 0.01029
Mo4 0.00015 0.00564 0.00608
Mo5 -0.00202 0.00015 -0.00546
Mo6 -0.00259 0.00251 0.00586
Mo7 -0.00336 -0.00296 -0.00606
Mo8 -0.00280 -0.00291 0.00373
Mo9 -0.00077 0.00136 0.00991
Mo10 0.00739 -0.03309 -0.03571
Mo11 0.00050 0.00176 0.00151
Mo12 0.00817 -0.01796 -0.02928
Eu1 -0.00031 -0.00019 0.00288
Eu2 0.00089 0.00199 -0.00239
Pb1 0.00005 -0.00406 0.00011
Pb2 0.00129 0.00221 0.00013
Pb3 -0.01294 -0.00186 0.00606
Pb4 -0.00168 0.00202 -0.00126
Pb5 -0.00070 -0.00047 0.00482
Pb6 -0.00140 0.00321 0.00010
Pb7 -0.00739 -0.00312 0.00412

O8 moved by -0.00450 0.00458 0.01356; energy -448.148644
O1 -0.00243 -0.00195 0.00684
O2 -0.00004 0.00111 0.00218
O3 0.00323 0.00349 -0.00373
O4 -0.00013 0.00094 0.00289
O5 -0.00350 0.00523 -0.00361
O6 -0.00074 -0.00270 0.00341
O7 0.00068 -0.00076 0.00181
O8 0.01620 -0.10690 -0.04854
O9 0.00088 -0.00071 0.00323
O10 -0.00001 0.00081 0.00328
O11 -0.00088 0.01508 0.00810
O12 0.00112 -0.01114 0.00166
O13 -0.00158 -0.00119 0.00390
O14 -0.00127 -0.00463 -0.00622
O15 -0.00025 -0.00227 0.00192
O16 0.00046 -0.00422 0.00327
O17 -0.00034 -0.00177 0.00222
O18 -0.00172 0.00276 0.00502
O19 -0.00024 0.00381 -0.00201
O20 -0.00073 -0.00023 0.00111
O21 -0.00280 0.00446 -0.00147
O22 -0.00415 -0.00415 -0.00404
O23 -0.00150 0.00356 0.00206
O24 -0.00217 -0.00256 -0.00102
O25 0.00174 0.03520 -0.01587
O26 0.00056 0.00119 0.00083
O27 -0.00019 0.00123 0.00144
O28 0.00379 0.00114 -0.00299
O29 0.00135 -0.00056 0.00057
O30 -0.01243 0.00709 -0.00498
O31 0.00122 -0.00083 0.00335
O32 0.00054 0.00085 0.00103
O33 -0.00070 0.00829 0.00941
O34 0.00042 -0.00711 -0.00156
O35 0.00045 -0.00044 0.00230
O36 0.00022 -0.00024 0.00271
Mn1 0.00028 0.00128 -0.00420
Sr1 -0.00006 -0.00074 -0.00082
Sr2 -0.00427 0.00253 0.00152
Mo1 -0.00332 0.00253 -0.00347
Mo2 -0.00165 0.00631 -0.00493
Mo3 -0.00119 -0.00426 -0.00829
Mo4 -0.00017 0.00089 -0.00443
Mo5 0.00263 -0.00048 0.00417
Mo6 0.00278 -0.00303 -0.00322
Mo7 0.00512 -0.00076 0.00701
Mo8 0.00001 0.00495 -0.00228
Mo9 -0.00263 -0.00091 -0.00852
Mo10 -0.00508 0.03197 0.03572
Mo11 0.00271 0.00237 -0.00354
Mo12 -0.01092 0.01586 0.03038
Eu1 -0.00034 -0.00001 -0.00202
Eu2 -0.00096 -0.00187 0.00211
Pb1 -0.00054 0.00191 -0.00058
Pb2 -0.00058 -0.00167 0.00108
Pb3 0.01181 0.00218 -0.00521
Pb4 0.00238 -0.00255 0.00135
Pb5 -0.00063 -0.00076 -0.00440
Pb6 0.00178 -0.00045 -0.00003
Pb7 0.00780 0.00274 -0.00596

O9 moved by -0.01500 -0.00001 0.00000; energy -448.148603
O1 0.00023 -0.00712 0.00489
O2 0.00203 -0.00149 -0.00138
O3 -0.00074 0.00142 -0.00186
O4 0.00109 -0.00036 -0.00042
O5 0.00106 0.00070 -0.00016
O6 -0.00551 0.00071 -0.01223
O7 0.00340 -0.00108 0.00115
O8 -0.00056 -0.00004 -0.00069
O9 0.08636 -0.00379 -0.01194
O10 0.00281 0.00003 -0.00105
O11 0.00045 0.00081 -0.00035
O12 -0.00012 0.00113 -0.00197
O13 -0.00229 0.00088 0.00136
O14 -0.00063 -0.00035 -0.00068
O15 -0.01070 -0.00240 0.00940
O16 -0.02660 0.00399 -0.01743
O17 -0.00019 -0.00205 0.00115
O18 -0.00167 0.00042 0.00010
O19 0.00102 -0.00019 -0.00053
O20 0.00404 0.00202 -0.00118
O21 -0.00052 0.00047 -0.00025
O22 -0.00149 -0.00005 0.00006
O23 0.00011 0.00022 0.00054
O24 0.00777 -0.00049 0.00482
O25 -0.00040 -0.00094 -0.00036
O26 -0.00100 0.00001 -0.00240
O27 -0.00071 0.00111 0.00211
O28 0.00056 0.00027 0.00029
O29 -0.00501 0.00164 0.01990
O30 -0.00119 0.00001 0.00028
O31 -0.00168 -0.00031 0.00041
O32 -0.00194 0.00057 -0.00048
O33 -0.00017 -0.00037 -0.00060
O34 -0.00095 0.00002 -0.00065
O35 -0.00987 -0.00057 -0.00017
O36 -0.00577 -0.00119 -0.00111
Mn1 0.00382 -0.00553 -0.00336
Sr1 -0.00690 0.00044 0.00149
Sr2 -0.00001 -0.00010 -0.00040
Mo1 -0.01879 -0.00294 -0.01274
Mo2 -0.03888 0.00394 0.02019
Mo3 -0.00192 -0.00107 -0.00062
Mo4 -0.00294 0.00395 0.00238
Mo5 -0.00008 -0.00046 -0.00103
Mo6 0.00404 -0.00022 -0.00215
Mo7 0.00093 -0.00180 0.00082
Mo8 0.01331 0.00308 -0.00569
Mo9 0.00055 0.00111 0.00400
Mo10 0.00034 0.00101 0.00049
Mo11 0.01445 0.00411 0.00314
Mo12 -0.00167 -0.00140 0.00093
Eu1 -0.00326 0.00038 0.00030
Eu2 -0.00026 -0.00059 -0.00159
Pb1 -0.00057 -0.00263 0.00232
Pb2 -0.00005 0.00124 0.00253
Pb3 -0.00026 -0.00199 0.00273
Pb4 0.00052 0.00043 0.00071
Pb5 0.00368 0.00442 -0.00020
Pb6 0.00111 0.00054 -0.00083
Pb7 0.00161 0.00035 -0.00202

O9 moved by 0.01500 0.00001 0.00000; energy -448.148616
O1 -0.00015 0.00648 -0.00481
O2 -0.00057 0.00228 0.00090
O3 -0.00061 0.00140 -0.00046
O4 -0.00057 -0.00157 0.00156
O5 0.00081 0.00042 0.00072
O6 0.00654 -0.00195 0.01435
O7 -0.00348 -0.00046 -0.00262
O8 -0.00070 0.00010 0.00001
O9 -0.08577 0.00372 0.01234
O10 -0.00303 0.00047 -0.00106
O11 -0.00089 0.00073 -0.00079
O12 0.00137 -0.00090 0.00145
O13 0.00245 -0.00028 -0.00198
O14 -0.00009 -0.00025 0.00018
O15 0.01012 -0.00151 -0.00782
O16 0.02537 -0.00562 0.01547
O17 -0.00037 -0.00215 -0.00030
O18 -0.00015 -0.00071 0.00177
O19 0.00126 -0.00036 -0.00078
O20 -0.00522 -0.00250 0.00071
O21 0.00103 -0.00029 -0.00345
O22 0.00146 0.00019 -0.00047
O23 -0.00073 0.00031 0.00072
O24 -0.00871 0.00125 -0.00560
O25 -0.00032 -0.00074 -0.00057
O26 0.00162 0.00113 0.00110
O27 -0.00027 -0.00052 -0.00098
O28 0.00028 -0.00013 -0.00008
O29 0.00704 -0.00173 -0.02023
O30 -0.00107 0.00017 -0.00037
O31 0.00260 -0.00074 0.00019
O32 0.00242 0.00080 0.00000
O33 0.00058 0.00037 0.00170
O34 0.00211 -0.00067 0.00007
O35 0.01140 0.00026 -0.00005
O36 0.00716 -0.00028 -0.00097
Mn1 -0.00324 0.00787 0.00138
Sr1 0.00711 -0.00208 0.00085
Sr2 0.00007 -0.00084 0.00149
Mo1 0.01735 0.00566 0.01501
Mo2 0.03597 0.00109 -0.02151
Mo3 0.00322 -0.00315 0.00274
Mo4 0.00297 0.00255 -0.00075
Mo5 0.00069 0.00017 -0.00019
Mo6 -0.00391 -0.00025 0.00492
Mo7 0.00084 -0.00195 0.00010
Mo8 -0.01613 -0.00107 0.00737
Mo9 -0.00400 -0.00068 -0.00274
Mo10 0.00221 -0.00062 -0.00074
Mo11 -0.01132 0.00001 -0.00533
Mo12 -0.00115 -0.00100 0.00048
Eu1 0.00292 -0.00017 0.00055
Eu2 0.00019 0.00073 0.00126
Pb1 0.00017 0.00047 -0.00263
Pb2 0.00080 -0.00068 -0.00125
Pb3 -0.00074 0.00220 -0.00213
Pb4 0.00016 -0.00089 -0.00065
Pb5 -0.00507 -0.00565 0.00063
Pb6 -0.00080 0.00221 0.00096
Pb7 -0.00126 -0.00071 0.00027

O9 moved by 0.00001 0.01500 0.00000; energy -448.148590
O1 0.00832 0.01307 -0.01931
O2 0.00419 0.00615 0.00946
O3 -0.00060 0.00184 -0.00095
O4 0.00028 0.00104 -0.00018
O5 0.00089 0.00020 0.00062
O6 -0.00142 -0.00420 -0.00178
O7 -0.00081 0.00768 -0.01142
O8 -0.00015 0.00014 -0.00094
O9 0.00345 -0.08856 -0.00146
O10 -0.00042 0.00483 -0.00081
O11 -0.00017 0.00254 -0.00058
O12 -0.00084 -0.00810 0.00113
O13 0.00131 -0.00011 -0.00172
O14 -0.00058 -0.00039 -0.00079
O15 -0.00313 -0.00422 0.00334
O16 -0.00760 -0.00328 -0.00412
O17 -0.00072 -0.00021 0.00056
O18 -0.00132 0.00201 0.00112
O19 0.00106 -0.00039 -0.00020
O20 0.00045 0.01524 0.02197
O21 0.00010 0.00035 -0.00149
O22 -0.00003 -0.00061 -0.00025
O23 -0.00061 0.00230 0.00070
O24 0.00069 -0.00107 0.00055
O25 -0.00020 -0.00067 0.00010
O26 0.00189 0.00126 0.00054
O27 -0.00063 0.00203 0.00134
O28 0.00037 -0.00007 -0.00007
O29 -0.00047 -0.00378 0.00494
O30 -0.00118 0.00028 -0.00018
O31 0.00126 -0.00019 -0.00147
O32 0.00109 -0.00034 0.00217
O33 0.00066 0.00157 0.00075
O34 0.00070 -0.00142 -0.00045
O35 0.00032 -0.00324 0.00039
O36 0.00119 0.00666 -0.00085
Mn1 0.00658 -0.00272 -0.00131
Sr1 -0.00562 0.00765 0.00083
Sr2 -0.00068 -0.00069 0.00201
Mo1 0.00346 0.04027 -0.00325
Mo2 -0.00514 0.02605 0.00108
Mo3 0.00242 -0.01445 0.00071
Mo4 0.00136 -0.00925 0.00101
Mo5 0.00073 0.00084 -0.00085
Mo6 0.00035 -0.00269 0.00087
Mo7 0.00116 -0.00179 0.00046
Mo8 0.00041 0.00513 -0.00026
Mo9 -0.00203 -0.00332 0.00075
Mo10 0.00004 -0.00260 -0.00045
Mo11 0.00372 0.00496 -0.00135
Mo12 -0.00184 -0.00053 0.00087
Eu1 -0.00032 0.00704 0.00144
Eu2 0.00034 -0.00010 -0.00113
Pb1 0.00064 -0.00130 0.00129
Pb2 -0.00216 0.00041 -0.00224
Pb3 0.00020 -0.00046 0.00202
Pb4 -0.00060 -0.00014 -0.00182
Pb5 -0.00948 -0.00252 -0.00204
Pb6 0.00089 0.00140 -0.00099
Pb7 -0.00177 0.00037 0.00167

O9 moved by -0.00001 -0.01500 0.00000; energy -448.148592
O1 -0.00839 -0.01358 0.01975
O2 -0.00290 -0.00568 -0.01028
O3 -0.00076 0.00100 -0.00141
O4 0.00025 -0.00298 0.00135
O5 0.00095 0.00090 -0.00009
O6 0.00231 0.00304 0.00358
O7 0.00078 -0.00881 0.00960
O8 -0.00112 -0.00007 0.00023
O9 -0.00407 0.08855 0.00182
O10 0.00021 -0.00433 -0.00120
O11 -0.00029 -0.00099 -0.00067
O12 0.00194 0.00831 -0.00193
O13 -0.00113 0.00068 0.00111
O14 -0.00014 -0.00020 0.00026
O15 0.00290 0.00016 -0.00217
O16 0.00689 0.00144 0.00271
O17 0.00016 -0.00399 0.00032
O18 -0.00054 -0.00230 0.00076
O19 0.00121 -0.00016 -0.00114
O20 -0.00157 -0.01578 -0.02201
O21 0.00039 -0.00017 -0.00227
O22 0.00000 0.00075 -0.00015
O23 0.00000 -0.00177 0.00056
O24 -0.00171 0.00187 -0.00167
O25 -0.00050 -0.00102 -0.00106
O26 -0.00126 -0.00018 -0.00182
O27 -0.00031 -0.00145 -0.00021
O28 0.00049 0.00021 0.00026
O29 0.00250 0.00378 -0.00488
O30 -0.00107 -0.00009 0.00008
O31 -0.00037 -0.00082 0.00211
O32 -0.00062 0.00174 -0.00266
O33 -0.00022 -0.00157 0.00033
O34 0.00045 0.00078 -0.00023
O35 0.00097 0.00294 -0.00056
O36 0.00023 -0.00814 -0.00121
Mn1 -0.00584 0.00509 -0.00075
Sr1 0.00626 -0.00956 0.00142
Sr2 0.00068 -0.00026 -0.00087
Mo1 -0.00489 -0.03753 0.00556
Mo2 0.00218 -0.02108 -0.00188
Mo3 -0.00112 0.01018 0.00141
Mo4 -0.00135 0.01576 0.00058
Mo5 -0.00010 -0.00113 -0.00025
Mo6 -0.00023 0.00222 0.00192
Mo7 0.00061 -0.00196 0.00048
Mo8 -0.00324 -0.00318 0.00179
Mo9 -0.00142 0.00377 0.00045
Mo10 0.00247 0.00299 0.00026
Mo11 -0.00052 -0.00084 -0.00074
Mo12 -0.00098 -0.00186 0.00064
Eu1 0.00029 -0.00651 -0.00070
Eu2 -0.00044 0.00023 0.00083
Pb1 -0.00101 -0.00091 -0.00156
Pb2 0.00294 0.00020 0.00355
Pb3 -0.00111 0.00067 -0.00141
Pb4 0.00138 -0.00032 0.00193
Pb5 0.00827 0.00128 0.00233
Pb6 -0.00060 0.00141 0.00116
Pb7 0.00207 -0.00079 -0.00341

O9 moved by 0.00450 -0.00458 -0.01356; energy -448.146718
O1 0.00440 0.01471 -0.00410
O2 -0.00521 -0.01102 -0.00687
O3 -0.00157 0.00095 -0.00472
O4 -0.00080 -0.00189 0.00194
O5 -0.00042 0.00065 -0.00245
O6 -0.00931 0.00221 -0.00355
O7 -0.00121 0.00844 -0.00111
O8 -0.00021 0.00186 -0.00369
O9 -0.03584 0.02955 0.35138
O10 -0.00108 -0.00103 0.00510
O11 0.00015 0.00042 -0.00450
O12 -0.00259 0.00010 -0.04666
O13 0.00022 0.00231 0.00053
O14 -0.00083 0.00116 -0.00293
O15 0.01324 -0.00256 -0.00275
O16 -0.00963 0.00392 0.00308
O17 0.00087 -0.00319 0.00185
O18 -0.00157 0.00000 0.00210
O19 0.00133 -0.00191 -0.00371
O20 -0.00508 -0.02365 -0.01806
O21 -0.00145 0.00003 -0.00797
O22 0.00099 0.00037 -0.00431
O23 -0.00067 -0.00013 -0.00229
O24 0.00113 0.00148 -0.05249
O25 -0.00012 -0.00228 -0.00405
O26 -0.00002 -0.00115 0.00081
O27 0.00107 -0.00125 0.00056
O28 0.00229 -0.00024 -0.00348
O29 0.02747 -0.00571 -0.03219
O30 -0.00039 0.00050 -0.00355
O31 0.00029 0.00095 0.00286
O32 0.00224 -0.00083 0.00077
O33 0.00203 -0.00012 -0.00354
O34 0.00128 -0.00031 -0.00461
O35 0.00455 0.00126 0.00984
O36 0.00240 -0.00273 0.00086
Mn1 -0.00307 0.00287 -0.00807
Sr1 0.00381 -0.00205 -0.00877
Sr2 -0.00146 -0.00425 0.00477
Mo1 -0.00589 -0.00547 -0.07601
Mo2 0.02600 -0.00888 -0.10754
Mo3 0.00096 -0.00006 -0.00146
Mo4 0.00040 0.00706 -0.00296
Mo5 0.00354 -0.00038 0.01459
Mo6 -0.00187 -0.00001 0.00245
Mo7 0.00057 -0.00177 0.00737
Mo8 -0.01024 0.00000 -0.00235
Mo9 -0.00182 0.00140 -0.00292
Mo10 -0.00007 0.00045 0.01419
Mo11 -0.00175 0.00014 -0.00723
Mo12 -0.00190 -0.00144 0.00777
Eu1 0.00125 -0.00238 -0.00974
Eu2 -0.00142 0.00479 0.00619
Pb1 0.00203 -0.00454 0.00315
Pb2 0.00517 0.00290 0.00573
Pb3 0.00229 -0.00416 0.00365
Pb4 0.00399 0.00339 0.00403
Pb5 0.00031 -0.00027 -0.01031
Pb6 -0.00406 0.00597 0.00334
Pb7 -0.00476 -0.00423 0.00196

O9 moved by -0.00450 0.00458 0.01356; energy -448.146680
O1 -0.00464 -0.01674 0.00409
O2 0.00666 0.01207 0.00635
O3 0.00026 0.00189 0.00245
O4 0.00142 0.00002 -0.00089
O5 0.00233 0.00046 0.00310
O6 0.01052 -0.00350 0.00515
O7 0.00111 -0.01058 -0.00016
O8 -0.00108 -0.00186 0.00311
O9 0.04010 -0.02967 -0.35753
O10 0.00098 0.00155 -0.00754
O11 -0.00061 0.00110 0.00354
O12 0.00394 0.00012 0.04589
O13 -0.00008 -0.00166 -0.00106
O14 0.00015 -0.00186 0.00254
O15 -0.01392 -0.00142 0.00375
O16 0.00884 -0.00561 -0.00427
O17 -0.00153 -0.00098 -0.00117
O18 -0.00024 -0.00027 -0.00017
O19 0.00097 0.00146 0.00250
O20 0.00437 0.02518 0.01807
O21 0.00202 0.00016 0.00454
O22 -0.00097 -0.00022 0.00399
O23 0.00005 0.00068 0.00376
O24 -0.00231 -0.00060 0.05360
O25 -0.00062 0.00067 0.00319
O26 0.00062 0.00234 -0.00229
O27 -0.00208 0.00184 0.00066
O28 -0.00152 0.00037 0.00378
O29 -0.02423 0.00549 0.03119
O30 -0.00191 -0.00031 0.00351
O31 0.00065 -0.00207 -0.00249
O32 -0.00175 0.00213 -0.00115
O33 -0.00169 0.00013 0.00465
O34 -0.00018 -0.00034 0.00414
O35 -0.00355 -0.00158 -0.01035
O36 -0.00123 0.00126 -0.00304
Mn1 0.00342 -0.00031 0.00630
Sr1 -0.00341 0.00023 0.01127
Sr2 0.00160 0.00330 -0.00381
Mo1 0.00234 0.00901 0.06975
Mo2 -0.03109 0.01324 0.12007
Mo3 0.00030 -0.00396 0.00356
Mo4 -0.00037 -0.00071 0.00488
Mo5 -0.00306 0.00012 -0.01631
Mo6 0.00206 -0.00046 0.00006
Mo7 0.00118 -0.00199 -0.00665
Mo8 0.00728 0.00193 0.00371
Mo9 -0.00161 -0.00100 0.00454
Mo10 0.00258 -0.00012 -0.01442
Mo11 0.00511 0.00404 0.00554
Mo12 -0.00086 -0.00094 -0.00662
Eu1 -0.00160 0.00261 0.01089
Eu2 0.00140 -0.00464 -0.00660
Pb1 -0.00260 0.00248 -0.00354
Pb2 -0.00471 -0.00242 -0.00464
Pb3 -0.00344 0.00448 -0.00325
Pb4 -0.00345 -0.00395 -0.00414
Pb5 -0.00203 -0.00128 0.01102
Pb6 0.00465 -0.00340 -0.00328
Pb7 0.00541 0.00402 -0.00382

O10 moved by -0.01500 -0.00001 0.00000; energy -448.148602
O1 0.00077 0.00301 0.00163
O2 0.00118 0.00584 -0.00498
O3 -0.00079 0.00153 -0.00144
O4 -0.00541 -0.00317 -0.01852
O5 0.00086 0.00000 0.00006
O6 0.00054 -0.00116 -0.00019
O7 0.00488 -0.00255 -0.00015
O8 -0.00086 0.00002 -0.00050
O9 0.00341 0.00024 -0.00029
O10 0.08710 0.00576 0.00368
O11 0.00761 0.00091 -0.00351
O12 0.00104 0.00003 -0.00016
O13 -0.00179 0.00077 0.00124
O14 -0.00025 -0.00020 -0.00049
O15 -0.00131 -0.00295 0.00119
O16 -0.00019 -0.00071 -0.00173
O17 -0.02451 -0.00749 0.01680
O18 -0.01224 0.00044 -0.00921
O19 0.00136 -0.00045 -0.00028
O20 0.00317 -0.00082 -0.00236
O21 -0.00184 -0.00035 -0.00127
O22 -0.00041 0.00036 0.00080
O23 -0.00043 -0.00060 0.00297
O24 0.00032 0.00031 -0.00035
O25 -0.00073 -0.00058 0.00008
O26 -0.00175 -0.00005 -0.00238
O27 -0.00830 -0.00071 0.01306
O28 0.00063 -0.00005 0.00063
O29 0.00190 -0.00092 0.00115
O30 -0.00099 0.00008 0.00062
O31 -0.00151 -0.00014 0.00028
O32 -0.00237 0.00067 -0.00098
O33 -0.00109 0.00021 0.00075
O34 -0.00003 -0.00068 -0.00141
O35 -0.00589 0.00029 -0.00055
O36 -0.00982 -0.00046 -0.00198
Mn1 0.00393 0.00783 0.00121
Sr1 -0.00748 -0.00229 0.00106
Sr2 -0.00008 -0.00138 -0.00095
Mo1 -0.00376 0.00108 -0.00081
Mo2 -0.00394 0.00128 0.00150
Mo3 -0.03644 -0.00374 -0.01668
Mo4 -0.01890 0.00629 0.01704
Mo5 0.00004 0.00030 -0.00106
Mo6 0.01453 -0.00218 -0.00228
Mo7 0.00009 -0.00222 -0.00066
Mo8 0.00121 -0.00027 -0.00242
Mo9 0.01065 -0.00115 0.00710
Mo10 0.00127 -0.00018 -0.00022
Mo11 0.00539 0.00217 0.00221
Mo12 -0.00170 -0.00070 0.00026
Eu1 -0.00377 -0.00014 0.00049
Eu2 -0.00027 0.00099 -0.00193
Pb1 -0.00040 0.00049 0.00171
Pb2 0.00025 -0.00010 0.00153
Pb3 0.00060 0.00093 0.00147
Pb4 0.00160 -0.00046 0.00118
Pb5 0.00414 -0.00573 0.00241
Pb6 0.00039 0.00352 -0.00273
Pb7 0.00041 -0.00081 -0.00173

O10 moved by 0.01500 0.00001 0.00000; energy -448.148596
O1 -0.00077 -0.00394 -0.00153
O2 0.00038 -0.00519 0.00454
O3 -0.00055 0.00130 -0.00089
O4 0.00593 0.00129 0.01980
O5 0.00103 0.00113 0.00054
O6 0.00051 -0.00007 0.00206
O7 -0.00500 0.00128 -0.00122
O8 -0.00039 0.00005 -0.00017
O9 -0.00243 -0.00038 0.00028
O10 -0.08782 -0.00534 -0.00633
O11 -0.00800 0.00067 0.00248
O12 0.00011 0.00019 -0.00049
O13 0.00194 -0.00017 -0.00185
O14 -0.00047 -0.00039 0.00000
O15 0.00099 -0.00104 -0.00002
O16 -0.00052 -0.00102 0.00026
O17 0.02337 0.00313 -0.01553
O18 0.01017 -0.00080 0.01060
O19 0.00093 -0.00009 -0.00103
O20 -0.00434 0.00074 0.00200
O21 0.00235 0.00054 -0.00245
O22 0.00040 -0.00022 -0.00121
O23 -0.00012 0.00114 -0.00170
O24 -0.00134 0.00048 -0.00027
O25 0.00000 -0.00111 -0.00101
O26 0.00236 0.00118 0.00108
O27 0.00720 0.00129 -0.01218
O28 0.00017 0.00018 -0.00041
O29 0.00018 0.00086 -0.00133
O30 -0.00127 0.00011 -0.00070
O31 0.00242 -0.00091 0.00030
O32 0.00285 0.00068 0.00049
O33 0.00148 -0.00021 0.00032
O34 0.00118 0.00003 0.00082
O35 0.00724 -0.00059 0.00034
O36 0.01139 -0.00101 -0.00010
Mn1 -0.00335 -0.00540 -0.00319
Sr1 0.00771 0.00183 0.00127
Sr2 0.00014 0.00042 0.00203
Mo1 0.00242 0.00158 0.00264
Mo2 0.00089 0.00370 -0.00202
Mo3 0.03795 -0.00048 0.01981
Mo4 0.01899 0.00019 -0.01583
Mo5 0.00055 -0.00060 -0.00022
Mo6 -0.01439 0.00172 0.00510
Mo7 0.00169 -0.00153 0.00156
Mo8 -0.00405 0.00225 0.00399
Mo9 -0.01404 0.00154 -0.00587
Mo10 0.00122 0.00057 0.00001
Mo11 -0.00221 0.00196 -0.00433
Mo12 -0.00107 -0.00170 0.00103
Eu1 0.00345 -0.00051 0.00040
Eu2 0.00021 -0.00082 0.00159
Pb1 -0.00002 -0.00264 -0.00202
Pb2 0.00049 0.00064 -0.00026
Pb3 -0.00162 -0.00073 -0.00090
Pb4 -0.00092 0.00000 -0.00115
Pb5 -0.00553 0.00452 -0.00200
Pb6 -0.00005 -0.00076 0.00285
Pb7 -0.00003 0.00042 -0.00002

O10 moved by 0.00001 0.01500 0.00000; energy -448.148576
O1 -0.00357 0.00449 0.01027
O2 -0.00781 0.01235 -0.01959
O3 -0.00033 0.00148 -0.00135
O4 0.00206 -0.00460 0.00562
O5 0.00113 0.00050 0.00016
O6 0.00048 0.00095 0.00146
O7 0.00001 0.01434 0.02021
O8 -0.00071 0.00021 0.00021
O9 0.00071 0.00452 -0.00008
O10 -0.00652 -0.09074 -0.00437
O11 -0.00095 -0.00101 0.00188
O12 0.00096 0.00232 -0.00005
O13 -0.00157 0.00110 0.00103
O14 -0.00032 -0.00029 0.00008
O15 0.00029 -0.00032 0.00075
O16 0.00017 0.00129 -0.00072
O17 0.00639 -0.00448 -0.00411
O18 0.00308 -0.00219 0.00388
O19 0.00069 -0.00056 -0.00108
O20 -0.00062 0.00911 -0.01156
O21 0.00042 -0.00091 -0.00159
O22 -0.00011 0.00101 -0.00001
O23 0.00124 -0.00829 0.00405
O24 -0.00035 0.00233 -0.00040
O25 -0.00012 -0.00116 -0.00099
O26 -0.00088 0.00024 -0.00216
O27 0.00148 -0.00372 -0.00226
O28 0.00015 0.00014 0.00036
O29 0.00082 0.00233 -0.00103
O30 -0.00129 0.00029 0.00020
O31 -0.00027 -0.00133 0.00237
O32 -0.00079 0.00098 -0.00260
O33 0.00018 -0.00071 0.00048
O34 0.00045 -0.00005 0.00010
O35 0.00026 0.00732 0.00029
O36 0.00103 -0.00386 -0.00082
Mn1 -0.00605 -0.00299 -0.00114
Sr1 0.00658 0.00888 0.00082
Sr2 0.00143 -0.00056 -0.00135
Mo1 -0.00192 -0.01143 0.00087
Mo2 -0.00330 -0.00956 -0.00038
Mo3 0.00388 0.02475 0.00280
Mo4 -0.00328 0.04282 -0.00499
Mo5 0.00049 0.00033 -0.00049
Mo6 -0.00230 0.00277 0.00096
Mo7 0.00095 -0.00246 -0.00067
Mo8 -0.00110 -0.00300 0.00075
Mo9 -0.00313 0.00357 0.00056
Mo10 0.00102 0.00028 -0.00019
Mo11 0.00128 -0.00027 -0.00156
Mo12 -0.00127 -0.00023 -0.00037
Eu1 0.00017 0.00698 0.00214
Eu2 -0.00035 0.00007 0.00097
Pb1 -0.00079 -0.00194 -0.00121
Pb2 0.00164 0.00031 0.00326
Pb3 -0.00177 -0.00011 -0.00099
Pb4 0.00199 0.00043 0.00263
Pb5 0.00871 -0.00240 -0.00056
Pb6 -0.00014 0.00112 0.00195
Pb7 0.00144 -0.00045 -0.00249

O10 moved by -0.00001 -0.01500 0.00000; energy -448.148569
O1 0.00339 -0.00512 -0.00979
O2 0.00921 -0.01178 0.01879
O3 -0.00101 0.00136 -0.00096
O4 -0.00159 0.00259 -0.00468
O5 0.00077 0.00061 0.00044
O6 0.00060 -0.00217 0.00043
O7 -0.00008 -0.01559 -0.02202
O8 -0.00056 -0.00011 -0.00086
O9 0.00028 -0.00465 0.00001
O10 0.00457 0.09117 0.00232
O11 0.00053 0.00259 -0.00267
O12 0.00018 -0.00210 -0.00064
O13 0.00175 -0.00045 -0.00167
O14 -0.00039 -0.00029 -0.00056
O15 -0.00064 -0.00365 0.00041
O16 -0.00090 -0.00301 -0.00076
O17 -0.00694 0.00041 0.00489
O18 -0.00477 0.00199 -0.00199
O19 0.00158 0.00001 -0.00021
O20 -0.00046 -0.00955 0.01157
O21 0.00008 0.00109 -0.00205
O22 0.00011 -0.00087 -0.00039
O23 -0.00186 0.00885 -0.00269
O24 -0.00069 -0.00153 -0.00012
O25 -0.00060 -0.00055 0.00008
O26 0.00151 0.00092 0.00084
O27 -0.00265 0.00426 0.00342
O28 0.00064 0.00000 -0.00011
O29 0.00128 -0.00238 0.00082
O30 -0.00098 -0.00011 -0.00027
O31 0.00118 0.00025 -0.00178
O32 0.00125 0.00034 0.00207
O33 0.00022 0.00070 0.00057
O34 0.00068 -0.00059 -0.00063
O35 0.00111 -0.00762 -0.00052
O36 0.00029 0.00238 -0.00129
Mn1 0.00675 0.00537 -0.00080
Sr1 -0.00592 -0.00909 0.00155
Sr2 -0.00135 -0.00044 0.00241
Mo1 0.00059 0.01409 0.00100
Mo2 0.00026 0.01455 -0.00015
Mo3 -0.00250 -0.02907 -0.00043
Mo4 0.00330 -0.03641 0.00603
Mo5 0.00009 -0.00062 -0.00085
Mo6 0.00249 -0.00324 0.00176
Mo7 0.00082 -0.00129 0.00153
Mo8 -0.00175 0.00496 0.00086
Mo9 -0.00031 -0.00313 0.00079
Mo10 0.00147 0.00011 -0.00003
Mo11 0.00188 0.00439 -0.00059
Mo12 -0.00149 -0.00215 0.00159
Eu1 -0.00013 -0.00796 -0.00119
Eu2 0.00030 0.00013 -0.00132
Pb1 0.00034 -0.00018 0.00088
Pb2 -0.00097 0.00023 -0.00205
Pb3 0.00075 0.00026 0.00154
Pb4 -0.00133 -0.00085 -0.00258
Pb5 -0.00994 0.00120 0.00111
Pb6 0.00053 0.00161 -0.00183
Pb7 -0.00099 0.00010 0.00069

O10 moved by 0.00450 -0.00458 -0.01356; energy -448.146871
O1 0.00582 -0.01961 -0.00922
O2 -0.00580 0.01550 -0.00196
O3 -0.00125 0.00166 -0.00410
O4 -0.02119 -0.00647 -0.02000
O5 -0.00370 0.00121 -0.00683
O6 -0.00136 -0.00181 0.00168
O7 0.00075 -0.02674 -0.01957
O8 -0.00085 -0.00364 -0.00371
O9 -0.00040 -0.00175 0.00655
O10 -0.01808 0.02991 0.33629
O11 -0.00662 0.00248 -0.05040
O12 0.00063 -0.00050 -0.00207
O13 0.00130 -0.00213 0.00019
O14 -0.00042 -0.00304 -0.00362
O15 0.00130 -0.00081 0.00133
O16 -0.00204 -0.00249 0.00159
O17 0.02419 0.00898 -0.00624
O18 -0.01210 -0.00220 0.00343
O19 0.00013 0.00260 -0.00423
O20 -0.00308 0.01552 0.00005
O21 0.00124 0.00015 -0.00380
O22 -0.00164 -0.00014 -0.00556
O23 0.00085 0.00042 -0.04195
O24 -0.00084 -0.00009 -0.00449
O25 0.00048 0.00282 -0.00394
O26 0.00187 0.00341 0.00100
O27 0.01824 0.00380 -0.01010
O28 0.00569 -0.00024 -0.00302
O29 0.00242 -0.00068 0.00100
O30 -0.00040 0.00002 -0.00386
O31 -0.00036 -0.00309 0.00135
O32 0.00209 0.00246 0.00313
O33 -0.00091 0.00006 -0.00343
O34 0.00271 0.00006 -0.01139
O35 0.00308 -0.00221 0.00242
O36 0.00349 0.00047 0.00958
Mn1 0.00218 -0.00033 -0.01154
Sr1 0.00052 -0.00153 -0.00953
Sr2 -0.00367 0.00292 0.00547
Mo1 0.00065 0.00691 -0.00271
Mo2 -0.00042 0.00602 -0.00522
Mo3 -0.00372 -0.01778 -0.09659
Mo4 0.01964 -0.00785 -0.07920
Mo5 -0.00065 -0.00050 0.00459
Mo6 -0.00696 -0.00007 -0.00358
Mo7 0.00252 -0.00172 0.01728
Mo8 -0.00275 0.00310 -0.00043
Mo9 -0.00182 -0.00029 -0.00581
Mo10 0.00146 0.00047 0.00544
Mo11 0.00133 0.00226 -0.00091
Mo12 -0.00435 -0.00195 0.02480
Eu1 -0.00099 -0.00195 -0.01111
Eu2 -0.00211 -0.00366 0.00358
Pb1 0.00145 0.00572 0.00870
Pb2 0.00308 -0.00568 0.00793
Pb3 0.00400 0.00430 0.00356
Pb4 0.00520 -0.00411 0.00242
Pb5 -0.00362 0.00259 -0.01529
Pb6 -0.00253 -0.00457 0.00710
Pb7 -0.00375 0.00378 0.00487

O10 moved by -0.00450 0.00458 0.01356; energy -448.146837
O1 -0.00582 0.01835 0.00931
O2 0.00704 -0.01408 0.00178
O3 -0.00005 0.00116 0.00176
O4 0.02243 0.00453 0.02125
O5 0.00530 -0.00002 0.00724
O6 0.00238 0.00056 0.00003
O7 -0.00067 0.02363 0.01779
O8 -0.00042 0.00364 0.00297
O9 0.00147 0.00159 -0.00642
O10 0.02198 -0.02826 -0.33923
O11 0.00623 -0.00100 0.04796
O12 0.00051 0.00067 0.00138
O13 -0.00115 0.00275 -0.00065
O14 -0.00028 0.00244 0.00308
O15 -0.00160 -0.00318 -0.00023
O16 0.00123 0.00074 -0.00292
O17 -0.02571 -0.01321 0.00684
O18 0.01043 0.00206 -0.00107
O19 0.00213 -0.00313 0.00287
O20 0.00186 -0.01492 -0.00065
O21 -0.00074 0.00004 0.00024
O22 0.00161 0.00028 0.00536
O23 -0.00157 -0.00005 0.04464
O24 -0.00016 0.00090 0.00375
O25 -0.00119 -0.00446 0.00294
O26 -0.00128 -0.00225 -0.00243
O27 -0.01870 -0.00312 0.01105
O28 -0.00457 0.00038 0.00321
O29 -0.00024 0.00055 -0.00105
O30 -0.00189 0.00017 0.00380
O31 0.00127 0.00202 -0.00092
O32 -0.00158 -0.00113 -0.00339
O33 0.00126 -0.00008 0.00431
O34 -0.00156 -0.00068 0.01041
O35 -0.00197 0.00185 -0.00258
O36 -0.00232 -0.00190 -0.01153
Mn1 -0.00182 0.00251 0.00947
Sr1 -0.00046 0.00087 0.01168
Sr2 0.00358 -0.00383 -0.00435
Mo1 -0.00197 -0.00395 0.00427
Mo2 -0.00266 -0.00118 0.00480
Mo3 0.00248 0.01404 0.08833
Mo4 -0.02133 0.01364 0.09190
Mo5 0.00120 0.00018 -0.00585
Mo6 0.00695 -0.00038 0.00592
Mo7 -0.00082 -0.00202 -0.01670
Mo8 -0.00007 -0.00108 0.00162
Mo9 -0.00144 0.00062 0.00746
Mo10 0.00103 -0.00004 -0.00551
Mo11 0.00189 0.00188 -0.00086
Mo12 0.00144 -0.00052 -0.02269
Eu1 0.00070 0.00117 0.01176
Eu2 0.00196 0.00376 -0.00395
Pb1 -0.00189 -0.00796 -0.00878
Pb2 -0.00228 0.00620 -0.00632
Pb3 -0.00477 -0.00405 -0.00303
Pb4 -0.00432 0.00359 -0.00240
Pb5 0.00194 -0.00348 0.01544
Pb6 0.00287 0.00736 -0.00675
Pb7 0.00413 -0.00420 -0.00642

O11 moved by -0.01500 -0.00001 0.00000; energy -448.148755
O1 0.00000 -0.00042 0.00080
O2 0.00400 -0.00159 -0.00056
O3 -0.00007 0.00210 -0.00349
O4 0.00015 -0.00094 0.00055
O5 -0.00645 0.00193 -0.01480
O6 0.00056 -0.00057 0.00090
O7 0.00101 0.00703 -0.00778
O8 0.00296 0.00263 0.00072
O9 0.00119 -0.00014 0.00067
O10 0.00772 0.00100 -0.00581
O11 0.06688 -0.00390 0.00752
O12 0.00672 0.00058 0.00081
O13 -0.00251 0.00129 0.00079
O14 -0.00408 0.00248 -0.00286
O15 -0.00002 -0.00208 0.00139
O16 0.00099 -0.00224 0.00166
O17 -0.00014 -0.00224 0.00117
O18 -0.00317 -0.00136 0.00466
O19 -0.00185 -0.00271 -0.00169
O20 -0.00078 -0.00011 -0.00019
O21 -0.00559 0.00072 -0.00161
O22 -0.01171 -0.00065 -0.00096
O23 -0.00117 0.00045 -0.00220
O24 -0.00170 0.00042 0.00112
O25 0.00201 -0.00515 0.00199
O26 0.00036 0.00037 -0.00071
O27 -0.01166 -0.00022 -0.01049
O28 -0.02621 0.00195 0.01875
O29 0.00093 -0.00078 -0.00046
O30 -0.00269 0.00029 0.00010
O31 0.00057 -0.00042 0.00085
O32 -0.00175 -0.00035 0.00286
O33 0.00098 0.00005 0.00059
O34 0.00051 -0.00066 0.00396
O35 0.00024 -0.00006 0.00190
O36 -0.00085 -0.00069 -0.00154
Mn1 0.00004 0.00173 -0.00264
Sr1 0.00064 0.00052 0.00187
Sr2 0.00673 -0.01050 0.00210
Mo1 -0.00477 -0.00046 -0.00221
Mo2 -0.00165 0.00264 -0.00115
Mo3 -0.03136 -0.00176 0.00524
Mo4 0.00007 0.00307 0.00067
Mo5 0.01580 -0.00009 0.00297
Mo6 0.01125 -0.00172 -0.00096
Mo7 0.00543 -0.00141 0.00804
Mo8 0.00155 0.00041 -0.00602
Mo9 -0.00161 0.00016 0.00012
Mo10 -0.00188 0.00081 0.00181
Mo11 0.00074 0.00218 -0.00348
Mo12 -0.02055 -0.00075 -0.00334
Eu1 0.00092 -0.00106 0.00148
Eu2 0.00545 0.01010 0.00088
Pb1 -0.00037 -0.00104 0.00059
Pb2 0.00010 0.00019 0.00164
Pb3 -0.00148 0.00528 0.00081
Pb4 -0.00006 -0.00459 -0.00115
Pb5 -0.00131 -0.00083 -0.00174
Pb6 0.00057 0.00308 -0.00149
Pb7 0.00035 -0.00203 -0.00270

O11 moved by 0.01500 0.00001 0.00000; energy -448.148747
O1 -0.00005 -0.00039 -0.00064
O2 -0.00254 0.00218 -0.00005
O3 -0.00125 0.00074 0.00108
O4 0.00039 -0.00098 0.00057
O5 0.00842 -0.00082 0.01531
O6 0.00053 -0.00064 0.00096
O7 -0.00114 -0.00836 0.00623
O8 -0.00419 -0.00245 -0.00136
O9 -0.00016 -0.00002 -0.00066
O10 -0.00789 -0.00048 0.00375
O11 -0.06758 0.00547 -0.00824
O12 -0.00544 -0.00036 -0.00146
O13 0.00265 -0.00068 -0.00133
O14 0.00335 -0.00300 0.00232
O15 -0.00033 -0.00192 -0.00022
O16 -0.00169 0.00048 -0.00304
O17 -0.00043 -0.00195 -0.00033
O18 0.00132 0.00110 -0.00260
O19 0.00414 0.00210 0.00033
O20 -0.00032 -0.00014 -0.00015
O21 0.00593 -0.00053 -0.00214
O22 0.01150 0.00078 0.00056
O23 0.00054 0.00010 0.00344
O24 0.00068 0.00038 -0.00169
O25 -0.00275 0.00338 -0.00290
O26 0.00025 0.00073 -0.00061
O27 0.01098 0.00084 0.01208
O28 0.02732 -0.00184 -0.01903
O29 0.00115 0.00071 0.00034
O30 0.00039 -0.00011 -0.00024
O31 0.00034 -0.00061 -0.00029
O32 0.00223 0.00169 -0.00327
O33 -0.00057 -0.00005 0.00048
O34 0.00055 0.00002 -0.00438
O35 0.00102 -0.00026 -0.00204
O36 0.00215 -0.00077 -0.00047
Mn1 0.00054 0.00066 0.00062
Sr1 -0.00083 -0.00161 0.00044
Sr2 -0.00654 0.00946 -0.00095
Mo1 0.00338 0.00314 0.00391
Mo2 -0.00141 0.00235 0.00063
Mo3 0.03266 -0.00246 -0.00391
Mo4 -0.00011 0.00341 0.00102
Mo5 -0.01523 -0.00021 -0.00411
Mo6 -0.01111 0.00124 0.00354
Mo7 -0.00362 -0.00234 -0.00696
Mo8 -0.00434 0.00157 0.00734
Mo9 -0.00182 0.00028 0.00118
Mo10 0.00434 -0.00042 -0.00193
Mo11 0.00243 0.00195 0.00131
Mo12 0.01786 -0.00165 0.00488
Eu1 -0.00156 0.00087 -0.00062
Eu2 -0.00540 -0.00990 -0.00114
Pb1 -0.00008 -0.00116 -0.00093
Pb2 0.00060 0.00042 -0.00042
Pb3 0.00033 -0.00512 -0.00019
Pb4 0.00059 0.00423 0.00123
Pb5 -0.00005 -0.00040 0.00213
Pb6 -0.00019 -0.00031 0.00163
Pb7 0.00007 0.00163 0.00094

O11 moved by 0.00001 0.01500 0.00000; energy -448.148706
O1 0.00004 -0.00049 0.00066
O2 -0.00210 0.01461 0.01968
O3 -0.00086 0.00413 -0.00182
O4 0.00006 -0.00090 0.00059
O5 0.00033 -0.00150 -0.00110
O6 0.00026 -0.00074 0.00107
O7 -0.00505 0.01262 -0.02050
O8 -0.00043 0.00806 0.01235
O9 0.00047 0.00170 -0.00025
O10 -0.00020 -0.00154 -0.00255
O11 0.00475 -0.07399 -0.00119
O12 0.00066 0.00528 -0.00017
O13 0.00026 0.00149 -0.00184
O14 0.00167 -0.00066 0.00377
O15 -0.00020 -0.00189 0.00044
O16 -0.00043 0.00181 -0.00244
O17 -0.00008 -0.00196 0.00005
O18 0.00045 -0.00178 0.00035
O19 0.00035 -0.00109 -0.00362
O20 -0.00046 -0.00020 -0.00087
O21 0.00008 -0.00439 -0.00156
O22 0.00051 0.01317 0.00034
O23 -0.00015 0.00061 0.00058
O24 -0.00037 0.00006 -0.00033
O25 0.00087 0.00634 -0.01167
O26 -0.00003 0.00046 -0.00115
O27 0.00122 -0.00273 0.00237
O28 -0.00049 -0.00408 0.00145
O29 0.00077 0.00194 0.00045
O30 -0.00114 0.00218 0.00009
O31 -0.00014 -0.00088 0.00144
O32 -0.00227 0.00134 0.00305
O33 0.00020 0.00055 0.00062
O34 0.00032 -0.00940 -0.00138
O35 0.00037 0.00076 0.00004
O36 0.00077 -0.00142 -0.00101
Mn1 -0.00054 0.00103 0.00028
Sr1 -0.00039 -0.00032 0.00030
Sr2 0.00744 -0.00421 -0.00057
Mo1 -0.00054 -0.01056 0.00078
Mo2 -0.00164 0.00255 -0.00003
Mo3 0.00051 0.02018 0.00009
Mo4 -0.00072 0.00465 0.00185
Mo5 0.00077 0.00427 -0.00061
Mo6 -0.00144 0.00308 0.00132
Mo7 0.00115 -0.00522 0.00025
Mo8 -0.00170 -0.00441 0.00067
Mo9 -0.00146 0.00097 0.00060
Mo10 0.00119 -0.00908 0.00028
Mo11 0.00197 0.00159 -0.00096
Mo12 -0.00072 0.03741 0.00098
Eu1 0.00075 0.00027 0.00208
Eu2 -0.00645 -0.00350 0.00015
Pb1 -0.00096 -0.00128 -0.00205
Pb2 0.00113 -0.00011 0.00220
Pb3 -0.00749 -0.00300 0.00031
Pb4 0.00812 -0.00249 -0.00006
Pb5 0.00124 -0.00049 -0.00323
Pb6 -0.00086 0.00130 0.00183
Pb7 0.00059 -0.00014 -0.00244

O11 moved by -0.00001 -0.01500 0.00000; energy -448.148682
O1 -0.00008 -0.00035 -0.00054
O2 0.00353 -0.01400 -0.01988
O3 -0.00049 -0.00130 -0.00058
O4 0.00046 -0.00104 0.00049
O5 0.00167 0.00262 0.00186
O6 0.00080 -0.00048 0.00076
O7 0.00506 -0.01385 0.01931
O8 -0.00081 -0.00822 -0.01346
O9 0.00056 -0.00184 0.00022
O10 0.00004 0.00206 0.00015
O11 -0.00463 0.07563 -0.00006
O12 0.00052 -0.00506 -0.00038
O13 -0.00014 -0.00084 0.00135
O14 -0.00242 0.00012 -0.00435
O15 -0.00014 -0.00210 0.00069
O16 -0.00026 -0.00356 0.00106
O17 -0.00047 -0.00222 0.00075
O18 -0.00216 0.00156 0.00157
O19 0.00191 0.00050 0.00223
O20 -0.00066 -0.00001 0.00049
O21 0.00038 0.00457 -0.00211
O22 -0.00073 -0.01303 -0.00071
O23 -0.00046 -0.00007 0.00055
O24 -0.00065 0.00073 -0.00025
O25 -0.00154 -0.00786 0.01039
O26 0.00064 0.00067 -0.00021
O27 -0.00234 0.00326 -0.00125
O28 0.00116 0.00422 -0.00113
O29 0.00130 -0.00200 -0.00056
O30 -0.00114 -0.00199 -0.00020
O31 0.00105 -0.00018 -0.00091
O32 0.00270 -0.00002 -0.00337
O33 0.00021 -0.00055 0.00038
O34 0.00085 0.00876 0.00069
O35 0.00088 -0.00108 -0.00020
O36 0.00053 -0.00004 -0.00110
Mn1 0.00109 0.00130 -0.00225
Sr1 0.00023 -0.00071 0.00204
Sr2 -0.00730 0.00310 0.00159
Mo1 -0.00084 0.01322 0.00092
Mo2 -0.00142 0.00244 -0.00043
Mo3 0.00070 -0.02448 0.00209
Mo4 0.00068 0.00182 -0.00001
Mo5 -0.00018 -0.00457 -0.00063
Mo6 0.00163 -0.00355 0.00130
Mo7 0.00066 0.00147 0.00085
Mo8 -0.00109 0.00638 0.00061
Mo9 -0.00196 -0.00054 0.00081
Mo10 0.00127 0.00948 -0.00049
Mo11 0.00121 0.00254 -0.00107
Mo12 -0.00213 -0.03983 0.00086
Eu1 -0.00136 -0.00051 -0.00119
Eu2 0.00641 0.00379 -0.00054
Pb1 0.00055 -0.00088 0.00179
Pb2 -0.00040 0.00070 -0.00091
Pb3 0.00638 0.00294 0.00021
Pb4 -0.00759 0.00232 -0.00003
Pb5 -0.00264 -0.00069 0.00365
Pb6 0.00118 0.00144 -0.00164
Pb7 -0.00022 -0.00024 0.00072

O11 moved by 0.00450 -0.00458 -0.01356; energy -448.147143
O1 0.00087 -0.00428 -0.00436
O2 0.00649 -0.02498 -0.01734
O3 -0.00217 -0.00014 0.00069
O4 -0.00427 -0.00289 -0.00654
O5 -0.00998 0.00385 -0.01417
O6 -0.00080 -0.00106 -0.00203
O7 -0.00451 0.01369 -0.00277
O8 -0.00316 -0.01535 -0.00959
O9 0.00052 -0.00062 -0.00409
O10 -0.00510 -0.00141 -0.04815
O11 -0.01589 0.02545 0.29835
O12 -0.00072 -0.00144 0.00623
O13 0.00018 0.00176 0.00142
O14 0.00170 -0.00696 0.00074
O15 0.00167 -0.00126 -0.00308
O16 0.00146 -0.00128 -0.00004
O17 0.00413 0.00018 -0.00281
O18 0.00882 0.00317 -0.00198
O19 0.00165 0.00618 0.00144
O20 -0.00185 0.00373 -0.00394
O21 0.00153 0.00131 0.00889
O22 0.00410 -0.00316 0.00228
O23 0.00175 -0.00014 -0.00898
O24 -0.00050 0.00045 -0.00872
O25 -0.00021 0.00779 -0.00194
O26 0.00045 0.00335 -0.00434
O27 -0.01245 -0.00040 0.00143
O28 0.02489 -0.00104 -0.01111
O29 -0.00112 0.00021 0.00149
O30 0.00081 -0.00040 0.00079
O31 0.00142 -0.00284 -0.00464
O32 0.00092 -0.00100 0.00058
O33 -0.00076 -0.00010 -0.00359
O34 0.00455 0.00344 -0.04732
O35 -0.00003 -0.00027 -0.00586
O36 0.00082 -0.00053 -0.00512
Mn1 -0.00173 -0.00259 0.00251
Sr1 0.00314 0.00293 0.00357
Sr2 -0.00207 0.00497 -0.01076
Mo1 -0.00043 0.00439 -0.00379
Mo2 -0.00182 0.00248 0.00941
Mo3 0.00291 -0.00498 -0.06884
Mo4 -0.00332 0.00171 0.02204
Mo5 -0.00431 -0.00130 -0.00348
Mo6 -0.00001 -0.00097 -0.00399
Mo7 -0.00082 -0.00121 -0.00129
Mo8 -0.00256 0.00224 0.00190
Mo9 -0.00230 -0.00076 0.00875
Mo10 0.00295 0.00349 -0.00407
Mo11 0.00303 0.00219 0.01660
Mo12 0.01142 -0.01425 -0.07279
Eu1 0.00313 -0.00253 0.00328
Eu2 0.00053 -0.00262 -0.01105
Pb1 0.00176 0.00438 0.00754
Pb2 0.00238 -0.00463 0.00780
Pb3 0.00057 -0.00148 -0.01115
Pb4 -0.00510 0.00205 -0.01260
Pb5 -0.00701 0.00270 0.00760
Pb6 -0.00265 -0.00434 0.00512
Pb7 -0.00290 0.00504 0.00578

O11 moved by -0.00450 0.00458 0.01356; energy -448.147147
O1 -0.00095 0.00346 0.00451
O2 -0.00514 0.02690 0.01722
O3 0.00080 0.00295 -0.00292
O4 0.00493 0.00098 0.00772
O5 0.01090 -0.00265 0.01476
O6 0.00185 -0.00017 0.00385
O7 0.00455 -0.01568 0.00100
O8 0.00184 0.01502 0.00878
O9 0.00050 0.00051 0.00405
O10 0.00489 0.00203 0.04694
O11 0.01311 -0.02398 -0.29799
O12 0.00173 0.00167 -0.00701
O13 0.00001 -0.00116 -0.00210
O14 -0.00233 0.00623 -0.00109
O15 -0.00199 -0.00272 0.00417
O16 -0.00226 -0.00041 -0.00150
O17 -0.00484 -0.00439 0.00360
O18 -0.01073 -0.00350 0.00392
O19 0.00064 -0.00662 -0.00266
O20 0.00075 -0.00397 0.00360
O21 -0.00093 -0.00114 -0.01262
O22 -0.00382 0.00335 -0.00265
O23 -0.00235 0.00066 0.01039
O24 -0.00050 0.00036 0.00818
O25 -0.00057 -0.00951 0.00130
O26 0.00016 -0.00220 0.00298
O27 0.01127 0.00093 -0.00057
O28 -0.02251 0.00117 0.01128
O29 0.00329 -0.00030 -0.00172
O30 -0.00303 0.00056 -0.00079
O31 -0.00051 0.00177 0.00518
O32 -0.00041 0.00236 -0.00119
O33 0.00115 0.00008 0.00469
O34 -0.00316 -0.00403 0.04560
O35 0.00130 -0.00005 0.00546
O36 0.00046 -0.00092 0.00295
Mn1 0.00234 0.00498 -0.00444
Sr1 -0.00340 -0.00399 -0.00118
Sr2 0.00235 -0.00614 0.01174
Mo1 -0.00087 -0.00182 0.00582
Mo2 -0.00122 0.00250 -0.00992
Mo3 -0.00019 0.00001 0.07972
Mo4 0.00348 0.00489 -0.02068
Mo5 0.00473 0.00104 0.00195
Mo6 0.00027 0.00049 0.00686
Mo7 0.00253 -0.00254 0.00186
Mo8 -0.00032 -0.00025 -0.00008
Mo9 -0.00112 0.00119 -0.00733
Mo10 -0.00045 -0.00299 0.00377
Mo11 0.00021 0.00193 -0.01833
Mo12 -0.01369 0.01218 0.06431
Eu1 -0.00384 0.00233 -0.00238
Eu2 -0.00035 0.00299 0.01063
Pb1 -0.00216 -0.00647 -0.00789
Pb2 -0.00164 0.00512 -0.00657
Pb3 -0.00205 0.00105 0.01171
Pb4 0.00525 -0.00188 0.01278
Pb5 0.00583 -0.00395 -0.00718
Pb6 0.00299 0.00698 -0.00502
Pb7 0.00326 -0.00530 -0.00753

O12 moved by -0.01500 -0.00001 0.00000; energy -448.148765
O1 0.00044 0.00144 -0.00034
O2 0.00453 0.00281 0.00082
O3 -0.00531 0.00074 -0.01049
O4 0.00000 -0.00102 -0.00011
O5 0.00137 -0.00034 -0.00257
O6 -0.00023 -0.00041 -0.00010
O7 0.00172 -0.00783 -0.00439
O8 0.00272 -0.00173 0.00082
O9 -0.00025 0.00133 -0.00451
O10 0.00037 -0.00014 -0.00070
O11 0.00592 0.00069 0.00014
O12 0.06478 -0.00499 0.01116
O13 -0.00249 -0.00176 0.00089
O14 -0.00333 -0.00139 -0.00316
O15 0.00030 -0.00231 0.00121
O16 -0.00345 0.00064 0.01060
O17 0.00010 -0.00197 0.00078
O18 -0.00053 0.00111 0.00400
O19 -0.00186 0.00083 -0.00215
O20 -0.00099 -0.00198 -0.00116
O21 -0.01509 -0.00008 0.00175
O22 -0.00558 0.00014 0.00049
O23 -0.00136 0.00014 0.00006
O24 -0.00047 0.00055 -0.00433
O25 0.00183 0.00139 0.00247
O26 0.00037 0.00036 -0.00091
O27 -0.00292 0.00174 0.00090
O28 0.00053 -0.00019 0.00048
O29 -0.02383 0.00530 -0.02042
O30 -0.00998 0.00002 0.01021
O31 0.00043 -0.00020 0.00034
O32 -0.00233 0.00345 0.00316
O33 0.00590 -0.00044 0.00539
O34 0.00118 -0.00040 -0.00186
O35 -0.00147 -0.00037 -0.00053
O36 -0.00013 -0.00059 0.00119
Mn1 -0.00042 0.00120 -0.00239
Sr1 0.00052 -0.00300 0.00287
Sr2 0.00723 0.00954 -0.00118
Mo1 -0.01874 -0.00195 -0.00550
Mo2 -0.00347 0.00260 0.00415
Mo3 -0.00195 0.00067 -0.00202
Mo4 -0.00017 0.00320 0.00093
Mo5 0.00478 -0.00081 0.00564
Mo6 0.00564 -0.00024 -0.00854
Mo7 0.01149 -0.00218 0.00345
Mo8 0.01117 0.00231 -0.00384
Mo9 -0.00244 0.00006 -0.00114
Mo10 -0.02717 0.00301 0.00681
Mo11 0.00212 0.00228 0.00025
Mo12 -0.00526 -0.00130 0.00362
Eu1 0.00086 0.00148 0.00134
Eu2 0.00693 -0.01134 -0.00358
Pb1 -0.00018 -0.00150 0.00203
Pb2 0.00063 0.00079 0.00306
Pb3 -0.00182 -0.00450 -0.00016
Pb4 0.00010 0.00505 -0.00267
Pb5 -0.00183 -0.00125 -0.00113
Pb6 0.00064 0.00080 -0.00021
Pb7 0.00039 0.00051 -0.00099

O12 moved by 0.01500 0.00001 0.00000; energy -448.148784
O1 -0.00048 -0.00219 0.00044
O2 -0.00303 -0.00191 -0.00131
O3 0.00383 0.00207 0.00783
O4 0.00055 -0.00091 0.00121
O5 0.00050 0.00145 0.00308
O6 0.00129 -0.00080 0.00191
O7 -0.00181 0.00623 0.00290
O8 -0.00402 0.00178 -0.00143
O9 0.00124 -0.00146 0.00418
O10 -0.00055 0.00065 -0.00141
O11 -0.00625 0.00085 -0.00123
O12 -0.06338 0.00549 -0.01183
O13 0.00265 0.00234 -0.00142
O14 0.00263 0.00080 0.00263
O15 -0.00062 -0.00169 -0.00010
O16 0.00282 -0.00244 -0.01199
O17 -0.00069 -0.00222 0.00003
O18 -0.00129 -0.00138 -0.00203
O19 0.00413 -0.00138 0.00082
O20 -0.00013 0.00167 0.00076
O21 0.01540 0.00029 -0.00535
O22 0.00545 -0.00001 -0.00081
O23 0.00073 0.00041 0.00109
O24 -0.00055 0.00025 0.00359
O25 -0.00258 -0.00307 -0.00343
O26 0.00025 0.00077 -0.00045
O27 0.00191 -0.00115 0.00031
O28 0.00030 0.00034 -0.00030
O29 0.02625 -0.00545 0.02071
O30 0.00803 0.00019 -0.01065
O31 0.00048 -0.00085 0.00020
O32 0.00281 -0.00207 -0.00357
O33 -0.00558 0.00045 -0.00419
O34 -0.00004 -0.00024 0.00117
O35 0.00275 0.00005 0.00034
O36 0.00143 -0.00087 -0.00324
Mn1 0.00099 0.00122 0.00042
Sr1 -0.00068 0.00190 -0.00053
Sr2 -0.00705 -0.01046 0.00220
Mo1 0.01725 0.00455 0.00688
Mo2 0.00034 0.00239 -0.00442
Mo3 0.00323 -0.00489 0.00401
Mo4 0.00018 0.00331 0.00080
Mo5 -0.00417 0.00051 -0.00682
Mo6 -0.00545 -0.00023 0.01105
Mo7 -0.00971 -0.00157 -0.00243
Mo8 -0.01406 -0.00035 0.00519
Mo9 -0.00104 0.00038 0.00242
Mo10 0.02965 -0.00278 -0.00617
Mo11 0.00106 0.00186 -0.00224
Mo12 0.00242 -0.00109 -0.00214
Eu1 -0.00148 -0.00166 -0.00046
Eu2 -0.00690 0.01147 0.00319
Pb1 -0.00026 -0.00065 -0.00229
Pb2 0.00007 -0.00024 -0.00174
Pb3 0.00058 0.00493 0.00062
Pb4 0.00036 -0.00568 0.00265
Pb5 0.00046 -0.00003 0.00156
Pb6 -0.00027 0.00195 0.00041
Pb7 0.00001 -0.00088 -0.00070

O12 moved by 0.00001 0.01500 0.00000; energy -448.148875
O1 0.00015 -0.00092 -0.00041
O2 0.00158 0.00986 -0.01237
O3 -0.00035 -0.00040 -0.00119
O4 0.00045 -0.00110 0.00038
O5 0.00083 0.00363 0.00138
O6 0.00085 -0.00048 0.00066
O7 0.00165 0.00752 0.01114
O8 -0.00048 0.00486 -0.01451
O9 -0.00048 -0.00828 0.00241
O10 0.00000 0.00246 -0.00108
O11 -0.00070 0.00594 -0.00073
O12 0.00646 -0.05078 0.00086
O13 -0.00060 -0.00086 0.00146
O14 -0.00299 0.00040 -0.00422
O15 -0.00032 -0.00195 0.00090
O16 -0.00137 -0.00430 0.00210
O17 -0.00035 -0.00208 0.00069
O18 -0.00156 0.00207 0.00254
O19 0.00250 0.00011 0.00214
O20 -0.00079 0.00018 0.00036
O21 0.00056 0.01949 -0.00190
O22 -0.00067 -0.00441 -0.00013
O23 -0.00034 -0.00033 0.00056
O24 -0.00054 0.00069 0.00009
O25 -0.00148 0.00263 0.01003
O26 0.00046 0.00053 -0.00049
O27 -0.00120 0.00229 0.00036
O28 0.00027 0.00175 -0.00013
O29 -0.00369 -0.00265 -0.00499
O30 -0.00055 -0.00311 -0.00027
O31 0.00072 -0.00063 -0.00051
O32 0.00247 -0.00080 -0.00393
O33 0.00054 -0.00543 0.00109
O34 0.00048 0.00052 -0.00029
O35 0.00104 -0.00111 -0.00058
O36 0.00029 -0.00049 -0.00083
Mn1 0.00102 0.00094 -0.00215
Sr1 0.00010 -0.00082 0.00251
Sr2 -0.00729 -0.00363 0.00049
Mo1 -0.00050 0.03145 0.00353
Mo2 -0.00153 0.00314 -0.00137
Mo3 0.00206 -0.01618 0.00064
Mo4 0.00002 0.00366 0.00099
Mo5 -0.00016 -0.00589 -0.00091
Mo6 0.00157 -0.00327 0.00137
Mo7 0.00040 0.00176 0.00052
Mo8 0.00031 0.00650 0.00076
Mo9 -0.00195 0.00018 0.00076
Mo10 -0.00181 0.02521 -0.00042
Mo11 0.00144 0.00221 -0.00062
Mo12 -0.00065 -0.00752 0.00053
Eu1 -0.00123 -0.00008 -0.00060
Eu2 0.00677 -0.00441 -0.00120
Pb1 0.00039 -0.00127 0.00158
Pb2 -0.00032 0.00010 -0.00069
Pb3 0.00784 -0.00349 -0.00026
Pb4 -0.00847 -0.00361 0.00162
Pb5 -0.00168 -0.00122 0.00321
Pb6 0.00095 0.00146 -0.00145
Pb7 -0.00015 -0.00008 0.00053

O12 moved by -0.00001 -0.01500 0.00000; energy -448.148870
O1 -0.00016 0.00025 0.00051
O2 -0.00019 -0.00928 0.01240
O3 -0.00097 0.00324 -0.00115
O4 0.00010 -0.00084 0.00072
O5 0.00103 -0.00251 -0.00087
O6 0.00019 -0.00072 0.00115
O7 -0.00160 -0.00886 -0.01216
O8 -0.00077 -0.00457 0.01337
O9 0.00155 0.00813 -0.00250
O10 -0.00016 -0.00196 -0.00094
O11 0.00026 -0.00440 -0.00036
O12 -0.00400 0.05129 -0.00124
O13 0.00075 0.00142 -0.00197
O14 0.00224 -0.00102 0.00362
O15 0.00002 -0.00204 0.00022
O16 0.00077 0.00242 -0.00363
O17 -0.00023 -0.00210 0.00013
O18 -0.00027 -0.00235 -0.00057
O19 -0.00025 -0.00063 -0.00352
O20 -0.00035 -0.00057 -0.00077
O21 -0.00024 -0.01929 -0.00170
O22 0.00063 0.00453 -0.00021
O23 -0.00027 0.00087 0.00066
O24 -0.00047 0.00011 -0.00088
O25 0.00085 -0.00446 -0.01135
O26 0.00016 0.00059 -0.00086
O27 0.00022 -0.00169 0.00085
O28 0.00057 -0.00160 0.00033
O29 0.00561 0.00274 0.00473
O30 -0.00174 0.00329 0.00023
O31 0.00018 -0.00042 0.00106
O32 -0.00203 0.00222 0.00359
O33 -0.00011 0.00546 0.00006
O34 0.00067 -0.00116 -0.00043
O35 0.00021 0.00079 0.00037
O36 0.00101 -0.00097 -0.00121
Mn1 -0.00044 0.00150 0.00017
Sr1 -0.00029 -0.00030 -0.00018
Sr2 0.00736 0.00280 0.00056
Mo1 -0.00122 -0.02895 -0.00329
Mo2 -0.00160 0.00185 0.00117
Mo3 -0.00079 0.01195 0.00135
Mo4 -0.00001 0.00285 0.00068
Mo5 0.00077 0.00559 -0.00024
Mo6 -0.00138 0.00281 0.00112
Mo7 0.00136 -0.00551 0.00042
Mo8 -0.00312 -0.00452 0.00064
Mo9 -0.00152 0.00026 0.00052
Mo10 0.00399 -0.02502 0.00156
Mo11 0.00175 0.00192 -0.00135
Mo12 -0.00218 0.00511 0.00090
Eu1 0.00061 -0.00007 0.00146
Eu2 -0.00683 0.00445 0.00083
Pb1 -0.00080 -0.00087 -0.00182
Pb2 0.00105 0.00044 0.00202
Pb3 -0.00909 0.00415 0.00079
Pb4 0.00890 0.00269 -0.00166
Pb5 0.00034 -0.00006 -0.00284
Pb6 -0.00063 0.00127 0.00166
Pb7 0.00052 -0.00026 -0.00222

O12 moved by 0.00450 -0.00458 -0.01356; energy -448.147057
O1 0.00180 0.00667 -0.00441
O2 0.00280 0.01085 0.00312
O3 -0.01132 0.00013 -0.00684
O4 -0.00157 -0.00131 -0.00193
O5 0.00022 0.00019 0.00068
O6 -0.00183 0.00056 -0.00340
O7 -0.00269 -0.01758 -0.00430
O8 -0.00326 0.01436 -0.00399
O9 -0.00054 0.00057 -0.04555
O10 -0.00010 -0.00056 -0.00281
O11 -0.00094 -0.00088 0.00628
O12 -0.01143 0.01615 0.31528
O13 0.00088 -0.00133 0.00133
O14 0.00206 0.00227 0.00210
O15 0.00314 -0.00229 -0.00362
O16 0.01906 -0.00767 -0.02026
O17 0.00150 -0.00219 -0.00265
O18 0.00108 -0.00182 0.00209
O19 0.00174 -0.00316 -0.00116
O20 -0.00238 -0.00737 -0.00564
O21 0.00158 -0.00583 -0.00150
O22 0.00160 0.00161 0.01052
O23 0.00001 0.00053 -0.00820
O24 0.00214 0.00023 -0.01314
O25 0.00209 -0.01559 -0.01093
O26 -0.00023 -0.00236 -0.00385
O27 -0.00193 -0.00046 0.00217
O28 0.00129 -0.00032 0.00032
O29 -0.01328 0.00475 0.00337
O30 0.01339 0.00189 -0.00796
O31 0.00096 0.00290 -0.00336
O32 -0.00134 0.00292 0.00377
O33 0.00255 0.00152 -0.04511
O34 0.00021 -0.00072 -0.00475
O35 0.00055 0.00038 -0.00158
O36 -0.00049 -0.00048 -0.00753
Mn1 -0.00170 0.00704 0.00391
Sr1 0.00300 -0.00479 0.00332
Sr2 -0.00134 -0.00353 -0.00856
Mo1 -0.01128 -0.00521 -0.11260
Mo2 -0.00578 0.00271 0.02523
Mo3 -0.00013 0.00405 -0.00418
Mo4 -0.00006 0.00340 0.00811
Mo5 -0.00026 0.00180 0.00121
Mo6 -0.00151 0.00134 0.00126
Mo7 -0.00180 -0.00280 -0.00337
Mo8 -0.00577 -0.00206 -0.00332
Mo9 0.00255 -0.00046 0.01926
Mo10 0.01903 -0.00711 -0.06993
Mo11 0.00017 0.00190 0.00508
Mo12 0.00001 0.00066 -0.00055
Eu1 0.00389 0.00331 0.00290
Eu2 -0.00675 0.00550 -0.00907
Pb1 0.00269 -0.00518 0.00599
Pb2 0.00425 0.00392 0.00767
Pb3 0.00163 -0.00180 -0.01224
Pb4 0.00640 0.00444 -0.01045
Pb5 -0.00462 -0.00536 0.00362
Pb6 -0.00503 0.00694 0.00590
Pb7 -0.00492 -0.00534 0.00421

O12 moved by -0.00450 0.00458 0.01356; energy -448.147039
O1 -0.00195 -0.00784 0.00460
O2 -0.00134 -0.00990 -0.00395
O3 0.01014 0.00276 0.00466
O4 0.00215 -0.00060 0.00307
O5 0.00164 0.00093 0.00000
O6 0.00302 -0.00182 0.00529
O7 0.00268 0.01608 0.00267
O8 0.00194 -0.01431 0.00366
O9 0.00147 -0.00086 0.04603
O10 -0.00007 0.00109 0.00053
O11 0.00036 0.00242 -0.00741
O12 0.00944 -0.01613 -0.31817
O13 -0.00073 0.00199 -0.00201
O14 -0.00273 -0.00284 -0.00248
O15 -0.00362 -0.00170 0.00479
O16 -0.02067 0.00606 0.01934
O17 -0.00211 -0.00198 0.00344
O18 -0.00291 0.00152 -0.00032
O19 0.00058 0.00260 -0.00005
O20 0.00135 0.00747 0.00536
O21 -0.00075 0.00604 -0.00221
O22 -0.00153 -0.00145 -0.01075
O23 -0.00062 0.00001 0.00948
O24 -0.00321 0.00054 0.01295
O25 -0.00277 0.01363 0.00992
O26 0.00084 0.00349 0.00250
O27 0.00099 0.00105 -0.00107
O28 -0.00047 0.00044 -0.00002
O29 0.01567 -0.00485 -0.00402
O30 -0.01563 -0.00165 0.00786
O31 -0.00005 -0.00394 0.00388
O32 0.00184 -0.00163 -0.00434
O33 -0.00209 -0.00148 0.04568
O34 0.00091 0.00007 0.00427
O35 0.00070 -0.00072 0.00127
O36 0.00181 -0.00097 0.00531
Mn1 0.00232 -0.00479 -0.00584
Sr1 -0.00324 0.00376 -0.00090
Sr2 0.00165 0.00279 0.00961
Mo1 0.01271 0.00764 0.12597
Mo2 0.00275 0.00233 -0.02621
Mo3 0.00147 -0.00833 0.00647
Mo4 0.00005 0.00308 -0.00636
Mo5 0.00077 -0.00209 -0.00281
Mo6 0.00160 -0.00182 0.00171
Mo7 0.00349 -0.00095 0.00401
Mo8 0.00310 0.00408 0.00499
Mo9 -0.00594 0.00087 -0.01775
Mo10 -0.01563 0.00762 0.06061
Mo11 0.00306 0.00226 -0.00713
Mo12 -0.00277 -0.00296 0.00176
Eu1 -0.00461 -0.00357 -0.00193
Eu2 0.00687 -0.00552 0.00865
Pb1 -0.00318 0.00306 -0.00644
Pb2 -0.00359 -0.00338 -0.00654
Pb3 -0.00326 0.00276 0.01279
Pb4 -0.00612 -0.00540 0.01046
Pb5 0.00332 0.00420 -0.00302
Pb6 0.00544 -0.00424 -0.00584
Pb7 0.00542 0.00499 -0.00608

O13 moved by -0.01500 -0.00001 0.00000; energy -448.148566
O1 -0.00065 -0.00071 -0.00017
O2 -0.00161 0.00069 -0.00037
O3 -0.00107 0.00203 -0.00064
O4 0.00036 -0.00052 0.00099
O5 0.00085 0.00040 0.00063
O6 0.00106 -0.00111 0.00093
O7 -0.01338 0.00107 -0.00086
O8 -0.00437 -0.00004 0.00021
O9 -0.00186 -0.00130 -0.00022
O10 -0.00195 0.00193 -0.00087
O11 -0.00280 0.00060 -0.00128
O12 -0.00199 0.00076 -0.00052
O13 0.09196 -0.00948 0.00268
O14 0.00136 -0.00091 -0.00023
O15 -0.00049 -0.00162 -0.00020
O16 -0.01453 0.01002 -0.00057
O17 -0.00099 -0.00234 -0.00062
O18 -0.01306 -0.01246 -0.00006
O19 0.00154 0.00045 -0.00033
O20 -0.00428 -0.00076 0.00412
O21 0.00192 -0.00138 -0.00005
O22 0.00101 0.00513 0.00614
O23 -0.00025 0.00044 0.00190
O24 -0.00072 0.00004 0.00049
O25 -0.00083 -0.00069 -0.00034
O26 0.00226 0.00032 0.00075
O27 0.00003 0.00820 0.00082
O28 0.00055 0.00201 -0.00183
O29 -0.00203 -0.00976 -0.00050
O30 -0.00056 -0.00203 -0.00178
O31 0.00052 -0.00006 -0.00007
O32 0.01211 0.00494 0.00002
O33 0.00010 0.00019 0.00045
O34 0.00051 -0.00058 -0.00118
O35 0.00553 -0.00041 -0.00237
O36 0.00415 -0.00006 -0.00059
Mn1 0.00529 0.00095 0.00539
Sr1 -0.00039 -0.00065 -0.00037
Sr2 -0.01149 0.00008 -0.00513
Mo1 0.01320 0.00379 -0.00004
Mo2 -0.00020 0.00495 -0.00108
Mo3 0.01059 -0.00817 0.00090
Mo4 0.00183 0.00169 -0.00027
Mo5 -0.00148 -0.00044 -0.00133
Mo6 -0.03457 -0.01302 0.00032
Mo7 -0.00118 -0.00179 -0.00211
Mo8 -0.04253 0.01861 -0.00139
Mo9 -0.00281 -0.00081 0.00049
Mo10 0.00298 0.00004 0.00011
Mo11 0.00046 0.00357 -0.00032
Mo12 0.00064 -0.00118 0.00101
Eu1 -0.00818 0.00062 0.00399
Eu2 -0.00053 -0.00011 0.00133
Pb1 -0.00034 -0.00100 -0.00049
Pb2 -0.00001 0.00023 -0.00068
Pb3 0.00638 0.00032 -0.00632
Pb4 0.00216 -0.00086 -0.00118
Pb5 0.00080 -0.00092 0.00295
Pb6 0.00049 0.00120 0.00013
Pb7 0.00048 -0.00012 -0.00045

O13 moved by 0.01500 0.00001 0.00000; energy -448.148574
O1 0.00059 -0.00010 0.00031
O2 0.00303 0.00009 -0.00012
O3 -0.00030 0.00079 -0.00169
O4 0.00021 -0.00141 0.00013
O5 0.00101 0.00072 -0.00007
O6 0.00005 -0.00010 0.00090
O7 0.01302 -0.00249 -0.00061
O8 0.00312 0.00008 -0.00095
O9 0.00288 0.00113 0.00020
O10 0.00178 -0.00139 -0.00121
O11 0.00235 0.00100 0.00011
O12 0.00315 -0.00059 -0.00015
O13 -0.09062 0.00998 -0.00313
O14 -0.00208 0.00029 -0.00029
O15 0.00011 -0.00239 0.00134
O16 0.01415 -0.01222 -0.00077
O17 0.00040 -0.00184 0.00145
O18 0.01159 0.01264 0.00206
O19 0.00075 -0.00097 -0.00097
O20 0.00313 0.00050 -0.00443
O21 -0.00144 0.00158 -0.00356
O22 -0.00111 -0.00490 -0.00637
O23 -0.00036 0.00010 -0.00061
O24 -0.00032 0.00076 -0.00109
O25 0.00010 -0.00099 -0.00059
O26 -0.00162 0.00078 -0.00209
O27 -0.00090 -0.00743 0.00035
O28 0.00030 -0.00183 0.00202
O29 0.00427 0.00945 0.00035
O30 -0.00168 0.00218 0.00167
O31 0.00037 -0.00097 0.00060
O32 -0.01177 -0.00352 -0.00050
O33 0.00030 -0.00019 0.00058
O34 0.00063 -0.00006 0.00049
O35 -0.00426 0.00021 0.00197
O36 -0.00285 -0.00142 -0.00152
Mn1 -0.00470 0.00144 -0.00747
Sr1 0.00014 -0.00045 0.00272
Sr2 0.01103 -0.00100 0.00550
Mo1 -0.01462 -0.00101 0.00186
Mo2 -0.00284 0.00007 0.00057
Mo3 -0.00933 0.00379 0.00120
Mo4 -0.00181 0.00479 0.00191
Mo5 0.00205 0.00013 0.00002
Mo6 0.03445 0.01192 0.00224
Mo7 0.00292 -0.00194 0.00294
Mo8 0.03932 -0.01618 0.00287
Mo9 -0.00062 0.00124 0.00092
Mo10 -0.00049 0.00041 -0.00028
Mo11 0.00275 0.00058 -0.00162
Mo12 -0.00344 -0.00125 0.00045
Eu1 0.00708 -0.00078 -0.00248
Eu2 0.00042 0.00025 -0.00168
Pb1 -0.00009 -0.00115 0.00019
Pb2 0.00071 0.00033 0.00194
Pb3 -0.00728 -0.00008 0.00693
Pb4 -0.00138 0.00038 0.00120
Pb5 -0.00205 -0.00033 -0.00253
Pb6 -0.00012 0.00154 0.00001
Pb7 -0.00007 -0.00023 -0.00128

O13 moved by 0.00001 0.01500 0.00000; energy -448.146734
O1 -0.00017 0.00062 -0.00023
O2 -0.00015 0.00448 -0.00026
O3 -0.00288 0.00153 0.00049
O4 -0.00101 -0.00042 0.00194
O5 0.00122 0.00095 -0.00030
O6 0.00289 0.00042 -0.00088
O7 -0.00146 -0.00501 -0.00067
O8 -0.00042 -0.00106 -0.00146
O9 -0.00005 -0.00044 -0.00226
O10 -0.00054 0.00099 0.00121
O11 -0.00119 0.00189 -0.00289
O12 0.00261 -0.00099 0.00256
O13 0.00733 -0.33581 -0.00118
O14 -0.00049 -0.00413 -0.00144
O15 -0.00285 -0.00378 -0.00014
O16 -0.01007 -0.00266 -0.00260
O17 0.00120 -0.00213 0.00189
O18 0.01162 0.00142 0.00436
O19 0.00119 0.00332 -0.00114
O20 -0.00135 -0.00132 0.00089
O21 0.00735 0.00776 -0.01963
O22 -0.00750 0.01403 0.02254
O23 0.00014 0.00027 0.00712
O24 -0.00035 0.00039 -0.00364
O25 -0.00079 -0.00008 -0.00044
O26 0.00003 -0.00814 0.00153
O27 -0.01313 0.01553 -0.00175
O28 -0.00005 0.00041 -0.00139
O29 0.01566 0.00877 0.00122
O30 0.00148 -0.00062 -0.00009
O31 0.00135 0.00779 0.00149
O32 -0.00292 0.09656 0.00033
O33 0.00080 -0.00004 0.00696
O34 0.00014 0.00017 -0.00650
O35 0.00215 0.01450 -0.02292
O36 0.00114 0.00769 0.01266
Mn1 -0.00168 0.00808 -0.00353
Sr1 -0.00117 -0.00799 0.00081
Sr2 0.00214 0.00809 0.00455
Mo1 -0.00548 0.00326 0.00026
Mo2 -0.00142 0.00329 0.00164
Mo3 0.00428 -0.00368 0.00153
Mo4 0.00013 0.00277 -0.00327
Mo5 0.00030 -0.00067 0.00738
Mo6 0.00287 0.06939 0.01109
Mo7 -0.00079 -0.00096 -0.00714
Mo8 -0.00901 0.09348 -0.00502
Mo9 -0.00335 0.00002 -0.01341
Mo10 0.00173 0.00126 -0.00168
Mo11 0.00244 0.00272 0.00669
Mo12 -0.00149 -0.00196 0.00453
Eu1 0.00168 0.00948 -0.00351
Eu2 -0.00045 -0.00639 0.00101
Pb1 0.00024 -0.00199 -0.00012
Pb2 0.00063 0.00082 -0.00007
Pb3 -0.00337 0.01003 0.00325
Pb4 0.00123 -0.00763 0.00083
Pb5 0.00034 -0.00600 -0.00010
Pb6 -0.00037 0.00227 -0.00017
Pb7 -0.00039 -0.00060 -0.00096

O13 moved by -0.00001 -0.01500 0.00000; energy -448.146702
O1 0.00013 -0.00141 0.00038
O2 0.00159 -0.00374 -0.00024
O3 0.00157 0.00130 -0.00283
O4 0.00148 -0.00151 -0.00082
O5 0.00066 0.00015 0.00089
O6 -0.00186 -0.00163 0.00275
O7 0.00167 0.00351 -0.00083
O8 -0.00085 0.00116 0.00092
O9 0.00111 0.00035 0.00225
O10 0.00039 -0.00055 -0.00336
O11 0.00077 -0.00043 0.00177
O12 -0.00149 0.00130 -0.00324
O13 -0.01248 0.34098 -0.00064
O14 -0.00024 0.00349 0.00099
O15 0.00256 -0.00019 0.00125
O16 0.00934 0.00126 0.00116
O17 -0.00171 -0.00208 -0.00108
O18 -0.01343 -0.00195 -0.00238
O19 0.00109 -0.00385 -0.00019
O20 0.00035 0.00109 -0.00140
O21 -0.00679 -0.00785 0.01553
O22 0.00754 -0.01381 -0.02384
O23 -0.00075 0.00026 -0.00582
O24 -0.00066 0.00041 0.00300
O25 0.00007 -0.00161 -0.00049
O26 0.00050 0.00901 -0.00290
O27 0.01178 -0.01483 0.00278
O28 0.00088 -0.00034 0.00166
O29 -0.01394 -0.00879 -0.00142
O30 -0.00379 0.00088 0.00006
O31 -0.00039 -0.00863 -0.00089
O32 0.00356 -0.09595 -0.00075
O33 -0.00037 0.00002 -0.00567
O34 0.00101 -0.00081 0.00593
O35 -0.00091 -0.01466 0.02371
O36 0.00016 -0.00919 -0.01484
Mn1 0.00249 -0.00568 0.00179
Sr1 0.00105 0.00696 0.00152
Sr2 -0.00234 -0.00903 -0.00387
Mo1 0.00415 -0.00074 0.00154
Mo2 -0.00166 0.00161 -0.00206
Mo3 -0.00300 -0.00033 0.00061
Mo4 -0.00016 0.00379 0.00499
Mo5 0.00030 0.00047 -0.00863
Mo6 -0.00052 -0.05892 -0.00743
Mo7 0.00264 -0.00282 0.00825
Mo8 0.00946 -0.10652 0.00711
Mo9 -0.00008 0.00052 0.01463
Mo10 0.00074 -0.00097 0.00136
Mo11 0.00065 0.00133 -0.00896
Mo12 -0.00136 -0.00036 -0.00319
Eu1 -0.00257 -0.00966 0.00483
Eu2 0.00042 0.00654 -0.00127
Pb1 -0.00065 -0.00018 -0.00025
Pb2 0.00013 -0.00025 0.00133
Pb3 0.00278 -0.00982 -0.00302
Pb4 -0.00065 0.00717 -0.00069
Pb5 -0.00181 0.00480 0.00049
Pb6 0.00069 0.00050 0.00030
Pb7 0.00075 0.00022 -0.00085

O13 moved by 0.00450 -0.00458 -0.01356; energy -448.148374
O1 0.00041 -0.00034 -0.00103
O2 0.00159 -0.00086 0.00218
O3 0.00039 0.00054 -0.00359
O4 0.00087 -0.00195 -0.00149
O5 0.00131 0.00103 -0.00107
O6 0.00071 0.00027 -0.00071
O7 0.00463 -0.00006 0.00421
O8 -0.00008 0.00003 -0.00439
O9 0.00289 0.00167 0.00158
O10 0.00200 -0.00168 -0.00052
O11 0.00182 0.00194 0.00195
O12 0.00178 -0.00132 0.00140
O13 -0.02700 0.10709 0.08475
O14 -0.00003 0.00187 -0.00252
O15 -0.00032 -0.00162 -0.00033
O16 0.00314 -0.00108 0.00367
O17 -0.00094 -0.00252 -0.00096
O18 -0.00436 0.00066 0.00382
O19 0.00075 -0.00186 -0.00246
O20 0.00388 0.00102 -0.00723
O21 0.00092 0.00852 0.00209
O22 0.00834 -0.02395 -0.01916
O23 -0.00054 -0.00002 -0.00572
O24 -0.00025 0.00092 -0.00252
O25 0.00008 -0.00167 -0.00156
O26 -0.00084 0.00160 -0.00527
O27 0.00328 -0.00574 0.00497
O28 0.00016 0.00138 -0.00133
O29 -0.00305 -0.00087 0.00377
O30 -0.00257 -0.00091 -0.00207
O31 -0.00066 -0.00216 -0.00205
O32 -0.00208 -0.02916 0.00660
O33 -0.00014 -0.00052 -0.00423
O34 0.00048 -0.00007 -0.00279
O35 -0.00197 0.01430 -0.00413
O36 -0.00227 -0.01298 -0.00858
Mn1 0.00601 -0.00062 0.00051
Sr1 -0.00148 0.00107 0.00106
Sr2 -0.00611 -0.00348 -0.01466
Mo1 -0.00199 0.00006 -0.00468
Mo2 -0.00270 -0.00100 0.00233
Mo3 -0.00262 0.00016 -0.00464
Mo4 -0.00094 0.00559 0.00560
Mo5 0.00013 -0.00133 0.00194
Mo6 0.00968 -0.01972 -0.03780
Mo7 0.00128 -0.00136 0.01130
Mo8 0.01116 -0.03459 -0.01963
Mo9 0.00017 0.00253 0.01144
Mo10 0.00156 0.00269 0.00253
Mo11 0.00248 0.00068 0.00556
Mo12 -0.00106 -0.00282 0.00322
Eu1 0.00370 -0.00232 -0.00959
Eu2 0.00137 0.00239 -0.00216
Pb1 -0.00045 -0.00124 0.00356
Pb2 0.00015 0.00048 0.00515
Pb3 -0.01147 -0.00322 0.00220
Pb4 -0.00298 0.00248 -0.00231
Pb5 0.00054 0.00085 -0.00129
Pb6 0.00052 0.00154 0.00298
Pb7 0.00068 -0.00038 0.00200

O13 moved by -0.00450 0.00458 0.01356; energy -448.148362
O1 -0.00048 -0.00048 0.00115
O2 -0.00016 0.00164 -0.00267
O3 -0.00174 0.00228 0.00125
O4 -0.00031 0.00004 0.00262
O5 0.00056 0.00009 0.00163
O6 0.00040 -0.00149 0.00253
O7 -0.00466 -0.00141 -0.00571
O8 -0.00116 0.00002 0.00365
O9 -0.00190 -0.00186 -0.00165
O10 -0.00220 0.00223 -0.00161
O11 -0.00224 -0.00036 -0.00308
O12 -0.00060 0.00150 -0.00202
O13 0.02858 -0.10577 -0.08648
O14 -0.00069 -0.00246 0.00200
O15 -0.00005 -0.00240 0.00146
O16 -0.00401 -0.00063 -0.00510
O17 0.00035 -0.00166 0.00177
O18 0.00246 -0.00100 -0.00195
O19 0.00153 0.00132 0.00114
O20 -0.00509 -0.00129 0.00701
O21 -0.00042 -0.00815 -0.00572
O22 -0.00823 0.02351 0.01837
O23 -0.00008 0.00057 0.00700
O24 -0.00079 -0.00014 0.00192
O25 -0.00080 -0.00002 0.00063
O26 0.00149 -0.00049 0.00397
O27 -0.00425 0.00632 -0.00385
O28 0.00068 -0.00123 0.00155
O29 0.00529 0.00090 -0.00389
O30 0.00031 0.00110 0.00198
O31 0.00157 0.00114 0.00259
O32 0.00254 0.03066 -0.00719
O33 0.00055 0.00052 0.00527
O34 0.00065 -0.00056 0.00210
O35 0.00325 -0.01461 0.00369
O36 0.00363 0.01192 0.00678
Mn1 -0.00545 0.00303 -0.00244
Sr1 0.00126 -0.00220 0.00130
Sr2 0.00561 0.00260 0.01528
Mo1 0.00060 0.00264 0.00649
Mo2 -0.00033 0.00607 -0.00282
Mo3 0.00393 -0.00442 0.00672
Mo4 0.00098 0.00086 -0.00394
Mo5 0.00047 0.00102 -0.00325
Mo6 -0.00933 0.01955 0.04016
Mo7 0.00051 -0.00241 -0.01033
Mo8 -0.01388 0.03530 0.02205
Mo9 -0.00364 -0.00213 -0.01018
Mo10 0.00092 -0.00226 -0.00273
Mo11 0.00071 0.00346 -0.00749
Mo12 -0.00176 0.00040 -0.00178
Eu1 -0.00559 0.00216 0.01192
Eu2 -0.00146 -0.00224 0.00177
Pb1 0.00001 -0.00091 -0.00385
Pb2 0.00055 0.00008 -0.00390
Pb3 0.01047 0.00345 -0.00170
Pb4 0.00369 -0.00293 0.00228
Pb5 -0.00183 -0.00211 0.00176
Pb6 -0.00015 0.00120 -0.00284
Pb7 -0.00028 0.00002 -0.00374

O14 moved by -0.01500 -0.00001 0.00000; energy -448.148753
O1 0.00216 -0.00043 -0.00176
O2 0.00047 0.00046 -0.00032
O3 -0.00481 0.00995 0.00002
O4 0.00214 0.00313 0.00426
O5 -0.01044 -0.01627 0.00282
O6 0.00081 -0.00502 0.00499
O7 -0.00376 -0.00090 -0.00011
O8 -0.00487 0.00034 -0.00084
O9 0.00024 0.00015 -0.00071
O10 0.00002 0.00022 -0.00109
O11 -0.00393 -0.00126 0.00109
O12 -0.00241 0.00271 0.00044
O13 0.00180 0.00042 0.00061
O14 0.06732 0.00289 -0.00273
O15 -0.00032 -0.00204 -0.00005
O16 -0.00066 0.00172 -0.00342
O17 -0.00008 -0.00215 -0.00016
O18 -0.00001 -0.00259 -0.00143
O19 0.00711 -0.00258 0.00015
O20 0.00043 0.00023 -0.00030
O21 0.00353 -0.00016 -0.00023
O22 0.00360 -0.00016 0.00143
O23 0.00144 -0.00126 -0.00160
O24 0.00101 0.00185 -0.00334
O25 -0.00311 -0.00056 -0.00032
O26 -0.00054 0.00009 -0.00084
O27 -0.00025 0.00021 0.00152
O28 -0.02151 0.02018 0.00110
O29 0.00034 0.00018 0.00084
O30 -0.00844 -0.01173 -0.00065
O31 -0.00494 -0.00117 -0.00329
O32 0.00052 0.00038 -0.00017
O33 -0.00298 -0.00064 -0.00024
O34 -0.00318 0.00055 -0.00149
O35 0.00039 -0.00008 0.00021
O36 0.00073 -0.00122 -0.00175
Mn1 0.00020 0.00126 0.00015
Sr1 0.00007 -0.00060 0.00073
Sr2 0.00327 0.00075 -0.00901
Mo1 0.00262 0.00045 0.00142
Mo2 -0.00383 0.00148 0.00239
Mo3 0.00252 -0.00126 0.00131
Mo4 -0.00276 0.00371 0.00202
Mo5 -0.01679 -0.00196 -0.00250
Mo6 -0.00273 -0.00003 0.00017
Mo7 -0.03340 -0.00202 0.00110
Mo8 -0.00309 0.00102 -0.00030
Mo9 0.00036 0.00196 0.00161
Mo10 0.01158 -0.00144 0.00005
Mo11 0.00482 0.00136 -0.00056
Mo12 0.01443 0.00063 0.00099
Eu1 -0.00015 -0.00010 -0.00006
Eu2 0.00030 -0.00037 -0.00302
Pb1 -0.00340 -0.00124 -0.00914
Pb2 0.00019 0.00047 -0.00059
Pb3 0.00175 -0.00040 0.00697
Pb4 -0.00031 -0.00032 0.00061
Pb5 -0.00087 -0.00067 0.00144
Pb6 0.00080 0.00109 0.00238
Pb7 0.00657 0.00071 0.00912

O14 moved by 0.01500 0.00001 0.00000; energy -448.148742
O1 -0.00218 -0.00037 0.00190
O2 0.00095 0.00029 -0.00019
O3 0.00365 -0.00745 -0.00240
O4 -0.00163 -0.00515 -0.00320
O5 0.01221 0.01759 -0.00225
O6 0.00026 0.00390 -0.00320
O7 0.00372 -0.00052 -0.00130
O8 0.00362 -0.00028 0.00018
O9 0.00078 -0.00030 0.00071
O10 -0.00020 0.00029 -0.00103
O11 0.00350 0.00283 -0.00228
O12 0.00355 -0.00253 -0.00111
O13 -0.00164 0.00018 -0.00119
O14 -0.06798 -0.00359 0.00200
O15 -0.00002 -0.00195 0.00120
O16 -0.00008 -0.00353 0.00203
O17 -0.00050 -0.00205 0.00098
O18 -0.00186 0.00239 0.00337
O19 -0.00478 0.00182 -0.00142
O20 -0.00154 -0.00049 -0.00004
O21 -0.00307 0.00028 -0.00365
O22 -0.00361 0.00036 -0.00189
O23 -0.00202 0.00183 0.00293
O24 -0.00201 -0.00110 0.00292
O25 0.00239 -0.00118 -0.00061
O26 0.00115 0.00103 -0.00050
O27 -0.00070 0.00038 -0.00036
O28 0.02218 -0.01963 -0.00083
O29 0.00178 -0.00026 -0.00099
O30 0.00586 0.01150 0.00061
O31 0.00580 0.00009 0.00373
O32 -0.00005 0.00097 -0.00030
O33 0.00339 0.00058 0.00129
O34 0.00432 -0.00114 0.00092
O35 0.00088 -0.00024 -0.00044
O36 0.00057 -0.00025 -0.00038
Mn1 0.00039 0.00112 -0.00215
Sr1 -0.00026 -0.00047 0.00163
Sr2 -0.00351 -0.00177 0.01027
Mo1 -0.00401 0.00229 0.00037
Mo2 0.00082 0.00349 -0.00299
Mo3 -0.00126 -0.00305 0.00078
Mo4 0.00280 0.00281 -0.00037
Mo5 0.01742 0.00138 0.00116
Mo6 0.00290 -0.00046 0.00264
Mo7 0.03522 -0.00090 -0.00024
Mo8 0.00027 0.00099 0.00187
Mo9 -0.00380 -0.00144 -0.00021
Mo10 -0.00907 0.00189 -0.00026
Mo11 -0.00166 0.00272 -0.00146
Mo12 -0.01718 -0.00300 0.00041
Eu1 -0.00052 -0.00010 0.00092
Eu2 -0.00042 0.00056 0.00272
Pb1 0.00320 -0.00097 0.00881
Pb2 0.00057 0.00012 0.00180
Pb3 -0.00249 0.00055 -0.00632
Pb4 0.00109 -0.00011 -0.00052
Pb5 -0.00046 -0.00056 -0.00100
Pb6 -0.00051 0.00169 -0.00229
Pb7 -0.00622 -0.00112 -0.01079

O14 moved by 0.00001 0.01500 0.00000; energy -448.146607
O1 -0.00043 -0.00230 -0.00031
O2 0.00074 0.00117 0.00061
O3 -0.01017 0.00908 0.00196
O4 -0.00005 -0.00039 0.00054
O5 0.01998 0.01844 -0.00560
O6 0.00081 -0.00268 0.00227
O7 0.00004 -0.00189 -0.00119
O8 -0.00100 -0.01297 -0.00079
O9 0.00056 -0.00017 -0.00167
O10 -0.00018 0.00025 0.00195
O11 -0.00300 0.00033 0.00602
O12 0.00164 0.00087 -0.00300
O13 0.00067 -0.00346 -0.00121
O14 -0.00269 -0.35351 0.00173
O15 -0.00057 -0.00208 -0.00026
O16 -0.00156 -0.00091 -0.00138
O17 0.00012 -0.00135 0.00081
O18 -0.00029 -0.00166 0.00120
O19 -0.00166 0.11227 -0.00038
O20 -0.00087 0.00083 -0.00109
O21 0.00213 0.00474 0.01504
O22 -0.00260 0.00838 -0.01345
O23 0.00193 0.00478 0.01174
O24 -0.00203 0.00194 -0.01312
O25 -0.00136 0.01116 -0.00071
O26 0.00078 0.00047 -0.00147
O27 -0.00113 0.00060 0.00130
O28 -0.02027 0.01043 0.00359
O29 0.00235 0.00073 -0.00011
O30 0.01018 0.00901 -0.00063
O31 0.00074 -0.00018 0.00150
O32 -0.00051 0.00430 -0.00064
O33 -0.00079 0.00088 0.00357
O34 0.00175 -0.00141 -0.00812
O35 0.00064 -0.00002 -0.00409
O36 0.00071 -0.00064 0.00106
Mn1 0.00053 0.00154 -0.00069
Sr1 -0.00045 -0.00109 0.00084
Sr2 -0.00263 0.00824 0.00150
Mo1 -0.00022 0.00073 0.00280
Mo2 -0.00298 0.00340 0.00607
Mo3 0.00119 -0.00111 -0.00186
Mo4 0.00077 0.00291 -0.00487
Mo5 0.00163 0.10046 -0.00245
Mo6 0.00103 0.00084 -0.00784
Mo7 0.00242 0.06425 -0.00213
Mo8 -0.00248 0.00083 0.00969
Mo9 -0.00207 -0.00132 -0.00110
Mo10 0.00158 -0.00042 -0.00069
Mo11 0.00328 0.00303 0.00325
Mo12 -0.00013 0.00152 0.00064
Eu1 -0.00058 0.00033 0.00071
Eu2 -0.00022 -0.00540 -0.00130
Pb1 0.00151 0.00747 -0.00360
Pb2 0.00046 -0.00548 0.00359
Pb3 0.00359 0.01053 0.00451
Pb4 0.00068 -0.00812 -0.00201
Pb5 -0.00003 -0.00094 0.00000
Pb6 0.00061 -0.00449 0.00205
Pb7 -0.00211 0.00728 -0.00284

O14 moved by -0.00001 -0.01500 0.00000; energy -448.146636
O1 0.00034 0.00144 0.00045
O2 0.00068 -0.00041 -0.00107
O3 0.00887 -0.00618 -0.00435
O4 0.00066 -0.00137 0.00068
O5 -0.01719 -0.01720 0.00610
O6 0.00030 0.00130 -0.00031
O7 -0.00007 0.00041 -0.00039
O8 -0.00033 0.01329 0.00008
O9 0.00046 0.00002 0.00158
O10 0.00001 0.00025 -0.00405
O11 0.00248 0.00110 -0.00701
O12 -0.00056 -0.00054 0.00241
O13 -0.00055 0.00416 0.00061
O14 0.00344 0.34903 -0.00138
O15 0.00021 -0.00192 0.00139
O16 0.00083 -0.00076 -0.00013
O17 -0.00071 -0.00282 0.00000
O18 -0.00151 0.00130 0.00064
O19 0.00376 -0.11200 -0.00099
O20 -0.00024 -0.00105 0.00071
O21 -0.00163 -0.00473 -0.01843
O22 0.00258 -0.00810 0.01336
O23 -0.00257 -0.00417 -0.01068
O24 0.00100 -0.00135 0.01235
O25 0.00065 -0.01298 -0.00021
O26 -0.00015 0.00066 0.00009
O27 0.00014 -0.00003 -0.00013
O28 0.02045 -0.01050 -0.00330
O29 -0.00027 -0.00077 -0.00004
O30 -0.01246 -0.00872 0.00057
O31 0.00022 -0.00083 -0.00080
O32 0.00099 -0.00298 0.00024
O33 0.00121 -0.00077 -0.00258
O34 -0.00058 0.00069 0.00735
O35 0.00061 -0.00030 0.00396
O36 0.00060 -0.00080 -0.00310
Mn1 0.00006 0.00083 -0.00127
Sr1 0.00025 0.00003 0.00146
Sr2 0.00234 -0.00920 -0.00009
Mo1 -0.00108 0.00187 -0.00098
Mo2 -0.00014 0.00164 -0.00647
Mo3 0.00014 -0.00302 0.00394
Mo4 -0.00082 0.00354 0.00655
Mo5 -0.00195 -0.08555 0.00047
Mo6 -0.00089 -0.00127 0.01043
Mo7 -0.00131 -0.07986 0.00273
Mo8 -0.00036 0.00103 -0.00832
Mo9 -0.00133 0.00162 0.00243
Mo10 0.00089 0.00061 0.00051
Mo11 -0.00003 0.00120 -0.00529
Mo12 -0.00275 -0.00383 0.00073
Eu1 -0.00007 -0.00053 0.00017
Eu2 0.00019 0.00555 0.00087
Pb1 -0.00169 -0.00963 0.00274
Pb2 0.00021 0.00601 -0.00216
Pb3 -0.00398 -0.01036 -0.00336
Pb4 -0.00003 0.00767 0.00191
Pb5 -0.00129 -0.00028 0.00038
Pb6 -0.00022 0.00719 -0.00180
Pb7 0.00217 -0.00765 0.00073

O14 moved by 0.00450 -0.00458 -0.01356; energy -448.148640
O1 -0.00034 0.00049 -0.00166
O2 0.00114 0.00001 -0.00198
O3 0.00339 -0.00389 0.00002
O4 -0.00194 -0.00589 -0.00417
O5 0.00024 0.00186 0.00484
O6 -0.00019 0.00526 -0.00473
O7 0.00051 -0.00139 -0.00494
O8 0.00121 0.00350 0.00624
O9 0.00018 0.00036 -0.00233
O10 -0.00031 -0.00002 -0.00530
O11 -0.00062 -0.00215 -0.00169
O12 -0.00149 0.00265 0.00049
O13 -0.00059 0.00252 -0.00289
O14 -0.02181 0.10447 0.04837
O15 0.00011 -0.00162 -0.00032
O16 -0.00032 0.00057 -0.00283
O17 -0.00075 -0.00277 -0.00089
O18 -0.00096 -0.00115 -0.00182
O19 0.00125 -0.03158 0.01413
O20 -0.00073 -0.00032 -0.00109
O21 -0.00234 -0.01333 -0.01448
O22 -0.00131 0.00939 -0.00148
O23 -0.00291 -0.00842 -0.00370
O24 -0.00141 0.00694 0.00032
O25 0.00055 -0.00439 0.00096
O26 0.00035 0.00079 -0.00138
O27 0.00003 -0.00036 -0.00104
O28 0.01440 -0.01118 0.00234
O29 0.00099 0.00033 -0.00147
O30 -0.00035 0.00270 0.00384
O31 0.00118 -0.00184 -0.00508
O32 -0.00021 -0.00062 -0.00241
O33 0.00111 -0.00299 -0.00018
O34 0.00094 0.00302 0.00372
O35 0.00083 0.00025 -0.00219
O36 0.00093 -0.00111 -0.00514
Mn1 0.00020 0.00101 0.00137
Sr1 0.00005 -0.00037 0.00362
Sr2 -0.00491 -0.00355 0.00492
Mo1 -0.00010 -0.00057 0.00405
Mo2 -0.00015 0.00143 0.00354
Mo3 0.00068 0.00074 0.00576
Mo4 0.00235 0.00345 0.00618
Mo5 0.00317 -0.02283 -0.03465
Mo6 -0.00149 0.00026 0.01182
Mo7 0.01072 -0.02915 -0.02812
Mo8 -0.00160 -0.00114 0.00512
Mo9 -0.00287 0.00389 0.00589
Mo10 -0.00286 0.00124 -0.00463
Mo11 -0.00156 -0.00044 0.00136
Mo12 -0.00731 -0.00285 -0.00606
Eu1 -0.00026 -0.00025 0.00303
Eu2 -0.00108 0.00172 -0.00003
Pb1 0.00059 -0.00330 0.00762
Pb2 -0.00054 0.00177 -0.00081
Pb3 0.00811 -0.00395 -0.00085
Pb4 0.00257 0.00237 -0.00050
Pb5 -0.00089 -0.00048 0.00420
Pb6 0.00114 0.00329 -0.00235
Pb7 0.00527 -0.00244 -0.00063

O14 moved by -0.00450 0.00458 0.01356; energy -448.148634
O1 0.00028 -0.00127 0.00181
O2 0.00029 0.00075 0.00147
O3 -0.00463 0.00665 -0.00232
O4 0.00244 0.00388 0.00524
O5 0.00141 -0.00096 -0.00424
O6 0.00122 -0.00637 0.00649
O7 -0.00059 -0.00005 0.00350
O8 -0.00246 -0.00340 -0.00685
O9 0.00083 -0.00051 0.00231
O10 0.00013 0.00053 0.00317
O11 0.00016 0.00372 0.00054
O12 0.00264 -0.00244 -0.00114
O13 0.00076 -0.00193 0.00234
O14 0.02117 -0.10519 -0.04885
O15 -0.00044 -0.00236 0.00146
O16 -0.00042 -0.00231 0.00137
O17 0.00017 -0.00142 0.00170
O18 -0.00087 0.00086 0.00371
O19 0.00091 0.03095 -0.01533
O20 -0.00037 0.00006 0.00074
O21 0.00294 0.01402 0.01104
O22 0.00128 -0.00927 0.00095
O23 0.00221 0.00868 0.00481
O24 0.00038 -0.00605 -0.00080
O25 -0.00128 0.00264 -0.00189
O26 0.00026 0.00033 0.00004
O27 -0.00100 0.00096 0.00220
O28 -0.01369 0.01135 -0.00223
O29 0.00112 -0.00041 0.00131
O30 -0.00187 -0.00248 -0.00390
O31 -0.00022 0.00077 0.00556
O32 0.00070 0.00198 0.00196
O33 -0.00067 0.00292 0.00125
O34 0.00022 -0.00362 -0.00431
O35 0.00044 -0.00057 0.00196
O36 0.00038 -0.00036 0.00302
Mn1 0.00039 0.00137 -0.00334
Sr1 -0.00024 -0.00070 -0.00126
Sr2 0.00465 0.00260 -0.00355
Mo1 -0.00124 0.00326 -0.00225
Mo2 -0.00287 0.00355 -0.00410
Mo3 0.00062 -0.00500 -0.00365
Mo4 -0.00233 0.00305 -0.00443
Mo5 -0.00225 0.02328 0.03285
Mo6 0.00164 -0.00073 -0.00919
Mo7 -0.00912 0.02480 0.02916
Mo8 -0.00124 0.00315 -0.00358
Mo9 -0.00058 -0.00339 -0.00449
Mo10 0.00532 -0.00082 0.00440
Mo11 0.00470 0.00453 -0.00336
Mo12 0.00458 0.00044 0.00741
Eu1 -0.00040 0.00005 -0.00215
Eu2 0.00097 -0.00159 -0.00025
Pb1 -0.00074 0.00106 -0.00805
Pb2 0.00127 -0.00116 0.00200
Pb3 -0.00899 0.00421 0.00159
Pb4 -0.00186 -0.00284 0.00058
Pb5 -0.00045 -0.00075 -0.00376
Pb6 -0.00079 -0.00051 0.00245
Pb7 -0.00489 0.00203 -0.00119

O15 moved by -0.01500 -0.00001 0.00000; energy -448.147051
O1 -0.00059 0.00941 -0.00036
O2 0.00103 0.00152 0.00019
O3 -0.00022 0.00103 -0.00092
O4 -0.00224 -0.00159 -0.00013
O5 -0.00018 0.00056 0.00086
O6 -0.08481 -0.00635 0.00301
O7 -0.00068 -0.00226 -0.00042
O8 -0.00041 -0.00044 -0.00003
O9 -0.00989 0.00291 0.01048
O10 -0.00127 -0.00021 0.00034
O11 -0.00008 0.00081 0.00155
O12 0.00102 0.00029 0.00352
O13 -0.00021 0.00306 -0.00147
O14 -0.00051 0.00008 -0.00012
O15 0.29488 0.00980 -0.00884
O16 0.00431 -0.00026 0.00331
O17 0.00448 -0.00505 -0.00059
O18 0.00005 -0.00024 0.00206
O19 0.00053 -0.00035 -0.00112
O20 -0.01545 -0.00942 -0.00524
O21 0.00067 0.00017 -0.00394
O22 0.00008 -0.00016 -0.00546
O23 -0.00076 -0.00018 -0.00197
O24 -0.00265 0.00124 -0.01154
O25 0.00084 -0.00057 -0.00130
O26 -0.01340 0.01325 0.00381
O27 -0.00119 0.00035 0.00039
O28 0.00130 0.00001 0.00109
O29 -0.00401 0.00035 0.00065
O30 -0.00167 -0.00012 -0.00042
O31 0.00272 -0.00963 0.00032
O32 0.00217 -0.00223 -0.00068
O33 0.00194 -0.00035 0.00336
O34 -0.00250 -0.00079 0.02107
O35 -0.02351 -0.00679 -0.02320
O36 0.00084 -0.00038 -0.00231
Mn1 -0.00894 0.00550 -0.00497
Sr1 0.00415 0.00057 0.00148
Sr2 0.00077 -0.00036 0.00060
Mo1 0.00087 0.00141 -0.00852
Mo2 -0.05143 0.00362 -0.00419
Mo3 0.00114 -0.00179 -0.00102
Mo4 0.00240 0.00641 0.00193
Mo5 0.00065 -0.00058 0.00314
Mo6 -0.00127 -0.00051 0.00231
Mo7 0.00214 -0.00162 0.00329
Mo8 -0.00221 0.00129 0.01417
Mo9 -0.00386 -0.00336 -0.00022
Mo10 0.00058 0.00094 -0.00123
Mo11 -0.08592 -0.00618 0.01264
Mo12 -0.00117 -0.00171 -0.00726
Eu1 0.00668 -0.00164 0.00062
Eu2 0.00046 -0.00001 0.00002
Pb1 0.00196 0.00156 -0.00176
Pb2 0.00680 -0.00070 0.00052
Pb3 -0.00165 0.00034 -0.00037
Pb4 -0.00105 -0.00044 -0.00012
Pb5 -0.00798 -0.00322 -0.00256
Pb6 -0.00781 0.00349 0.00505
Pb7 -0.00592 -0.00054 0.00044

O15 moved by 0.01500 0.00001 0.00000; energy -448.147069
O1 0.00041 -0.01024 0.00046
O2 0.00034 -0.00076 -0.00064
O3 -0.00111 0.00179 -0.00140
O4 0.00273 -0.00033 0.00123
O5 0.00198 0.00055 -0.00026
O6 0.08472 0.00482 -0.00099
O7 0.00060 0.00080 -0.00104
O8 -0.00085 0.00046 -0.00063
O9 0.01092 -0.00313 -0.01066
O10 0.00104 0.00072 -0.00242
O11 -0.00038 0.00075 -0.00258
O12 0.00011 -0.00006 -0.00415
O13 0.00039 -0.00235 0.00086
O14 -0.00021 -0.00070 -0.00037
O15 -0.29056 -0.00827 0.00550
O16 -0.00509 -0.00135 -0.00434
O17 -0.00513 0.00050 0.00121
O18 -0.00186 -0.00002 -0.00006
O19 0.00163 -0.00016 -0.00027
O20 0.01446 0.00949 0.00496
O21 -0.00015 0.00003 0.00030
O22 -0.00010 0.00029 0.00499
O23 0.00006 0.00066 0.00320
O24 0.00151 -0.00044 0.01073
O25 -0.00146 -0.00107 0.00031
O26 0.01387 -0.01157 -0.00512
O27 0.00022 0.00024 0.00078
O28 -0.00043 0.00016 -0.00082
O29 0.00606 -0.00041 -0.00084
O30 -0.00061 0.00028 0.00031
O31 -0.00160 0.00833 0.00020
O32 -0.00160 0.00348 0.00025
O33 -0.00144 0.00029 -0.00224
O34 0.00386 0.00018 -0.02052
O35 0.02445 0.00638 0.02143
O36 0.00051 -0.00108 0.00020
Mn1 0.00956 -0.00278 0.00262
Sr1 -0.00427 -0.00154 0.00090
Sr2 -0.00071 -0.00058 0.00049
Mo1 -0.00196 0.00118 0.01030
Mo2 0.05697 -0.00082 0.00548
Mo3 0.00021 -0.00246 0.00302
Mo4 -0.00213 0.00006 -0.00019
Mo5 -0.00002 0.00023 -0.00436
Mo6 0.00133 0.00003 0.00031
Mo7 -0.00029 -0.00208 -0.00232
Mo8 -0.00082 0.00068 -0.01224
Mo9 0.00026 0.00377 0.00159
Mo10 0.00185 -0.00048 0.00104
Mo11 0.07712 0.00698 -0.01173
Mo12 -0.00159 -0.00072 0.00822
Eu1 -0.00725 0.00132 0.00033
Eu2 -0.00054 0.00015 -0.00034
Pb1 -0.00230 -0.00356 0.00138
Pb2 -0.00600 0.00115 0.00065
Pb3 0.00066 -0.00009 0.00087
Pb4 0.00173 -0.00005 0.00014
Pb5 0.00658 0.00168 0.00266
Pb6 0.00808 -0.00051 -0.00436
Pb7 0.00620 0.00015 -0.00206

O15 moved by 0.00001 0.01500 0.00000; energy -448.148502
O1 -0.00390 0.00466 -0.00069
O2 -0.00087 0.00045 0.00189
O3 -0.00082 0.00247 -0.00091
O4 0.00103 0.00059 0.00110
O5 0.00165 -0.00018 0.00026
O6 0.00678 -0.01272 -0.00093
O7 0.00020 -0.00070 -0.00132
O8 -0.00060 0.00078 -0.00088
O9 0.00097 -0.00226 0.00150
O10 0.00089 0.00191 -0.00263
O11 -0.00014 0.00088 -0.00141
O12 0.00089 0.00015 0.00009
O13 -0.00031 -0.00152 -0.00024
O14 -0.00031 -0.00038 -0.00062
O15 -0.00929 -0.09887 0.03291
O16 -0.00036 -0.00643 -0.00621
O17 0.00206 0.01903 0.00585
O18 -0.00109 0.00323 0.00050
O19 0.00371 -0.00124 0.00192
O20 0.01065 -0.00177 0.00307
O21 0.00012 0.00006 -0.00197
O22 0.00012 0.00026 0.00236
O23 0.00120 0.00275 0.00231
O24 -0.00149 -0.00150 -0.00258
O25 -0.00303 -0.00100 0.00195
O26 -0.01308 0.00221 0.00223
O27 -0.00047 0.00054 0.00064
O28 0.00015 -0.00069 -0.00011
O29 0.00183 -0.00008 0.00021
O30 -0.00093 0.00100 0.00053
O31 0.00296 0.00754 -0.00038
O32 0.00141 0.00132 0.00223
O33 -0.00113 0.00257 0.00019
O34 0.00258 -0.00238 -0.01250
O35 0.00691 -0.00199 0.01073
O36 0.00044 0.00117 -0.00163
Mn1 0.00096 0.01775 -0.00946
Sr1 -0.00087 -0.00258 0.00002
Sr2 -0.00020 -0.00043 0.00043
Mo1 -0.00368 0.00287 0.00053
Mo2 -0.02699 0.04340 -0.00798
Mo3 0.00056 -0.00417 0.00194
Mo4 -0.00916 -0.00323 -0.00058
Mo5 0.00001 0.00227 -0.00017
Mo6 0.00060 -0.00137 0.00183
Mo7 -0.00022 -0.00376 -0.00210
Mo8 -0.00019 0.00308 -0.00360
Mo9 0.00421 -0.00903 0.00030
Mo10 0.00212 -0.00224 -0.00079
Mo11 0.02542 0.04765 -0.01029
Mo12 -0.00185 0.00038 0.00538
Eu1 -0.00130 0.00147 0.00206
Eu2 -0.00009 0.00008 -0.00137
Pb1 -0.00092 -0.00460 0.00212
Pb2 0.00015 0.00165 -0.00241
Pb3 -0.00032 -0.00019 0.00080
Pb4 0.00066 -0.00014 -0.00116
Pb5 0.00029 -0.00604 -0.00751
Pb6 0.00095 0.00232 -0.00937
Pb7 0.00112 -0.00510 0.00385

O15 moved by -0.00001 -0.01500 0.00000; energy -448.148574
O1 0.00408 -0.00562 0.00088
O2 0.00234 0.00032 -0.00243
O3 -0.00053 0.00037 -0.00143
O4 -0.00047 -0.00251 0.00005
O5 0.00024 0.00130 0.00029
O6 -0.00567 0.01155 0.00271
O7 -0.00024 -0.00077 -0.00017
O8 -0.00067 -0.00071 0.00020
O9 0.00007 0.00212 -0.00153
O10 -0.00102 -0.00141 0.00047
O11 -0.00030 0.00067 0.00022
O12 0.00026 0.00007 -0.00074
O13 0.00046 0.00207 -0.00033
O14 -0.00040 -0.00022 0.00012
O15 0.00897 0.09235 -0.03040
O16 -0.00041 0.00468 0.00479
O17 -0.00258 -0.02275 -0.00496
O18 -0.00076 -0.00358 0.00137
O19 -0.00140 0.00069 -0.00320
O20 -0.01154 0.00148 -0.00338
O21 0.00038 0.00012 -0.00171
O22 -0.00014 -0.00011 -0.00266
O23 -0.00180 -0.00221 -0.00098
O24 0.00045 0.00232 0.00196
O25 0.00228 -0.00069 -0.00286
O26 0.01348 -0.00113 -0.00353
O27 -0.00050 0.00004 0.00051
O28 0.00067 0.00083 0.00033
O29 0.00031 0.00001 -0.00036
O30 -0.00133 -0.00081 -0.00060
O31 -0.00231 -0.00880 0.00105
O32 -0.00098 0.00009 -0.00270
O33 0.00152 -0.00258 0.00088
O34 -0.00140 0.00173 0.01141
O35 -0.00544 0.00184 -0.01068
O36 0.00084 -0.00265 -0.00046
Mn1 -0.00030 -0.01418 0.00594
Sr1 0.00066 0.00146 0.00234
Sr2 0.00023 -0.00052 0.00065
Mo1 0.00231 -0.00019 0.00127
Mo2 0.02404 -0.03792 0.00736
Mo3 0.00070 -0.00005 0.00021
Mo4 0.00904 0.00973 0.00220
Mo5 0.00056 -0.00254 -0.00113
Mo6 -0.00040 0.00091 0.00090
Mo7 0.00196 0.00000 0.00295
Mo8 -0.00263 -0.00113 0.00498
Mo9 -0.00756 0.00952 0.00103
Mo10 0.00039 0.00262 0.00057
Mo11 -0.02270 -0.04298 0.00839
Mo12 -0.00098 -0.00276 -0.00379
Eu1 0.00060 -0.00161 -0.00119
Eu2 0.00001 0.00006 0.00103
Pb1 0.00046 0.00236 -0.00243
Pb2 0.00054 -0.00107 0.00365
Pb3 -0.00065 0.00042 -0.00022
Pb4 0.00005 -0.00033 0.00121
Pb5 -0.00161 0.00476 0.00813
Pb6 -0.00054 0.00056 0.00948
Pb7 -0.00069 0.00472 -0.00572

O15 moved by 0.00450 -0.00458 -0.01356; energy -448.148570
O1 0.00116 -0.00311 0.00329
O2 0.00198 -0.00074 -0.00306
O3 -0.00046 0.00107 -0.00260
O4 0.00159 -0.00088 0.00230
O5 0.00184 0.00075 -0.00142
O6 0.02945 0.00490 0.00638
O7 0.00089 0.00088 -0.00185
O8 -0.00022 0.00032 -0.00157
O9 0.01150 -0.00284 -0.00359
O10 0.00053 -0.00028 0.00002
O11 0.00044 0.00085 -0.00437
O12 0.00094 -0.00026 -0.00553
O13 -0.00041 0.00065 -0.00128
O14 -0.00089 0.00035 -0.00151
O15 -0.09069 -0.00434 0.07236
O16 0.00084 -0.00448 -0.01797
O17 -0.00195 -0.00363 0.00733
O18 -0.00181 -0.00065 -0.00266
O19 -0.00190 0.00000 -0.00423
O20 0.00096 0.00194 0.00430
O21 -0.00016 0.00031 -0.00410
O22 -0.00081 -0.00023 -0.00252
O23 -0.00276 -0.00162 0.00188
O24 -0.00523 0.00192 0.00270
O25 0.00274 -0.00169 -0.00400
O26 0.00899 -0.00859 0.00111
O27 -0.00041 0.00031 -0.00004
O28 -0.00016 0.00080 -0.00195
O29 0.00284 -0.00079 -0.00247
O30 -0.00143 -0.00065 -0.00161
O31 -0.00087 0.00278 0.00273
O32 -0.00143 0.00109 -0.00263
O33 0.00202 -0.00215 0.00099
O34 0.01144 0.00328 -0.01777
O35 -0.00872 -0.00120 0.00072
O36 -0.00004 -0.00127 0.00126
Mn1 0.00301 0.00149 -0.01337
Sr1 -0.00136 0.00108 -0.00030
Sr2 -0.00012 -0.00105 0.00260
Mo1 -0.00791 0.00254 0.01176
Mo2 0.00963 -0.00530 -0.03475
Mo3 -0.00126 -0.00195 0.00402
Mo4 -0.00109 0.00376 -0.00402
Mo5 0.00048 -0.00219 0.00038
Mo6 0.00322 -0.00065 0.00381
Mo7 0.00207 -0.00007 0.00400
Mo8 0.00293 0.00099 0.00536
Mo9 -0.00097 0.00443 -0.00448
Mo10 0.00044 0.00241 0.00296
Mo11 0.03121 0.00222 -0.02613
Mo12 -0.00315 -0.00234 0.01117
Eu1 -0.00240 -0.00147 -0.00207
Eu2 -0.00023 0.00063 0.00292
Pb1 -0.00080 -0.00329 0.00027
Pb2 -0.00239 0.00240 0.00128
Pb3 0.00000 -0.00130 0.00431
Pb4 0.00069 0.00088 0.00385
Pb5 0.00140 0.00905 0.00417
Pb6 0.00412 0.00876 0.00492
Pb7 0.00268 -0.00387 -0.00135

O15 moved by -0.00450 0.00458 0.01356; energy -448.148566
O1 -0.00121 0.00230 -0.00311
O2 -0.00054 0.00150 0.00255
O3 -0.00091 0.00178 0.00026
O4 -0.00105 -0.00104 -0.00118
O5 0.00004 0.00036 0.00198
O6 -0.02838 -0.00613 -0.00454
O7 -0.00092 -0.00232 0.00037
O8 -0.00105 -0.00025 0.00089
O9 -0.01004 0.00263 0.00332
O10 -0.00068 0.00076 -0.00212
O11 -0.00088 0.00070 0.00323
O12 0.00022 0.00048 0.00483
O13 0.00057 -0.00008 0.00073
O14 0.00018 -0.00097 0.00100
O15 0.09207 -0.00012 -0.07103
O16 -0.00162 0.00275 0.01621
O17 0.00138 -0.00067 -0.00656
O18 -0.00004 0.00031 0.00454
O19 0.00425 -0.00055 0.00298
O20 -0.00210 -0.00221 -0.00467
O21 0.00066 -0.00013 0.00046
O22 0.00080 0.00038 0.00225
O23 0.00219 0.00219 -0.00063
O24 0.00433 -0.00116 -0.00323
O25 -0.00352 0.00001 0.00311
O26 -0.00851 0.00984 -0.00253
O27 -0.00055 0.00028 0.00121
O28 0.00099 -0.00067 0.00219
O29 -0.00064 0.00071 0.00230
O30 -0.00081 0.00086 0.00154
O31 0.00180 -0.00382 -0.00213
O32 0.00186 0.00032 0.00220
O33 -0.00165 0.00218 0.00004
O34 -0.01062 -0.00413 0.01721
O35 0.01032 0.00107 -0.00049
O36 0.00133 -0.00020 -0.00334
Mn1 -0.00239 0.00154 0.01084
Sr1 0.00112 -0.00217 0.00265
Sr2 0.00015 0.00009 -0.00152
Mo1 0.00646 0.00018 -0.00980
Mo2 -0.01313 0.01051 0.03454
Mo3 0.00253 -0.00227 -0.00193
Mo4 0.00111 0.00275 0.00571
Mo5 0.00010 0.00194 -0.00169
Mo6 -0.00303 0.00019 -0.00113
Mo7 -0.00035 -0.00371 -0.00314
Mo8 -0.00575 0.00098 -0.00404
Mo9 -0.00247 -0.00403 0.00585
Mo10 0.00209 -0.00205 -0.00316
Mo11 -0.02971 0.00144 0.02367
Mo12 0.00033 -0.00006 -0.00973
Eu1 0.00168 0.00132 0.00293
Eu2 0.00015 -0.00048 -0.00328
Pb1 0.00035 0.00108 -0.00051
Pb2 0.00311 -0.00185 0.00000
Pb3 -0.00096 0.00151 -0.00373
Pb4 0.00003 -0.00135 -0.00382
Pb5 -0.00266 -0.01017 -0.00371
Pb6 -0.00376 -0.00589 -0.00456
Pb7 -0.00225 0.00348 -0.00036

O16 moved by -0.01500 -0.00001 0.00000; energy -448.147263
O1 0.00164 0.00315 -0.00070
O2 0.00310 0.00882 -0.00018
O3 0.00217 0.00109 -0.00250
O4 -0.00038 -0.00105 0.00022
O5 0.00122 0.00073 0.00004
O6 -0.00396 -0.00085 0.00153
O7 -0.01213 -0.01306 0.00282
O8 0.00022 -0.00055 -0.00071
O9 -0.02531 0.00712 -0.02079
O10 0.00005 -0.00028 -0.00263
O11 0.00108 0.00083 0.00190
O12 -0.00270 0.00118 0.01984
O13 -0.01432 0.01024 -0.00441
O14 -0.00060 0.00091 -0.00065
O15 0.00459 -0.00195 0.00329
O16 0.26564 -0.00231 -0.00355
O17 0.00067 -0.00188 0.00112
O18 0.00459 0.00126 0.00033
O19 0.00113 -0.00150 -0.00076
O20 -0.00132 -0.00343 -0.00169
O21 0.00067 0.00077 -0.00386
O22 -0.00218 -0.00135 -0.01097
O23 -0.00042 0.00015 -0.00272
O24 -0.00016 0.00056 -0.00650
O25 -0.00018 -0.00067 -0.00006
O26 -0.00042 0.00194 -0.00021
O27 -0.00364 0.00089 0.00051
O28 0.00020 0.00022 0.00019
O29 -0.08729 0.00376 -0.00099
O30 -0.00449 0.00032 0.00040
O31 0.00097 -0.00175 0.00076
O32 0.00030 -0.00921 -0.00075
O33 0.00047 -0.00006 0.00369
O34 0.00063 -0.00048 0.00252
O35 -0.01010 -0.00352 0.01475
O36 -0.00007 -0.00038 0.00014
Mn1 -0.00961 -0.00188 -0.00349
Sr1 0.00460 -0.00158 0.00113
Sr2 0.00445 0.00002 0.00054
Mo1 -0.04673 -0.00249 0.00880
Mo2 -0.00240 0.00196 0.01416
Mo3 -0.00046 0.00277 0.00032
Mo4 -0.00100 0.00339 0.00243
Mo5 0.00094 -0.00047 0.00177
Mo6 0.00119 -0.00417 0.00192
Mo7 0.00227 -0.00149 0.00789
Mo8 -0.05515 0.00136 -0.00833
Mo9 -0.00177 0.00007 -0.00184
Mo10 0.00044 0.00129 -0.00564
Mo11 0.00178 0.00159 -0.01118
Mo12 -0.00166 -0.00142 -0.00033
Eu1 0.00724 0.00114 -0.00004
Eu2 0.00220 -0.00091 -0.00108
Pb1 0.00015 -0.00138 0.00034
Pb2 0.00142 0.00052 0.00116
Pb3 -0.01030 0.00013 0.00338
Pb4 -0.00658 -0.00067 0.00104
Pb5 -0.00928 0.00134 -0.00168
Pb6 -0.00045 0.00171 -0.00015
Pb7 -0.00092 -0.00057 -0.00058

O16 moved by 0.01500 0.00001 0.00000; energy -448.147241
O1 -0.00177 -0.00407 0.00082
O2 -0.00186 -0.00818 -0.00028
O3 -0.00345 0.00172 0.00013
O4 0.00093 -0.00088 0.00088
O5 0.00066 0.00035 0.00055
O6 0.00508 -0.00037 0.00035
O7 0.01215 0.01203 -0.00432
O8 -0.00158 0.00067 0.00009
O9 0.02667 -0.00740 0.02182
O10 -0.00028 0.00079 0.00052
O11 -0.00160 0.00067 -0.00305
O12 0.00357 -0.00095 -0.02131
O13 0.01435 -0.00919 0.00375
O14 -0.00002 -0.00148 0.00023
O15 -0.00482 -0.00191 -0.00255
O16 -0.26864 0.00524 0.00653
O17 -0.00129 -0.00231 -0.00040
O18 -0.00639 -0.00186 0.00177
O19 0.00116 0.00092 -0.00056
O20 0.00020 0.00328 0.00135
O21 -0.00010 -0.00063 0.00022
O22 0.00218 0.00145 0.01064
O23 -0.00021 0.00038 0.00389
O24 -0.00089 0.00023 0.00599
O25 -0.00054 -0.00104 -0.00089
O26 0.00106 -0.00081 -0.00115
O27 0.00271 -0.00029 0.00066
O28 0.00063 -0.00008 0.00003
O29 0.09015 -0.00414 0.00075
O30 0.00216 -0.00011 -0.00049
O31 -0.00001 0.00069 -0.00026
O32 0.00032 0.01047 0.00030
O33 -0.00007 0.00006 -0.00271
O34 0.00053 -0.00015 -0.00314
O35 0.01136 0.00313 -0.01457
O36 0.00144 -0.00109 -0.00225
Mn1 0.01015 0.00452 0.00179
Sr1 -0.00481 0.00061 0.00118
Sr2 -0.00443 -0.00104 0.00060
Mo1 0.05532 0.00275 -0.00949
Mo2 -0.00047 0.00304 -0.01494
Mo3 0.00192 -0.00706 0.00176
Mo4 0.00112 0.00311 -0.00066
Mo5 -0.00040 0.00024 -0.00312
Mo6 -0.00127 0.00364 0.00071
Mo7 -0.00049 -0.00228 -0.00690
Mo8 0.04389 -0.00143 0.00778
Mo9 -0.00172 0.00035 0.00328
Mo10 0.00208 -0.00094 0.00558
Mo11 0.00112 0.00245 0.00914
Mo12 -0.00111 -0.00093 0.00169
Eu1 -0.00793 -0.00146 0.00083
Eu2 -0.00233 0.00114 0.00076
Pb1 -0.00059 -0.00077 -0.00066
Pb2 -0.00072 0.00004 0.00011
Pb3 0.00935 0.00034 -0.00334
Pb4 0.00733 0.00018 -0.00113
Pb5 0.00798 -0.00294 0.00239
Pb6 0.00084 0.00105 0.00035
Pb7 0.00134 0.00020 -0.00115

O16 moved by 0.00001 0.01500 0.00000; energy -448.148559
O1 -0.00153 0.00000 -0.00243
O2 -0.00216 0.00872 0.00032
O3 -0.00053 0.00075 -0.00087
O4 0.00036 -0.00072 0.00044
O5 0.00084 0.00169 -0.00026
O6 -0.00011 -0.00065 0.00053
O7 0.01248 0.00046 -0.00338
O8 0.00184 -0.00147 -0.00270
O9 -0.00435 -0.00235 -0.00617
O10 -0.00023 0.00239 -0.00005
O11 0.00114 0.00345 -0.00055
O12 -0.00096 -0.00328 0.00805
O13 -0.01116 -0.00168 -0.00309
O14 -0.00300 -0.00038 -0.00270
O15 -0.00070 -0.00755 0.00624
O16 0.00330 -0.09235 -0.03837
O17 -0.00022 0.00120 0.00083
O18 -0.00236 0.02199 -0.00338
O19 0.00117 0.00040 -0.00041
O20 -0.00026 -0.00164 -0.00004
O21 -0.00099 0.00260 -0.00240
O22 0.00105 -0.00154 0.00219
O23 -0.00015 0.00030 0.00094
O24 -0.00039 0.00035 -0.00251
O25 -0.00043 -0.00046 0.00009
O26 0.00007 0.00069 -0.00005
O27 -0.00095 0.00196 0.00061
O28 0.00045 0.00055 -0.00014
O29 -0.00214 -0.01171 0.00148
O30 -0.00106 -0.00037 0.00027
O31 0.00222 -0.00064 -0.00220
O32 0.00447 0.00630 0.00073
O33 0.00024 0.00010 0.00161
O34 0.00037 -0.00031 -0.00095
O35 -0.00006 -0.00244 -0.00289
O36 0.00004 0.00124 0.00012
Mn1 -0.00029 0.02162 0.01115
Sr1 0.00009 -0.00254 0.00254
Sr2 0.00024 0.00046 0.00194
Mo1 -0.01966 0.04264 0.00712
Mo2 -0.00291 0.00488 0.00276
Mo3 -0.00495 -0.01221 0.00089
Mo4 -0.00033 0.00190 0.00033
Mo5 0.00107 -0.00262 0.00074
Mo6 0.00804 -0.00729 0.00220
Mo7 0.00100 -0.00051 -0.00047
Mo8 0.02134 0.04023 0.00959
Mo9 -0.00187 -0.00205 -0.00005
Mo10 0.00047 0.00310 -0.00198
Mo11 0.00471 0.00362 -0.00026
Mo12 -0.00217 -0.00264 0.00196
Eu1 0.00020 0.00116 -0.00119
Eu2 0.00046 -0.00201 -0.00197
Pb1 -0.00027 -0.00098 0.00118
Pb2 0.00061 0.00027 0.00061
Pb3 -0.00071 0.00096 0.01047
Pb4 -0.00040 -0.00542 -0.00526
Pb5 -0.00107 -0.00922 0.00899
Pb6 0.00013 0.00100 -0.00050
Pb7 -0.00004 -0.00003 0.00025

O16 moved by -0.00001 -0.01500 0.00000; energy -448.148600
O1 0.00153 -0.00076 0.00260
O2 0.00385 -0.00813 -0.00092
O3 -0.00080 0.00209 -0.00146
O4 0.00019 -0.00121 0.00069
O5 0.00102 -0.00057 0.00082
O6 0.00116 -0.00057 0.00130
O7 -0.01229 -0.00195 0.00187
O8 -0.00308 0.00150 0.00201
O9 0.00522 0.00237 0.00595
O10 0.00009 -0.00191 -0.00206
O11 -0.00157 -0.00191 -0.00060
O12 0.00212 0.00345 -0.00836
O13 0.01105 0.00223 0.00246
O14 0.00225 -0.00023 0.00218
O15 0.00039 0.00356 -0.00515
O16 -0.00404 0.08776 0.03539
O17 -0.00035 -0.00547 0.00003
O18 0.00049 -0.02187 0.00520
O19 0.00110 -0.00093 -0.00090
O20 -0.00084 0.00135 -0.00032
O21 0.00149 -0.00241 -0.00130
O22 -0.00111 0.00171 -0.00254
O23 -0.00046 0.00024 0.00036
O24 -0.00064 0.00045 0.00184
O25 -0.00028 -0.00119 -0.00101
O26 0.00054 0.00042 -0.00127
O27 -0.00002 -0.00136 0.00054
O28 0.00038 -0.00040 0.00037
O29 0.00424 0.01174 -0.00157
O30 -0.00121 0.00054 -0.00034
O31 -0.00136 -0.00039 0.00281
O32 -0.00426 -0.00512 -0.00125
O33 0.00018 -0.00011 -0.00047
O34 0.00078 -0.00033 0.00031
O35 0.00134 0.00213 0.00268
O36 0.00123 -0.00272 -0.00219
Mn1 0.00082 -0.01775 -0.01128
Sr1 -0.00026 0.00142 -0.00021
Sr2 -0.00019 -0.00137 -0.00087
Mo1 0.01851 -0.03953 -0.00548
Mo2 -0.00015 0.00009 -0.00313
Mo3 0.00618 0.00802 0.00125
Mo4 0.00029 0.00460 0.00128
Mo5 -0.00047 0.00231 -0.00201
Mo6 -0.00779 0.00684 0.00054
Mo7 0.00078 -0.00323 0.00131
Mo8 -0.02402 -0.03761 -0.00807
Mo9 -0.00154 0.00251 0.00132
Mo10 0.00196 -0.00268 0.00170
Mo11 -0.00153 0.00051 -0.00175
Mo12 -0.00066 0.00023 -0.00054
Eu1 -0.00083 -0.00130 0.00208
Eu2 -0.00052 0.00209 0.00162
Pb1 -0.00016 -0.00117 -0.00150
Pb2 0.00010 0.00028 0.00065
Pb3 -0.00032 -0.00055 -0.00992
Pb4 0.00107 0.00491 0.00542
Pb5 -0.00027 0.00791 -0.00875
Pb6 0.00024 0.00175 0.00062
Pb7 0.00043 -0.00033 -0.00202

O16 moved by 0.00450 -0.00458 -0.01356; energy -448.148326
O1 -0.00075 -0.00163 -0.00074
O2 0.00096 -0.00722 0.00284
O3 -0.00272 0.00093 -0.00273
O4 0.00009 -0.00129 -0.00031
O5 0.00108 0.00087 -0.00134
O6 0.00332 0.00041 -0.00173
O7 0.00038 0.00559 0.00295
O8 0.00045 0.00096 -0.00285
O9 -0.00520 0.00161 0.00585
O10 -0.00098 -0.00026 0.00106
O11 0.00108 0.00151 -0.00041
O12 0.01245 -0.00189 -0.02486
O13 0.00785 -0.00034 0.00559
O14 -0.00193 -0.00008 -0.00248
O15 0.00204 0.00464 -0.01950
O16 -0.08794 0.05991 0.08819
O17 -0.00149 -0.00377 -0.00335
O18 -0.00151 -0.01088 0.01121
O19 0.00074 -0.00024 -0.00212
O20 -0.00146 0.00102 -0.00139
O21 -0.00225 0.00044 0.00146
O22 -0.00304 0.00042 0.00045
O23 -0.00083 0.00006 -0.00205
O24 -0.00110 0.00050 -0.00032
O25 0.00015 -0.00217 -0.00237
O26 0.00173 -0.00112 -0.00249
O27 0.00088 -0.00059 0.00212
O28 0.00046 0.00000 -0.00086
O29 0.03220 0.00191 0.00375
O30 0.00077 0.00014 -0.00226
O31 0.00060 0.00088 -0.00132
O32 -0.00126 -0.00034 0.00289
O33 0.00014 -0.00007 -0.00509
O34 0.00167 0.00011 -0.00563
O35 0.01279 0.00411 -0.00300
O36 0.00177 -0.00128 -0.00103
Mn1 0.00366 -0.01192 -0.02070
Sr1 -0.00175 -0.00067 -0.00105
Sr2 -0.00193 -0.00271 0.00012
Mo1 0.03254 -0.01931 -0.02503
Mo2 0.00353 0.00131 0.00237
Mo3 0.00473 -0.00045 -0.00431
Mo4 0.00394 0.00432 0.00345
Mo5 0.00103 -0.00118 0.00047
Mo6 -0.00551 0.00376 -0.00506
Mo7 0.00069 -0.00134 0.00364
Mo8 -0.00914 -0.01843 -0.03291
Mo9 -0.00338 0.00107 0.00478
Mo10 0.00347 0.00059 0.00867
Mo11 -0.00872 -0.00031 0.00960
Mo12 -0.00243 -0.00173 0.00491
Eu1 -0.00295 0.00008 -0.00088
Eu2 -0.00136 0.00296 0.00125
Pb1 -0.00032 -0.00172 0.00299
Pb2 0.00001 0.00079 0.00364
Pb3 0.00544 -0.01000 -0.00033
Pb4 0.00421 0.00777 0.00292
Pb5 0.00213 -0.00741 -0.00294
Pb6 0.00040 0.00269 0.00413
Pb7 0.00055 -0.00106 0.00207

O16 moved by -0.00450 0.00458 0.01356; energy -448.148294
O1 0.00068 0.00081 0.00085
O2 0.00050 0.00792 -0.00336
O3 0.00137 0.00190 0.00040
O4 0.00047 -0.00064 0.00142
O5 0.00078 0.00024 0.00190
O6 -0.00229 -0.00164 0.00359
O7 -0.00050 -0.00699 -0.00438
O8 -0.00172 -0.00089 0.00218
O9 0.00602 -0.00166 -0.00604
O10 0.00082 0.00077 -0.00319
O11 -0.00153 0.00004 -0.00071
O12 -0.01081 0.00188 0.02358
O13 -0.00771 0.00090 -0.00624
O14 0.00121 -0.00053 0.00198
O15 -0.00239 -0.00872 0.02098
O16 0.08359 -0.06406 -0.09190
O17 0.00090 -0.00042 0.00413
O18 -0.00034 0.01058 -0.00938
O19 0.00153 -0.00029 0.00081
O20 0.00036 -0.00127 0.00103
O21 0.00273 -0.00025 -0.00509
O22 0.00289 -0.00029 -0.00082
O23 0.00022 0.00048 0.00333
O24 0.00007 0.00029 -0.00031
O25 -0.00087 0.00048 0.00144
O26 -0.00113 0.00226 0.00115
O27 -0.00184 0.00118 -0.00094
O28 0.00038 0.00015 0.00109
O29 -0.02955 -0.00197 -0.00381
O30 -0.00301 0.00004 0.00215
O31 0.00032 -0.00195 0.00185
O32 0.00170 0.00177 -0.00332
O33 0.00027 0.00007 0.00613
O34 -0.00054 -0.00076 0.00503
O35 -0.01193 -0.00456 0.00283
O36 -0.00047 -0.00017 -0.00108
Mn1 -0.00305 0.01696 0.02124
Sr1 0.00154 -0.00041 0.00340
Sr2 0.00194 0.00174 0.00095
Mo1 -0.03121 0.02153 0.02705
Mo2 -0.00662 0.00372 -0.00283
Mo3 -0.00342 -0.00378 0.00640
Mo4 -0.00394 0.00216 -0.00177
Mo5 -0.00043 0.00089 -0.00177
Mo6 0.00568 -0.00425 0.00774
Mo7 0.00107 -0.00241 -0.00278
Mo8 0.00696 0.02083 0.03447
Mo9 -0.00005 -0.00066 -0.00340
Mo10 -0.00100 -0.00021 -0.00872
Mo11 0.01203 0.00451 -0.01171
Mo12 -0.00038 -0.00067 -0.00352
Eu1 0.00230 -0.00025 0.00180
Eu2 0.00126 -0.00282 -0.00163
Pb1 -0.00011 -0.00041 -0.00330
Pb2 0.00070 -0.00024 -0.00238
Pb3 -0.00637 0.01031 0.00068
Pb4 -0.00346 -0.00818 -0.00288
Pb5 -0.00346 0.00615 0.00350
Pb6 -0.00004 0.00003 -0.00401
Pb7 -0.00016 0.00071 -0.00382

O17 moved by -0.01500 -0.00001 0.00000; energy -448.147083
O1 0.00207 -0.00872 0.00007
O2 0.00251 -0.00231 0.00018
O3 -0.00163 0.00141 -0.00169
O4 -0.08252 -0.00633 -0.00139
O5 0.00129 0.00016 0.00006
O6 -0.00176 -0.00130 0.00164
O7 -0.00040 0.00178 0.00040
O8 -0.00080 0.00041 -0.00046
O9 0.00058 0.00036 0.00118
O10 -0.02386 -0.00635 0.02008
O11 -0.00008 0.00058 0.00445
O12 0.00096 0.00017 0.00178
O13 -0.00060 -0.00114 -0.00074
O14 -0.00014 -0.00070 -0.00054
O15 0.00466 -0.00416 0.00104
O16 0.00059 -0.00093 -0.00163
O17 0.28912 0.00483 0.00551
O18 0.00383 0.00064 -0.00240
O19 0.00224 -0.00006 0.00012
O20 -0.01439 0.01179 -0.00477
O21 0.00069 0.00030 -0.00516
O22 0.00015 0.00008 -0.00216
O23 -0.00335 -0.00024 -0.01867
O24 0.00112 0.00015 -0.00294
O25 -0.00083 -0.00095 -0.00009
O26 -0.01475 -0.00935 0.00449
O27 -0.00503 0.00064 0.00000
O28 -0.00004 -0.00011 0.00047
O29 0.00032 0.00000 0.00014
O30 -0.00034 0.00001 -0.00095
O31 0.00009 0.00891 0.00057
O32 0.00058 0.00162 -0.00063
O33 -0.00177 0.00077 0.01086
O34 0.00020 -0.00064 0.00253
O35 -0.00055 -0.00076 -0.00164
O36 -0.00995 0.00269 -0.01151
Mn1 -0.01035 0.00439 0.00266
Sr1 0.00389 0.00049 0.00088
Sr2 0.00072 -0.00041 0.00047
Mo1 -0.00182 0.00107 -0.00017
Mo2 -0.00341 -0.00115 0.00060
Mo3 -0.00009 -0.00162 -0.01173
Mo4 -0.07558 -0.00111 -0.00962
Mo5 -0.00033 0.00053 0.00039
Mo6 0.00121 -0.00036 0.01016
Mo7 0.00098 -0.00238 0.00756
Mo8 -0.00102 0.00136 0.00265
Mo9 -0.05915 0.00239 0.00609
Mo10 0.00153 -0.00017 -0.00364
Mo11 0.00360 0.00566 -0.00203
Mo12 -0.00021 -0.00098 -0.00213
Eu1 0.00654 -0.00156 0.00042
Eu2 0.00042 0.00003 -0.00037
Pb1 0.00177 0.00143 0.00137
Pb2 0.00657 -0.00056 0.00073
Pb3 -0.00155 0.00025 0.00085
Pb4 -0.00096 -0.00038 0.00012
Pb5 -0.00793 -0.00298 0.00271
Pb6 -0.00757 0.00327 -0.00426
Pb7 -0.00551 -0.00047 -0.00200

O17 moved by 0.01500 0.00001 0.00000; energy -448.147051
O1 -0.00233 0.00818 0.00004
O2 -0.00118 0.00318 -0.00066
O3 0.00035 0.00143 -0.00061
O4 0.08428 0.00472 0.00268
O5 0.00056 0.00096 0.00052
O6 0.00290 0.00007 0.00019
O7 0.00034 -0.00334 -0.00191
O8 -0.00046 -0.00034 -0.00021
O9 0.00040 -0.00052 -0.00124
O10 0.02401 0.00695 -0.02375
O11 -0.00037 0.00098 -0.00570
O12 0.00017 0.00005 -0.00243
O13 0.00079 0.00176 0.00018
O14 -0.00057 0.00014 0.00006
O15 -0.00495 0.00051 -0.00005
O16 -0.00136 -0.00080 0.00032
O17 -0.29442 -0.01439 -0.00905
O18 -0.00563 -0.00103 0.00467
O19 -0.00006 -0.00051 -0.00150
O20 0.01344 -0.01261 0.00446
O21 -0.00017 -0.00013 0.00155
O22 -0.00016 0.00006 0.00189
O23 0.00253 0.00075 0.02113
O24 -0.00225 0.00070 0.00240
O25 0.00022 -0.00076 -0.00092
O26 0.01524 0.01018 -0.00575
O27 0.00413 -0.00005 0.00114
O28 0.00089 0.00028 -0.00027
O29 0.00180 -0.00007 -0.00029
O30 -0.00196 0.00016 0.00090
O31 0.00094 -0.00997 -0.00006
O32 -0.00005 -0.00027 0.00024
O33 0.00226 -0.00077 -0.01005
O34 0.00102 0.00005 -0.00320
O35 0.00188 0.00044 0.00145
O36 0.01124 -0.00407 0.00929
Mn1 0.01090 -0.00248 -0.00515
Sr1 -0.00418 -0.00165 0.00150
Sr2 -0.00069 -0.00055 0.00062
Mo1 0.00057 0.00161 0.00192
Mo2 0.00052 0.00617 -0.00108
Mo3 0.00158 -0.00260 0.01428
Mo4 0.08750 0.01091 0.01424
Mo5 0.00097 -0.00088 -0.00168
Mo6 -0.00130 -0.00005 -0.00755
Mo7 0.00073 -0.00133 -0.00712
Mo8 -0.00187 0.00063 -0.00126
Mo9 0.04722 0.00017 -0.00296
Mo10 0.00091 0.00062 0.00352
Mo11 -0.00067 -0.00150 0.00006
Mo12 -0.00267 -0.00146 0.00360
Eu1 -0.00730 0.00148 0.00053
Eu2 -0.00051 0.00013 0.00005
Pb1 -0.00230 -0.00371 -0.00176
Pb2 -0.00595 0.00121 0.00044
Pb3 0.00059 -0.00006 -0.00035
Pb4 0.00169 -0.00006 -0.00011
Pb5 0.00669 0.00206 -0.00261
Pb6 0.00805 -0.00079 0.00495
Pb7 0.00605 0.00016 0.00038

O17 moved by 0.00001 0.01500 0.00000; energy -448.148534
O1 0.00283 0.00778 0.00085
O2 0.00228 0.00083 -0.00288
O3 -0.00004 0.00074 -0.00120
O4 0.00586 -0.01288 0.00245
O5 0.00087 0.00156 0.00000
O6 0.00115 0.00119 0.00031
O7 -0.00044 -0.00250 -0.00068
O8 -0.00061 -0.00001 0.00005
O9 0.00047 0.00182 0.00055
O10 0.00516 -0.00227 -0.01064
O11 -0.00008 0.00090 -0.00307
O12 0.00045 0.00012 -0.00027
O13 0.00032 0.00029 0.00027
O14 -0.00030 0.00043 0.00027
O15 0.00256 0.01868 -0.00393
O16 -0.00059 0.00249 -0.00009
O17 -0.01001 -0.09361 -0.02766
O18 -0.00034 -0.00554 0.00611
O19 -0.00155 -0.00039 -0.00308
O20 -0.01410 0.00218 -0.00318
O21 0.00058 0.00002 -0.00237
O22 0.00006 0.00019 0.00056
O23 0.00151 -0.00178 0.01132
O24 -0.00180 0.00290 -0.00001
O25 0.00211 -0.00179 -0.00298
O26 0.01123 -0.00034 -0.00389
O27 0.00018 0.00035 0.00008
O28 0.00055 0.00098 -0.00046
O29 0.00112 0.00020 -0.00018
O30 -0.00138 -0.00068 0.00014
O31 -0.00360 0.00463 0.00123
O32 -0.00171 0.00086 -0.00260
O33 -0.00082 -0.00193 0.00331
O34 0.00204 0.00195 -0.00242
O35 0.00160 0.00168 0.00169
O36 0.00097 -0.00277 -0.00280
Mn1 0.00079 0.01335 0.00269
Sr1 -0.00071 -0.00239 0.00239
Sr2 -0.00019 -0.00044 0.00064
Mo1 -0.00041 0.00018 0.00060
Mo2 0.00432 -0.00706 -0.00016
Mo3 0.00162 0.00045 0.00528
Mo4 0.02594 0.04852 0.01048
Mo5 0.00116 -0.00255 0.00006
Mo6 -0.00294 0.00133 0.00184
Mo7 0.00046 -0.00031 -0.00373
Mo8 -0.00140 -0.00124 -0.00005
Mo9 -0.02661 0.03994 0.00801
Mo10 0.00104 0.00254 -0.00070
Mo11 -0.00771 -0.00514 0.00004
Mo12 -0.00250 -0.00307 0.00339
Eu1 -0.00116 0.00137 -0.00122
Eu2 -0.00009 0.00006 0.00111
Pb1 -0.00083 -0.00448 -0.00248
Pb2 0.00036 0.00155 0.00353
Pb3 -0.00033 -0.00013 -0.00018
Pb4 0.00064 -0.00019 0.00133
Pb5 0.00021 -0.00553 0.00875
Pb6 0.00078 0.00211 0.00934
Pb7 0.00098 -0.00523 -0.00585

O17 moved by -0.00001 -0.01500 0.00000; energy -448.148585
O1 -0.00263 -0.00835 -0.00059
O2 -0.00081 -0.00013 0.00235
O3 -0.00134 0.00208 -0.00115
O4 -0.00533 0.01090 -0.00141
O5 0.00099 -0.00047 0.00056
O6 -0.00007 -0.00241 0.00157
O7 0.00039 0.00110 -0.00079
O8 -0.00067 0.00007 -0.00073
O9 0.00058 -0.00195 -0.00059
O10 -0.00549 0.00263 0.00875
O11 -0.00037 0.00064 0.00199
O12 0.00070 0.00011 -0.00041
O13 -0.00017 0.00034 -0.00086
O14 -0.00041 -0.00104 -0.00077
O15 -0.00296 -0.02309 0.00507
O16 -0.00014 -0.00418 -0.00139
O17 0.00939 0.09186 0.02971
O18 -0.00147 0.00524 -0.00414
O19 0.00387 -0.00013 0.00179
O20 0.01321 -0.00240 0.00287
O21 -0.00008 0.00017 -0.00127
O22 -0.00008 -0.00004 -0.00099
O23 -0.00216 0.00233 -0.01048
O24 0.00077 -0.00210 -0.00058
O25 -0.00286 0.00012 0.00207
O26 -0.01082 0.00149 0.00259
O27 -0.00117 0.00023 0.00109
O28 0.00028 -0.00084 0.00070
O29 0.00098 -0.00027 0.00002
O30 -0.00087 0.00087 -0.00024
O31 0.00427 -0.00552 -0.00062
O32 0.00214 0.00048 0.00210
O33 0.00124 0.00190 -0.00228
O34 -0.00090 -0.00259 0.00187
O35 -0.00038 -0.00199 -0.00196
O36 0.00033 0.00129 0.00072
Mn1 -0.00028 -0.01212 -0.00604
Sr1 0.00053 0.00136 -0.00003
Sr2 0.00024 -0.00051 0.00044
Mo1 -0.00098 0.00249 0.00126
Mo2 -0.00743 0.01199 -0.00035
Mo3 -0.00032 -0.00467 -0.00330
Mo4 -0.02550 -0.04259 -0.00868
Mo5 -0.00061 0.00227 -0.00138
Mo6 0.00310 -0.00180 0.00081
Mo7 0.00133 -0.00345 0.00480
Mo8 -0.00139 0.00319 0.00160
Mo9 0.02304 -0.03999 -0.00677
Mo10 0.00146 -0.00216 0.00051
Mo11 0.01101 0.00926 -0.00211
Mo12 -0.00027 0.00069 -0.00204
Eu1 0.00053 -0.00163 0.00209
Eu2 0.00002 0.00010 -0.00145
Pb1 0.00043 0.00243 0.00217
Pb2 0.00036 -0.00103 -0.00229
Pb3 -0.00065 0.00032 0.00076
Pb4 0.00006 -0.00027 -0.00128
Pb5 -0.00155 0.00438 -0.00813
Pb6 -0.00046 0.00047 -0.00922
Pb7 -0.00061 0.00489 0.00397

O17 moved by 0.00450 -0.00458 -0.01356; energy -448.148398
O1 -0.00160 -0.00403 0.00202
O2 0.00052 0.00126 -0.00157
O3 -0.00134 0.00160 -0.00259
O4 0.01814 0.00389 0.00595
O5 0.00049 0.00054 -0.00088
O6 0.00035 -0.00154 0.00268
O7 0.00111 -0.00160 -0.00260
O8 -0.00003 -0.00083 -0.00178
O9 0.00116 -0.00090 0.00121
O10 0.02023 0.00706 -0.00767
O11 0.00037 0.00111 -0.00438
O12 0.00083 -0.00016 -0.00383
O13 -0.00073 -0.00059 -0.00155
O14 -0.00095 -0.00077 -0.00166
O15 -0.00328 -0.01254 0.01013
O16 0.00009 -0.00223 -0.00401
O17 -0.07680 0.05028 0.08440
O18 -0.00538 0.00681 -0.01776
O19 -0.00107 0.00056 -0.00331
O20 0.00686 0.00054 0.00588
O21 -0.00057 0.00060 -0.00466
O22 -0.00079 -0.00009 -0.00333
O23 -0.01061 -0.00200 -0.01144
O24 -0.00249 0.00122 0.00163
O25 0.00147 -0.00044 -0.00279
O26 0.00140 0.00468 0.00249
O27 -0.00005 0.00067 -0.00110
O28 0.00095 0.00041 -0.00135
O29 0.00129 -0.00018 -0.00070
O30 -0.00093 -0.00012 -0.00172
O31 0.00191 -0.00708 0.00269
O32 -0.00025 0.00109 -0.00158
O33 0.00674 -0.00079 -0.00473
O34 0.00235 0.00047 0.00068
O35 0.00015 -0.00048 0.00086
O36 -0.00404 0.00147 0.00289
Mn1 0.00344 -0.00836 -0.01717
Sr1 -0.00088 -0.00162 -0.00106
Sr2 -0.00012 0.00004 0.00267
Mo1 -0.00309 0.00253 0.00415
Mo2 -0.00506 0.00637 -0.00601
Mo3 -0.00375 -0.00395 0.01108
Mo4 0.00390 -0.02041 -0.02246
Mo5 0.00092 -0.00139 0.00140
Mo6 0.00871 -0.00214 0.00657
Mo7 0.00272 -0.00141 0.00914
Mo8 0.00018 0.00193 0.00302
Mo9 0.03210 -0.01674 -0.04099
Mo10 0.00102 0.00105 0.00355
Mo11 0.00745 0.00425 -0.00594
Mo12 -0.00264 -0.00204 0.00422
Eu1 -0.00197 0.00128 -0.00108
Eu2 -0.00009 -0.00046 0.00236
Pb1 -0.00049 0.00171 0.00078
Pb2 -0.00065 -0.00211 -0.00032
Pb3 -0.00041 0.00159 0.00435
Pb4 0.00062 -0.00130 0.00309
Pb5 0.00113 -0.00579 -0.00255
Pb6 0.00068 -0.00783 0.00218
Pb7 0.00076 0.00686 0.00242

O17 moved by -0.00450 0.00458 0.01356; energy -448.148401
O1 0.00153 0.00335 -0.00181
O2 0.00092 -0.00051 0.00109
O3 -0.00003 0.00122 0.00026
O4 -0.01805 -0.00582 -0.00515
O5 0.00138 0.00054 0.00143
O6 0.00076 0.00032 -0.00083
O7 -0.00114 0.00018 0.00112
O8 -0.00126 0.00091 0.00110
O9 -0.00013 0.00074 -0.00124
O10 -0.02010 -0.00655 0.00568
O11 -0.00082 0.00044 0.00330
O12 0.00032 0.00038 0.00318
O13 0.00088 0.00120 0.00097
O14 0.00024 0.00016 0.00116
O15 0.00291 0.00860 -0.00895
O16 -0.00084 0.00049 0.00258
O17 0.07908 -0.05249 -0.08157
O18 0.00350 -0.00702 0.01935
O19 0.00337 -0.00110 0.00201
O20 -0.00794 -0.00094 -0.00618
O21 0.00107 -0.00041 0.00099
O22 0.00077 0.00023 0.00295
O23 0.01028 0.00267 0.01253
O24 0.00148 -0.00043 -0.00224
O25 -0.00221 -0.00125 0.00188
O26 -0.00074 -0.00353 -0.00391
O27 -0.00095 -0.00008 0.00227
O28 -0.00012 -0.00027 0.00159
O29 0.00083 0.00011 0.00055
O30 -0.00132 0.00030 0.00162
O31 -0.00105 0.00609 -0.00218
O32 0.00072 0.00027 0.00115
O33 -0.00665 0.00086 0.00606
O34 -0.00123 -0.00111 -0.00132
O35 0.00111 0.00016 -0.00107
O36 0.00529 -0.00293 -0.00484
Mn1 -0.00298 0.00865 0.01318
Sr1 0.00067 0.00059 0.00341
Sr2 0.00016 -0.00099 -0.00159
Mo1 0.00172 0.00017 -0.00233
Mo2 0.00200 -0.00137 0.00553
Mo3 0.00502 -0.00032 -0.00897
Mo4 -0.00443 0.02654 0.02406
Mo5 -0.00037 0.00112 -0.00271
Mo6 -0.00846 0.00163 -0.00392
Mo7 -0.00094 -0.00233 -0.00815
Mo8 -0.00299 0.00006 -0.00154
Mo9 -0.03740 0.01737 0.04247
Mo10 0.00145 -0.00066 -0.00379
Mo11 -0.00428 -0.00016 0.00390
Mo12 -0.00013 -0.00035 -0.00283
Eu1 0.00130 -0.00156 0.00192
Eu2 0.00001 0.00062 -0.00271
Pb1 0.00010 -0.00377 -0.00104
Pb2 0.00136 0.00268 0.00156
Pb3 -0.00057 -0.00137 -0.00377
Pb4 0.00009 0.00083 -0.00305
Pb5 -0.00246 0.00454 0.00294
Pb6 -0.00038 0.01052 -0.00196
Pb7 -0.00040 -0.00726 -0.00422

O18 moved by -0.01500 -0.00001 0.00000; energy -448.147271
O1 0.00038 -0.00148 -0.00049
O2 0.00067 -0.00897 0.00034
O3 -0.00039 0.00161 -0.00092
O4 -0.00399 -0.00123 0.00007
O5 0.00357 0.00022 0.00150
O6 -0.00015 -0.00068 0.00126
O7 -0.01442 0.00903 0.00340
O8 -0.00096 0.00118 0.00010
O9 -0.00028 0.00032 -0.00114
O10 -0.01128 -0.00362 -0.01570
O11 -0.00246 -0.00050 0.00997
O12 0.00092 0.00077 0.00179
O13 -0.01228 -0.01242 -0.00393
O14 0.00061 -0.00094 0.00024
O15 0.00080 -0.00182 -0.00021
O16 0.00510 0.00069 0.00006
O17 0.00438 -0.00271 -0.00293
O18 0.26595 -0.00726 0.00844
O19 0.00135 -0.00008 -0.00112
O20 -0.00140 0.00123 -0.00085
O21 -0.00251 0.00128 -0.02260
O22 0.00138 0.00011 -0.00258
O23 -0.00030 0.00012 -0.00209
O24 -0.00027 0.00032 -0.00351
O25 -0.00038 -0.00200 -0.00041
O26 -0.00046 -0.00269 0.00087
O27 -0.08841 0.00441 0.00134
O28 -0.00265 0.00025 -0.00041
O29 -0.00200 0.00063 0.00010
O30 -0.00135 0.00029 -0.00019
O31 0.00215 0.00301 0.00100
O32 0.00294 0.00894 -0.00012
O33 0.00062 0.00014 0.00656
O34 0.00048 -0.00045 0.00286
O35 0.00074 -0.00073 0.00144
O36 -0.02570 0.00667 0.02101
Mn1 -0.01060 -0.00114 0.00173
Sr1 0.00457 -0.00167 0.00109
Sr2 0.00434 0.00006 0.00061
Mo1 0.00054 -0.00285 0.00021
Mo2 -0.00157 0.00233 0.00225
Mo3 -0.04361 0.00136 0.00771
Mo4 0.00072 0.00313 0.01087
Mo5 -0.00051 0.00124 0.00491
Mo6 -0.05523 -0.00231 -0.00865
Mo7 0.00054 -0.00214 0.00144
Mo8 -0.00270 0.00600 0.00128
Mo9 -0.00302 -0.00050 -0.01394
Mo10 0.00195 -0.00021 -0.00247
Mo11 0.00052 0.00219 -0.00250
Mo12 0.00003 -0.00074 -0.00633
Eu1 0.00740 0.00119 0.00104
Eu2 0.00216 -0.00105 0.00073
Pb1 0.00011 -0.00136 -0.00064
Pb2 0.00144 0.00051 0.00016
Pb3 -0.01021 -0.00010 -0.00326
Pb4 -0.00652 -0.00070 -0.00114
Pb5 -0.00947 0.00193 0.00237
Pb6 -0.00042 0.00164 0.00041
Pb7 -0.00090 -0.00051 -0.00110

O18 moved by 0.01500 0.00001 0.00000; energy -448.147255
O1 -0.00050 0.00067 0.00057
O2 0.00062 0.00981 -0.00084
O3 -0.00097 0.00124 -0.00139
O4 0.00450 -0.00070 0.00109
O5 -0.00176 0.00091 -0.00096
O6 0.00123 -0.00054 0.00057
O7 0.01451 -0.01094 -0.00498
O8 -0.00038 -0.00115 -0.00070
O9 0.00124 -0.00046 0.00110
O10 0.01112 0.00422 0.01403
O11 0.00204 0.00210 -0.01106
O12 0.00016 -0.00051 -0.00244
O13 0.01237 0.01262 0.00332
O14 -0.00124 0.00028 -0.00069
O15 -0.00111 -0.00215 0.00122
O16 -0.00588 -0.00213 -0.00132
O17 -0.00508 -0.00159 0.00337
O18 -0.26540 0.00255 -0.00220
O19 0.00092 -0.00042 -0.00021
O20 0.00026 -0.00149 0.00047
O21 0.00330 -0.00110 0.01815
O22 -0.00132 0.00008 0.00220
O23 -0.00033 0.00041 0.00336
O24 -0.00076 0.00047 0.00282
O25 -0.00035 0.00036 -0.00052
O26 0.00109 0.00372 -0.00221
O27 0.08666 -0.00350 -0.00028
O28 0.00355 -0.00014 0.00063
O29 0.00407 -0.00071 -0.00025
O30 -0.00090 -0.00010 0.00010
O31 -0.00116 -0.00395 -0.00048
O32 -0.00229 -0.00746 -0.00028
O33 -0.00020 -0.00014 -0.00541
O34 0.00069 -0.00019 -0.00359
O35 0.00057 0.00041 -0.00165
O36 0.02667 -0.00800 -0.02202
Mn1 0.01121 0.00310 -0.00327
Sr1 -0.00475 0.00050 0.00121
Sr2 -0.00427 -0.00095 0.00052
Mo1 -0.00166 0.00559 0.00154
Mo2 -0.00143 0.00268 -0.00265
Mo3 0.05319 -0.00363 -0.00768
Mo4 -0.00042 0.00345 -0.00921
Mo5 0.00106 -0.00149 -0.00606
Mo6 0.04548 0.00418 0.00878
Mo7 0.00119 -0.00164 -0.00058
Mo8 -0.00029 -0.00398 0.00018
Mo9 -0.00059 0.00093 0.01501
Mo10 0.00057 0.00055 0.00222
Mo11 0.00256 0.00194 0.00056
Mo12 -0.00285 -0.00164 0.00783
Eu1 -0.00805 -0.00126 -0.00025
Eu2 -0.00220 0.00113 -0.00105
Pb1 -0.00053 -0.00078 0.00033
Pb2 -0.00071 0.00003 0.00111
Pb3 0.00921 0.00007 0.00331
Pb4 0.00718 0.00026 0.00106
Pb5 0.00813 -0.00278 -0.00165
Pb6 0.00076 0.00107 -0.00020
Pb7 0.00128 0.00017 -0.00063

O18 moved by 0.00001 0.01500 0.00000; energy -448.148608
O1 0.00215 -0.00062 0.00277
O2 0.00532 0.00636 -0.00140
O3 -0.00072 0.00253 -0.00063
O4 -0.00038 -0.00092 0.00113
O5 0.00099 -0.00010 -0.00006
O6 0.00051 -0.00038 0.00110
O7 -0.01104 -0.00219 0.00204
O8 -0.00314 -0.00006 0.00203
O9 -0.00003 0.00209 -0.00107
O10 -0.00071 -0.00184 0.00181
O11 0.00102 -0.00091 -0.00328
O12 -0.00067 0.00232 0.00033
O13 0.01252 0.00200 0.00238
O14 0.00212 -0.00177 0.00218
O15 -0.00007 0.00144 0.00001
O16 -0.00194 0.02088 0.00320
O17 -0.00114 -0.00749 -0.00572
O18 0.00387 -0.08575 0.03465
O19 0.00105 0.00006 -0.00118
O20 -0.00090 0.00027 -0.00081
O21 -0.00133 -0.00298 -0.00911
O22 0.00129 0.00269 -0.00016
O23 -0.00058 0.00012 0.00145
O24 -0.00051 0.00054 -0.00122
O25 -0.00029 -0.00018 -0.00073
O26 0.00067 -0.00091 -0.00094
O27 -0.00341 -0.01131 -0.00091
O28 0.00058 -0.00037 -0.00017
O29 0.00073 0.00190 -0.00003
O30 -0.00112 0.00058 0.00023
O31 -0.00141 -0.00028 0.00299
O32 -0.00307 0.00941 -0.00107
O33 0.00026 -0.00013 0.00270
O34 0.00071 -0.00026 -0.00045
O35 0.00030 0.00198 -0.00111
O36 -0.00335 -0.00375 0.00432
Mn1 -0.00011 0.01675 -0.00791
Sr1 0.00004 -0.00235 -0.00028
Sr2 0.00020 0.00038 -0.00086
Mo1 0.00731 -0.00628 0.00029
Mo2 -0.00181 -0.00005 0.00027
Mo3 0.02197 0.03543 -0.00742
Mo4 0.00326 0.00479 0.00012
Mo5 -0.00023 0.00273 0.00102
Mo6 -0.02021 0.04068 -0.00572
Mo7 0.00013 -0.00330 -0.00090
Mo8 -0.00710 -0.00948 0.00117
Mo9 -0.00293 0.00302 -0.00207
Mo10 0.00196 -0.00217 -0.00150
Mo11 0.00166 0.00065 -0.00074
Mo12 -0.00131 0.00014 0.00165
Eu1 0.00012 0.00106 0.00211
Eu2 0.00035 -0.00186 0.00151
Pb1 -0.00027 -0.00100 -0.00151
Pb2 0.00065 0.00023 0.00078
Pb3 -0.00062 0.00057 -0.01006
Pb4 -0.00027 -0.00546 0.00555
Pb5 -0.00112 -0.00843 -0.00944
Pb6 0.00009 0.00101 0.00070
Pb7 -0.00004 -0.00009 -0.00211

O18 moved by -0.00001 -0.01500 0.00000; energy -448.148598
O1 -0.00215 -0.00022 -0.00257
O2 -0.00363 -0.00541 0.00082
O3 -0.00063 0.00029 -0.00171
O4 0.00095 -0.00102 -0.00003
O5 0.00086 0.00120 0.00063
O6 0.00057 -0.00084 0.00076
O7 0.01125 0.00079 -0.00357
O8 0.00189 0.00013 -0.00272
O9 0.00110 -0.00222 0.00107
O10 0.00052 0.00233 -0.00392
O11 -0.00145 0.00243 0.00216
O12 0.00181 -0.00210 -0.00104
O13 -0.01259 -0.00136 -0.00299
O14 -0.00286 0.00120 -0.00269
O15 -0.00029 -0.00537 0.00117
O16 0.00122 -0.02298 -0.00468
O17 0.00052 0.00328 0.00648
O18 -0.00570 0.08816 -0.03419
O19 0.00122 -0.00063 -0.00012
O20 -0.00020 -0.00050 0.00047
O21 0.00181 0.00321 0.00581
O22 -0.00132 -0.00254 -0.00024
O23 -0.00004 0.00042 -0.00019
O24 -0.00053 0.00026 0.00070
O25 -0.00041 -0.00152 -0.00020
O26 -0.00006 0.00208 -0.00041
O27 0.00245 0.01181 0.00216
O28 0.00026 0.00052 0.00041
O29 0.00139 -0.00197 -0.00014
O30 -0.00115 -0.00040 -0.00032
O31 0.00226 -0.00084 -0.00240
O32 0.00328 -0.00785 0.00052
O33 0.00014 0.00012 -0.00171
O34 0.00043 -0.00038 -0.00014
O35 0.00093 -0.00227 0.00090
O36 0.00480 0.00214 -0.00661
Mn1 0.00076 -0.01582 0.00759
Sr1 -0.00025 0.00133 0.00260
Sr2 -0.00016 -0.00138 0.00195
Mo1 -0.00873 0.00893 0.00158
Mo2 -0.00128 0.00502 -0.00084
Mo3 -0.02081 -0.04029 0.00954
Mo4 -0.00324 0.00172 0.00157
Mo5 0.00086 -0.00305 -0.00240
Mo6 0.02020 -0.04158 0.00821
Mo7 0.00166 -0.00044 0.00182
Mo8 0.00433 0.01140 0.00036
Mo9 -0.00051 -0.00256 0.00354
Mo10 0.00051 0.00258 0.00132
Mo11 0.00159 0.00348 -0.00136
Mo12 -0.00150 -0.00254 -0.00031
Eu1 -0.00082 -0.00133 -0.00123
Eu2 -0.00045 0.00208 -0.00186
Pb1 -0.00016 -0.00113 0.00119
Pb2 0.00005 0.00032 0.00048
Pb3 -0.00029 -0.00056 0.01062
Pb4 0.00103 0.00504 -0.00539
Pb5 -0.00020 0.00734 0.00969
Pb6 0.00028 0.00171 -0.00057
Pb7 0.00045 -0.00026 0.00034

O18 moved by 0.00450 -0.00458 -0.01356; energy -448.148651
O1 -0.00168 -0.00128 -0.00311
O2 -0.00049 0.00422 0.00327
O3 -0.00088 0.00028 -0.00330
O4 0.00015 -0.00174 -0.00204
O5 0.00124 0.00170 -0.00194
O6 0.00094 -0.00044 -0.00019
O7 0.00797 -0.00478 0.00087
O8 0.00263 -0.00086 -0.00428
O9 0.00017 -0.00100 0.00159
O10 -0.00545 -0.00060 0.00267
O11 0.00345 0.00226 -0.00503
O12 0.00359 -0.00219 0.00144
O13 -0.00096 0.00055 0.00360
O14 -0.00361 0.00011 -0.00457
O15 0.00046 -0.00267 -0.00245
O16 -0.00221 -0.00405 0.00666
O17 -0.00464 -0.00491 -0.01471
O18 -0.07775 -0.00295 0.06310
O19 0.00054 0.00073 -0.00202
O20 -0.00156 0.00112 -0.00133
O21 -0.00871 0.00372 -0.00923
O22 -0.00292 -0.00235 0.00140
O23 -0.00130 -0.00025 -0.00325
O24 -0.00060 0.00043 -0.00351
O25 0.00004 -0.00054 -0.00185
O26 0.00163 0.00240 -0.00279
O27 0.02369 0.00339 0.00500
O28 0.00043 0.00020 -0.00165
O29 0.00186 -0.00042 0.00145
O30 -0.00110 -0.00022 -0.00115
O31 0.00129 -0.00158 -0.00275
O32 0.00042 -0.00146 0.00332
O33 0.00044 -0.00016 -0.00440
O34 0.00105 -0.00006 -0.00472
O35 0.00157 -0.00066 0.00178
O36 0.02425 -0.00534 -0.01130
Mn1 0.00381 0.00330 -0.01451
Sr1 -0.00125 0.00146 -0.00039
Sr2 -0.00082 0.00090 0.00110
Mo1 -0.00043 0.00392 -0.00468
Mo2 0.00023 0.00321 0.00197
Mo3 0.02353 -0.00774 -0.03202
Mo4 0.00807 0.00435 0.00645
Mo5 -0.00099 -0.00306 0.00386
Mo6 0.01159 -0.00384 -0.01546
Mo7 0.00252 -0.00030 0.00480
Mo8 -0.00167 0.00259 -0.00520
Mo9 -0.00522 0.00028 0.01373
Mo10 -0.00034 0.00292 0.00331
Mo11 -0.00139 0.00182 0.00221
Mo12 -0.00215 -0.00281 0.00781
Eu1 -0.00258 -0.00180 -0.00230
Eu2 -0.00035 -0.00100 -0.00032
Pb1 -0.00029 -0.00031 0.00425
Pb2 -0.00002 -0.00047 0.00415
Pb3 -0.00020 0.01003 0.00826
Pb4 0.00103 -0.00497 0.00038
Pb5 0.00197 0.01005 0.00117
Pb6 0.00036 0.00006 0.00379
Pb7 0.00061 0.00079 0.00305

O18 moved by -0.00450 0.00458 0.01356; energy -448.148686
O1 0.00164 0.00046 0.00326
O2 0.00190 -0.00348 -0.00376
O3 -0.00047 0.00250 0.00094
O4 0.00042 -0.00019 0.00316
O5 0.00061 -0.00057 0.00250
O6 0.00014 -0.00077 0.00203
O7 -0.00783 0.00322 -0.00228
O8 -0.00382 0.00092 0.00354
O9 0.00087 0.00087 -0.00162
O10 0.00535 0.00108 -0.00487
O11 -0.00371 -0.00064 0.00372
O12 -0.00239 0.00236 -0.00205
O13 0.00123 0.00015 -0.00412
O14 0.00281 -0.00067 0.00400
O15 -0.00082 -0.00128 0.00360
O16 0.00143 0.00244 -0.00805
O17 0.00408 0.00072 0.01577
O18 0.07478 0.00322 -0.06135
O19 0.00174 -0.00128 0.00073
O20 0.00045 -0.00137 0.00096
O21 0.00899 -0.00335 0.00575
O22 0.00284 0.00244 -0.00173
O23 0.00068 0.00078 0.00452
O24 -0.00044 0.00037 0.00293
O25 -0.00076 -0.00115 0.00092
O26 -0.00101 -0.00126 0.00144
O27 -0.02441 -0.00278 -0.00347
O28 0.00042 -0.00004 0.00187
O29 0.00026 0.00034 -0.00159
O30 -0.00116 0.00039 0.00107
O31 -0.00040 0.00050 0.00330
O32 0.00004 0.00274 -0.00382
O33 -0.00004 0.00015 0.00540
O34 0.00009 -0.00058 0.00408
O35 -0.00033 0.00036 -0.00202
O36 -0.02342 0.00383 0.00935
Mn1 -0.00314 -0.00153 0.01294
Sr1 0.00107 -0.00250 0.00277
Sr2 0.00083 -0.00186 -0.00004
Mo1 -0.00092 -0.00120 0.00646
Mo2 -0.00330 0.00177 -0.00247
Mo3 -0.02161 0.00356 0.03390
Mo4 -0.00811 0.00215 -0.00473
Mo5 0.00162 0.00270 -0.00519
Mo6 -0.01118 0.00325 0.01750
Mo7 -0.00071 -0.00341 -0.00389
Mo8 -0.00116 -0.00065 0.00666
Mo9 0.00181 0.00016 -0.01241
Mo10 0.00278 -0.00246 -0.00349
Mo11 0.00461 0.00231 -0.00423
Mo12 -0.00067 0.00039 -0.00636
Eu1 0.00190 0.00155 0.00322
Eu2 0.00025 0.00119 -0.00007
Pb1 -0.00014 -0.00184 -0.00453
Pb2 0.00073 0.00103 -0.00287
Pb3 -0.00066 -0.00990 -0.00789
Pb4 -0.00026 0.00454 -0.00040
Pb5 -0.00329 -0.01127 -0.00064
Pb6 0.00000 0.00268 -0.00366
Pb7 -0.00021 -0.00115 -0.00479

O19 moved by -0.01500 -0.00001 0.00000; energy -448.148684
O1 0.00059 -0.00018 -0.00017
O2 -0.00374 0.00109 -0.00386
O3 -0.00547 -0.00569 -0.00084
O4 0.00061 -0.00076 0.00184
O5 -0.01871 0.01575 0.00228
O6 -0.00012 -0.00067 0.00183
O7 -0.00050 -0.00029 -0.00092
O8 -0.00339 0.00106 -0.00007
O9 0.00039 0.00000 0.00013
O10 0.00013 0.00070 -0.00224
O11 -0.00321 0.00154 -0.00128
O12 -0.00241 -0.00123 -0.00022
O13 0.00048 0.00025 -0.00059
O14 0.00552 0.00244 0.00101
O15 -0.00072 -0.00458 -0.00217
O16 -0.00039 -0.00090 -0.00115
O17 0.00087 0.00065 -0.00261
O18 -0.00071 -0.00006 0.00032
O19 0.07510 -0.00072 -0.01181
O20 0.00132 -0.00002 0.00044
O21 0.00241 0.00152 -0.00519
O22 0.00239 -0.00113 -0.00153
O23 0.00260 0.00004 0.00170
O24 0.00227 -0.00017 0.00144
O25 -0.00565 -0.00059 -0.00069
O26 -0.00501 0.00006 0.00194
O27 0.00044 -0.00208 0.00291
O28 -0.01190 -0.02025 0.00168
O29 0.00077 0.00248 0.00244
O30 -0.00657 0.01227 0.00006
O31 0.00006 -0.00049 -0.00016
O32 0.00225 0.00053 -0.00153
O33 -0.00344 0.00307 0.00052
O34 -0.00349 -0.00275 0.00099
O35 0.00024 -0.00040 -0.00099
O36 0.00061 -0.00088 -0.00136
Mn1 0.00033 0.00113 0.00011
Sr1 0.00008 -0.00043 0.00072
Sr2 -0.00049 -0.00063 -0.00081
Mo1 0.00191 0.00158 0.00106
Mo2 -0.00330 0.00253 -0.00094
Mo3 0.00221 -0.00376 0.00188
Mo4 -0.00334 0.00284 0.00060
Mo5 -0.01635 0.00445 -0.00306
Mo6 -0.00253 -0.00016 0.00310
Mo7 -0.03291 -0.01018 0.00115
Mo8 -0.00288 0.00129 0.00174
Mo9 0.00087 0.00044 0.00253
Mo10 0.01173 -0.00210 -0.00058
Mo11 0.00538 0.00259 -0.00053
Mo12 0.01367 0.00023 0.00076
Eu1 -0.00042 -0.00014 0.00003
Eu2 -0.01080 0.00002 0.00217
Pb1 0.00052 -0.00200 -0.00302
Pb2 0.00486 0.00177 -0.01031
Pb3 0.00033 -0.00041 0.00202
Pb4 0.00651 0.00103 0.00853
Pb5 -0.00093 -0.00057 0.00171
Pb6 0.00251 0.00131 0.00872
Pb7 -0.00062 -0.00049 0.00020

O19 moved by 0.01500 0.00001 0.00000; energy -448.148720
O1 -0.00065 -0.00061 0.00033
O2 0.00522 -0.00035 0.00346
O3 0.00439 0.00885 -0.00153
O4 -0.00006 -0.00115 -0.00073
O5 0.02082 -0.01504 -0.00175
O6 0.00119 -0.00056 0.00001
O7 0.00045 -0.00116 -0.00056
O8 0.00213 -0.00096 -0.00060
O9 0.00063 -0.00014 -0.00013
O10 -0.00030 -0.00019 0.00012
O11 0.00278 -0.00003 0.00011
O12 0.00357 0.00151 -0.00044
O13 -0.00031 0.00035 -0.00002
O14 -0.00636 -0.00283 -0.00148
O15 0.00037 0.00053 0.00327
O16 -0.00036 -0.00084 -0.00029
O17 -0.00143 -0.00477 0.00338
O18 -0.00114 -0.00022 0.00156
O19 -0.07233 0.00036 0.00998
O20 -0.00244 -0.00024 -0.00079
O21 -0.00194 -0.00130 0.00137
O22 -0.00244 0.00122 0.00108
O23 -0.00321 0.00045 -0.00035
O24 -0.00326 0.00100 -0.00185
O25 0.00487 -0.00108 -0.00025
O26 0.00566 0.00108 -0.00338
O27 -0.00137 0.00262 -0.00172
O28 0.01280 0.02020 -0.00145
O29 0.00135 -0.00250 -0.00256
O30 0.00417 -0.01175 -0.00011
O31 0.00084 -0.00055 0.00073
O32 -0.00181 0.00083 0.00110
O33 0.00384 -0.00303 0.00055
O34 0.00464 0.00208 -0.00156
O35 0.00102 0.00008 0.00075
O36 0.00070 -0.00057 -0.00076
Mn1 0.00025 0.00125 -0.00208
Sr1 -0.00028 -0.00064 0.00160
Sr2 0.00049 -0.00034 0.00193
Mo1 -0.00325 0.00105 0.00071
Mo2 0.00024 0.00248 0.00034
Mo3 -0.00091 -0.00041 0.00020
Mo4 0.00332 0.00363 0.00105
Mo5 0.01695 -0.00449 0.00170
Mo6 0.00265 -0.00029 -0.00032
Mo7 0.03469 0.00562 -0.00033
Mo8 0.00003 0.00067 -0.00016
Mo9 -0.00429 -0.00007 -0.00114
Mo10 -0.00924 0.00242 0.00038
Mo11 -0.00216 0.00159 -0.00150
Mo12 -0.01657 -0.00262 0.00063
Eu1 -0.00024 -0.00007 0.00085
Eu2 0.01006 0.00019 -0.00181
Pb1 -0.00091 -0.00017 0.00268
Pb2 -0.00410 -0.00117 0.01163
Pb3 -0.00124 0.00059 -0.00141
Pb4 -0.00573 -0.00146 -0.00852
Pb5 -0.00039 -0.00065 -0.00131
Pb6 -0.00240 0.00147 -0.00866
Pb7 0.00095 0.00011 -0.00200

O19 moved by 0.00001 0.01500 0.00000; energy -448.146705
O1 0.00002 0.00103 0.00108
O2 0.00123 -0.00047 0.00018
O3 0.00807 0.00706 -0.00293
O4 0.00110 0.00046 0.00141
O5 -0.01567 0.00691 0.00426
O6 0.00021 -0.00094 0.00128
O7 -0.00015 0.00008 -0.00135
O8 -0.00101 0.01227 -0.00009
O9 0.00043 -0.00019 0.00183
O10 0.00009 -0.00003 -0.00407
O11 0.00216 0.00001 -0.00652
O12 -0.00055 0.00043 0.00240
O13 -0.00065 0.00392 0.00004
O14 0.00181 0.11142 -0.00278
O15 -0.00007 -0.00291 0.00066
O16 0.00086 -0.00022 -0.00056
O17 -0.00053 -0.00226 -0.00050
O18 -0.00108 0.00021 -0.00032
O19 0.00046 -0.33929 -0.00224
O20 -0.00076 -0.00197 0.00013
O21 -0.00202 0.00367 -0.01572
O22 0.00430 0.00727 0.01067
O23 -0.00154 0.00621 -0.01308
O24 0.00139 0.00306 0.01457
O25 -0.00040 -0.01334 -0.00024
O26 0.00057 0.00073 -0.00161
O27 0.00027 -0.00082 0.00037
O28 0.02264 0.02262 -0.00433
O29 -0.00051 0.00002 0.00028
O30 -0.01274 0.01131 0.00178
O31 0.00050 -0.00034 0.00064
O32 0.00072 -0.00246 0.00081
O33 0.00100 0.00049 -0.00248
O34 -0.00081 -0.00100 0.00722
O35 0.00035 -0.00046 0.00396
O36 0.00076 -0.00054 -0.00268
Mn1 -0.00005 0.00082 -0.00078
Sr1 0.00023 -0.00006 0.00089
Sr2 0.00056 -0.00615 0.00186
Mo1 -0.00058 0.00079 -0.00110
Mo2 -0.00073 0.00357 -0.00740
Mo3 0.00073 -0.00135 0.00403
Mo4 -0.00144 0.00310 0.00689
Mo5 -0.00979 0.07446 0.00253
Mo6 -0.00172 -0.00026 0.00920
Mo7 0.00590 0.07397 0.00162
Mo8 -0.00066 0.00024 -0.00729
Mo9 -0.00101 -0.00075 0.00213
Mo10 0.00328 -0.00090 0.00057
Mo11 0.00149 0.00285 -0.00546
Mo12 -0.00569 0.00226 0.00013
Eu1 0.00009 -0.00043 0.00039
Eu2 0.00117 0.01018 -0.00123
Pb1 -0.00008 -0.00686 -0.00207
Pb2 -0.00151 0.00695 0.00138
Pb3 -0.00029 -0.00624 0.00200
Pb4 -0.00224 0.00789 -0.00108
Pb5 -0.00117 -0.00031 -0.00024
Pb6 0.00291 0.01154 0.00327
Pb7 0.00016 -0.00724 -0.00234

O19 moved by -0.00001 -0.01500 0.00000; energy -448.146698
O1 -0.00005 -0.00187 -0.00095
O2 0.00013 0.00128 -0.00082
O3 -0.00950 -0.00427 0.00059
O4 -0.00056 -0.00243 -0.00031
O5 0.01825 -0.00567 -0.00376
O6 0.00088 -0.00024 0.00056
O7 0.00011 -0.00153 -0.00011
O8 -0.00029 -0.01206 -0.00059
O9 0.00060 0.00004 -0.00192
O10 -0.00028 0.00054 0.00196
O11 -0.00266 0.00159 0.00552
O12 0.00166 -0.00031 -0.00299
O13 0.00077 -0.00324 -0.00059
O14 -0.00245 -0.11284 0.00237
O15 -0.00026 -0.00099 0.00055
O16 -0.00156 -0.00154 -0.00086
O17 -0.00008 -0.00200 0.00139
O18 -0.00074 -0.00048 0.00224
O19 -0.00096 0.34188 0.00112
O20 -0.00033 0.00175 -0.00048
O21 0.00246 -0.00326 0.01227
O22 -0.00429 -0.00722 -0.01086
O23 0.00093 -0.00582 0.01409
O24 -0.00246 -0.00207 -0.01539
O25 -0.00022 0.01144 -0.00066
O26 -0.00002 0.00036 0.00043
O27 -0.00128 0.00150 0.00073
O28 -0.02267 -0.02255 0.00466
O29 0.00259 -0.00018 -0.00050
O30 0.01030 -0.01121 -0.00178
O31 0.00040 -0.00071 -0.00011
O32 -0.00020 0.00374 -0.00126
O33 -0.00053 -0.00062 0.00345
O34 0.00201 0.00047 -0.00801
O35 0.00092 0.00013 -0.00408
O36 0.00054 -0.00094 0.00062
Mn1 0.00064 0.00155 -0.00125
Sr1 -0.00042 -0.00100 0.00147
Sr2 -0.00048 0.00519 -0.00089
Mo1 -0.00082 0.00197 0.00293
Mo2 -0.00232 0.00137 0.00698
Mo3 0.00056 -0.00300 -0.00195
Mo4 0.00152 0.00344 -0.00521
Mo5 0.01231 -0.08900 -0.00405
Mo6 0.00196 -0.00025 -0.00658
Mo7 -0.00282 -0.06593 -0.00059
Mo8 -0.00211 0.00179 0.00863
Mo9 -0.00245 0.00133 -0.00079
Mo10 -0.00078 0.00150 -0.00077
Mo11 0.00164 0.00121 0.00343
Mo12 0.00284 -0.00477 0.00130
Eu1 -0.00076 0.00022 0.00045
Eu2 -0.00151 -0.00999 0.00127
Pb1 -0.00039 0.00475 0.00191
Pb2 0.00251 -0.00642 -0.00047
Pb3 -0.00070 0.00648 -0.00154
Pb4 0.00334 -0.00834 0.00147
Pb5 -0.00017 -0.00092 0.00067
Pb6 -0.00311 -0.00878 -0.00374
Pb7 0.00030 0.00688 0.00073

O19 moved by 0.00450 -0.00458 -0.01356; energy -448.148530
O1 -0.00071 -0.00150 -0.00200
O2 0.00056 0.00156 -0.00486
O3 -0.00155 0.00241 0.00214
O4 0.00002 -0.00049 -0.00092
O5 0.01365 -0.00725 0.00129
O6 0.00076 -0.00143 -0.00029
O7 0.00004 -0.00107 -0.00153
O8 0.00020 -0.00416 0.00090
O9 0.00068 -0.00049 -0.00356
O10 0.00013 0.00060 -0.00335
O11 -0.00098 0.00341 0.00232
O12 0.00046 -0.00213 -0.00132
O13 0.00047 -0.00034 -0.00215
O14 -0.00207 -0.03565 0.01524
O15 -0.00042 -0.00324 -0.00158
O16 -0.00083 -0.00128 -0.00205
O17 0.00017 -0.00067 -0.00155
O18 -0.00134 0.00021 -0.00015
O19 -0.03059 0.10577 0.06206
O20 -0.00080 0.00003 -0.00212
O21 -0.00238 0.00850 -0.00307
O22 -0.00425 -0.01163 -0.00741
O23 -0.00120 0.00880 0.00242
O24 -0.00225 -0.01012 -0.01099
O25 0.00146 0.00291 0.00509
O26 0.00281 0.00175 -0.00686
O27 -0.00110 0.00319 -0.00295
O28 -0.00063 0.00238 0.00507
O29 0.00198 -0.00294 -0.00374
O30 0.00561 -0.00915 0.00288
O31 0.00091 -0.00044 -0.00109
O32 -0.00057 0.00100 -0.00287
O33 -0.00145 0.00306 0.00213
O34 0.00006 -0.00326 -0.00098
O35 0.00032 -0.00049 -0.00453
O36 0.00053 -0.00019 -0.00397
Mn1 0.00019 0.00127 0.00139
Sr1 -0.00013 -0.00064 0.00354
Sr2 -0.00109 0.00128 0.00003
Mo1 -0.00252 0.00345 0.00540
Mo2 -0.00243 0.00392 0.00925
Mo3 -0.00023 -0.00498 0.00392
Mo4 -0.00017 0.00292 0.00273
Mo5 0.00770 -0.03099 -0.03572
Mo6 0.00196 -0.00094 0.00658
Mo7 0.01107 -0.01872 -0.03024
Mo8 -0.00089 0.00217 0.00955
Mo9 -0.00184 -0.00370 0.00419
Mo10 -0.00348 0.00156 -0.00482
Mo11 0.00217 0.00452 0.00327
Mo12 -0.00557 -0.00299 -0.00548
Eu1 -0.00017 0.00000 0.00306
Eu2 0.00781 -0.00273 -0.00755
Pb1 -0.00115 0.00097 -0.00005
Pb2 -0.00522 -0.00267 0.00758
Pb3 0.00122 0.00207 -0.00143
Pb4 0.00820 -0.00258 0.00153
Pb5 -0.00057 -0.00065 0.00412
Pb6 0.00559 -0.00227 -0.00456
Pb7 0.00186 0.00204 -0.00199

O19 moved by -0.00450 0.00458 0.01356; energy -448.148495
O1 0.00065 0.00066 0.00213
O2 0.00083 -0.00081 0.00440
O3 0.00015 0.00040 -0.00451
O4 0.00052 -0.00142 0.00205
O5 -0.01166 0.00831 -0.00064
O6 0.00033 0.00019 0.00214
O7 -0.00009 -0.00037 0.00005
O8 -0.00146 0.00427 -0.00156
O9 0.00034 0.00034 0.00353
O10 -0.00031 -0.00010 0.00124
O11 0.00053 -0.00189 -0.00348
O12 0.00067 0.00239 0.00066
O13 -0.00031 0.00096 0.00157
O14 0.00138 0.03499 -0.01571
O15 0.00008 -0.00073 0.00273
O16 0.00009 -0.00046 0.00062
O17 -0.00074 -0.00352 0.00239
O18 -0.00050 -0.00048 0.00205
O19 0.03377 -0.10549 -0.06426
O20 -0.00031 -0.00026 0.00177
O21 0.00290 -0.00838 -0.00071
O22 0.00435 0.01205 0.00723
O23 0.00057 -0.00821 -0.00108
O24 0.00116 0.01048 0.01017
O25 -0.00218 -0.00463 -0.00606
O26 -0.00213 -0.00061 0.00542
O27 0.00016 -0.00266 0.00416
O28 0.00167 -0.00200 -0.00488
O29 0.00013 0.00292 0.00363
O30 -0.00801 0.00946 -0.00304
O31 0.00000 -0.00060 0.00165
O32 0.00107 0.00035 0.00244
O33 0.00185 -0.00304 -0.00107
O34 0.00110 0.00259 0.00037
O35 0.00095 0.00017 0.00432
O36 0.00079 -0.00126 0.00187
Mn1 0.00039 0.00110 -0.00338
Sr1 -0.00007 -0.00043 -0.00121
Sr2 0.00113 -0.00228 0.00109
Mo1 0.00121 -0.00080 -0.00362
Mo2 -0.00063 0.00108 -0.00967
Mo3 0.00155 0.00077 -0.00186
Mo4 0.00019 0.00356 -0.00106
Mo5 -0.00718 0.02945 0.03469
Mo6 -0.00186 0.00049 -0.00385
Mo7 -0.00906 0.01532 0.03087
Mo8 -0.00195 -0.00022 -0.00813
Mo9 -0.00160 0.00410 -0.00282
Mo10 0.00602 -0.00120 0.00462
Mo11 0.00100 -0.00036 -0.00531
Mo12 0.00267 0.00061 0.00691
Eu1 -0.00048 -0.00020 -0.00218
Eu2 -0.00905 0.00295 0.00832
Pb1 0.00074 -0.00309 -0.00032
Pb2 0.00593 0.00321 -0.00631
Pb3 -0.00219 -0.00190 0.00203
Pb4 -0.00750 0.00217 -0.00142
Pb5 -0.00075 -0.00057 -0.00372
Pb6 -0.00538 0.00497 0.00447
Pb7 -0.00147 -0.00239 0.00020

O20 moved by -0.01500 -0.00001 0.00000; energy -448.148583
O1 0.01136 -0.00462 0.00099
O2 0.00054 -0.00008 -0.00107
O3 0.00015 -0.00358 -0.00549
O4 0.00133 -0.00818 0.00011
O5 0.00184 0.00541 -0.00375
O6 -0.00128 0.00831 -0.00003
O7 0.00193 -0.00043 -0.00002
O8 -0.00146 -0.00043 -0.00026
O9 0.00514 -0.00103 -0.00331
O10 0.00367 0.00031 -0.00252
O11 -0.00045 0.00067 -0.00203
O12 0.00015 0.00034 -0.00257
O13 -0.00361 0.00115 0.00315
O14 0.00063 0.00001 -0.00022
O15 -0.01532 -0.01330 0.00101
O16 -0.00111 -0.00117 -0.00189
O17 -0.01444 0.01182 -0.00067
O18 -0.00174 0.00022 -0.00056
O19 0.00302 -0.00006 -0.00037
O20 0.08997 0.00427 0.00223
O21 0.00030 -0.00003 -0.00137
O22 0.00002 0.00040 -0.00030
O23 0.00066 0.00210 0.00593
O24 -0.00059 -0.00624 0.00884
O25 -0.00568 -0.00112 -0.00147
O26 -0.01125 -0.00083 -0.00065
O27 -0.00011 -0.00010 0.00061
O28 0.00030 0.00024 0.00040
O29 0.00200 0.00042 -0.00049
O30 -0.00160 -0.00007 0.00029
O31 -0.00155 -0.00102 0.00030
O32 -0.00036 0.00086 -0.00087
O33 -0.00332 -0.00106 0.00074
O34 -0.00304 0.00048 0.00062
O35 -0.00138 0.00101 -0.00075
O36 -0.00070 -0.00235 -0.00078
Mn1 0.00612 0.00171 0.00587
Sr1 -0.00078 -0.00025 0.00000
Sr2 -0.00027 -0.00049 0.00027
Mo1 -0.00168 -0.00014 0.00333
Mo2 -0.03791 -0.00419 -0.00314
Mo3 -0.00059 -0.00123 0.00277
Mo4 -0.03272 0.01086 -0.00151
Mo5 -0.00363 -0.00084 -0.00296
Mo6 0.00177 0.00119 0.00107
Mo7 -0.00298 -0.00176 -0.00108
Mo8 0.00000 -0.00142 0.00067
Mo9 0.00708 0.00589 -0.00085
Mo10 0.00515 0.00215 0.00102
Mo11 0.01410 -0.00035 -0.00305
Mo12 0.00222 -0.00246 0.00193
Eu1 -0.00958 -0.00070 0.00593
Eu2 -0.00014 0.00012 0.00024
Pb1 -0.00124 -0.00110 0.00087
Pb2 -0.01227 -0.00006 -0.00065
Pb3 0.00011 0.00007 0.00141
Pb4 0.00059 -0.00025 0.00162
Pb5 0.00103 -0.00048 0.00298
Pb6 0.00865 0.00077 -0.00780
Pb7 0.00295 0.00060 -0.00277

O20 moved by 0.01500 0.00001 0.00000; energy -448.148559
O1 -0.01129 0.00383 -0.00082
O2 0.00090 0.00086 0.00059
O3 -0.00152 0.00646 0.00319
O4 -0.00082 0.00648 0.00099
O5 0.00001 -0.00435 0.00435
O6 0.00231 -0.00979 0.00187
O7 -0.00200 -0.00104 -0.00146
O8 0.00020 0.00050 -0.00042
O9 -0.00413 0.00101 0.00343
O10 -0.00383 0.00016 0.00048
O11 0.00001 0.00087 0.00092
O12 0.00101 -0.00011 0.00199
O13 0.00380 -0.00055 -0.00375
O14 -0.00135 -0.00062 -0.00027
O15 0.01459 0.00888 0.00004
O16 0.00041 -0.00059 0.00044
O17 0.01339 -0.01550 0.00140
O18 -0.00008 -0.00049 0.00246
O19 -0.00074 -0.00049 -0.00093
O20 -0.09245 -0.00457 -0.00289
O21 0.00020 0.00022 -0.00231
O22 -0.00004 -0.00026 -0.00007
O23 -0.00127 -0.00153 -0.00474
O24 -0.00034 0.00711 -0.00959
O25 0.00496 -0.00056 0.00060
O26 0.01216 0.00197 -0.00065
O27 -0.00087 0.00070 0.00056
O28 0.00054 -0.00011 -0.00017
O29 0.00008 -0.00048 0.00035
O30 -0.00066 0.00027 -0.00037
O31 0.00247 -0.00001 0.00025
O32 0.00084 0.00050 0.00044
O33 0.00373 0.00110 0.00034
O34 0.00418 -0.00117 -0.00122
O35 0.00263 -0.00135 0.00050
O36 0.00200 0.00090 -0.00133
Mn1 -0.00552 0.00067 -0.00775
Sr1 0.00063 -0.00085 0.00233
Sr2 0.00032 -0.00046 0.00082
Mo1 0.00031 0.00283 -0.00162
Mo2 0.03513 0.00952 0.00272
Mo3 0.00187 -0.00301 -0.00075
Mo4 0.03308 -0.00499 0.00330
Mo5 0.00424 0.00057 0.00170
Mo6 -0.00161 -0.00168 0.00163
Mo7 0.00478 -0.00200 0.00200
Mo8 -0.00283 0.00342 0.00084
Mo9 -0.01047 -0.00556 0.00219
Mo10 -0.00268 -0.00182 -0.00125
Mo11 -0.01085 0.00459 0.00101
Mo12 -0.00505 0.00011 -0.00056
Eu1 0.00938 0.00054 -0.00576
Eu2 0.00006 0.00003 -0.00060
Pb1 0.00085 -0.00105 -0.00117
Pb2 0.01367 0.00066 0.00273
Pb3 -0.00110 0.00015 -0.00085
Pb4 0.00011 -0.00022 -0.00161
Pb5 -0.00243 -0.00078 -0.00256
Pb6 -0.00834 0.00198 0.00788
Pb7 -0.00263 -0.00097 0.00105

O20 moved by 0.00001 0.01500 0.00000; energy -448.146955
O1 0.00351 0.09222 -0.00209
O2 0.00014 0.00767 -0.00119
O3 0.00058 0.00142 -0.00108
O4 0.01060 0.01366 0.00614
O5 -0.00037 -0.00054 0.00215
O6 -0.01117 0.00886 -0.00337
O7 0.00021 -0.00942 -0.00248
O8 -0.00014 -0.00014 -0.00024
O9 -0.00175 0.01545 0.02052
O10 0.00080 0.00965 -0.02129
O11 -0.00024 0.00068 -0.00493
O12 0.00241 0.00048 0.00837
O13 0.00065 -0.00089 -0.00088
O14 -0.00071 0.00065 -0.00047
O15 0.00931 -0.00348 0.00198
O16 0.00297 -0.00237 -0.00036
O17 -0.01251 0.00019 -0.00544
O18 -0.00233 0.00025 -0.00105
O19 0.00103 -0.00212 -0.00024
O20 -0.00256 -0.30597 0.00385
O21 0.00047 0.00008 -0.00515
O22 0.00013 -0.00003 0.00272
O23 -0.00405 0.00521 0.02390
O24 0.00723 0.01464 -0.02523
O25 0.00009 -0.00061 0.00065
O26 0.00140 -0.00329 -0.00124
O27 0.00086 0.00082 -0.00030
O28 0.00145 -0.00001 -0.00038
O29 -0.00221 0.00104 0.00195
O30 -0.00188 0.00072 0.00158
O31 0.00114 0.00330 0.00006
O32 0.00051 0.00151 0.00052
O33 0.00135 0.00106 0.00376
O34 0.00035 -0.00167 -0.00444
O35 0.00115 -0.00045 0.00258
O36 0.00113 -0.00007 -0.00301
Mn1 0.00159 0.00840 0.00105
Sr1 0.00125 -0.00762 0.00113
Sr2 0.00021 0.00030 0.00038
Mo1 -0.00162 0.00290 -0.00770
Mo2 0.00320 0.07076 0.00486
Mo3 0.00116 -0.00133 0.01407
Mo4 -0.00716 0.07154 -0.00596
Mo5 0.00309 0.00054 0.00661
Mo6 -0.00012 -0.00065 0.00412
Mo7 -0.00099 -0.00232 -0.01043
Mo8 -0.00134 0.00191 -0.00114
Mo9 -0.00338 -0.00161 0.00020
Mo10 0.00137 -0.00114 -0.00222
Mo11 0.00385 0.00357 0.00042
Mo12 -0.00366 -0.00041 0.00289
Eu1 -0.00070 0.00969 0.00280
Eu2 0.00000 -0.00088 -0.00080
Pb1 0.00003 -0.01051 -0.00078
Pb2 -0.00307 0.01077 -0.00239
Pb3 -0.00092 0.00204 0.00001
Pb4 -0.00008 -0.00169 -0.00066
Pb5 -0.00230 -0.00567 -0.00056
Pb6 0.00114 0.01027 -0.00095
Pb7 -0.00110 -0.00744 -0.00089

O20 moved by -0.00001 -0.01500 0.00000; energy -448.146941
O1 -0.00359 -0.09425 0.00201
O2 0.00123 -0.00673 0.00066
O3 -0.00179 0.00124 -0.00134
O4 -0.00969 -0.01536 -0.00482
O5 0.00225 0.00187 -0.00170
O6 0.01251 -0.01010 0.00522
O7 -0.00017 0.00770 0.00102
O8 -0.00113 0.00017 -0.00042
O9 0.00280 -0.01556 -0.02160
O10 -0.00077 -0.00902 0.01824
O11 -0.00020 0.00087 0.00354
O12 -0.00124 -0.00027 -0.00900
O13 -0.00062 0.00152 0.00045
O14 0.00001 -0.00124 -0.00001
O15 -0.00962 -0.00024 -0.00081
O16 -0.00374 0.00063 -0.00107
O17 0.01187 -0.00442 0.00587
O18 0.00040 -0.00052 0.00287
O19 0.00125 0.00159 -0.00110
O20 0.00607 0.30930 -0.00345
O21 0.00005 0.00010 0.00151
O22 -0.00015 0.00017 -0.00302
O23 0.00338 -0.00499 -0.02123
O24 -0.00840 -0.01385 0.02546
O25 -0.00085 -0.00110 -0.00177
O26 -0.00104 0.00437 -0.00005
O27 -0.00173 -0.00024 0.00146
O28 -0.00060 0.00017 0.00059
O29 0.00434 -0.00110 -0.00212
O30 -0.00046 -0.00054 -0.00160
O31 -0.00022 -0.00439 0.00048
O32 -0.00003 -0.00014 -0.00096
O33 -0.00103 -0.00121 -0.00266
O34 0.00075 0.00117 0.00382
O35 0.00008 0.00020 -0.00281
O36 0.00020 -0.00147 0.00095
Mn1 -0.00115 -0.00593 -0.00327
Sr1 -0.00150 0.00652 0.00115
Sr2 -0.00018 -0.00124 0.00070
Mo1 0.00034 -0.00025 0.00972
Mo2 -0.00906 -0.07836 -0.00576
Mo3 0.00002 -0.00280 -0.01164
Mo4 0.00477 -0.05510 0.00707
Mo5 -0.00261 -0.00093 -0.00801
Mo6 0.00033 0.00024 -0.00149
Mo7 0.00259 -0.00141 0.01086
Mo8 -0.00145 -0.00001 0.00256
Mo9 0.00000 0.00223 0.00118
Mo10 0.00118 0.00172 0.00210
Mo11 -0.00065 0.00039 -0.00243
Mo12 0.00091 -0.00212 -0.00133
Eu1 0.00021 -0.00979 -0.00237
Eu2 -0.00008 0.00101 0.00051
Pb1 -0.00058 0.00821 0.00042
Pb2 0.00434 -0.01017 0.00460
Pb3 -0.00004 -0.00177 0.00058
Pb4 0.00078 0.00119 0.00076
Pb5 0.00105 0.00445 0.00087
Pb6 -0.00098 -0.00748 0.00147
Pb7 0.00168 0.00698 -0.00087

O20 moved by 0.00450 -0.00458 -0.01356; energy -448.148440
O1 -0.00416 -0.02783 0.00796
O2 -0.00015 -0.00259 -0.00203
O3 -0.00041 -0.00188 -0.00450
O4 -0.00156 -0.00286 0.00289
O5 0.00153 0.00397 -0.00336
O6 0.00542 -0.00637 0.00652
O7 -0.00198 0.00386 -0.00396
O8 -0.00039 -0.00047 -0.00140
O9 -0.00107 -0.02465 -0.01725
O10 -0.00342 0.00791 0.00154
O11 -0.00017 0.00145 -0.00285
O12 -0.00072 -0.00057 -0.00790
O13 0.00490 -0.00063 -0.00666
O14 -0.00066 0.00015 -0.00142
O15 -0.00310 -0.00105 0.00395
O16 -0.00254 -0.00046 -0.00210
O17 0.00344 -0.00415 0.00613
O18 -0.00085 0.00023 0.00046
O19 0.00118 -0.00006 -0.00255
O20 -0.02509 0.08917 0.08214
O21 0.00039 0.00033 -0.00416
O22 0.00001 -0.00045 -0.00488
O23 0.00261 -0.01009 -0.00817
O24 0.00186 0.01428 -0.00169
O25 -0.00126 -0.00170 -0.00616
O26 0.00349 0.00169 0.00706
O27 -0.00047 0.00079 -0.00052
O28 0.00065 0.00056 -0.00099
O29 0.00299 -0.00144 -0.00263
O30 -0.00128 -0.00078 -0.00197
O31 0.00077 -0.00172 0.00299
O32 0.00056 0.00027 -0.00185
O33 0.00060 -0.00257 0.00269
O34 0.00068 0.00292 0.00315
O35 0.00264 -0.00180 0.00007
O36 0.00260 0.00066 0.00102
Mn1 0.00560 -0.00133 -0.00046
Sr1 -0.00234 0.00243 0.00093
Sr2 -0.00019 -0.00094 0.00365
Mo1 0.00130 0.00241 0.01322
Mo2 0.00708 -0.00993 -0.02442
Mo3 0.00209 -0.00512 0.00434
Mo4 0.01156 -0.02158 -0.02979
Mo5 -0.00147 -0.00121 0.00295
Mo6 -0.00116 -0.00247 0.00399
Mo7 0.00067 -0.00089 0.00841
Mo8 -0.00266 0.00449 0.00460
Mo9 -0.00336 0.00003 -0.00647
Mo10 0.00229 0.00493 0.00357
Mo11 -0.00112 0.00216 -0.00763
Mo12 0.00013 -0.00442 0.00396
Eu1 0.00475 -0.00382 -0.01176
Eu2 0.00002 0.00055 0.00307
Pb1 0.00056 0.00166 -0.00329
Pb2 -0.00325 -0.00272 -0.01430
Pb3 -0.00023 -0.00082 0.00368
Pb4 0.00068 0.00051 0.00360
Pb5 0.00169 0.00129 -0.00069
Pb6 -0.00820 -0.00045 0.00248
Pb7 -0.00151 0.00108 -0.00325

O20 moved by -0.00450 0.00458 0.01356; energy -448.148447
O1 0.00417 0.02702 -0.00797
O2 0.00155 0.00338 0.00153
O3 -0.00092 0.00466 0.00213
O4 0.00208 0.00089 -0.00180
O5 0.00031 -0.00284 0.00390
O6 -0.00440 0.00512 -0.00466
O7 0.00191 -0.00532 0.00244
O8 -0.00088 0.00054 0.00071
O9 0.00200 0.02397 0.01687
O10 0.00326 -0.00725 -0.00375
O11 -0.00028 0.00010 0.00167
O12 0.00187 0.00080 0.00727
O13 -0.00466 0.00121 0.00598
O14 -0.00005 -0.00072 0.00092
O15 0.00293 -0.00287 -0.00279
O16 0.00180 -0.00130 0.00067
O17 -0.00401 -0.00002 -0.00539
O18 -0.00099 -0.00049 0.00144
O19 0.00112 -0.00052 0.00123
O20 0.02239 -0.08938 -0.08131
O21 0.00011 -0.00014 0.00046
O22 -0.00002 0.00058 0.00451
O23 -0.00338 0.01115 0.00990
O24 -0.00280 -0.01348 0.00083
O25 0.00051 0.00002 0.00529
O26 -0.00289 -0.00056 -0.00843
O27 -0.00048 -0.00019 0.00168
O28 0.00020 -0.00042 0.00121
O29 -0.00089 0.00136 0.00248
O30 -0.00100 0.00098 0.00190
O31 0.00014 0.00068 -0.00244
O32 -0.00007 0.00108 0.00142
O33 -0.00020 0.00262 -0.00164
O34 0.00045 -0.00363 -0.00383
O35 -0.00134 0.00145 -0.00023
O36 -0.00126 -0.00209 -0.00309
Mn1 -0.00499 0.00373 -0.00161
Sr1 0.00216 -0.00350 0.00135
Sr2 0.00023 -0.00002 -0.00254
Mo1 -0.00264 0.00025 -0.01136
Mo2 -0.01036 0.01431 0.02442
Mo3 -0.00079 0.00086 -0.00219
Mo4 -0.01148 0.02833 0.03115
Mo5 0.00204 0.00092 -0.00418
Mo6 0.00130 0.00196 -0.00128
Mo7 0.00105 -0.00284 -0.00765
Mo8 -0.00019 -0.00245 -0.00313
Mo9 -0.00006 0.00037 0.00782
Mo10 0.00023 -0.00457 -0.00376
Mo11 0.00426 0.00199 0.00562
Mo12 -0.00293 0.00206 -0.00253
Eu1 -0.00428 0.00377 0.01125
Eu2 -0.00010 -0.00039 -0.00340
Pb1 -0.00097 -0.00386 0.00305
Pb2 0.00448 0.00334 0.01619
Pb3 -0.00075 0.00104 -0.00310
Pb4 0.00003 -0.00097 -0.00355
Pb5 -0.00305 -0.00253 0.00100
Pb6 0.00861 0.00330 -0.00228
Pb7 0.00188 -0.00153 0.00157

O21 moved by -0.01500 -0.00001 0.00000; energy -448.148770
O1 -0.00004 -0.00007 -0.00001
O2 -0.00197 0.00324 -0.00378
O3 -0.00021 0.00044 0.00178
O4 -0.00045 -0.00076 0.00159
O5 -0.00358 0.00001 0.00954
O6 0.00025 -0.00066 0.00157
O7 -0.00249 -0.00279 -0.00188
O8 -0.00348 -0.00108 0.00244
O9 -0.00026 0.00007 -0.00222
O10 -0.00219 0.00009 -0.00058
O11 -0.00592 0.00094 -0.00114
O12 -0.01458 -0.00030 -0.00394
O13 0.00178 -0.00670 0.00340
O14 0.00296 -0.00217 -0.00142
O15 0.00023 -0.00187 0.00020
O16 0.00001 0.00036 -0.00373
O17 0.00013 -0.00242 -0.00025
O18 -0.00387 0.00146 -0.01031
O19 0.00333 0.00197 -0.00363
O20 -0.00051 -0.00034 0.00006
O21 0.06441 -0.00336 -0.01352
O22 0.00615 -0.00003 -0.00090
O23 0.00030 0.00017 0.00224
O24 0.00517 -0.00007 -0.00519
O25 -0.00343 0.00029 0.00108
O26 -0.00011 -0.00122 0.00029
O27 -0.02560 0.00534 0.02111
O28 -0.00855 -0.00009 -0.01018
O29 -0.00133 0.00146 -0.00036
O30 -0.00103 -0.00010 -0.00043
O31 0.00091 0.00128 0.00067
O32 0.00410 0.00302 -0.00139
O33 0.00026 0.00014 0.00446
O34 -0.00047 -0.00046 0.00019
O35 0.00109 -0.00055 -0.00049
O36 -0.00012 0.00074 0.00344
Mn1 -0.00035 0.00113 0.00059
Sr1 0.00052 -0.00301 -0.00057
Sr2 0.00731 0.00955 0.00223
Mo1 0.00481 0.00132 0.01071
Mo2 -0.00222 0.00233 0.00159
Mo3 0.01328 -0.00100 0.00576
Mo4 0.00056 0.00347 -0.00049
Mo5 -0.02800 0.00260 -0.00756
Mo6 -0.01775 -0.00398 0.00794
Mo7 -0.00306 -0.00202 -0.00246
Mo8 -0.00398 0.00373 0.00373
Mo9 -0.00361 0.00030 -0.00373
Mo10 0.00577 -0.00035 -0.00631
Mo11 0.00145 0.00199 -0.00107
Mo12 0.00917 -0.00157 -0.00235
Eu1 0.00078 0.00147 -0.00043
Eu2 0.00694 -0.01130 0.00299
Pb1 -0.00019 -0.00149 -0.00231
Pb2 0.00063 0.00077 -0.00176
Pb3 -0.00163 -0.00468 0.00085
Pb4 -0.00050 0.00460 0.00269
Pb5 -0.00183 -0.00121 0.00154
Pb6 0.00064 0.00078 0.00039
Pb7 0.00039 0.00051 -0.00073

O21 moved by 0.01500 0.00001 0.00000; energy -448.148775
O1 -0.00002 -0.00074 0.00014
O2 0.00338 -0.00251 0.00332
O3 -0.00115 0.00239 -0.00417
O4 0.00102 -0.00118 -0.00051
O5 0.00555 0.00112 -0.00930
O6 0.00084 -0.00056 0.00026
O7 0.00244 0.00137 0.00044
O8 0.00220 0.00114 -0.00314
O9 0.00129 -0.00022 0.00223
O10 0.00200 0.00042 -0.00150
O11 0.00559 0.00062 0.00005
O12 0.01591 0.00050 0.00334
O13 -0.00158 0.00745 -0.00399
O14 -0.00364 0.00160 0.00098
O15 -0.00058 -0.00213 0.00093
O16 -0.00076 -0.00211 0.00236
O17 -0.00073 -0.00176 0.00105
O18 0.00194 -0.00169 0.01227
O19 -0.00101 -0.00252 0.00228
O20 -0.00061 0.00009 -0.00042
O21 -0.06426 0.00316 0.00983
O22 -0.00628 0.00018 0.00056
O23 -0.00091 0.00037 -0.00103
O24 -0.00611 0.00084 0.00474
O25 0.00271 -0.00196 -0.00203
O26 0.00074 0.00239 -0.00167
O27 0.02429 -0.00468 -0.01951
O28 0.00908 0.00020 0.01007
O29 0.00348 -0.00152 0.00025
O30 -0.00124 0.00028 0.00031
O31 -0.00002 -0.00238 -0.00015
O32 -0.00369 -0.00182 0.00095
O33 0.00013 -0.00014 -0.00351
O34 0.00162 -0.00019 -0.00093
O35 0.00018 0.00023 0.00028
O36 0.00146 -0.00222 -0.00581
Mn1 0.00095 0.00122 -0.00257
Sr1 -0.00075 0.00197 0.00291
Sr2 -0.00739 -0.01053 -0.00120
Mo1 -0.00620 0.00136 -0.00907
Mo2 -0.00079 0.00265 -0.00215
Mo3 -0.01192 -0.00322 -0.00379
Mo4 -0.00054 0.00302 0.00220
Mo5 0.02861 -0.00271 0.00709
Mo6 0.01808 0.00362 -0.00566
Mo7 0.00486 -0.00173 0.00344
Mo8 0.00117 -0.00177 -0.00234
Mo9 0.00025 0.00014 0.00529
Mo10 -0.00331 0.00075 0.00621
Mo11 0.00174 0.00215 -0.00091
Mo12 -0.01198 -0.00081 0.00388
Eu1 -0.00148 -0.00169 0.00130
Eu2 -0.00711 0.01145 -0.00337
Pb1 -0.00022 -0.00065 0.00204
Pb2 0.00009 -0.00022 0.00307
Pb3 0.00091 0.00468 -0.00039
Pb4 0.00149 -0.00485 -0.00270
Pb5 0.00055 0.00004 -0.00110
Pb6 -0.00029 0.00194 -0.00019
Pb7 0.00000 -0.00086 -0.00096

O21 moved by 0.00001 0.01500 0.00000; energy -448.148858
O1 0.00025 -0.00049 0.00083
O2 0.00311 -0.00127 0.00392
O3 -0.00078 0.00458 -0.00245
O4 0.00064 -0.00087 0.00075
O5 0.00116 -0.00131 0.00032
O6 0.00072 -0.00072 0.00106
O7 -0.00066 -0.00178 -0.00222
O8 -0.00317 0.00072 0.00332
O9 0.00013 0.00018 -0.00013
O10 0.00036 -0.00075 -0.00064
O11 -0.00084 -0.00369 -0.00060
O12 0.00085 0.01948 -0.00022
O13 0.00150 0.00805 -0.01144
O14 -0.00015 0.00432 0.01312
O15 -0.00024 -0.00203 0.00032
O16 -0.00107 0.00164 -0.00214
O17 -0.00053 -0.00217 -0.00021
O18 -0.00218 -0.00316 -0.00235
O19 -0.00032 0.00327 -0.01183
O20 -0.00043 -0.00014 -0.00039
O21 0.00278 -0.05307 -0.00300
O22 -0.00047 0.00535 0.00004
O23 -0.00044 0.00109 0.00042
O24 -0.00024 -0.00515 -0.00063
O25 0.00119 -0.00043 -0.00353
O26 0.00018 0.00113 -0.00135
O27 -0.00482 -0.00266 0.00521
O28 0.00117 -0.00298 0.00052
O29 0.00029 0.00195 0.00023
O30 -0.00132 0.00173 0.00011
O31 0.00054 -0.00129 0.00069
O32 0.00104 0.01048 0.01304
O33 0.00014 0.00027 -0.00024
O34 0.00052 -0.00093 -0.00030
O35 0.00069 0.00213 0.00009
O36 -0.00072 -0.00877 -0.00356
Mn1 0.00103 0.00086 0.00016
Sr1 0.00009 -0.00076 -0.00023
Sr2 -0.00733 -0.00396 0.00056
Mo1 0.00092 -0.00182 0.00057
Mo2 -0.00171 0.00241 -0.00043
Mo3 0.00225 0.00334 0.00095
Mo4 -0.00007 0.00341 0.00058
Mo5 -0.00189 0.02572 0.00260
Mo6 0.00169 0.03034 -0.00408
Mo7 0.00171 -0.00819 0.00086
Mo8 -0.00006 -0.01308 0.00087
Mo9 -0.00163 0.00093 0.00242
Mo10 0.00072 -0.00562 0.00043
Mo11 0.00161 0.00244 -0.00119
Mo12 -0.00193 0.00243 0.00073
Eu1 -0.00127 -0.00019 0.00138
Eu2 0.00691 -0.00421 0.00082
Pb1 0.00035 -0.00130 -0.00173
Pb2 -0.00034 0.00015 0.00210
Pb3 0.00820 -0.00413 0.00093
Pb4 -0.00744 -0.00190 -0.00178
Pb5 -0.00164 -0.00102 -0.00295
Pb6 0.00099 0.00147 0.00177
Pb7 -0.00009 -0.00013 -0.00215

O21 moved by -0.00001 -0.01500 0.00000; energy -448.148858
O1 -0.00030 -0.00032 -0.00069
O2 -0.00164 0.00196 -0.00431
O3 -0.00057 -0.00176 0.00006
O4 -0.00005 -0.00107 0.00034
O5 0.00067 0.00241 0.00024
O6 0.00036 -0.00050 0.00077
O7 0.00063 0.00038 0.00082
O8 0.00194 -0.00064 -0.00409
O9 0.00089 -0.00033 0.00015
O10 -0.00053 0.00125 -0.00148
O11 0.00040 0.00526 -0.00050
O12 0.00048 -0.01929 -0.00038
O13 -0.00145 -0.00757 0.01132
O14 -0.00058 -0.00515 -0.01408
O15 -0.00010 -0.00196 0.00082
O16 0.00033 -0.00337 0.00077
O17 -0.00010 -0.00202 0.00100
O18 0.00019 0.00303 0.00416
O19 0.00251 -0.00366 0.01012
O20 -0.00069 -0.00011 0.00003
O21 -0.00372 0.05273 -0.00039
O22 0.00044 -0.00521 -0.00037
O23 -0.00019 -0.00056 0.00075
O24 -0.00082 0.00590 0.00012
O25 -0.00188 -0.00127 0.00253
O26 0.00046 0.00012 -0.00004
O27 0.00404 0.00309 -0.00415
O28 -0.00030 0.00313 -0.00024
O29 0.00184 -0.00202 -0.00034
O30 -0.00095 -0.00155 -0.00022
O31 0.00032 0.00011 -0.00018
O32 -0.00054 -0.00894 -0.01295
O33 0.00024 -0.00028 0.00112
O34 0.00062 0.00028 -0.00036
O35 0.00056 -0.00244 -0.00021
O36 0.00198 0.00730 0.00138
Mn1 -0.00044 0.00146 -0.00214
Sr1 -0.00030 -0.00027 0.00257
Sr2 0.00736 0.00290 0.00049
Mo1 -0.00231 0.00449 0.00105
Mo2 -0.00131 0.00258 -0.00013
Mo3 -0.00099 -0.00759 0.00106
Mo4 0.00009 0.00309 0.00116
Mo5 0.00281 -0.02571 -0.00260
Mo6 -0.00114 -0.03055 0.00528
Mo7 0.00008 0.00446 0.00007
Mo8 -0.00275 0.01505 0.00051
Mo9 -0.00174 -0.00049 -0.00078
Mo10 0.00174 0.00602 -0.00048
Mo11 0.00157 0.00169 -0.00085
Mo12 -0.00087 -0.00482 0.00071
Eu1 0.00058 -0.00007 -0.00052
Eu2 -0.00700 0.00447 -0.00119
Pb1 -0.00080 -0.00085 0.00149
Pb2 0.00104 0.00041 -0.00078
Pb3 -0.00890 0.00389 -0.00041
Pb4 0.00849 0.00196 0.00174
Pb5 0.00033 -0.00014 0.00333
Pb6 -0.00060 0.00127 -0.00156
Pb7 0.00052 -0.00024 0.00046

O21 moved by 0.00450 -0.00458 -0.01356; energy -448.147005
O1 -0.00073 -0.00395 -0.00408
O2 0.00252 -0.00271 0.00351
O3 -0.00019 0.00041 -0.00170
O4 0.00264 -0.00230 -0.00453
O5 0.01447 0.00335 -0.01143
O6 0.00243 -0.00021 -0.00205
O7 0.00098 0.00286 0.00249
O8 0.00030 -0.00232 -0.00199
O9 0.00229 -0.00055 -0.00503
O10 0.00091 0.00040 -0.00316
O11 0.00190 0.00185 0.01064
O12 0.00815 -0.00564 0.00209
O13 0.00076 0.01617 0.00093
O14 0.00010 -0.01649 -0.01122
O15 -0.00218 -0.00191 -0.00222
O16 -0.00212 -0.00151 0.00309
O17 -0.00332 -0.00148 -0.00321
O18 -0.01791 0.00706 -0.01066
O19 -0.00205 0.01064 -0.00270
O20 -0.00018 0.00295 -0.00338
O21 -0.02897 0.01870 0.31677
O22 -0.00269 -0.00131 0.00692
O23 -0.00023 0.00019 -0.00465
O24 -0.00659 0.00230 -0.04282
O25 0.00000 0.00111 0.00001
O26 0.00248 0.00823 -0.00618
O27 0.03076 -0.00562 -0.01122
O28 -0.00875 0.00029 -0.00142
O29 0.00446 -0.00141 0.00141
O30 -0.00196 -0.00044 0.00034
O31 -0.00163 -0.00788 -0.00470
O32 -0.00455 -0.01739 -0.00415
O33 -0.00245 0.00000 -0.01389
O34 0.00095 -0.00015 -0.00949
O35 0.00039 -0.00047 -0.00172
O36 0.00275 0.00309 -0.04708
Mn1 0.00209 -0.00413 0.00210
Sr1 -0.00361 0.00529 0.00525
Sr2 0.00144 -0.00153 -0.00941
Mo1 -0.00342 0.00165 -0.00479
Mo2 -0.00510 0.00327 0.01737
Mo3 -0.00324 -0.00300 -0.00558
Mo4 0.00114 0.00313 0.00797
Mo5 0.00060 -0.01025 -0.06656
Mo6 0.02194 -0.00987 -0.10984
Mo7 0.00136 0.00021 0.00067
Mo8 0.00011 0.00196 -0.00633
Mo9 0.00359 -0.00060 0.02760
Mo10 -0.00060 0.00219 0.00508
Mo11 0.00164 0.00174 0.00645
Mo12 -0.00495 -0.00224 -0.00126
Eu1 -0.00437 -0.00425 0.00267
Eu2 -0.00184 0.00423 -0.01159
Pb1 -0.00344 0.00344 0.00822
Pb2 -0.00317 -0.00360 0.00820
Pb3 -0.00704 0.00721 -0.01301
Pb4 -0.00032 -0.00634 -0.01133
Pb5 0.00462 0.00500 0.00501
Pb6 0.00455 -0.00387 0.00466
Pb7 0.00527 0.00444 0.00480

O21 moved by -0.00450 0.00458 0.01356; energy -448.146922
O1 0.00066 0.00315 0.00418
O2 -0.00113 0.00353 -0.00417
O3 -0.00116 0.00239 -0.00050
O4 -0.00224 0.00039 0.00569
O5 -0.01239 -0.00215 0.01182
O6 -0.00138 -0.00103 0.00389
O7 -0.00104 -0.00434 -0.00406
O8 -0.00163 0.00235 0.00147
O9 -0.00129 0.00040 0.00486
O10 -0.00114 0.00011 0.00092
O11 -0.00241 -0.00030 -0.01159
O12 -0.00730 0.00578 -0.00281
O13 -0.00048 -0.01507 -0.00192
O14 -0.00090 0.01554 0.01064
O15 0.00186 -0.00208 0.00331
O16 0.00137 -0.00023 -0.00462
O17 0.00288 -0.00272 0.00403
O18 0.01645 -0.00740 0.01234
O19 0.00433 -0.01120 0.00170
O20 -0.00092 -0.00321 0.00300
O21 0.03277 -0.01782 -0.32657
O22 0.00278 0.00143 -0.00730
O23 -0.00038 0.00034 0.00606
O24 0.00542 -0.00141 0.04176
O25 -0.00075 -0.00278 -0.00081
O26 -0.00195 -0.00754 0.00492
O27 -0.03280 0.00625 0.01213
O28 0.00981 -0.00011 0.00183
O29 -0.00235 0.00134 -0.00165
O30 -0.00029 0.00062 -0.00034
O31 0.00266 0.00725 0.00530
O32 0.00504 0.01882 0.00380
O33 0.00291 -0.00001 0.01546
O34 0.00023 -0.00049 0.00889
O35 0.00088 0.00017 0.00132
O36 -0.00168 -0.00447 0.04579
Mn1 -0.00155 0.00656 -0.00394
Sr1 0.00347 -0.00643 -0.00280
Sr2 -0.00166 0.00035 0.01040
Mo1 0.00210 0.00105 0.00690
Mo2 0.00203 0.00173 -0.01768
Mo3 0.00469 -0.00124 0.00787
Mo4 -0.00113 0.00336 -0.00629
Mo5 -0.00139 0.00997 0.05765
Mo6 -0.02324 0.00839 0.12638
Mo7 0.00036 -0.00389 -0.00001
Mo8 -0.00292 -0.00020 0.00804
Mo9 -0.00712 0.00108 -0.02684
Mo10 0.00315 -0.00180 -0.00562
Mo11 0.00154 0.00242 -0.00840
Mo12 0.00202 -0.00015 0.00241
Eu1 0.00378 0.00414 -0.00165
Eu2 0.00150 -0.00388 0.01128
Pb1 0.00303 -0.00558 -0.00863
Pb2 0.00396 0.00414 -0.00707
Pb3 0.00664 -0.00760 0.01343
Pb4 0.00156 0.00643 0.01134
Pb5 -0.00601 -0.00625 -0.00435
Pb6 -0.00429 0.00665 -0.00466
Pb7 -0.00496 -0.00483 -0.00667

O22 moved by -0.01500 -0.00001 0.00000; energy -448.148747
O1 0.00009 -0.00033 -0.00049
O2 -0.00134 -0.00068 -0.00335
O3 -0.00828 0.00285 0.01393
O4 0.00028 -0.00093 0.00062
O5 0.00152 0.00124 0.00248
O6 0.00045 -0.00053 0.00092
O7 -0.00251 0.00035 -0.00172
O8 -0.00422 0.00259 0.00212
O9 -0.00096 -0.00006 0.00062
O10 -0.00049 0.00036 -0.00299
O11 -0.01173 0.00016 0.00016
O12 -0.00487 0.00077 -0.00070
O13 0.00118 0.00776 0.00664
O14 0.00323 0.00222 -0.00134
O15 -0.00009 -0.00212 -0.00024
O16 -0.00254 -0.00196 -0.00428
O17 -0.00013 -0.00216 -0.00037
O18 0.00041 -0.00143 -0.00132
O19 0.00357 -0.00452 -0.00316
O20 -0.00052 -0.00025 -0.00010
O21 0.00640 0.00054 -0.00294
O22 0.06776 -0.00480 -0.00746
O23 -0.00023 0.00002 -0.00336
O24 0.00026 0.00046 -0.00035
O25 -0.00346 -0.00312 0.00046
O26 0.00005 0.00054 -0.00065
O27 -0.00050 -0.00047 0.00105
O28 -0.00111 0.00026 -0.00009
O29 -0.01060 -0.00045 0.01158
O30 -0.02797 0.00196 -0.01929
O31 0.00050 -0.00053 -0.00043
O32 0.00343 -0.00105 -0.00006
O33 -0.00100 -0.00001 -0.00084
O34 -0.00026 -0.00016 0.00241
O35 0.00864 0.00084 0.00415
O36 0.00136 -0.00070 -0.00164
Mn1 0.00001 0.00149 0.00055
Sr1 0.00060 0.00052 0.00041
Sr2 0.00671 -0.01048 -0.00095
Mo1 0.01049 -0.00017 0.00293
Mo2 -0.00139 0.00246 0.00022
Mo3 0.00358 -0.00278 0.00764
Mo4 -0.00081 0.00334 0.00311
Mo5 -0.00280 0.00044 -0.00251
Mo6 -0.00407 -0.00206 0.00441
Mo7 -0.01872 -0.00155 0.00482
Mo8 -0.03332 0.00097 -0.00427
Mo9 -0.00184 0.00036 0.00151
Mo10 0.01675 0.00027 -0.00342
Mo11 0.00163 0.00195 -0.00064
Mo12 0.00308 -0.00080 -0.00665
Eu1 0.00072 -0.00091 -0.00050
Eu2 0.00505 0.00995 -0.00122
Pb1 -0.00032 -0.00096 -0.00095
Pb2 0.00010 0.00013 -0.00040
Pb3 -0.00124 0.00543 -0.00015
Pb4 -0.00015 -0.00453 0.00137
Pb5 -0.00124 -0.00080 0.00208
Pb6 0.00055 0.00302 0.00164
Pb7 0.00031 -0.00200 0.00093

O22 moved by 0.01500 0.00001 0.00000; energy -448.148748
O1 -0.00014 -0.00051 0.00065
O2 0.00276 0.00145 0.00289
O3 0.00681 -0.00001 -0.01630
O4 0.00027 -0.00100 0.00052
O5 0.00032 -0.00015 -0.00199
O6 0.00063 -0.00070 0.00094
O7 0.00248 -0.00180 0.00028
O8 0.00297 -0.00261 -0.00285
O9 0.00199 -0.00009 -0.00057
O10 0.00031 0.00015 0.00095
O11 0.01148 0.00140 -0.00132
O12 0.00617 -0.00055 -0.00006
O13 -0.00094 -0.00726 -0.00729
O14 -0.00398 -0.00295 0.00087
O15 -0.00026 -0.00186 0.00140
O16 0.00182 0.00020 0.00300
O17 -0.00044 -0.00202 0.00121
O18 -0.00229 0.00118 0.00328
O19 -0.00126 0.00407 0.00186
O20 -0.00058 0.00003 -0.00024
O21 -0.00603 -0.00036 -0.00070
O22 -0.06752 0.00496 0.00748
O23 -0.00030 0.00051 0.00485
O24 -0.00130 0.00034 -0.00024
O25 0.00274 0.00151 -0.00144
O26 0.00056 0.00058 -0.00067
O27 -0.00044 0.00105 0.00016
O28 0.00199 -0.00012 0.00026
O29 0.01243 0.00035 -0.01132
O30 0.02545 -0.00173 0.01869
O31 0.00040 -0.00053 0.00100
O32 -0.00299 0.00257 -0.00050
O33 0.00140 0.00000 0.00194
O34 0.00141 -0.00049 -0.00306
O35 -0.00738 -0.00117 -0.00431
O36 -0.00006 -0.00075 -0.00041
Mn1 0.00058 0.00087 -0.00257
Sr1 -0.00080 -0.00157 0.00189
Sr2 -0.00682 0.00960 0.00210
Mo1 -0.01181 0.00286 -0.00122
Mo2 -0.00167 0.00253 -0.00077
Mo3 -0.00232 -0.00147 -0.00571
Mo4 0.00084 0.00316 -0.00158
Mo5 0.00340 -0.00073 0.00129
Mo6 0.00426 0.00159 -0.00184
Mo7 0.02039 -0.00220 -0.00380
Mo8 0.03049 0.00100 0.00503
Mo9 -0.00159 0.00007 -0.00020
Mo10 -0.01425 0.00012 0.00338
Mo11 0.00161 0.00220 -0.00138
Mo12 -0.00593 -0.00159 0.00824
Eu1 -0.00140 0.00069 0.00135
Eu2 -0.00528 -0.00987 0.00095
Pb1 -0.00009 -0.00113 0.00061
Pb2 0.00063 0.00036 0.00163
Pb3 0.00044 -0.00517 0.00078
Pb4 0.00104 0.00396 -0.00129
Pb5 -0.00006 -0.00042 -0.00168
Pb6 -0.00020 -0.00032 -0.00151
Pb7 0.00006 0.00169 -0.00270

O22 moved by 0.00001 0.01500 0.00000; energy -448.148693
O1 -0.00063 -0.00078 -0.00108
O2 -0.00178 0.00105 -0.00354
O3 -0.00141 -0.00072 0.00028
O4 0.00002 -0.00108 0.00040
O5 0.00074 0.00325 0.00088
O6 0.00031 -0.00056 0.00089
O7 0.00011 0.00043 0.00077
O8 0.00132 -0.00035 -0.00425
O9 0.00064 -0.00075 -0.00008
O10 -0.00037 0.00119 -0.00121
O11 0.00059 0.01388 -0.00116
O12 0.00053 -0.00436 -0.00054
O13 -0.00498 0.01412 0.01974
O14 -0.00012 0.00806 -0.01350
O15 0.00003 -0.00181 0.00091
O16 0.00097 -0.00253 -0.00009
O17 -0.00031 -0.00198 0.00054
O18 -0.00096 0.00249 0.00274
O19 0.00228 0.00690 0.01021
O20 -0.00088 -0.00023 0.00031
O21 0.00033 0.00538 -0.00201
O22 0.00461 -0.07500 0.00037
O23 -0.00066 -0.00874 0.00144
O24 -0.00052 0.00094 -0.00040
O25 -0.00112 -0.00166 0.00256
O26 0.00043 0.00047 0.00001
O27 -0.00078 0.00230 0.00001
O28 0.00046 0.00216 -0.00002
O29 0.00295 -0.00312 -0.00202
O30 -0.00217 -0.00395 -0.00136
O31 0.00052 -0.00059 -0.00031
O32 -0.00257 0.01465 -0.01992
O33 0.00035 -0.00034 0.00059
O34 0.00073 0.00003 -0.00027
O35 0.00040 -0.00196 0.00150
O36 0.00064 0.00111 -0.00074
Mn1 -0.00051 0.00114 -0.00228
Sr1 -0.00039 -0.00033 0.00205
Sr2 0.00743 -0.00422 0.00161
Mo1 -0.00232 0.00468 0.00085
Mo2 -0.00128 0.00325 -0.00016
Mo3 0.00038 -0.00748 0.00099
Mo4 0.00037 0.00277 0.00086
Mo5 0.00024 -0.00944 -0.00108
Mo6 0.00018 -0.01223 0.00155
Mo7 0.00167 0.03638 0.00116
Mo8 -0.00144 0.02331 0.00171
Mo9 -0.00185 0.00028 0.00041
Mo10 0.00173 0.00471 -0.00022
Mo11 0.00091 0.00345 -0.00205
Mo12 -0.00118 -0.00451 0.00107
Eu1 0.00080 0.00018 -0.00125
Eu2 -0.00609 -0.00328 -0.00068
Pb1 -0.00096 -0.00130 0.00172
Pb2 0.00114 -0.00010 -0.00097
Pb3 -0.00748 -0.00311 0.00023
Pb4 0.00797 -0.00270 0.00016
Pb5 0.00123 -0.00063 0.00364
Pb6 -0.00084 0.00135 -0.00170
Pb7 0.00060 -0.00015 0.00067

O22 moved by -0.00001 -0.01500 0.00000; energy -448.148692
O1 0.00057 -0.00003 0.00120
O2 0.00325 -0.00026 0.00318
O3 -0.00006 0.00354 -0.00242
O4 0.00054 -0.00085 0.00070
O5 0.00113 -0.00214 -0.00039
O6 0.00079 -0.00065 0.00092
O7 -0.00012 -0.00192 -0.00217
O8 -0.00256 0.00035 0.00350
O9 0.00039 0.00061 0.00003
O10 0.00021 -0.00069 -0.00085
O11 -0.00084 -0.01232 0.00002
O12 0.00066 0.00458 -0.00013
O13 0.00508 -0.01372 -0.02002
O14 -0.00062 -0.00842 0.01255
O15 -0.00042 -0.00219 0.00021
O16 -0.00183 0.00072 -0.00134
O17 -0.00029 -0.00221 0.00027
O18 -0.00092 -0.00275 -0.00078
O19 -0.00006 -0.00759 -0.01187
O20 -0.00022 -0.00003 -0.00068
O21 0.00014 -0.00519 -0.00154
O22 -0.00517 0.07503 -0.00089
O23 0.00002 0.00927 -0.00023
O24 -0.00052 -0.00015 -0.00027
O25 0.00042 0.00003 -0.00357
O26 0.00019 0.00062 -0.00138
O27 -0.00014 -0.00172 0.00120
O28 0.00039 -0.00202 0.00021
O29 -0.00068 0.00311 0.00182
O30 0.00007 0.00414 0.00138
O31 0.00037 -0.00043 0.00084
O32 0.00304 -0.01314 0.01977
O33 0.00005 0.00034 0.00050
O34 0.00041 -0.00068 -0.00049
O35 0.00085 0.00162 -0.00199
O36 0.00066 -0.00258 -0.00135
Mn1 0.00113 0.00128 0.00030
Sr1 0.00016 -0.00078 0.00028
Sr2 -0.00748 0.00341 -0.00059
Mo1 0.00094 -0.00200 0.00091
Mo2 -0.00179 0.00174 -0.00027
Mo3 0.00088 0.00326 0.00090
Mo4 -0.00035 0.00373 0.00082
Mo5 0.00036 0.00913 -0.00022
Mo6 0.00001 0.01179 0.00101
Mo7 0.00015 -0.04008 0.00017
Mo8 -0.00131 -0.02126 -0.00012
Mo9 -0.00158 0.00016 0.00098
Mo10 0.00075 -0.00431 0.00008
Mo11 0.00234 0.00070 0.00018
Mo12 -0.00167 0.00212 0.00053
Eu1 -0.00151 -0.00034 0.00214
Eu2 0.00595 0.00329 0.00029
Pb1 0.00051 -0.00082 -0.00199
Pb2 -0.00044 0.00062 0.00226
Pb3 0.00665 0.00359 0.00029
Pb4 -0.00708 0.00193 -0.00026
Pb5 -0.00249 -0.00064 -0.00321
Pb6 0.00124 0.00138 0.00189
Pb7 -0.00017 -0.00018 -0.00239

O22 moved by 0.00450 -0.00458 -0.01356; energy -448.147093
O1 -0.00067 0.00204 -0.00383
O2 0.00279 0.00221 0.00444
O3 0.01548 -0.00140 -0.02579
O4 0.00172 -0.00047 -0.00238
O5 0.00219 0.00003 0.00039
O6 0.00539 0.00128 -0.00617
O7 0.00132 -0.00347 0.00069
O8 -0.00164 0.00523 0.00153
O9 0.00115 0.00017 -0.00430
O10 0.00103 -0.00023 -0.00560
O11 0.00222 -0.00353 0.00179
O12 0.00277 0.00125 0.01064
O13 0.00685 -0.02650 -0.01807
O14 -0.00003 0.00850 -0.00058
O15 -0.00492 -0.00427 -0.00250
O16 -0.00993 -0.00219 -0.00179
O17 -0.00217 -0.00281 -0.00293
O18 -0.00344 -0.00059 0.00192
O19 -0.00116 -0.01106 -0.00770
O20 -0.00057 -0.00266 -0.00421
O21 -0.00222 -0.00184 0.00547
O22 -0.02757 0.02372 0.30163
O23 -0.00404 0.00234 -0.04454
O24 -0.00003 0.00014 -0.00439
O25 0.00145 -0.00535 -0.00078
O26 0.00163 -0.00328 -0.00479
O27 0.00193 -0.00070 0.00223
O28 -0.00064 -0.00084 0.00115
O29 0.01883 0.00261 -0.00492
O30 -0.00871 0.00257 0.00103
O31 -0.00052 0.00351 -0.00340
O32 -0.00579 0.01899 -0.00602
O33 0.00080 0.00013 -0.00709
O34 -0.00109 -0.00025 -0.01156
O35 0.00073 0.00194 -0.05069
O36 0.00021 -0.00128 -0.00502
Mn1 0.00304 0.00443 0.00219
Sr1 -0.00363 -0.00472 0.00347
Sr2 -0.00635 0.00235 -0.01033
Mo1 -0.00613 0.00091 -0.00575
Mo2 -0.00109 0.00301 0.00746
Mo3 0.00016 0.00032 -0.00184
Mo4 -0.00117 0.00335 0.01718
Mo5 0.00045 0.00202 -0.00323
Mo6 0.00219 0.00485 -0.00534
Mo7 -0.00136 -0.01204 -0.07616
Mo8 0.01573 -0.01062 -0.06489
Mo9 -0.00132 0.00005 0.01013
Mo10 -0.00388 -0.00141 -0.00073
Mo11 0.00539 0.00288 0.02065
Mo12 -0.00254 -0.00012 0.00326
Eu1 -0.00501 0.00270 0.00476
Eu2 -0.00014 -0.00100 -0.01021
Pb1 -0.00160 -0.00643 0.00685
Pb2 -0.00201 0.00551 0.00952
Pb3 0.00321 0.00050 -0.01082
Pb4 0.00144 0.00149 -0.01351
Pb5 0.00486 -0.00382 0.00433
Pb6 0.00348 0.00609 0.00536
Pb7 0.00294 -0.00433 0.00375

O22 moved by -0.00450 0.00458 0.01356; energy -448.147079
O1 0.00060 -0.00282 0.00394
O2 -0.00138 -0.00145 -0.00504
O3 -0.01520 0.00424 0.02273
O4 -0.00114 -0.00143 0.00345
O5 -0.00031 0.00109 0.00032
O6 -0.00441 -0.00251 0.00804
O7 -0.00141 0.00202 -0.00226
O8 0.00031 -0.00503 -0.00208
O9 -0.00014 -0.00032 0.00420
O10 -0.00121 0.00075 0.00331
O11 -0.00294 0.00504 -0.00292
O12 -0.00176 -0.00102 -0.01135
O13 -0.00692 0.02842 0.01786
O14 -0.00070 -0.00913 0.00044
O15 0.00471 0.00029 0.00359
O16 0.00912 0.00043 0.00018
O17 0.00157 -0.00138 0.00370
O18 0.00167 0.00029 -0.00011
O19 0.00335 0.01024 0.00638
O20 -0.00055 0.00238 0.00384
O21 0.00288 0.00204 -0.00925
O22 0.02952 -0.02383 -0.30340
O23 0.00338 -0.00178 0.04479
O24 -0.00100 0.00065 0.00382
O25 -0.00217 0.00354 -0.00002
O26 -0.00102 0.00439 0.00345
O27 -0.00294 0.00133 -0.00114
O28 0.00143 0.00098 -0.00085
O29 -0.01678 -0.00275 0.00473
O30 0.00564 -0.00234 -0.00077
O31 0.00145 -0.00454 0.00394
O32 0.00638 -0.01799 0.00529
O33 -0.00038 -0.00013 0.00820
O34 0.00224 -0.00039 0.01108
O35 0.00056 -0.00216 0.05141
O36 0.00111 -0.00015 0.00291
Mn1 -0.00250 -0.00204 -0.00411
Sr1 0.00345 0.00365 -0.00107
Sr2 0.00616 -0.00308 0.01146
Mo1 0.00486 0.00174 0.00776
Mo2 -0.00196 0.00200 -0.00787
Mo3 0.00118 -0.00457 0.00425
Mo4 0.00117 0.00312 -0.01520
Mo5 0.00010 -0.00221 0.00185
Mo6 -0.00212 -0.00558 0.00823
Mo7 0.00156 0.00854 0.06843
Mo8 -0.01935 0.01213 0.07659
Mo9 -0.00213 0.00037 -0.00876
Mo10 0.00616 0.00177 0.00029
Mo11 -0.00242 0.00125 -0.02293
Mo12 -0.00021 -0.00228 -0.00218
Eu1 0.00442 -0.00289 -0.00389
Eu2 -0.00022 0.00090 0.00978
Pb1 0.00116 0.00417 -0.00718
Pb2 0.00269 -0.00483 -0.00822
Pb3 -0.00369 0.00034 0.01139
Pb4 -0.00016 -0.00269 0.01350
Pb5 -0.00623 0.00259 -0.00382
Pb6 -0.00306 -0.00328 -0.00524
Pb7 -0.00250 0.00388 -0.00551

O23 moved by -0.01500 -0.00001 0.00000; energy -448.148705
O1 0.00284 -0.00200 -0.00063
O2 0.00088 -0.00005 -0.00037
O3 -0.01766 0.00268 -0.01386
O4 -0.01743 -0.00515 0.01522
O5 0.00021 0.00093 -0.00129
O6 -0.00081 -0.00208 0.00315
O7 -0.00007 -0.00032 -0.00049
O8 -0.00447 -0.00116 0.00014
O9 0.00093 0.00023 -0.00039
O10 -0.00024 -0.00127 0.00087
O11 -0.00108 0.00061 0.00152
O12 -0.00047 0.00015 -0.00031
O13 0.00014 -0.00016 -0.00038
O14 0.00136 -0.00260 -0.00176
O15 -0.00057 -0.00350 -0.00182
O16 -0.00048 -0.00103 -0.00128
O17 -0.00319 -0.00391 -0.01160
O18 -0.00089 0.00013 -0.00023
O19 0.00404 0.00102 -0.00112
O20 0.00038 0.00366 0.00220
O21 0.00086 0.00022 -0.00159
O22 0.00002 0.00041 -0.00456
O23 0.07373 0.00259 -0.00381
O24 0.00655 0.00050 -0.00114
O25 -0.00435 0.00054 0.00189
O26 -0.00323 0.00076 0.00039
O27 -0.00080 0.00025 0.00103
O28 0.00051 0.00088 0.00239
O29 0.00128 -0.00006 0.00049
O30 -0.00923 0.00111 0.01609
O31 -0.00260 -0.00241 -0.00297
O32 0.00016 0.00106 -0.00063
O33 -0.00594 0.00027 0.00021
O34 -0.01413 -0.00019 -0.00032
O35 0.00006 -0.00006 -0.00227
O36 -0.00086 -0.00088 -0.00140
Mn1 0.00007 0.00198 0.00085
Sr1 0.00014 0.00047 0.00011
Sr2 -0.00031 -0.00098 -0.00089
Mo1 -0.00065 0.00143 0.00125
Mo2 -0.00475 0.00084 0.00262
Mo3 -0.00035 -0.00230 0.00007
Mo4 -0.02080 0.00691 0.00558
Mo5 -0.00354 0.00031 -0.00245
Mo6 0.00060 -0.00038 0.00128
Mo7 -0.01918 -0.00278 -0.00471
Mo8 -0.00306 0.00086 0.00263
Mo9 0.00778 0.00067 0.00530
Mo10 0.01407 0.00005 -0.00333
Mo11 0.00778 0.00153 0.00508
Mo12 0.00434 -0.00060 -0.00592
Eu1 0.00012 -0.00073 -0.00023
Eu2 -0.00042 0.00057 -0.00167
Pb1 0.00514 0.01027 0.00021
Pb2 0.00765 -0.00936 -0.00151
Pb3 0.00004 0.00126 0.00115
Pb4 0.00067 -0.00156 0.00088
Pb5 -0.00124 -0.00078 0.00184
Pb6 -0.00024 0.00701 -0.00097
Pb7 0.00067 -0.00589 0.00144

O23 moved by 0.01500 0.00001 0.00000; energy -448.148697
O1 -0.00288 0.00102 0.00079
O2 0.00056 0.00078 -0.00011
O3 0.01667 0.00014 0.01197
O4 0.01831 0.00330 -0.01455
O5 0.00163 0.00018 0.00193
O6 0.00186 0.00087 -0.00140
O7 0.00002 -0.00110 -0.00097
O8 0.00321 0.00121 -0.00076
O9 0.00009 -0.00037 0.00034
O10 0.00008 0.00182 -0.00274
O11 0.00063 0.00093 -0.00255
O12 0.00162 0.00007 -0.00029
O13 0.00002 0.00074 -0.00021
O14 -0.00210 0.00191 0.00124
O15 0.00025 -0.00050 0.00291
O16 -0.00027 -0.00072 -0.00016
O17 0.00270 -0.00025 0.01223
O18 -0.00092 -0.00040 0.00213
O19 -0.00176 -0.00144 -0.00026
O20 -0.00155 -0.00375 -0.00255
O21 -0.00035 -0.00003 -0.00206
O22 -0.00006 -0.00028 0.00388
O23 -0.07408 -0.00204 0.00505
O24 -0.00746 0.00030 0.00050
O25 0.00364 -0.00221 -0.00278
O26 0.00386 0.00039 -0.00180
O27 -0.00020 0.00034 0.00015
O28 0.00035 -0.00073 -0.00211
O29 0.00085 0.00000 -0.00064
O30 0.00696 -0.00093 -0.01594
O31 0.00352 0.00134 0.00347
O32 0.00032 0.00033 0.00019
O33 0.00621 -0.00028 0.00083
O34 0.01512 -0.00047 -0.00030
O35 0.00120 -0.00026 0.00195
O36 0.00218 -0.00058 -0.00076
Mn1 0.00050 0.00039 -0.00281
Sr1 -0.00031 -0.00154 0.00226
Sr2 0.00033 0.00004 0.00195
Mo1 -0.00071 0.00124 0.00053
Mo2 0.00171 0.00416 -0.00301
Mo3 0.00158 -0.00195 0.00186
Mo4 0.02065 -0.00052 -0.00356
Mo5 0.00412 -0.00061 0.00109
Mo6 -0.00044 -0.00009 0.00141
Mo7 0.02081 -0.00092 0.00530
Mo8 0.00021 0.00112 -0.00099
Mo9 -0.01126 -0.00023 -0.00383
Mo10 -0.01166 0.00035 0.00308
Mo11 -0.00459 0.00261 -0.00694
Mo12 -0.00712 -0.00180 0.00715
Eu1 -0.00075 0.00052 0.00113
Eu2 0.00032 -0.00044 0.00132
Pb1 -0.00550 -0.01246 -0.00051
Pb2 -0.00686 0.00992 0.00284
Pb3 -0.00098 -0.00103 -0.00061
Pb4 0.00007 0.00108 -0.00088
Pb5 -0.00013 -0.00043 -0.00141
Pb6 0.00030 -0.00447 0.00114
Pb7 -0.00054 0.00567 -0.00318

O23 moved by 0.00001 0.01500 0.00000; energy -448.148777
O1 -0.00055 0.00850 -0.01067
O2 0.00079 -0.00025 -0.00069
O3 -0.00148 -0.00054 -0.00211
O4 0.00314 -0.00296 -0.00218
O5 0.00086 0.00301 -0.00011
O6 0.00099 0.00242 0.00005
O7 0.00020 -0.00023 -0.00036
O8 -0.00152 -0.00103 0.00344
O9 0.00055 0.00196 -0.00027
O10 0.00081 -0.00830 0.00189
O11 -0.00040 0.00112 -0.00026
O12 0.00071 -0.00049 -0.00037
O13 -0.00009 0.00030 -0.00002
O14 0.00120 0.00421 0.00833
O15 0.00026 0.00049 0.00195
O16 -0.00025 -0.00084 -0.00046
O17 0.00026 -0.00411 0.00389
O18 -0.00077 -0.00029 0.00163
O19 0.00135 0.00569 -0.01187
O20 -0.00235 0.00497 0.00908
O21 0.00035 0.00092 -0.00197
O22 0.00024 -0.00893 0.00066
O23 -0.00216 -0.06396 0.00256
O24 -0.00011 0.00558 -0.00023
O25 0.00198 -0.00153 -0.00459
O26 -0.00048 -0.00076 0.00256
O27 -0.00068 0.00034 0.00038
O28 0.00008 0.00308 0.00076
O29 0.00092 -0.00008 -0.00023
O30 -0.00119 -0.00173 0.00064
O31 -0.00193 -0.00225 -0.00413
O32 -0.00002 0.00037 -0.00083
O33 0.00078 -0.00502 0.00038
O34 0.00043 0.01689 -0.00003
O35 0.00101 0.00013 0.00018
O36 0.00030 -0.00185 -0.00125
Mn1 -0.00009 0.00084 -0.00198
Sr1 -0.00021 -0.00058 0.00234
Sr2 0.00070 -0.00063 -0.00075
Mo1 -0.00071 0.00155 0.00114
Mo2 -0.00261 -0.00946 -0.00033
Mo3 0.00090 -0.00155 -0.00017
Mo4 -0.00048 0.03685 -0.00146
Mo5 0.00006 -0.00865 -0.00108
Mo6 0.00014 0.00008 0.00161
Mo7 0.00094 0.03336 0.00158
Mo8 -0.00156 0.00117 0.00017
Mo9 -0.00287 0.00678 0.00004
Mo10 0.00130 0.00569 -0.00032
Mo11 0.00022 -0.00222 -0.00097
Mo12 -0.00061 -0.00539 0.00050
Eu1 0.00022 -0.00028 -0.00051
Eu2 -0.00073 -0.00003 0.00130
Pb1 -0.00597 -0.00583 0.00051
Pb2 0.00769 -0.00308 -0.00160
Pb3 -0.00121 0.00005 -0.00127
Pb4 0.00060 -0.00021 0.00151
Pb5 -0.00010 -0.00074 0.00300
Pb6 -0.00567 -0.00100 0.00014
Pb7 0.00679 -0.00158 0.00082

O23 moved by -0.00001 -0.01500 0.00000; energy -448.148769
O1 0.00049 -0.00926 0.01044
O2 0.00065 0.00098 0.00021
O3 0.00000 0.00338 -0.00027
O4 -0.00272 0.00094 0.00335
O5 0.00099 -0.00190 0.00071
O6 0.00006 -0.00364 0.00175
O7 -0.00025 -0.00118 -0.00110
O8 0.00023 0.00104 -0.00403
O9 0.00047 -0.00211 0.00019
O10 -0.00093 0.00883 -0.00397
O11 -0.00005 0.00043 -0.00080
O12 0.00044 0.00071 -0.00029
O13 0.00025 0.00028 -0.00057
O14 -0.00188 -0.00475 -0.00858
O15 -0.00058 -0.00447 -0.00087
O16 -0.00049 -0.00091 -0.00098
O17 -0.00074 0.00000 -0.00301
O18 -0.00106 0.00001 0.00029
O19 0.00095 -0.00634 0.01089
O20 0.00129 -0.00525 -0.00975
O21 0.00016 -0.00073 -0.00165
O22 -0.00026 0.00907 -0.00104
O23 0.00247 0.06456 -0.00132
O24 -0.00089 -0.00479 -0.00042
O25 -0.00273 -0.00010 0.00375
O26 0.00111 0.00194 -0.00400
O27 -0.00030 0.00024 0.00079
O28 0.00076 -0.00293 -0.00049
O29 0.00120 0.00001 0.00008
O30 -0.00100 0.00191 -0.00085
O31 0.00280 0.00114 0.00457
O32 0.00048 0.00100 0.00037
O33 -0.00039 0.00501 0.00067
O34 0.00054 -0.01755 -0.00059
O35 0.00024 -0.00044 -0.00045
O36 0.00100 0.00039 -0.00085
Mn1 0.00067 0.00151 0.00000
Sr1 0.00002 -0.00047 0.00000
Sr2 -0.00066 -0.00030 0.00182
Mo1 -0.00065 0.00113 0.00068
Mo2 -0.00046 0.01445 -0.00009
Mo3 0.00035 -0.00270 0.00214
Mo4 0.00038 -0.03033 0.00356
Mo5 0.00049 0.00836 -0.00024
Mo6 0.00003 -0.00054 0.00105
Mo7 0.00084 -0.03711 -0.00099
Mo8 -0.00129 0.00080 0.00140
Mo9 -0.00056 -0.00635 0.00139
Mo10 0.00119 -0.00529 0.00008
Mo11 0.00299 0.00635 -0.00090
Mo12 -0.00215 0.00300 0.00074
Eu1 -0.00086 0.00006 0.00140
Eu2 0.00065 0.00015 -0.00165
Pb1 0.00550 0.00374 -0.00078
Pb2 -0.00701 0.00355 0.00291
Pb3 0.00023 0.00019 0.00181
Pb4 0.00010 -0.00028 -0.00149
Pb5 -0.00124 -0.00046 -0.00255
Pb6 0.00575 0.00333 0.00001
Pb7 -0.00663 0.00161 -0.00253

O23 moved by 0.00450 -0.00458 -0.01356; energy -448.147335
O1 -0.00445 0.01613 0.00475
O2 -0.00113 0.00561 -0.00498
O3 -0.01262 0.00390 -0.00084
O4 0.02922 0.00965 -0.00822
O5 -0.00089 -0.00129 0.00253
O6 0.00314 -0.00148 0.00310
O7 0.00074 -0.00669 -0.00540
O8 0.00182 -0.00616 -0.00042
O9 0.00029 -0.00087 -0.00281
O10 0.00200 0.00043 -0.04489
O11 -0.00246 0.00072 -0.01202
O12 0.00037 0.00032 -0.00937
O13 0.00124 -0.00535 -0.00433
O14 -0.00336 -0.01102 -0.00388
O15 -0.00249 -0.00377 0.00191
O16 -0.00336 -0.00111 -0.00421
O17 -0.01790 -0.01072 -0.01188
O18 -0.00350 -0.00090 -0.00340
O19 0.00113 0.00981 0.00069
O20 0.00451 -0.02294 -0.00432
O21 0.00152 -0.00004 -0.00682
O22 -0.00383 0.00195 -0.04445
O23 -0.02683 0.01731 0.26826
O24 -0.00350 -0.00128 0.00688
O25 -0.00100 0.00569 0.00201
O26 0.00069 -0.00298 0.00057
O27 0.00240 0.00098 -0.00352
O28 0.00236 -0.00066 0.00025
O29 0.00449 0.00015 -0.00359
O30 0.01583 -0.00225 -0.02559
O31 0.00359 0.00445 0.00538
O32 -0.00112 0.00592 -0.00536
O33 0.00256 0.00185 0.01490
O34 0.00508 -0.00529 0.00229
O35 0.00162 -0.00003 -0.01064
O36 0.00164 -0.00045 -0.00540
Mn1 0.00218 0.00672 0.00469
Sr1 -0.00319 -0.00593 0.00544
Sr2 -0.00248 0.00451 0.00663
Mo1 -0.00091 0.00177 0.01020
Mo2 0.00043 0.00783 -0.00506
Mo3 0.00635 -0.00137 0.02546
Mo4 0.01066 -0.00514 -0.07041
Mo5 0.00173 0.00224 -0.00294
Mo6 -0.00046 0.00031 0.01032
Mo7 0.00442 -0.01116 -0.04701
Mo8 -0.00312 0.00090 0.02144
Mo9 -0.00536 -0.00121 -0.00828
Mo10 -0.00535 -0.00175 -0.00471
Mo11 0.00168 0.00452 -0.00203
Mo12 -0.00421 0.00032 0.00310
Eu1 -0.00463 0.00360 0.00436
Eu2 -0.00184 -0.00487 0.00533
Pb1 0.00008 -0.00409 -0.01656
Pb2 -0.00657 0.00524 -0.01464
Pb3 0.00339 0.00562 0.00588
Pb4 0.00450 -0.00558 0.00492
Pb5 0.00427 -0.00624 0.00655
Pb6 0.00168 0.00067 -0.01519
Pb7 -0.00106 0.00344 -0.01476

O23 moved by -0.00450 0.00458 0.01356; energy -448.147372
O1 0.00447 -0.01766 -0.00444
O2 0.00244 -0.00454 0.00445
O3 0.01165 -0.00111 -0.00181
O4 -0.02768 -0.01154 0.00952
O5 0.00274 0.00247 -0.00208
O6 -0.00210 0.00023 -0.00117
O7 -0.00074 0.00489 0.00384
O8 -0.00309 0.00627 -0.00040
O9 0.00072 0.00068 0.00291
O10 -0.00178 0.00035 0.04112
O11 0.00202 0.00085 0.01042
O12 0.00076 -0.00011 0.00861
O13 -0.00111 0.00608 0.00380
O14 0.00270 0.01063 0.00339
O15 0.00219 -0.00018 -0.00061
O16 0.00263 -0.00066 0.00280
O17 0.01663 0.00662 0.01230
O18 0.00152 0.00066 0.00520
O19 0.00114 -0.01033 -0.00233
O20 -0.00569 0.02315 0.00397
O21 -0.00101 0.00024 0.00305
O22 0.00376 -0.00186 0.04486
O23 0.02411 -0.01696 -0.26440
O24 0.00232 0.00209 -0.00747
O25 0.00034 -0.00744 -0.00310
O26 -0.00009 0.00408 -0.00177
O27 -0.00322 -0.00037 0.00467
O28 -0.00148 0.00080 -0.00015
O29 -0.00241 -0.00023 0.00347
O30 -0.01927 0.00242 0.02612
O31 -0.00269 -0.00549 -0.00473
O32 0.00166 -0.00468 0.00499
O33 -0.00207 -0.00189 -0.01380
O34 -0.00366 0.00473 -0.00298
O35 -0.00032 -0.00029 0.01069
O36 -0.00025 -0.00101 0.00348
Mn1 -0.00153 -0.00419 -0.00682
Sr1 0.00295 0.00474 -0.00326
Sr2 0.00251 -0.00550 -0.00547
Mo1 -0.00042 0.00096 -0.00844
Mo2 -0.00345 -0.00272 0.00437
Mo3 -0.00508 -0.00289 -0.02269
Mo4 -0.01021 0.01158 0.06232
Mo5 -0.00111 -0.00266 0.00179
Mo6 0.00061 -0.00081 -0.00764
Mo7 -0.00100 0.00738 0.05600
Mo8 0.00032 0.00110 -0.02038
Mo9 0.00195 0.00157 0.00944
Mo10 0.00807 0.00218 0.00469
Mo11 0.00148 -0.00041 -0.00029
Mo12 0.00131 -0.00274 -0.00123
Eu1 0.00388 -0.00365 -0.00366
Eu2 0.00174 0.00506 -0.00557
Pb1 -0.00030 0.00206 0.01628
Pb2 0.00760 -0.00496 0.01601
Pb3 -0.00437 -0.00539 -0.00521
Pb4 -0.00376 0.00513 -0.00476
Pb5 -0.00558 0.00494 -0.00650
Pb6 -0.00175 0.00152 0.01544
Pb7 0.00100 -0.00323 0.01312

O24 moved by -0.01500 -0.00001 0.00000; energy -448.148824
O1 0.00394 0.00207 0.00003
O2 0.00091 0.00083 -0.00046
O3 -0.00070 0.00115 -0.00301
O4 0.00119 0.00008 0.00282
O5 -0.00701 0.00015 -0.00767
O6 -0.01079 0.00086 0.00970
O7 -0.00013 -0.00131 -0.00054
O8 -0.00396 0.00105 0.00009
O9 0.00872 -0.00128 0.00511
O10 0.00075 0.00008 -0.00111
O11 -0.00141 0.00064 -0.00090
O12 0.00062 0.00015 0.00267
O13 -0.00012 0.00015 0.00000
O14 0.00115 0.00123 -0.00124
O15 -0.00223 -0.00101 -0.00584
O16 0.00002 -0.00100 -0.00120
O17 0.00141 -0.00081 -0.00168
O18 -0.00068 -0.00014 0.00094
O19 0.00391 -0.00221 -0.00098
O20 -0.00074 -0.00801 0.00503
O21 0.00584 -0.00019 -0.00657
O22 0.00077 0.00006 0.00063
O23 0.00675 -0.00013 -0.00014
O24 0.05800 0.00217 -0.00766
O25 -0.00389 -0.00163 0.00224
O26 -0.00312 -0.00066 -0.00039
O27 -0.00066 0.00017 0.00072
O28 -0.00197 -0.00034 0.00794
O29 0.00080 -0.00007 0.00002
O30 -0.00055 -0.00052 0.00224
O31 -0.00213 0.00061 -0.00278
O32 0.00030 0.00071 -0.00019
O33 -0.01559 0.00119 -0.00240
O34 -0.00553 -0.00087 -0.00097
O35 -0.00059 -0.00010 0.00145
O36 0.00025 -0.00114 -0.00323
Mn1 -0.00010 0.00113 0.00012
Sr1 0.00059 -0.00174 0.00011
Sr2 0.00006 -0.00029 -0.00059
Mo1 -0.00164 0.00130 -0.00008
Mo2 -0.03520 0.00402 0.00329
Mo3 0.00069 -0.00195 0.00076
Mo4 -0.00539 0.00477 0.00396
Mo5 -0.02812 0.00051 -0.00752
Mo6 -0.00052 0.00012 0.00283
Mo7 -0.00388 -0.00198 -0.00214
Mo8 -0.00110 0.00106 0.00005
Mo9 0.00228 0.00156 0.00921
Mo10 0.00653 -0.00103 -0.00510
Mo11 0.01210 0.00327 0.00156
Mo12 0.00841 -0.00090 -0.00155
Eu1 0.00062 0.00066 -0.00068
Eu2 -0.00019 -0.00006 -0.00143
Pb1 0.00507 -0.01183 -0.00013
Pb2 0.00820 0.00920 0.00007
Pb3 -0.00010 -0.00054 0.00100
Pb4 0.00080 0.00065 0.00063
Pb5 -0.00133 -0.00071 0.00148
Pb6 -0.00114 -0.00383 -0.00014
Pb7 -0.00019 0.00466 0.00155

O24 moved by 0.01500 0.00001 0.00000; energy -448.148811
O1 -0.00395 -0.00264 0.00024
O2 0.00053 -0.00004 -0.00002
O3 -0.00066 0.00168 0.00075
O4 -0.00069 -0.00202 -0.00180
O5 0.00916 0.00100 0.00856
O6 0.01220 -0.00214 -0.00832
O7 0.00008 -0.00017 -0.00093
O8 0.00270 -0.00097 -0.00072
O9 -0.00776 0.00113 -0.00498
O10 -0.00092 0.00043 -0.00103
O11 0.00097 0.00091 -0.00020
O12 0.00054 0.00007 -0.00324
O13 0.00027 0.00046 -0.00057
O14 -0.00187 -0.00180 0.00076
O15 0.00193 -0.00297 0.00678
O16 -0.00071 -0.00076 -0.00023
O17 -0.00196 -0.00337 0.00246
O18 -0.00117 -0.00012 0.00095
O19 -0.00162 0.00164 -0.00033
O20 -0.00050 0.00762 -0.00535
O21 -0.00543 0.00039 0.00279
O22 -0.00078 0.00008 -0.00097
O23 -0.00727 0.00066 0.00138
O24 -0.05861 -0.00143 0.00691
O25 0.00318 -0.00008 -0.00315
O26 0.00375 0.00177 -0.00102
O27 -0.00030 0.00041 0.00044
O28 0.00276 0.00048 -0.00753
O29 0.00127 0.00001 -0.00014
O30 -0.00171 0.00070 -0.00228
O31 0.00306 -0.00163 0.00329
O32 0.00018 0.00064 -0.00023
O33 0.01586 -0.00119 0.00342
O34 0.00656 0.00024 0.00035
O35 0.00186 -0.00022 -0.00170
O36 0.00105 -0.00032 0.00110
Mn1 0.00067 0.00126 -0.00209
Sr1 -0.00076 0.00065 0.00225
Sr2 -0.00003 -0.00067 0.00165
Mo1 0.00024 0.00139 0.00172
Mo2 0.03213 0.00097 -0.00330
Mo3 0.00059 -0.00228 0.00131
Mo4 0.00540 0.00171 -0.00217
Mo5 0.02866 -0.00085 0.00567
Mo6 0.00065 -0.00060 -0.00007
Mo7 0.00563 -0.00177 0.00298
Mo8 -0.00173 0.00092 0.00143
Mo9 -0.00571 -0.00113 -0.00769
Mo10 -0.00404 0.00143 0.00480
Mo11 -0.00899 0.00086 -0.00349
Mo12 -0.01126 -0.00150 0.00288
Eu1 -0.00125 -0.00085 0.00157
Eu2 0.00010 0.00022 0.00107
Pb1 -0.00545 0.00978 -0.00015
Pb2 -0.00744 -0.00871 0.00127
Pb3 -0.00086 0.00076 -0.00048
Pb4 -0.00009 -0.00112 -0.00063
Pb5 -0.00005 -0.00054 -0.00107
Pb6 0.00124 0.00679 0.00031
Pb7 0.00031 -0.00523 -0.00325

O24 moved by 0.00001 0.01500 0.00000; energy -448.148737
O1 0.00163 0.01558 0.02067
O2 0.00052 0.00029 0.00045
O3 -0.00094 0.00406 -0.00060
O4 0.00102 0.00240 0.00178
O5 0.00132 -0.00141 0.00085
O6 -0.00110 -0.00300 0.00219
O7 -0.00023 -0.00076 -0.00124
O8 -0.00003 0.00089 -0.00367
O9 0.00137 -0.00154 -0.00018
O10 0.00000 0.00219 -0.00116
O11 -0.00024 0.00044 -0.00051
O12 0.00044 0.00040 -0.00022
O13 0.00044 0.00029 -0.00075
O14 -0.00181 0.00131 -0.00831
O15 -0.00094 -0.00393 -0.00076
O16 -0.00050 -0.00093 -0.00086
O17 0.00000 0.00040 -0.00128
O18 -0.00085 0.00001 0.00090
O19 0.00172 0.00236 0.01028
O20 0.00613 0.01413 -0.01831
O21 0.00071 -0.00543 -0.00195
O22 -0.00006 0.00062 -0.00007
O23 -0.00040 0.00545 0.00067
O24 -0.00176 -0.06946 -0.00469
O25 -0.00336 -0.00032 0.00401
O26 0.00143 0.00169 -0.00344
O27 -0.00041 0.00033 0.00068
O28 0.00086 -0.00198 -0.00042
O29 0.00119 -0.00007 -0.00010
O30 -0.00130 0.00317 -0.00072
O31 0.00292 0.00048 0.00392
O32 0.00098 0.00047 0.00109
O33 -0.00121 0.01937 0.00089
O34 0.00027 -0.00536 0.00011
O35 0.00040 -0.00087 -0.00019
O36 0.00103 0.00083 -0.00073
Mn1 0.00084 0.00118 0.00014
Sr1 0.00025 -0.00031 0.00012
Sr2 -0.00048 -0.00065 0.00181
Mo1 0.00007 0.00367 0.00124
Mo2 -0.00468 0.02182 0.00142
Mo3 0.00083 -0.00224 0.00105
Mo4 -0.00043 -0.00953 0.00082
Mo5 -0.00034 0.03222 -0.00168
Mo6 -0.00064 -0.00198 0.00080
Mo7 0.00169 -0.00707 0.00056
Mo8 -0.00161 0.00161 0.00064
Mo9 -0.00133 -0.00671 0.00072
Mo10 0.00125 -0.00678 -0.00068
Mo11 0.00334 0.00619 -0.00099
Mo12 -0.00177 0.00311 0.00057
Eu1 -0.00118 0.00025 0.00208
Eu2 0.00039 0.00008 -0.00157
Pb1 0.00647 -0.00649 -0.00100
Pb2 -0.00845 -0.00386 0.00056
Pb3 0.00027 -0.00002 0.00182
Pb4 0.00010 -0.00029 -0.00148
Pb5 -0.00238 -0.00066 -0.00344
Pb6 0.00666 -0.00219 -0.00024
Pb7 -0.00812 -0.00350 -0.00162

O24 moved by -0.00001 -0.01500 0.00000; energy -448.148726
O1 -0.00168 -0.01639 -0.02093
O2 0.00093 0.00051 -0.00093
O3 -0.00042 -0.00123 -0.00170
O4 -0.00053 -0.00434 -0.00072
O5 0.00050 0.00251 -0.00033
O6 0.00204 0.00184 -0.00034
O7 0.00018 -0.00074 -0.00022
O8 -0.00126 -0.00080 0.00309
O9 -0.00035 0.00139 0.00055
O10 -0.00017 -0.00168 -0.00101
O11 -0.00020 0.00111 -0.00063
O12 0.00073 -0.00018 -0.00027
O13 -0.00028 0.00031 0.00018
O14 0.00115 -0.00197 0.00816
O15 0.00073 -0.00010 0.00190
O16 -0.00017 -0.00083 -0.00055
O17 -0.00055 -0.00459 0.00205
O18 -0.00099 -0.00028 0.00100
O19 0.00057 -0.00278 -0.01116
O20 -0.00721 -0.01436 0.01760
O21 -0.00021 0.00562 -0.00189
O22 0.00006 -0.00048 -0.00023
O23 -0.00019 -0.00492 0.00052
O24 0.00182 0.07008 0.00435
O25 0.00260 -0.00140 -0.00484
O26 -0.00081 -0.00062 0.00199
O27 -0.00056 0.00026 0.00049
O28 0.00004 0.00214 0.00059
O29 0.00087 0.00002 0.00000
O30 -0.00096 -0.00299 0.00068
O31 -0.00206 -0.00149 -0.00352
O32 -0.00051 0.00088 -0.00152
O33 0.00141 -0.01937 0.00009
O34 0.00088 0.00472 -0.00078
O35 0.00087 0.00055 0.00001
O36 0.00027 -0.00230 -0.00144
Mn1 -0.00028 0.00125 -0.00212
Sr1 -0.00041 -0.00082 0.00223
Sr2 0.00053 -0.00032 -0.00077
Mo1 -0.00149 -0.00099 0.00033
Mo2 0.00156 -0.01675 -0.00186
Mo3 0.00045 -0.00199 0.00104
Mo4 0.00043 0.01603 0.00096
Mo5 0.00082 -0.03250 -0.00035
Mo6 0.00077 0.00151 0.00198
Mo7 0.00005 0.00331 0.00033
Mo8 -0.00121 0.00036 0.00078
Mo9 -0.00207 0.00717 0.00090
Mo10 0.00128 0.00719 0.00032
Mo11 -0.00017 -0.00206 -0.00099
Mo12 -0.00105 -0.00551 0.00082
Eu1 0.00056 -0.00040 -0.00119
Eu2 -0.00046 0.00009 0.00118
Pb1 -0.00693 0.00427 0.00077
Pb2 0.00916 0.00450 0.00082
Pb3 -0.00126 0.00022 -0.00132
Pb4 0.00059 -0.00015 0.00147
Pb5 0.00101 -0.00062 0.00389
Pb6 -0.00661 0.00542 0.00044
Pb7 0.00821 0.00267 0.00002

O24 moved by 0.00450 -0.00458 -0.01356; energy -448.146956
O1 -0.00637 -0.03377 -0.01665
O2 -0.00050 -0.00436 -0.00367
O3 -0.00103 0.00077 -0.00030
O4 0.00248 -0.00120 0.00273
O5 -0.00505 -0.00024 0.00166
O6 0.01358 -0.00235 0.00182
O7 0.00009 0.00513 -0.00342
O8 0.00086 0.00225 0.00052
O9 0.00244 -0.00030 -0.05321
O10 -0.00039 -0.00017 -0.00519
O11 0.00139 0.00096 -0.00848
O12 -0.00299 -0.00042 -0.01539
O13 0.00074 0.00336 -0.00323
O14 -0.00319 0.01024 -0.00183
O15 -0.00925 0.00035 0.00195
O16 -0.00614 0.00117 -0.00306
O17 -0.00331 -0.00350 0.00278
O18 -0.00385 0.00069 -0.00348
O19 0.00167 -0.01384 -0.00929
O20 0.00576 0.02095 -0.00233
O21 -0.00601 0.00220 -0.04414
O22 -0.00028 -0.00004 -0.00464
O23 -0.00317 -0.00127 0.00783
O24 -0.02556 0.02515 0.32324
O25 0.00164 -0.00347 -0.00202
O26 0.00082 0.00336 0.00333
O27 0.00285 -0.00044 -0.00198
O28 0.01038 0.00194 -0.00811
O29 0.00709 -0.00200 -0.00594
O30 -0.00058 -0.00053 -0.00088
O31 0.00140 -0.00360 0.00400
O32 -0.00103 -0.00156 -0.00478
O33 0.00809 -0.00586 0.00206
O34 0.00282 0.00123 0.01391
O35 0.00084 -0.00010 -0.00435
O36 0.00172 -0.00081 -0.00476
Mn1 0.00304 -0.00280 0.00053
Sr1 -0.00450 0.00467 0.00317
Sr2 -0.00237 -0.00417 0.00534
Mo1 0.00437 -0.00027 0.02488
Mo2 0.02028 -0.00161 -0.11155
Mo3 0.00058 -0.00297 0.00947
Mo4 0.00199 0.00691 -0.00575
Mo5 0.00140 -0.01146 -0.07525
Mo6 -0.00283 -0.00046 0.01998
Mo7 0.00239 0.00003 0.00021
Mo8 -0.00143 0.00023 0.00698
Mo9 -0.00272 0.00152 -0.00462
Mo10 -0.00146 0.00238 0.00482
Mo11 -0.00011 0.00101 -0.00956
Mo12 -0.00695 -0.00218 -0.00111
Eu1 -0.00488 -0.00399 0.00229
Eu2 -0.00259 0.00416 0.00597
Pb1 -0.00270 0.00252 -0.01076
Pb2 -0.00035 0.00064 -0.01170
Pb3 0.00400 -0.00551 0.00474
Pb4 0.00487 0.00487 0.00531
Pb5 0.00608 0.00331 0.00567
Pb6 -0.00539 0.00859 -0.00970
Pb7 0.00130 -0.00533 -0.01412

O24 moved by -0.00450 0.00458 0.01356; energy -448.146984
O1 0.00617 0.03197 0.01657
O2 0.00190 0.00514 0.00316
O3 -0.00029 0.00205 -0.00211
O4 -0.00188 -0.00071 -0.00151
O5 0.00668 0.00133 -0.00113
O6 -0.01252 0.00114 0.00009
O7 -0.00014 -0.00659 0.00193
O8 -0.00211 -0.00225 -0.00128
O9 -0.00151 0.00007 0.05195
O10 0.00022 0.00065 0.00309
O11 -0.00189 0.00060 0.00744
O12 0.00410 0.00066 0.01456
O13 -0.00058 -0.00274 0.00264
O14 0.00248 -0.01087 0.00108
O15 0.00912 -0.00435 -0.00052
O16 0.00527 -0.00288 0.00163
O17 0.00270 -0.00070 -0.00191
O18 0.00206 -0.00097 0.00542
O19 0.00069 0.01366 0.00808
O20 -0.00687 -0.02083 0.00228
O21 0.00661 -0.00204 0.04081
O22 0.00026 0.00018 0.00418
O23 0.00245 0.00183 -0.00649
O24 0.02153 -0.02447 -0.31870
O25 -0.00231 0.00186 0.00098
O26 -0.00023 -0.00217 -0.00457
O27 -0.00387 0.00104 0.00314
O28 -0.00969 -0.00187 0.00854
O29 -0.00484 0.00190 0.00571
O30 -0.00171 0.00074 0.00071
O31 -0.00045 0.00250 -0.00330
O32 0.00152 0.00292 0.00432
O33 -0.00746 0.00592 -0.00086
O34 -0.00164 -0.00189 -0.01454
O35 0.00040 -0.00021 0.00404
O36 -0.00041 -0.00064 0.00279
Mn1 -0.00243 0.00518 -0.00257
Sr1 0.00427 -0.00570 -0.00087
Sr2 0.00242 0.00326 -0.00422
Mo1 -0.00553 0.00287 -0.02262
Mo2 -0.02171 0.00751 0.09821
Mo3 0.00073 -0.00126 -0.00741
Mo4 -0.00201 -0.00030 0.00727
Mo5 0.00077 0.01086 0.08193
Mo6 0.00300 -0.00003 -0.01742
Mo7 -0.00058 -0.00386 0.00081
Mo8 -0.00140 0.00174 -0.00546
Mo9 -0.00073 -0.00110 0.00566
Mo10 0.00391 -0.00199 -0.00483
Mo11 0.00326 0.00308 0.00746
Mo12 0.00427 -0.00023 0.00254
Eu1 0.00419 0.00375 -0.00144
Eu2 0.00253 -0.00405 -0.00626
Pb1 0.00255 -0.00492 0.01039
Pb2 0.00132 0.00014 0.01288
Pb3 -0.00494 0.00574 -0.00407
Pb4 -0.00417 -0.00535 -0.00521
Pb5 -0.00734 -0.00452 -0.00527
Pb6 0.00525 -0.00530 0.00992
Pb7 -0.00140 0.00446 0.01230

O25 moved by -0.01500 -0.00001 0.00000; energy -448.148706
O1 -0.00041 -0.00038 0.00052
O2 0.00278 0.00023 0.00108
O3 -0.02061 0.01690 -0.00316
O4 -0.00038 -0.00102 -0.00036
O5 -0.00393 -0.00676 -0.00009
O6 0.00086 -0.00040 -0.00035
O7 0.00038 -0.00081 -0.00047
O8 0.00538 0.00261 -0.00157
O9 0.00047 -0.00023 0.00029
O10 -0.00045 0.00001 -0.00019
O11 0.00217 -0.00041 0.00080
O12 0.00280 0.00125 0.00260
O13 -0.00038 0.00073 -0.00011
O14 -0.00311 0.00068 -0.00049
O15 0.00096 0.00063 0.00349
O16 -0.00018 -0.00080 -0.00013
O17 -0.00082 -0.00455 0.00309
O18 -0.00094 -0.00020 0.00141
O19 -0.00409 -0.00018 -0.00043
O20 -0.00589 -0.00060 -0.00281
O21 -0.00282 -0.00147 -0.00191
O22 -0.00312 0.00086 0.00051
O23 -0.00430 -0.00207 -0.00060
O24 -0.00405 0.00336 -0.00029
O25 0.07343 -0.00074 0.01080
O26 0.00214 0.00068 -0.00130
O27 -0.00072 0.00276 -0.00184
O28 -0.00495 0.01209 -0.00015
O29 0.00194 -0.00241 -0.00247
O30 -0.01352 -0.02010 -0.00154
O31 0.00108 -0.00032 0.00053
O32 -0.00428 0.00140 0.00345
O33 0.00295 -0.00060 -0.00101
O34 0.00346 -0.00046 -0.00121
O35 0.00083 0.00029 0.00105
O36 0.00054 -0.00066 -0.00118
Mn1 0.00034 0.00116 -0.00208
Sr1 0.00007 -0.00043 0.00161
Sr2 -0.00049 -0.00061 0.00192
Mo1 -0.00325 0.00143 -0.00064
Mo2 0.00099 0.00274 -0.00200
Mo3 -0.00078 -0.00175 0.00001
Mo4 0.00367 0.00370 0.00036
Mo5 0.01071 -0.00232 -0.00016
Mo6 0.00265 0.00003 0.00110
Mo7 0.01607 -0.00043 0.00034
Mo8 0.00019 -0.00067 -0.00005
Mo9 -0.00343 0.00022 0.00126
Mo10 -0.01559 0.00482 0.00180
Mo11 -0.00169 0.00166 -0.00085
Mo12 -0.03544 -0.00939 0.00004
Eu1 -0.00043 -0.00015 0.00081
Eu2 -0.01030 -0.00020 -0.00166
Pb1 0.00051 -0.00198 0.00268
Pb2 0.00478 0.00173 0.01149
Pb3 0.00025 -0.00035 -0.00140
Pb4 0.00645 0.00114 -0.00837
Pb5 -0.00093 -0.00054 -0.00129
Pb6 0.00295 0.00131 -0.00892
Pb7 -0.00055 -0.00048 -0.00201

O25 moved by 0.01500 0.00001 0.00000; energy -448.148693
O1 0.00035 -0.00043 -0.00036
O2 -0.00133 0.00052 -0.00157
O3 0.01902 -0.01368 0.00079
O4 0.00094 -0.00089 0.00148
O5 0.00554 0.00754 0.00061
O6 0.00022 -0.00084 0.00219
O7 -0.00043 -0.00063 -0.00103
O8 -0.00652 -0.00277 0.00092
O9 0.00055 0.00007 -0.00034
O10 0.00028 0.00049 -0.00195
O11 -0.00259 0.00201 -0.00201
O12 -0.00161 -0.00107 -0.00343
O13 0.00055 -0.00012 -0.00048
O14 0.00239 -0.00132 -0.00001
O15 -0.00133 -0.00468 -0.00240
O16 -0.00054 -0.00095 -0.00133
O17 0.00023 0.00042 -0.00232
O18 -0.00090 -0.00008 0.00049
O19 0.00643 -0.00038 -0.00090
O20 0.00475 0.00033 0.00236
O21 0.00332 0.00160 -0.00175
O22 0.00308 -0.00068 -0.00091
O23 0.00368 0.00263 0.00192
O24 0.00302 -0.00261 -0.00030
O25 -0.07467 -0.00111 -0.01230
O26 -0.00151 0.00046 -0.00004
O27 -0.00026 -0.00223 0.00303
O28 0.00592 -0.01228 0.00041
O29 0.00014 0.00239 0.00235
O30 0.01119 0.02048 0.00146
O31 -0.00017 -0.00075 0.00004
O32 0.00470 -0.00002 -0.00379
O33 -0.00259 0.00056 0.00227
O34 -0.00232 -0.00013 0.00067
O35 0.00042 -0.00060 -0.00126
O36 0.00077 -0.00080 -0.00088
Mn1 0.00025 0.00122 0.00012
Sr1 -0.00027 -0.00063 0.00071
Sr2 0.00057 -0.00032 -0.00079
Mo1 0.00195 0.00123 0.00255
Mo2 -0.00407 0.00233 0.00154
Mo3 0.00210 -0.00247 0.00217
Mo4 -0.00369 0.00275 0.00131
Mo5 -0.01014 0.00209 -0.00113
Mo6 -0.00251 -0.00045 0.00155
Mo7 -0.01421 -0.00333 0.00056
Mo8 -0.00302 0.00258 0.00152
Mo9 -0.00001 0.00020 -0.00002
Mo10 0.01806 -0.00468 -0.00206
Mo11 0.00491 0.00250 -0.00121
Mo12 0.03264 0.00780 0.00129
Eu1 -0.00024 -0.00006 0.00007
Eu2 0.01089 0.00030 0.00205
Pb1 -0.00098 -0.00014 -0.00302
Pb2 -0.00412 -0.00122 -0.01016
Pb3 -0.00129 0.00059 0.00200
Pb4 -0.00582 -0.00165 0.00839
Pb5 -0.00041 -0.00068 0.00168
Pb6 -0.00235 0.00138 0.00899
Pb7 0.00102 0.00014 0.00021

O25 moved by 0.00001 0.01500 0.00000; energy -448.146687
O1 0.00003 -0.00026 -0.00034
O2 0.00125 -0.00269 -0.00143
O3 -0.01799 0.00759 -0.00527
O4 -0.00008 -0.00132 0.00018
O5 0.00976 0.00634 0.00216
O6 0.00141 0.00084 0.00002
O7 -0.00072 0.00282 -0.00105
O8 0.00153 0.11287 0.00237
O9 0.00061 0.00011 0.00161
O10 -0.00035 -0.00004 -0.00502
O11 0.00402 0.00793 -0.01104
O12 -0.00163 0.00354 0.01401
O13 -0.00007 0.00107 0.00033
O14 -0.00066 0.01170 -0.00054
O15 -0.00041 -0.00211 0.00151
O16 -0.00056 -0.00051 0.00057
O17 -0.00020 -0.00309 0.00035
O18 0.00024 0.00054 0.00079
O19 0.00086 -0.01255 -0.00072
O20 -0.00024 0.00014 0.00087
O21 -0.00085 0.00057 -0.00446
O22 0.00233 -0.00080 0.00585
O23 -0.00170 -0.00050 -0.00692
O24 0.00023 0.00100 0.00268
O25 0.00103 -0.34217 0.00068
O26 0.00009 -0.00137 -0.00102
O27 -0.00202 0.00045 0.00010
O28 -0.01098 0.01136 -0.00167
O29 0.00189 -0.00129 -0.00001
O30 0.02197 0.02268 0.00467
O31 0.00048 0.00094 -0.00078
O32 0.00075 -0.00023 -0.00086
O33 0.00204 0.00232 -0.01454
O34 -0.00064 0.00571 0.01304
O35 0.00080 -0.00046 0.00286
O36 0.00057 -0.00081 -0.00300
Mn1 -0.00003 0.00080 -0.00129
Sr1 0.00021 -0.00006 0.00150
Sr2 0.00054 -0.00620 -0.00085
Mo1 -0.00256 0.00151 -0.00707
Mo2 -0.00079 0.00141 -0.00170
Mo3 0.00130 -0.00298 0.00900
Mo4 -0.00006 0.00408 0.00529
Mo5 0.00221 -0.00151 -0.00132
Mo6 0.00026 -0.00094 0.00341
Mo7 -0.00322 0.00181 0.00082
Mo8 -0.00125 0.00192 -0.00213
Mo9 -0.00091 0.00131 0.00796
Mo10 -0.01077 0.08855 -0.00378
Mo11 0.00008 0.00195 -0.00694
Mo12 0.00263 0.06245 -0.00017
Eu1 0.00007 -0.00042 0.00046
Eu2 0.00192 0.01035 0.00158
Pb1 -0.00002 -0.00681 0.00191
Pb2 -0.00173 0.00694 -0.00043
Pb3 -0.00022 -0.00628 -0.00152
Pb4 -0.00271 0.00785 0.00139
Pb5 -0.00115 -0.00032 0.00077
Pb6 0.00332 0.01142 -0.00368
Pb7 0.00008 -0.00721 0.00077

O25 moved by -0.00001 -0.01500 0.00000; energy -448.146728
O1 -0.00007 -0.00055 0.00046
O2 0.00012 0.00352 0.00093
O3 0.01593 -0.00488 0.00286
O4 0.00062 -0.00064 0.00092
O5 -0.00782 -0.00521 -0.00162
O6 -0.00032 -0.00202 0.00181
O7 0.00071 -0.00433 -0.00040
O8 -0.00288 -0.11199 -0.00297
O9 0.00042 -0.00024 -0.00161
O10 0.00017 0.00056 0.00301
O11 -0.00450 -0.00627 0.01009
O12 0.00284 -0.00354 -0.01445
O13 0.00023 -0.00046 -0.00089
O14 -0.00003 -0.01244 0.00004
O15 0.00009 -0.00180 -0.00030
O16 -0.00019 -0.00124 -0.00199
O17 -0.00039 -0.00119 0.00054
O18 -0.00212 -0.00079 0.00114
O19 0.00132 0.01223 -0.00058
O20 -0.00081 -0.00035 -0.00106
O21 0.00140 -0.00028 0.00088
O22 -0.00230 0.00088 -0.00609
O23 0.00103 0.00092 0.00802
O24 -0.00132 -0.00008 -0.00337
O25 0.00106 0.33734 -0.00122
O26 0.00052 0.00246 -0.00032
O27 0.00109 0.00023 0.00100
O28 0.01202 -0.01114 0.00198
O29 0.00027 0.00113 -0.00020
O30 -0.02337 -0.02240 -0.00466
O31 0.00041 -0.00196 0.00132
O32 -0.00021 0.00154 0.00027
O33 -0.00161 -0.00254 0.01540
O34 0.00177 -0.00622 -0.01390
O35 0.00048 0.00014 -0.00307
O36 0.00072 -0.00065 0.00086
Mn1 0.00062 0.00158 -0.00074
Sr1 -0.00042 -0.00102 0.00086
Sr2 -0.00054 0.00525 0.00182
Mo1 0.00113 0.00122 0.00883
Mo2 -0.00224 0.00344 0.00120
Mo3 -0.00006 -0.00131 -0.00705
Mo4 0.00013 0.00249 -0.00362
Mo5 -0.00164 0.00102 0.00002
Mo6 -0.00007 0.00039 -0.00072
Mo7 0.00502 -0.00544 0.00010
Mo8 -0.00157 0.00016 0.00360
Mo9 -0.00253 -0.00082 -0.00654
Mo10 0.01129 -0.07392 0.00325
Mo11 0.00304 0.00214 0.00491
Mo12 -0.00675 -0.07658 0.00165
Eu1 -0.00072 0.00022 0.00039
Eu2 -0.00174 -0.01025 -0.00156
Pb1 -0.00039 0.00462 -0.00208
Pb2 0.00215 -0.00638 0.00135
Pb3 -0.00074 0.00647 0.00198
Pb4 0.00302 -0.00833 -0.00101
Pb5 -0.00015 -0.00091 -0.00034
Pb6 -0.00239 -0.00872 0.00321
Pb7 0.00027 0.00686 -0.00238

O25 moved by 0.00450 -0.00458 -0.01356; energy -448.148625
O1 -0.00028 -0.00059 -0.00132
O2 0.00000 0.00195 -0.00303
O3 0.00877 -0.00382 0.00342
O4 0.00065 0.00007 0.00011
O5 -0.00072 0.00036 0.00267
O6 0.00008 -0.00206 0.00073
O7 -0.00020 -0.00221 -0.00255
O8 -0.00380 -0.03473 0.01430
O9 0.00059 -0.00061 -0.00402
O10 0.00060 0.00090 -0.00356
O11 -0.00002 0.00889 -0.00207
O12 0.00323 -0.01077 -0.01176
O13 0.00038 -0.00008 -0.00158
O14 0.00069 -0.00410 0.00130
O15 -0.00117 -0.00494 -0.00368
O16 0.00001 -0.00150 -0.00291
O17 0.00021 0.00126 -0.00338
O18 -0.00122 -0.00009 -0.00059
O19 0.00258 0.00332 0.00489
O20 0.00005 -0.00116 -0.00538
O21 0.00291 0.00314 -0.00104
O22 0.00106 -0.00265 -0.00140
O23 0.00344 0.00500 0.00532
O24 0.00277 -0.00470 -0.00055
O25 -0.01230 0.10169 0.05517
O26 -0.00044 0.00147 -0.00203
O27 -0.00026 0.00165 -0.00130
O28 0.00399 -0.00479 0.00428
O29 0.00071 -0.00083 -0.00233
O30 -0.00630 -0.00369 0.00304
O31 0.00073 -0.00045 -0.00131
O32 0.00269 -0.00041 -0.00668
O33 -0.00092 0.00920 -0.00003
O34 0.00042 -0.01248 -0.00638
O35 0.00014 -0.00060 -0.00494
O36 0.00060 -0.00028 -0.00343
Mn1 0.00058 0.00137 0.00221
Sr1 -0.00037 -0.00077 0.00309
Sr2 0.00110 0.00130 -0.00002
Mo1 0.00007 0.00196 0.01181
Mo2 -0.00337 0.00685 0.00517
Mo3 0.00048 -0.00303 0.00553
Mo4 -0.00270 0.00001 0.00268
Mo5 -0.00253 0.00068 -0.00516
Mo6 0.00031 -0.00213 0.00473
Mo7 -0.00136 -0.00304 -0.00607
Mo8 -0.00146 0.00437 0.00597
Mo9 -0.00027 -0.00186 0.00541
Mo10 0.01030 -0.02175 -0.03450
Mo11 0.00472 0.00270 0.00444
Mo12 0.00615 -0.02273 -0.02874
Eu1 -0.00063 0.00002 0.00281
Eu2 -0.00332 -0.00328 -0.00787
Pb1 0.00019 0.00096 -0.00288
Pb2 0.00444 -0.00173 0.00155
Pb3 -0.00276 0.00224 0.00061
Pb4 -0.00937 -0.00366 0.00564
Pb5 -0.00028 -0.00081 0.00472
Pb6 -0.00867 -0.00122 0.00306
Pb7 -0.00096 0.00212 -0.00221

O25 moved by -0.00450 0.00458 0.01356; energy -448.148610
O1 0.00022 -0.00024 0.00147
O2 0.00143 -0.00121 0.00253
O3 -0.01008 0.00663 -0.00580
O4 -0.00009 -0.00199 0.00102
O5 0.00261 0.00080 -0.00206
O6 0.00099 0.00082 0.00112
O7 0.00016 0.00077 0.00106
O8 0.00256 0.03485 -0.01496
O9 0.00043 0.00045 0.00398
O10 -0.00077 -0.00039 0.00141
O11 -0.00040 -0.00742 0.00083
O12 -0.00216 0.01142 0.01130
O13 -0.00022 0.00069 0.00100
O14 -0.00141 0.00343 -0.00181
O15 0.00081 0.00090 0.00476
O16 -0.00075 -0.00024 0.00146
O17 -0.00080 -0.00538 0.00414
O18 -0.00062 -0.00019 0.00248
O19 -0.00032 -0.00381 -0.00616
O20 -0.00110 0.00090 0.00498
O21 -0.00243 -0.00300 -0.00262
O22 -0.00111 0.00284 0.00098
O23 -0.00400 -0.00438 -0.00397
O24 -0.00376 0.00541 -0.00002
O25 0.01125 -0.10386 -0.05568
O26 0.00103 -0.00031 0.00069
O27 -0.00071 -0.00105 0.00245
O28 -0.00311 0.00490 -0.00396
O29 0.00141 0.00075 0.00216
O30 0.00390 0.00365 -0.00320
O31 0.00018 -0.00063 0.00186
O32 -0.00228 0.00178 0.00631
O33 0.00130 -0.00911 0.00121
O34 0.00070 0.01142 0.00551
O35 0.00112 0.00029 0.00472
O36 0.00071 -0.00118 0.00136
Mn1 0.00002 0.00100 -0.00417
Sr1 0.00017 -0.00029 -0.00075
Sr2 -0.00104 -0.00225 0.00116
Mo1 -0.00143 0.00073 -0.01005
Mo2 0.00029 -0.00180 -0.00562
Mo3 0.00080 -0.00119 -0.00337
Mo4 0.00266 0.00643 -0.00099
Mo5 0.00308 -0.00095 0.00385
Mo6 -0.00013 0.00168 -0.00207
Mo7 0.00320 -0.00072 0.00691
Mo8 -0.00135 -0.00244 -0.00446
Mo9 -0.00315 0.00229 -0.00412
Mo10 -0.00789 0.02323 0.03396
Mo11 -0.00149 0.00145 -0.00638
Mo12 -0.00910 0.01994 0.03026
Eu1 -0.00004 -0.00023 -0.00192
Eu2 0.00357 0.00340 0.00782
Pb1 -0.00063 -0.00306 0.00251
Pb2 -0.00375 0.00225 -0.00040
Pb3 0.00177 -0.00205 0.00002
Pb4 0.01010 0.00323 -0.00553
Pb5 -0.00105 -0.00042 -0.00430
Pb6 0.00931 0.00384 -0.00335
Pb7 0.00136 -0.00242 0.00040

O26 moved by -0.01500 -0.00001 0.00000; energy -448.148563
O1 -0.00202 -0.00084 0.00004
O2 0.00012 0.00055 0.00042
O3 0.00022 0.00625 0.00285
O4 -0.00163 0.00816 0.00156
O5 0.00179 -0.00449 0.00461
O6 0.00182 -0.00807 0.00145
O7 -0.00388 0.00025 -0.00428
O8 0.00036 0.00034 -0.00040
O9 -0.00079 -0.00165 -0.00028
O10 -0.00214 0.00146 -0.00041
O11 -0.00016 0.00111 -0.00050
O12 0.00063 -0.00004 -0.00086
O13 0.00203 0.00055 -0.00102
O14 -0.00120 -0.00077 -0.00032
O15 -0.01358 0.01105 0.00119
O16 -0.00112 -0.00064 0.00053
O17 -0.01510 -0.01289 0.00030
O18 -0.00171 -0.00049 0.00228
O19 -0.00419 -0.00056 0.00044
O20 -0.01240 -0.00135 -0.00009
O21 -0.00018 0.00023 0.00047
O22 -0.00027 -0.00005 0.00125
O23 -0.00385 0.00108 -0.00037
O24 -0.00396 -0.00074 -0.00047
O25 0.00147 -0.00062 -0.00074
O26 0.09213 0.00508 -0.00254
O27 0.00047 0.00075 0.00095
O28 -0.00010 -0.00012 -0.00024
O29 0.00149 -0.00044 -0.00011
O30 -0.00128 0.00028 -0.00034
O31 0.01172 -0.00481 -0.00070
O32 0.00005 0.00021 0.00060
O33 0.00007 -0.00667 -0.00890
O34 0.00156 0.00156 -0.00588
O35 0.00445 -0.00015 0.00156
O36 0.00539 -0.00196 0.00263
Mn1 0.00602 0.00074 -0.00779
Sr1 -0.00083 -0.00023 0.00229
Sr2 -0.00028 -0.00051 0.00084
Mo1 0.00085 0.00271 0.00117
Mo2 0.00727 0.00814 0.00123
Mo3 0.00204 -0.00467 0.00114
Mo4 0.01234 0.00055 0.00289
Mo5 0.00419 0.00193 -0.00179
Mo6 -0.00110 -0.00169 -0.00119
Mo7 0.00450 -0.00320 -0.00071
Mo8 -0.00251 0.00193 -0.00101
Mo9 -0.03883 -0.00596 0.00401
Mo10 -0.00266 -0.00052 0.00233
Mo11 -0.03131 0.01118 0.00093
Mo12 -0.00531 -0.00108 0.00239
Eu1 -0.01017 -0.00068 -0.00609
Eu2 -0.00011 0.00012 -0.00059
Pb1 -0.00127 -0.00113 -0.00118
Pb2 -0.01268 -0.00003 0.00245
Pb3 0.00010 0.00006 -0.00081
Pb4 0.00060 -0.00020 -0.00159
Pb5 0.00113 -0.00045 -0.00260
Pb6 0.00871 0.00081 0.00786
Pb7 0.00305 0.00056 0.00108

O26 moved by 0.01500 0.00001 0.00000; energy -448.148580
O1 0.00196 0.00000 0.00010
O2 0.00129 0.00021 -0.00091
O3 -0.00156 -0.00337 -0.00515
O4 0.00224 -0.00984 -0.00044
O5 0.00009 0.00555 -0.00400
O6 -0.00070 0.00661 0.00039
O7 0.00380 -0.00169 0.00277
O8 -0.00162 -0.00027 -0.00028
O9 0.00182 0.00149 0.00023
O10 0.00198 -0.00093 -0.00173
O11 -0.00028 0.00044 -0.00064
O12 0.00051 0.00026 0.00018
O13 -0.00185 0.00007 0.00044
O14 0.00048 0.00016 -0.00018
O15 0.01370 -0.01553 -0.00014
O16 0.00036 -0.00111 -0.00198
O17 0.01490 0.00914 0.00044
O18 -0.00016 0.00024 -0.00038
O19 0.00648 0.00002 -0.00168
O20 0.01100 0.00108 -0.00022
O21 0.00067 -0.00005 -0.00405
O22 0.00024 0.00019 -0.00159
O23 0.00324 -0.00051 0.00166
O24 0.00292 0.00149 -0.00011
O25 -0.00219 -0.00106 -0.00018
O26 -0.09013 -0.00391 0.00093
O27 -0.00140 -0.00017 0.00023
O28 0.00093 0.00025 0.00047
O29 0.00064 0.00036 -0.00005
O30 -0.00099 -0.00009 0.00026
O31 -0.01094 0.00375 0.00128
O32 0.00041 0.00113 -0.00103
O33 0.00023 0.00660 0.00981
O34 -0.00042 -0.00223 0.00517
O35 -0.00320 -0.00013 -0.00169
O36 -0.00408 0.00036 -0.00456
Mn1 -0.00545 0.00163 0.00591
Sr1 0.00058 -0.00082 0.00004
Sr2 0.00031 -0.00045 0.00025
Mo1 -0.00220 -0.00002 0.00067
Mo2 -0.01036 -0.00305 -0.00173
Mo3 -0.00075 0.00041 0.00097
Mo4 -0.01240 0.00585 -0.00122
Mo5 -0.00358 -0.00217 0.00045
Mo6 0.00127 0.00120 0.00378
Mo7 -0.00271 -0.00059 0.00158
Mo8 -0.00030 0.00005 0.00242
Mo9 0.03513 0.00606 -0.00258
Mo10 0.00512 0.00089 -0.00248
Mo11 0.03414 -0.00641 -0.00285
Mo12 0.00247 -0.00130 -0.00097
Eu1 0.00903 0.00044 0.00624
Eu2 0.00003 0.00004 0.00024
Pb1 0.00080 -0.00101 0.00087
Pb2 0.01271 0.00053 -0.00039
Pb3 -0.00106 0.00014 0.00137
Pb4 0.00012 -0.00026 0.00160
Pb5 -0.00239 -0.00076 0.00302
Pb6 -0.00830 0.00191 -0.00779
Pb7 -0.00258 -0.00091 -0.00281

O26 moved by 0.00001 0.01500 0.00000; energy -448.146944
O1 0.00069 0.00353 0.00032
O2 0.00103 0.00117 -0.00105
O3 -0.00199 0.00013 -0.00309
O4 -0.01159 0.00853 0.00493
O5 0.00211 0.00071 0.00007
O6 0.01100 0.01377 -0.00440
O7 0.00075 -0.00199 0.00002
O8 -0.00100 0.00106 -0.00009
O9 0.00106 0.00068 0.00188
O10 0.00054 -0.00012 -0.00388
O11 -0.00005 0.00066 -0.00351
O12 0.00077 0.00008 0.00300
O13 0.00027 -0.00814 0.00153
O14 0.00011 -0.00038 -0.00031
O15 -0.01254 -0.00029 0.00592
O16 -0.00170 -0.00073 0.00064
O17 0.00944 -0.00316 -0.00058
O18 0.00230 -0.00163 0.00050
O19 0.00167 -0.00007 -0.00195
O20 0.00098 -0.00393 0.00036
O21 0.00205 0.00060 -0.01011
O22 0.00000 -0.00001 0.00397
O23 -0.00047 -0.00115 0.00493
O24 0.00074 0.00162 -0.00333
O25 -0.00047 -0.00276 -0.00085
O26 -0.00641 -0.30945 -0.00394
O27 -0.00365 0.00137 -0.00141
O28 -0.00026 0.00071 -0.00148
O29 0.00238 0.00048 0.00075
O30 -0.00009 0.00001 0.00046
O31 0.00419 0.09392 0.00206
O32 -0.00034 0.00763 0.00058
O33 0.00821 0.01406 0.02674
O34 -0.00305 0.00506 -0.02333
O35 0.00209 0.00910 0.01955
O36 -0.00200 0.01497 -0.02344
Mn1 0.00122 0.00859 -0.00274
Sr1 0.00118 -0.00766 0.00115
Sr2 0.00017 0.00022 0.00069
Mo1 -0.00108 0.00090 -0.00197
Mo2 -0.00327 0.00033 0.00053
Mo3 0.00068 -0.00106 0.00298
Mo4 0.00192 0.00487 -0.00063
Mo5 0.00030 -0.00167 0.00147
Mo6 -0.00098 0.00137 0.01028
Mo7 -0.00142 -0.00096 -0.00171
Mo8 -0.00084 0.00140 -0.01192
Mo9 0.00625 0.08132 -0.00463
Mo10 0.00416 0.00094 -0.00759
Mo11 -0.00433 0.05999 0.00497
Mo12 -0.00317 -0.00166 0.01156
Eu1 -0.00084 0.00990 -0.00227
Eu2 -0.00003 -0.00082 0.00049
Pb1 0.00016 -0.01048 0.00033
Pb2 -0.00367 0.01085 0.00460
Pb3 -0.00085 0.00185 0.00061
Pb4 -0.00003 -0.00158 0.00078
Pb5 -0.00248 -0.00566 0.00102
Pb6 0.00132 0.01042 0.00139
Pb7 -0.00116 -0.00752 -0.00089

O26 moved by -0.00001 -0.01500 0.00000; energy -448.146945
O1 -0.00075 -0.00431 -0.00019
O2 0.00039 -0.00042 0.00057
O3 0.00063 0.00249 0.00065
O4 0.01189 -0.01044 -0.00382
O5 -0.00039 0.00057 0.00041
O6 -0.01028 -0.01521 0.00644
O7 -0.00067 0.00051 -0.00135
O8 -0.00028 -0.00102 -0.00057
O9 -0.00007 -0.00075 -0.00187
O10 -0.00069 0.00056 0.00175
O11 -0.00041 0.00088 0.00245
O12 0.00036 0.00014 -0.00364
O13 -0.00020 0.00901 -0.00210
O14 -0.00082 -0.00019 -0.00018
O15 0.01227 -0.00366 -0.00512
O16 0.00105 -0.00100 -0.00210
O17 -0.01011 -0.00134 0.00141
O18 -0.00411 0.00136 0.00141
O19 0.00065 -0.00044 0.00045
O20 -0.00182 0.00373 -0.00066
O21 -0.00157 -0.00041 0.00647
O22 -0.00003 0.00015 -0.00459
O23 -0.00010 0.00155 -0.00368
O24 -0.00169 -0.00068 0.00276
O25 -0.00025 0.00107 -0.00011
O26 0.00237 0.30685 0.00327
O27 0.00265 -0.00080 0.00256
O28 0.00118 -0.00055 0.00177
O29 -0.00037 -0.00055 -0.00091
O30 -0.00217 0.00016 -0.00056
O31 -0.00327 -0.09376 -0.00174
O32 0.00088 -0.00645 -0.00107
O33 -0.00766 -0.01407 -0.02488
O34 0.00424 -0.00540 0.02418
O35 -0.00112 -0.00958 -0.02077
O36 0.00329 -0.01646 0.02035
Mn1 -0.00046 -0.00633 0.00049
Sr1 -0.00131 0.00662 0.00113
Sr2 -0.00012 -0.00119 0.00039
Mo1 -0.00029 0.00173 0.00373
Mo2 0.00016 0.00449 -0.00101
Mo3 0.00057 -0.00310 -0.00096
Mo4 -0.00189 0.00180 0.00232
Mo5 0.00023 0.00119 -0.00268
Mo6 0.00108 -0.00180 -0.00741
Mo7 0.00315 -0.00266 0.00278
Mo8 -0.00187 0.00048 0.01375
Mo9 -0.00686 -0.06818 0.00562
Mo10 -0.00157 -0.00046 0.00731
Mo11 0.00999 -0.06573 -0.00756
Mo12 0.00053 -0.00076 -0.01065
Eu1 0.00001 -0.01020 0.00271
Eu2 -0.00005 0.00099 -0.00079
Pb1 -0.00048 0.00849 -0.00068
Pb2 0.00382 -0.01036 -0.00239
Pb3 -0.00015 -0.00167 -0.00002
Pb4 0.00073 0.00115 -0.00068
Pb5 0.00107 0.00442 -0.00072
Pb6 -0.00074 -0.00777 -0.00086
Pb7 0.00140 0.00729 -0.00086

O26 moved by 0.00450 -0.00458 -0.01356; energy -448.148406
O1 0.00043 -0.00135 0.00264
O2 0.00059 0.00018 -0.00179
O3 -0.00098 -0.00411 -0.00604
O4 0.00368 -0.00625 0.00292
O5 -0.00052 0.00677 -0.00548
O6 -0.00466 -0.00301 0.00615
O7 -0.00305 0.00053 -0.00548
O8 -0.00071 -0.00120 -0.00157
O9 -0.00085 -0.00090 0.00087
O10 -0.00123 0.00136 0.00035
O11 -0.00034 0.00113 -0.00349
O12 0.00029 0.00000 -0.00438
O13 0.00071 0.00086 -0.00416
O14 -0.00040 0.00057 -0.00121
O15 0.01183 -0.00914 0.00278
O16 0.00070 -0.00155 -0.00301
O17 0.00581 0.00444 0.00451
O18 -0.00029 0.00068 -0.00104
O19 0.00495 0.00068 -0.00621
O20 0.00255 0.00195 0.00718
O21 0.00070 0.00048 -0.00539
O22 0.00007 -0.00050 -0.00581
O23 0.00179 -0.00250 0.00210
O24 0.00040 0.00281 0.00388
O25 -0.00144 0.00000 -0.00193
O26 -0.02639 0.09695 0.08407
O27 -0.00096 0.00080 -0.00097
O28 0.00131 0.00067 -0.00061
O29 0.00001 -0.00058 -0.00165
O30 -0.00190 -0.00044 -0.00126
O31 -0.00444 -0.02826 0.00763
O32 0.00151 -0.00034 -0.00303
O33 -0.00681 -0.01844 -0.01093
O34 -0.00073 0.00595 0.00794
O35 0.00095 -0.01362 -0.01034
O36 0.00069 0.01487 -0.00749
Mn1 -0.00928 0.00011 0.00490
Sr1 0.00171 0.00066 0.00029
Sr2 0.00030 -0.00045 0.00335
Mo1 -0.00029 0.00293 0.00511
Mo2 -0.00424 0.00052 -0.00851
Mo3 0.00100 -0.00474 0.00364
Mo4 -0.00591 0.00373 -0.00609
Mo5 -0.00312 -0.00523 0.00229
Mo6 -0.00065 -0.00147 0.00980
Mo7 -0.00143 0.00158 0.00564
Mo8 -0.00245 0.00303 0.01277
Mo9 0.00785 -0.03010 -0.02309
Mo10 0.00358 0.00122 0.00653
Mo11 0.01353 -0.01751 -0.03623
Mo12 0.00219 -0.00195 0.00110
Eu1 0.00112 -0.00186 -0.00604
Eu2 -0.00008 0.00012 0.00289
Pb1 -0.00056 0.00193 -0.00304
Pb2 0.01312 -0.00305 -0.01658
Pb3 -0.00080 -0.00007 0.00413
Pb4 0.00016 -0.00014 0.00408
Pb5 -0.00299 0.00049 0.00058
Pb6 0.00288 -0.00193 -0.00293
Pb7 0.00108 0.00259 -0.00441

O26 moved by -0.00450 0.00458 0.01356; energy -448.148381
O1 -0.00048 0.00052 -0.00252
O2 0.00083 0.00058 0.00132
O3 -0.00034 0.00697 0.00371
O4 -0.00312 0.00445 -0.00188
O5 0.00243 -0.00574 0.00612
O6 0.00579 0.00188 -0.00432
O7 0.00300 -0.00197 0.00398
O8 -0.00056 0.00126 0.00091
O9 0.00187 0.00073 -0.00091
O10 0.00104 -0.00084 -0.00245
O11 -0.00011 0.00042 0.00238
O12 0.00086 0.00022 0.00371
O13 -0.00056 -0.00023 0.00355
O14 -0.00031 -0.00118 0.00070
O15 -0.01201 0.00506 -0.00153
O16 -0.00144 -0.00022 0.00156
O17 -0.00646 -0.00858 -0.00363
O18 -0.00158 -0.00092 0.00294
O19 -0.00276 -0.00122 0.00499
O20 -0.00361 -0.00219 -0.00761
O21 -0.00022 -0.00030 0.00182
O22 -0.00009 0.00064 0.00546
O23 -0.00244 0.00308 -0.00089
O24 -0.00148 -0.00206 -0.00451
O25 0.00073 -0.00167 0.00099
O26 0.02877 -0.09498 -0.08699
O27 0.00002 -0.00022 0.00216
O28 -0.00048 -0.00054 0.00084
O29 0.00210 0.00051 0.00150
O30 -0.00037 0.00063 0.00118
O31 0.00530 0.02683 -0.00697
O32 -0.00103 0.00166 0.00259
O33 0.00739 0.01884 0.01211
O34 0.00190 -0.00668 -0.00861
O35 0.00027 0.01284 0.00985
O36 0.00060 -0.01629 0.00562
Mn1 0.00968 0.00223 -0.00683
Sr1 -0.00193 -0.00169 0.00203
Sr2 -0.00026 -0.00051 -0.00227
Mo1 -0.00107 -0.00023 -0.00330
Mo2 0.00112 0.00450 0.00808
Mo3 0.00029 0.00047 -0.00157
Mo4 0.00594 0.00278 0.00781
Mo5 0.00374 0.00502 -0.00365
Mo6 0.00084 0.00099 -0.00722
Mo7 0.00322 -0.00538 -0.00476
Mo8 -0.00038 -0.00103 -0.01120
Mo9 -0.01123 0.03094 0.02398
Mo10 -0.00111 -0.00083 -0.00677
Mo11 -0.01020 0.02083 0.03446
Mo12 -0.00505 -0.00046 0.00031
Eu1 -0.00223 0.00162 0.00651
Eu2 0.00000 0.00003 -0.00324
Pb1 0.00010 -0.00406 0.00280
Pb2 -0.01400 0.00353 0.01959
Pb3 -0.00016 0.00028 -0.00358
Pb4 0.00055 -0.00032 -0.00407
Pb5 0.00170 -0.00167 -0.00022
Pb6 -0.00241 0.00464 0.00317
Pb7 -0.00064 -0.00295 0.00272

O27 moved by -0.01500 -0.00001 0.00000; energy -448.146844
O1 -0.00099 0.00086 0.00022
O2 -0.01472 0.01301 0.00175
O3 -0.00093 0.00147 -0.00108
O4 0.00399 -0.00089 0.00173
O5 -0.00245 0.00071 -0.00084
O6 0.00130 -0.00028 0.00100
O7 -0.00326 -0.01563 -0.00008
O8 -0.00131 -0.00128 -0.00046
O9 0.00032 0.00008 0.00159
O10 -0.00776 -0.00182 0.01757
O11 -0.01148 -0.00101 -0.01697
O12 -0.00180 0.00081 -0.00298
O13 0.00041 0.01271 -0.00021
O14 -0.00014 0.00032 0.00018
O15 -0.00088 -0.00201 0.00042
O16 -0.00354 -0.00041 -0.00043
O17 -0.00487 -0.00277 -0.00038
O18 -0.08808 0.00263 -0.00236
O19 0.00200 -0.00103 -0.00077
O20 -0.00017 -0.00143 0.00038
O21 -0.02455 0.00450 0.02290
O22 -0.00008 0.00038 0.00237
O23 -0.00061 0.00046 0.00360
O24 -0.00069 0.00032 0.00336
O25 -0.00055 0.00072 -0.00078
O26 0.00122 0.00367 -0.00196
O27 0.32142 -0.00425 0.00038
O28 0.00406 -0.00056 -0.00135
O29 0.00572 0.00101 -0.00004
O30 -0.00106 0.00064 -0.00117
O31 -0.00085 -0.00365 -0.00005
O32 -0.01297 -0.01234 -0.00178
O33 0.00000 -0.00015 -0.00582
O34 0.00078 -0.00016 -0.00410
O35 0.00148 0.00001 -0.00179
O36 -0.00564 0.00095 -0.02627
Mn1 0.00265 0.00006 -0.00041
Sr1 -0.00909 -0.00166 -0.00156
Sr2 -0.00693 0.00187 0.00250
Mo1 0.00080 0.00067 0.00232
Mo2 -0.00073 0.00260 -0.00310
Mo3 -0.06786 -0.00521 0.00240
Mo4 0.00248 0.00401 -0.00763
Mo5 -0.00051 -0.00015 -0.00868
Mo6 -0.08263 0.00458 0.00014
Mo7 -0.00027 -0.00246 -0.00075
Mo8 -0.00296 0.00173 0.00013
Mo9 -0.00257 0.00086 0.01183
Mo10 0.00185 0.00015 0.00207
Mo11 0.00156 0.00168 0.00073
Mo12 -0.00193 -0.00152 0.01170
Eu1 -0.00714 0.00046 -0.00166
Eu2 -0.00674 -0.00253 0.00291
Pb1 -0.00040 -0.00089 -0.00013
Pb2 -0.00066 0.00006 0.00102
Pb3 0.00762 -0.00244 0.00027
Pb4 0.01043 0.00149 0.00045
Pb5 0.00781 -0.00025 -0.00056
Pb6 0.00075 0.00095 0.00051
Pb7 0.00113 0.00030 -0.00034

O27 moved by 0.01500 0.00001 0.00000; energy -448.146809
O1 0.00095 -0.00165 -0.00008
O2 0.01611 -0.01182 -0.00219
O3 -0.00042 0.00136 -0.00125
O4 -0.00344 -0.00103 -0.00060
O5 0.00428 0.00044 0.00138
O6 -0.00024 -0.00098 0.00079
O7 0.00347 0.01400 -0.00143
O8 0.00009 0.00130 -0.00020
O9 0.00076 -0.00024 -0.00164
O10 0.00775 0.00231 -0.01956
O11 0.01115 0.00253 0.01560
O12 0.00303 -0.00061 0.00233
O13 -0.00052 -0.01217 -0.00042
O14 -0.00060 -0.00095 -0.00068
O15 0.00053 -0.00198 0.00072
O16 0.00282 -0.00134 -0.00102
O17 0.00430 -0.00141 0.00120
O18 0.08698 -0.00335 0.00449
O19 0.00019 0.00052 -0.00050
O20 -0.00092 0.00115 -0.00075
O21 0.02534 -0.00439 -0.02786
O22 -0.00001 -0.00026 -0.00277
O23 -0.00001 0.00007 -0.00228
O24 -0.00034 0.00047 -0.00401
O25 -0.00009 -0.00238 -0.00008
O26 -0.00064 -0.00263 0.00063
O27 -0.32644 0.01053 -0.00281
O28 -0.00313 0.00069 0.00172
O29 -0.00356 -0.00130 -0.00017
O30 -0.00121 -0.00052 0.00124
O31 0.00177 0.00269 0.00061
O32 0.01341 0.01409 0.00137
O33 0.00042 0.00014 0.00698
O34 0.00039 -0.00048 0.00344
O35 -0.00027 -0.00035 0.00156
O36 0.00658 -0.00233 0.02491
Mn1 -0.00210 0.00239 -0.00160
Sr1 0.00888 0.00089 0.00436
Sr2 0.00697 -0.00317 -0.00170
Mo1 -0.00234 0.00202 -0.00050
Mo2 -0.00236 0.00239 0.00267
Mo3 0.05865 -0.00124 0.00098
Mo4 -0.00249 0.00253 0.00933
Mo5 0.00122 -0.00020 0.00755
Mo6 0.09659 -0.00823 0.00492
Mo7 0.00216 -0.00127 0.00159
Mo8 0.00025 0.00023 0.00136
Mo9 -0.00087 -0.00043 -0.01067
Mo10 0.00052 0.00029 -0.00233
Mo11 0.00167 0.00247 -0.00271
Mo12 -0.00109 -0.00093 -0.01025
Eu1 0.00651 -0.00084 0.00277
Eu2 0.00665 0.00294 -0.00359
Pb1 -0.00002 -0.00126 -0.00018
Pb2 0.00139 0.00050 0.00022
Pb3 -0.00865 0.00280 0.00034
Pb4 -0.00975 -0.00212 -0.00031
Pb5 -0.00914 -0.00105 0.00091
Pb6 -0.00039 0.00178 -0.00042
Pb7 -0.00074 -0.00066 -0.00144

O27 moved by 0.00001 0.01500 0.00000; energy -448.148567
O1 0.00000 -0.00061 0.00082
O2 -0.01192 0.00125 0.00108
O3 -0.00088 0.00177 -0.00139
O4 0.00049 -0.00207 0.00085
O5 0.00092 0.00015 0.00041
O6 0.00091 0.00062 0.00215
O7 0.00936 0.00791 -0.00185
O8 -0.00085 0.00076 0.00038
O9 -0.00032 0.00166 0.00086
O10 0.00093 -0.00372 -0.00324
O11 0.00031 -0.00221 0.00139
O12 -0.00089 0.00210 -0.00066
O13 -0.00757 0.01533 -0.00131
O14 -0.00027 0.00002 0.00040
O15 -0.00023 -0.00174 0.00045
O16 -0.00096 0.00079 -0.00049
O17 -0.00064 -0.00203 -0.00015
O18 -0.00483 -0.01174 0.00016
O19 0.00351 -0.00145 -0.00273
O20 -0.00016 0.00041 -0.00076
O21 -0.00483 -0.00272 0.00417
O22 0.00076 0.00208 0.00050
O23 -0.00026 0.00032 -0.00014
O24 -0.00040 0.00043 0.00057
O25 -0.00287 -0.00073 -0.00284
O26 -0.00014 0.00167 -0.00176
O27 0.00677 -0.09242 0.03436
O28 0.00053 -0.00194 0.00032
O29 -0.00011 0.01136 0.00046
O30 -0.00110 0.00508 -0.00147
O31 0.00041 -0.00171 0.00066
O32 0.01404 0.00297 0.00153
O33 0.00020 -0.00003 -0.00160
O34 0.00058 -0.00037 -0.00018
O35 0.00151 0.00216 -0.00026
O36 -0.00107 -0.00440 -0.00798
Mn1 0.00072 -0.00040 0.00083
Sr1 -0.00063 0.00134 -0.00358
Sr2 -0.00064 -0.00682 -0.00788
Mo1 0.00584 -0.00686 0.00024
Mo2 -0.00114 0.00140 -0.00117
Mo3 0.02845 0.03634 -0.00428
Mo4 0.00042 0.00419 0.00186
Mo5 -0.00072 0.00162 -0.00177
Mo6 -0.02790 0.04218 -0.00379
Mo7 -0.00061 -0.00360 0.00124
Mo8 -0.00566 -0.01120 -0.00012
Mo9 -0.00240 0.00123 0.00418
Mo10 0.00287 -0.00244 0.00095
Mo11 0.00085 0.00115 -0.00134
Mo12 -0.00075 0.00030 0.00001
Eu1 -0.00110 -0.00552 0.00745
Eu2 -0.00074 0.01859 -0.01421
Pb1 -0.00018 -0.00094 -0.00059
Pb2 0.00011 0.00008 0.00159
Pb3 0.00065 -0.00247 -0.00218
Pb4 0.00106 0.00107 0.00208
Pb5 -0.00003 0.00039 -0.00283
Pb6 0.00015 0.00145 0.00131
Pb7 0.00045 -0.00009 -0.00077

O27 moved by -0.00001 -0.01500 0.00000; energy -448.148572
O1 -0.00006 -0.00022 -0.00068
O2 0.01308 -0.00054 -0.00155
O3 -0.00047 0.00106 -0.00095
O4 0.00008 0.00013 0.00026
O5 0.00094 0.00095 0.00016
O6 0.00018 -0.00183 -0.00028
O7 -0.00976 -0.00961 0.00042
O8 -0.00043 -0.00068 -0.00106
O9 0.00132 -0.00181 -0.00085
O10 -0.00108 0.00426 0.00107
O11 -0.00076 0.00377 -0.00248
O12 0.00199 -0.00188 -0.00004
O13 0.00808 -0.01503 0.00080
O14 -0.00044 -0.00060 -0.00090
O15 -0.00012 -0.00224 0.00069
O16 0.00022 -0.00253 -0.00093
O17 0.00004 -0.00215 0.00095
O18 0.00296 0.01137 0.00179
O19 -0.00119 0.00088 0.00140
O20 -0.00096 -0.00064 0.00041
O21 0.00516 0.00304 -0.00755
O22 -0.00075 -0.00194 -0.00089
O23 -0.00035 0.00022 0.00137
O24 -0.00064 0.00036 -0.00113
O25 0.00212 -0.00096 0.00188
O26 0.00078 -0.00050 0.00040
O27 -0.00769 0.09031 -0.03192
O28 0.00032 0.00210 -0.00009
O29 0.00219 -0.01123 -0.00060
O30 -0.00116 -0.00490 0.00132
O31 0.00049 0.00062 -0.00012
O32 -0.01328 -0.00168 -0.00196
O33 0.00021 0.00003 0.00257
O34 0.00056 -0.00028 -0.00044
O35 -0.00023 -0.00248 0.00007
O36 0.00233 0.00293 0.00561
Mn1 -0.00012 0.00272 -0.00281
Sr1 0.00041 -0.00213 0.00620
Sr2 0.00067 0.00570 0.00901
Mo1 -0.00710 0.00956 0.00157
Mo2 -0.00190 0.00358 0.00064
Mo3 -0.02681 -0.03956 0.00619
Mo4 -0.00040 0.00229 -0.00014
Mo5 0.00129 -0.00190 0.00041
Mo6 0.02791 -0.04153 0.00618
Mo7 0.00235 -0.00016 -0.00030
Mo8 0.00278 0.01324 0.00160
Mo9 -0.00106 -0.00078 -0.00268
Mo10 -0.00034 0.00282 -0.00111
Mo11 0.00232 0.00298 -0.00071
Mo12 -0.00203 -0.00268 0.00135
Eu1 0.00042 0.00529 -0.00668
Eu2 0.00061 -0.01764 0.01269
Pb1 -0.00025 -0.00120 0.00028
Pb2 0.00059 0.00046 -0.00032
Pb3 -0.00159 0.00261 0.00277
Pb4 -0.00031 -0.00145 -0.00205
Pb5 -0.00129 -0.00157 0.00322
Pb6 0.00021 0.00128 -0.00115
Pb7 -0.00005 -0.00027 -0.00097

O27 moved by 0.00450 -0.00458 -0.01356; energy -448.148489
O1 0.00090 -0.00156 -0.00160
O2 0.00965 -0.00461 0.00317
O3 -0.00069 0.00127 -0.00211
O4 0.00000 -0.00056 -0.00248
O5 0.00224 0.00086 -0.00152
O6 0.00003 -0.00192 -0.00162
O7 -0.00155 0.00228 0.00351
O8 -0.00120 0.00012 -0.00163
O9 0.00221 -0.00134 -0.00012
O10 0.01314 0.00457 -0.01337
O11 -0.00725 0.00059 0.00191
O12 0.00200 -0.00048 0.00220
O13 0.00255 -0.00600 0.00383
O14 0.00041 -0.00124 -0.00169
O15 -0.00012 -0.00212 -0.00002
O16 0.00068 -0.00154 0.00065
O17 0.00064 -0.00146 -0.00120
O18 0.02716 0.00384 0.00616
O19 0.00224 0.00049 -0.00290
O20 -0.00076 0.00089 -0.00153
O21 0.02784 -0.00457 -0.01542
O22 0.00018 -0.00010 0.00048
O23 0.00016 0.00038 -0.00403
O24 -0.00037 0.00032 -0.00414
O25 -0.00173 -0.00093 -0.00238
O26 0.00050 0.00110 -0.00203
O27 -0.09806 0.00001 0.07951
O28 -0.00207 -0.00010 -0.00558
O29 0.00000 -0.00344 0.00403
O30 -0.00093 0.00149 -0.00457
O31 -0.00022 -0.00094 -0.00162
O32 -0.00120 0.00152 0.00465
O33 0.00017 0.00002 -0.00268
O34 -0.00002 -0.00050 -0.00278
O35 -0.00093 -0.00170 0.00152
O36 -0.01473 0.00424 -0.01528
Mn1 -0.00040 0.00000 -0.00182
Sr1 0.00109 0.00582 0.00225
Sr2 0.00245 0.00829 0.00343
Mo1 -0.00246 0.00409 -0.00391
Mo2 -0.00270 0.00308 0.00324
Mo3 0.02061 -0.01090 -0.03276
Mo4 -0.00159 0.00227 0.01022
Mo5 -0.00209 0.00071 0.00878
Mo6 0.02539 -0.01092 -0.01684
Mo7 -0.00166 -0.00212 0.00381
Mo8 -0.00011 0.00465 -0.00367
Mo9 -0.00249 0.00012 0.00803
Mo10 0.00363 -0.00031 0.00192
Mo11 0.00276 0.00269 0.00112
Mo12 0.00260 -0.00102 0.00417
Eu1 0.00089 -0.00579 0.00139
Eu2 0.00181 0.00822 -0.01696
Pb1 -0.00038 -0.00050 0.00310
Pb2 0.00041 -0.00009 0.00348
Pb3 -0.00337 0.00433 -0.00114
Pb4 -0.00319 -0.00382 -0.00279
Pb5 -0.00265 0.00144 0.00094
Pb6 0.00033 0.00068 0.00277
Pb7 0.00025 0.00017 0.00185

O27 moved by -0.00450 0.00458 0.01356; energy -448.148506
O1 -0.00098 0.00076 0.00174
O2 -0.00837 0.00547 -0.00375
O3 -0.00066 0.00155 -0.00022
O4 0.00059 -0.00139 0.00361
O5 -0.00042 0.00027 0.00205
O6 0.00106 0.00074 0.00350
O7 0.00149 -0.00373 -0.00499
O8 -0.00008 -0.00007 0.00095
O9 -0.00122 0.00122 0.00007
O10 -0.01371 -0.00423 0.01178
O11 0.00668 0.00097 -0.00304
O12 -0.00087 0.00071 -0.00285
O13 -0.00238 0.00665 -0.00433
O14 -0.00110 0.00063 0.00120
O15 -0.00023 -0.00186 0.00114
O16 -0.00145 -0.00018 -0.00208
O17 -0.00128 -0.00274 0.00200
O18 -0.02918 -0.00421 -0.00441
O19 0.00003 -0.00102 0.00159
O20 -0.00034 -0.00115 0.00117
O21 -0.02690 0.00482 0.01169
O22 -0.00019 0.00024 -0.00082
O23 -0.00078 0.00015 0.00532
O24 -0.00066 0.00047 0.00356
O25 0.00101 -0.00074 0.00145
O26 0.00013 0.00005 0.00066
O27 0.09758 -0.00032 -0.07903
O28 0.00294 0.00025 0.00571
O29 0.00215 0.00333 -0.00419
O30 -0.00132 -0.00131 0.00443
O31 0.00113 -0.00014 0.00216
O32 0.00155 -0.00037 -0.00511
O33 0.00024 -0.00003 0.00366
O34 0.00117 -0.00014 0.00210
O35 0.00223 0.00141 -0.00177
O36 0.01628 -0.00578 0.01302
Mn1 0.00103 0.00233 -0.00010
Sr1 -0.00139 -0.00637 0.00088
Sr2 -0.00244 -0.00933 -0.00245
Mo1 0.00112 -0.00146 0.00573
Mo2 -0.00032 0.00190 -0.00374
Mo3 -0.01943 0.00655 0.03451
Mo4 0.00164 0.00426 -0.00866
Mo5 0.00265 -0.00101 -0.01002
Mo6 -0.02512 0.01078 0.02017
Mo7 0.00340 -0.00162 -0.00292
Mo8 -0.00273 -0.00263 0.00516
Mo9 -0.00101 0.00034 -0.00658
Mo10 -0.00112 0.00071 -0.00210
Mo11 0.00039 0.00143 -0.00312
Mo12 -0.00537 -0.00140 -0.00270
Eu1 -0.00162 0.00556 -0.00045
Eu2 -0.00202 -0.00750 0.01623
Pb1 -0.00005 -0.00162 -0.00342
Pb2 0.00030 0.00063 -0.00221
Pb3 0.00240 -0.00414 0.00163
Pb4 0.00395 0.00337 0.00276
Pb5 0.00142 -0.00265 -0.00047
Pb6 0.00004 0.00204 -0.00261
Pb7 0.00016 -0.00052 -0.00359

O28 moved by -0.01500 -0.00001 0.00000; energy -448.146987
O1 0.00019 0.00072 0.00080
O2 0.00006 0.00288 0.00046
O3 -0.00334 0.00117 -0.00143
O4 0.00085 -0.00047 0.00159
O5 -0.09632 0.00094 0.00080
O6 -0.00074 -0.00147 0.00072
O7 0.00055 -0.00338 -0.00021
O8 -0.00757 -0.01126 -0.00260
O9 0.00066 -0.00002 0.00209
O10 0.00013 0.00050 0.00461
O11 -0.02712 0.00162 0.01748
O12 0.00072 0.00026 0.00065
O13 0.00016 0.00079 -0.00073
O14 -0.02212 0.01932 0.00117
O15 0.00072 -0.00172 0.00011
O16 -0.00058 -0.00091 -0.00074
O17 -0.00077 -0.00223 0.00090
O18 -0.00402 -0.00029 0.00000
O19 -0.01136 -0.02227 0.00164
O20 -0.00068 -0.00114 0.00038
O21 -0.00862 -0.00064 -0.01465
O22 -0.00159 0.00004 -0.00179
O23 -0.00028 0.00062 0.00261
O24 -0.00300 -0.00002 0.01022
O25 -0.00564 0.01063 -0.00220
O26 -0.00021 0.00133 -0.00011
O27 0.00308 0.00020 -0.00104
O28 0.30240 -0.00323 -0.00384
O29 0.00119 -0.00010 -0.00041
O30 0.00206 0.00045 0.00008
O31 0.00067 -0.00103 0.00101
O32 -0.00003 0.00039 -0.00046
O33 0.00083 0.00016 -0.00022
O34 -0.00726 -0.00013 -0.01758
O35 0.00080 0.00001 -0.00094
O36 0.00056 -0.00065 -0.00180
Mn1 0.00054 0.00146 -0.00123
Sr1 -0.00048 -0.00095 0.00110
Sr2 -0.00759 -0.00157 0.00304
Mo1 -0.00125 0.00155 0.00001
Mo2 -0.00189 0.00252 -0.00549
Mo3 0.00031 -0.00215 -0.00620
Mo4 0.00027 0.00349 -0.00237
Mo5 -0.03431 0.00129 0.00347
Mo6 -0.00084 -0.00037 0.00917
Mo7 -0.00131 -0.00261 0.00112
Mo8 -0.00143 0.00079 0.00160
Mo9 -0.00123 0.00008 0.00092
Mo10 0.00115 0.00126 0.00048
Mo11 0.00167 0.00186 0.00438
Mo12 -0.06768 0.00194 -0.00557
Eu1 -0.00084 0.00026 -0.00001
Eu2 -0.00673 0.00086 0.00211
Pb1 0.00260 -0.00059 -0.00194
Pb2 0.00272 -0.00022 -0.00032
Pb3 0.00665 0.00236 0.00251
Pb4 0.00635 -0.00212 0.00134
Pb5 -0.00003 -0.00088 -0.00041
Pb6 -0.00564 0.00202 -0.00170
Pb7 -0.00543 -0.00135 -0.00262

O28 moved by 0.01500 0.00001 0.00000; energy -448.147011
O1 -0.00035 -0.00157 -0.00057
O2 0.00138 -0.00206 -0.00092
O3 0.00212 0.00164 -0.00091
O4 -0.00030 -0.00147 -0.00048
O5 0.09737 -0.00003 0.00008
O6 0.00171 0.00024 0.00108
O7 -0.00048 0.00185 -0.00130
O8 0.00646 0.01113 0.00195
O9 0.00038 -0.00014 -0.00217
O10 -0.00032 0.00001 -0.00671
O11 0.02640 -0.00006 -0.01660
O12 0.00049 -0.00004 -0.00126
O13 -0.00010 -0.00014 0.00008
O14 0.02156 -0.02137 -0.00164
O15 -0.00100 -0.00224 0.00098
O16 -0.00015 -0.00084 -0.00071
O17 0.00017 -0.00196 -0.00006
O18 0.00217 0.00002 0.00194
O19 0.01333 0.02299 -0.00295
O20 -0.00044 0.00090 -0.00073
O21 0.00899 0.00082 0.01120
O22 0.00151 0.00010 0.00151
O23 -0.00044 -0.00005 -0.00146
O24 0.00174 0.00080 -0.01065
O25 0.00524 -0.01232 0.00131
O26 0.00082 -0.00011 -0.00126
O27 -0.00410 0.00041 0.00204
O28 -0.29939 0.00181 0.00757
O29 0.00097 -0.00005 0.00003
O30 -0.00444 -0.00021 -0.00004
O31 0.00035 -0.00009 -0.00038
O32 0.00047 0.00093 0.00003
O33 -0.00032 -0.00013 0.00125
O34 0.00870 -0.00047 0.01539
O35 0.00044 -0.00032 0.00064
O36 0.00072 -0.00080 -0.00031
Mn1 0.00004 0.00089 -0.00074
Sr1 0.00029 -0.00010 0.00128
Sr2 0.00765 0.00013 -0.00154
Mo1 -0.00026 0.00113 0.00185
Mo2 -0.00113 0.00252 0.00492
Mo3 0.00084 -0.00203 0.00787
Mo4 -0.00020 0.00296 0.00406
Mo5 0.04684 -0.00066 -0.00681
Mo6 0.00120 -0.00010 -0.00647
Mo7 0.00326 -0.00113 -0.00022
Mo8 -0.00129 0.00115 -0.00009
Mo9 -0.00224 0.00030 0.00042
Mo10 0.00115 -0.00082 -0.00070
Mo11 0.00157 0.00232 -0.00588
Mo12 0.05154 -0.00325 0.00459
Eu1 0.00018 -0.00048 0.00093
Eu2 0.00668 -0.00018 -0.00209
Pb1 -0.00303 -0.00151 0.00176
Pb2 -0.00197 0.00074 0.00161
Pb3 -0.00762 -0.00206 -0.00209
Pb4 -0.00561 0.00157 -0.00137
Pb5 -0.00130 -0.00033 0.00082
Pb6 0.00596 0.00102 0.00151
Pb7 0.00576 0.00065 0.00034

O28 moved by 0.00001 0.01500 0.00000; energy -448.148499
O1 -0.00218 -0.00131 0.00245
O2 0.00044 0.00015 0.00079
O3 -0.00035 0.00492 -0.00113
O4 0.00044 -0.00008 0.00067
O5 -0.00108 -0.01054 -0.00028
O6 0.00049 -0.00162 0.00101
O7 0.00203 -0.00146 -0.00278
O8 0.01066 0.00877 0.00170
O9 0.00031 -0.00021 0.00032
O10 0.00003 0.00032 -0.00073
O11 -0.00202 -0.00338 0.00134
O12 0.00082 0.00178 -0.00038
O13 -0.00182 0.00068 -0.00248
O14 -0.02017 0.01031 0.00206
O15 -0.00010 -0.00276 0.00003
O16 -0.00052 -0.00039 -0.00085
O17 -0.00009 -0.00117 -0.00022
O18 -0.00111 -0.00057 0.00090
O19 0.02155 0.02232 -0.00403
O20 -0.00073 -0.00022 -0.00074
O21 0.00039 -0.00296 -0.00103
O22 -0.00018 0.00215 0.00005
O23 -0.00110 0.00327 0.00015
O24 -0.00011 -0.00166 -0.00151
O25 -0.01277 0.01057 -0.00297
O26 0.00049 0.00119 -0.00149
O27 0.00013 -0.00174 0.00167
O28 0.00257 -0.10086 0.01037
O29 0.00047 0.00488 0.00322
O30 -0.00146 0.00470 0.00082
O31 0.00266 -0.00038 0.00282
O32 0.00028 0.00085 0.00060
O33 0.00077 0.00308 0.00066
O34 -0.00044 -0.00214 -0.00315
O35 0.00067 0.00003 -0.00009
O36 0.00073 -0.00055 -0.00057
Mn1 0.00037 0.00124 -0.00059
Sr1 -0.00019 -0.00054 0.00038
Sr2 -0.00040 0.01301 -0.00573
Mo1 0.00048 -0.00044 0.00070
Mo2 -0.00180 0.00462 0.00008
Mo3 0.00056 0.00054 0.00016
Mo4 -0.00037 0.00133 0.00038
Mo5 0.00216 0.02427 -0.00167
Mo6 -0.00027 0.00150 0.00065
Mo7 0.00262 -0.01507 0.00050
Mo8 -0.00175 -0.00158 0.00059
Mo9 -0.00164 -0.00243 0.00015
Mo10 0.00067 -0.01401 -0.00019
Mo11 0.00184 0.00375 -0.00012
Mo12 -0.00298 0.04005 0.00088
Eu1 -0.00031 -0.00021 0.00100
Eu2 0.00111 0.00451 -0.00410
Pb1 -0.00023 -0.00061 -0.00220
Pb2 0.00019 -0.00017 0.00319
Pb3 -0.00013 0.00047 0.00272
Pb4 0.00006 -0.00088 -0.00241
Pb5 -0.00064 -0.00058 -0.00090
Pb6 0.00101 -0.00280 0.00791
Pb7 -0.00009 -0.00198 -0.00866

O28 moved by -0.00001 -0.01500 0.00000; energy -448.148498
O1 0.00218 0.00052 -0.00235
O2 0.00098 0.00059 -0.00130
O3 -0.00105 -0.00209 -0.00121
O4 0.00012 -0.00185 0.00046
O5 0.00270 0.01159 0.00081
O6 0.00060 0.00040 0.00084
O7 -0.00213 0.00006 0.00133
O8 -0.01228 -0.00884 -0.00240
O9 0.00071 0.00007 -0.00032
O10 -0.00020 0.00018 -0.00143
O11 0.00174 0.00492 -0.00263
O12 0.00029 -0.00157 -0.00027
O13 0.00203 -0.00006 0.00194
O14 0.01963 -0.01062 -0.00258
O15 -0.00025 -0.00124 0.00110
O16 -0.00022 -0.00135 -0.00059
O17 -0.00048 -0.00300 0.00102
O18 -0.00072 0.00031 0.00099
O19 -0.01888 -0.02285 0.00266
O20 -0.00038 -0.00004 0.00039
O21 0.00008 0.00315 -0.00276
O22 0.00020 -0.00202 -0.00043
O23 0.00052 -0.00274 0.00111
O24 -0.00094 0.00246 0.00105
O25 0.01161 -0.01194 0.00200
O26 0.00012 -0.00007 0.00015
O27 -0.00111 0.00231 -0.00050
O28 -0.00222 0.10090 -0.01173
O29 0.00161 -0.00491 -0.00326
O30 -0.00077 -0.00454 -0.00094
O31 -0.00181 -0.00067 -0.00232
O32 0.00020 0.00050 -0.00104
O33 -0.00039 -0.00309 0.00038
O34 0.00163 0.00147 0.00270
O35 0.00060 -0.00035 -0.00011
O36 0.00058 -0.00091 -0.00154
Mn1 0.00022 0.00113 -0.00139
Sr1 0.00000 -0.00052 0.00195
Sr2 0.00040 -0.01486 0.00773
Mo1 -0.00176 0.00313 0.00107
Mo2 -0.00126 0.00035 -0.00062
Mo3 0.00076 -0.00481 0.00198
Mo4 0.00034 0.00518 0.00133
Mo5 -0.00153 -0.02453 0.00041
Mo6 0.00040 -0.00199 0.00209
Mo7 -0.00085 0.01129 0.00040
Mo8 -0.00112 0.00359 0.00087
Mo9 -0.00178 0.00290 0.00125
Mo10 0.00187 0.01440 0.00000
Mo11 0.00136 0.00037 -0.00198
Mo12 0.00095 -0.04248 0.00062
Eu1 -0.00035 0.00000 -0.00014
Eu2 -0.00122 -0.00370 0.00425
Pb1 -0.00018 -0.00157 0.00187
Pb2 0.00053 0.00076 -0.00193
Pb3 -0.00082 -0.00033 -0.00213
Pb4 0.00066 0.00048 0.00246
Pb5 -0.00070 -0.00064 0.00133
Pb6 -0.00069 0.00555 -0.00772
Pb7 0.00045 0.00158 0.00702

O28 moved by 0.00450 -0.00458 -0.01356; energy -448.148474
O1 0.00189 -0.00056 -0.00364
O2 0.00203 -0.00075 -0.00209
O3 0.00016 0.00042 0.00087
O4 -0.00008 -0.00154 -0.00074
O5 0.02975 0.00436 0.00924
O6 -0.00076 -0.00060 -0.00081
O7 0.00072 0.00024 -0.00282
O8 -0.00147 0.00011 0.00319
O9 0.00069 0.00010 -0.00439
O10 0.00027 -0.00005 -0.00577
O11 0.02520 0.00059 -0.01126
O12 0.00080 -0.00024 -0.00040
O13 -0.00111 0.00143 -0.00198
O14 0.01319 -0.01276 0.00230
O15 0.00040 -0.00164 -0.00099
O16 -0.00019 -0.00078 -0.00170
O17 0.00012 -0.00181 -0.00108
O18 -0.00039 0.00031 -0.00074
O19 0.00000 0.00356 0.00376
O20 -0.00020 0.00066 -0.00133
O21 -0.00631 0.00090 -0.00283
O22 0.00036 -0.00045 0.00113
O23 0.00197 -0.00134 0.00125
O24 0.00726 0.00163 -0.00939
O25 0.00474 -0.00608 0.00426
O26 0.00008 0.00162 -0.00192
O27 -0.00313 0.00075 -0.00527
O28 -0.09630 0.02144 0.07611
O29 0.00222 -0.00268 -0.00612
O30 -0.00198 -0.00060 0.00322
O31 -0.00149 -0.00187 -0.00345
O32 -0.00063 -0.00014 -0.00154
O33 -0.00218 -0.00161 0.00038
O34 -0.01117 0.00093 -0.01513
O35 -0.00001 -0.00006 -0.00339
O36 0.00035 -0.00090 -0.00454
Mn1 0.00018 0.00047 0.00118
Sr1 0.00006 0.00026 0.00393
Sr2 0.00270 0.00120 -0.00737
Mo1 -0.00376 0.00141 0.00445
Mo2 -0.00083 0.00102 0.00576
Mo3 -0.00154 -0.00189 0.01128
Mo4 -0.00075 0.00430 0.00469
Mo5 0.02210 -0.00665 -0.03849
Mo6 0.00436 -0.00092 0.00698
Mo7 0.00246 0.00202 -0.00483
Mo8 0.00059 0.00063 0.00377
Mo9 -0.00149 0.00189 0.00484
Mo10 -0.00005 0.00366 -0.00335
Mo11 0.00264 0.00131 0.00783
Mo12 0.01147 -0.01358 -0.02023
Eu1 -0.00014 -0.00052 0.00281
Eu2 0.00145 0.00156 -0.00083
Pb1 -0.00099 0.00072 0.00048
Pb2 -0.00011 -0.00123 0.00016
Pb3 -0.00271 -0.00305 -0.00268
Pb4 -0.00131 0.00284 -0.00119
Pb5 -0.00090 -0.00005 0.00407
Pb6 0.00066 -0.00469 0.00011
Pb7 0.00107 0.00665 0.00415

O28 moved by -0.00450 0.00458 0.01356; energy -448.148477
O1 -0.00190 -0.00026 0.00375
O2 -0.00062 0.00150 0.00159
O3 -0.00150 0.00240 -0.00320
O4 0.00063 -0.00039 0.00187
O5 -0.02773 -0.00329 -0.00841
O6 0.00186 -0.00062 0.00266
O7 -0.00077 -0.00169 0.00134
O8 0.00029 0.00006 -0.00386
O9 0.00032 -0.00025 0.00434
O10 -0.00046 0.00055 0.00363
O11 -0.02616 0.00091 0.01047
O12 0.00033 0.00046 -0.00029
O13 0.00127 -0.00082 0.00139
O14 -0.01382 0.01209 -0.00269
O15 -0.00077 -0.00234 0.00213
O16 -0.00055 -0.00097 0.00026
O17 -0.00071 -0.00238 0.00190
O18 -0.00143 -0.00058 0.00266
O19 0.00213 -0.00435 -0.00504
O20 -0.00090 -0.00089 0.00098
O21 0.00679 -0.00072 -0.00099
O22 -0.00037 0.00060 -0.00153
O23 -0.00254 0.00184 0.00005
O24 -0.00789 -0.00077 0.00843
O25 -0.00546 0.00438 -0.00526
O26 0.00053 -0.00051 0.00058
O27 0.00217 -0.00018 0.00655
O28 0.09582 -0.02174 -0.07562
O29 -0.00013 0.00266 0.00606
O30 -0.00029 0.00080 -0.00333
O31 0.00235 0.00082 0.00396
O32 0.00111 0.00150 0.00109
O33 0.00254 0.00157 0.00069
O34 0.01218 -0.00153 0.01451
O35 0.00127 -0.00026 0.00317
O36 0.00096 -0.00057 0.00247
Mn1 0.00041 0.00191 -0.00317
Sr1 -0.00026 -0.00132 -0.00160
Sr2 -0.00264 -0.00239 0.00862
Mo1 0.00246 0.00126 -0.00264
Mo2 -0.00218 0.00394 -0.00621
Mo3 0.00287 -0.00233 -0.00933
Mo4 0.00074 0.00221 -0.00301
Mo5 -0.02034 0.00667 0.03711
Mo6 -0.00427 0.00046 -0.00428
Mo7 -0.00071 -0.00570 0.00574
Mo8 -0.00344 0.00134 -0.00228
Mo9 -0.00193 -0.00142 -0.00347
Mo10 0.00255 -0.00331 0.00314
Mo11 0.00055 0.00281 -0.00990
Mo12 -0.01422 0.01111 0.02086
Eu1 -0.00052 0.00032 -0.00195
Eu2 -0.00153 -0.00077 0.00094
Pb1 0.00054 -0.00287 -0.00084
Pb2 0.00082 0.00180 0.00104
Pb3 0.00175 0.00325 0.00328
Pb4 0.00206 -0.00329 0.00128
Pb5 -0.00042 -0.00118 -0.00364
Pb6 -0.00027 0.00747 -0.00006
Pb7 -0.00061 -0.00706 -0.00600

O29 moved by -0.01500 -0.00001 0.00000; energy -448.146790
O1 -0.00144 -0.00382 0.00039
O2 -0.01251 -0.01312 0.00136
O3 -0.00420 0.00152 0.00000
O4 0.00104 -0.00058 0.00042
O5 0.00066 0.00060 0.00021
O6 0.00448 -0.00052 -0.00034
O7 0.00077 0.01196 -0.00079
O8 -0.00043 0.00069 -0.00082
O9 -0.00533 0.00137 0.02644
O10 0.00080 0.00049 0.00061
O11 -0.00030 0.00105 -0.00315
O12 -0.02460 0.00483 -0.02687
O13 -0.00319 -0.01441 -0.00096
O14 -0.00109 -0.00159 -0.00011
O15 -0.00522 -0.00276 0.00108
O16 -0.08943 0.00259 0.00303
O17 -0.00103 -0.00216 0.00044
O18 -0.00397 0.00020 0.00071
O19 0.00081 0.00126 -0.00022
O20 0.00042 0.00319 0.00119
O21 -0.00220 0.00088 0.00088
O22 -0.01158 -0.00173 0.01620
O23 -0.00011 0.00041 0.00446
O24 -0.00076 0.00024 0.00632
O25 0.00058 -0.00167 -0.00025
O26 0.00072 -0.00080 -0.00123
O27 0.00413 0.00155 0.00052
O28 0.00053 0.00068 0.00134
O29 0.32836 -0.01061 -0.00304
O30 0.00246 -0.00045 0.00146
O31 -0.00054 0.00081 0.00007
O32 -0.01526 0.01295 -0.00232
O33 -0.00001 -0.00009 -0.00329
O34 0.00025 -0.00009 -0.00318
O35 -0.00700 -0.00242 -0.01864
O36 0.00042 -0.00062 -0.00270
Mn1 0.00304 -0.00012 -0.00169
Sr1 -0.00921 -0.00187 0.00434
Sr2 -0.00705 0.00207 -0.00165
Mo1 -0.09697 0.00921 0.00380
Mo2 -0.00232 0.00333 -0.01157
Mo3 -0.00105 -0.00153 0.00166
Mo4 -0.00002 0.00285 -0.00083
Mo5 0.00099 -0.00030 -0.00294
Mo6 0.00161 -0.00081 -0.00010
Mo7 0.00054 -0.00216 -0.01071
Mo8 -0.05980 0.00035 0.00088
Mo9 -0.00092 0.00032 0.00369
Mo10 0.00046 0.00055 0.00808
Mo11 0.00421 0.00279 0.00772
Mo12 -0.00263 -0.00179 0.00183
Eu1 -0.00734 0.00060 0.00255
Eu2 -0.00660 -0.00261 -0.00358
Pb1 -0.00045 -0.00085 -0.00017
Pb2 -0.00069 0.00005 0.00022
Pb3 0.00774 -0.00259 0.00032
Pb4 0.01041 0.00158 -0.00032
Pb5 0.00782 -0.00019 0.00100
Pb6 0.00079 0.00091 -0.00041
Pb7 0.00118 0.00032 -0.00141

O29 moved by 0.01500 0.00001 0.00000; energy -448.146841
O1 0.00137 0.00292 -0.00024
O2 0.01398 0.01349 -0.00184
O3 0.00290 0.00128 -0.00235
O4 -0.00047 -0.00131 0.00064
O5 0.00120 0.00051 0.00037
O6 -0.00340 -0.00071 0.00219
O7 -0.00054 -0.01333 -0.00075
O8 -0.00081 -0.00061 0.00014
O9 0.00671 -0.00160 -0.02576
O10 -0.00092 0.00004 -0.00275
O11 -0.00008 0.00052 0.00198
O12 0.02547 -0.00451 0.02493
O13 0.00309 0.01520 0.00035
O14 0.00034 0.00103 -0.00038
O15 0.00486 -0.00125 0.00006
O16 0.08800 -0.00392 -0.00427
O17 0.00045 -0.00202 0.00038
O18 0.00210 -0.00046 0.00118
O19 0.00139 -0.00183 -0.00102
O20 -0.00150 -0.00335 -0.00153
O21 0.00262 -0.00067 -0.00454
O22 0.01144 0.00189 -0.01680
O23 -0.00054 0.00013 -0.00323
O24 -0.00028 0.00056 -0.00682
O25 -0.00121 -0.00005 -0.00062
O26 -0.00013 0.00195 -0.00013
O27 -0.00515 -0.00073 0.00059
O28 0.00031 -0.00045 -0.00095
O29 -0.32233 0.00484 -0.00059
O30 -0.00482 0.00064 -0.00140
O31 0.00143 -0.00188 0.00048
O32 0.01576 -0.01203 0.00192
O33 0.00042 0.00008 0.00431
O34 0.00090 -0.00054 0.00262
O35 0.00809 0.00212 0.01853
O36 0.00082 -0.00082 0.00059
Mn1 -0.00242 0.00242 -0.00034
Sr1 0.00902 0.00051 -0.00155
Sr2 0.00709 -0.00267 0.00244
Mo1 0.08182 -0.00332 0.00035
Mo2 -0.00073 0.00167 0.01088
Mo3 0.00222 -0.00270 0.00045
Mo4 -0.00002 0.00363 0.00255
Mo5 -0.00029 -0.00005 0.00159
Mo6 -0.00125 0.00033 0.00279
Mo7 0.00144 -0.00154 0.01166
Mo8 0.06759 0.00387 0.00190
Mo9 -0.00248 0.00011 -0.00229
Mo10 0.00190 -0.00009 -0.00813
Mo11 -0.00101 0.00131 -0.00973
Mo12 -0.00030 -0.00063 -0.00049
Eu1 0.00664 -0.00061 -0.00144
Eu2 0.00654 0.00246 0.00286
Pb1 0.00000 -0.00129 -0.00013
Pb2 0.00139 0.00050 0.00102
Pb3 -0.00867 0.00266 0.00029
Pb4 -0.00967 -0.00188 0.00046
Pb5 -0.00913 -0.00096 -0.00065
Pb6 -0.00041 0.00181 0.00050
Pb7 -0.00076 -0.00068 -0.00038

O29 moved by 0.00001 0.01500 0.00000; energy -448.148583
O1 -0.00006 -0.00160 -0.00034
O2 0.01418 0.00281 -0.00195
O3 -0.00073 0.00102 -0.00127
O4 0.00063 0.00027 -0.00067
O5 0.00070 0.00091 0.00049
O6 0.00079 -0.00172 0.00062
O7 -0.00805 0.01439 0.00048
O8 -0.00056 0.00031 -0.00099
O9 -0.00115 -0.00385 0.00675
O10 0.00079 0.00261 -0.00087
O11 0.00051 0.00274 -0.00127
O12 -0.00469 -0.00265 -0.00636
O13 0.00986 0.00922 0.00093
O14 -0.00057 0.00044 -0.00099
O15 -0.00054 -0.00204 0.00128
O16 -0.00424 -0.01254 -0.00019
O17 -0.00033 -0.00186 0.00048
O18 -0.00159 0.00180 0.00050
O19 -0.00133 -0.00016 0.00171
O20 -0.00102 0.00093 0.00085
O21 -0.00122 0.00208 -0.00149
O22 0.00040 -0.00305 -0.00196
O23 -0.00027 0.00023 0.00045
O24 -0.00048 0.00036 0.00184
O25 0.00202 -0.00203 0.00160
O26 0.00071 0.00107 -0.00010
O27 -0.00163 0.01148 0.00013
O28 0.00044 0.00497 0.00140
O29 0.00860 -0.08917 -0.03237
O30 -0.00095 -0.00198 -0.00023
O31 0.00048 -0.00074 -0.00050
O32 -0.01211 0.00151 -0.00163
O33 0.00030 0.00002 -0.00033
O34 0.00061 -0.00027 0.00047
O35 0.00166 -0.00411 0.00196
O36 -0.00018 0.00108 -0.00189
Mn1 0.00072 -0.00031 -0.00269
Sr1 -0.00061 0.00132 0.00591
Sr2 -0.00059 -0.00667 0.00901
Mo1 -0.02784 0.04225 0.00564
Mo2 -0.00236 0.00347 -0.00353
Mo3 -0.00351 -0.01434 0.00189
Mo4 -0.00069 0.00230 0.00114
Mo5 0.00184 -0.00274 -0.00166
Mo6 0.00652 -0.00851 0.00208
Mo7 0.00153 -0.00030 0.00098
Mo8 0.02562 0.03825 0.00585
Mo9 -0.00135 -0.00088 0.00158
Mo10 0.00030 0.00199 0.00112
Mo11 0.00208 0.00308 -0.00193
Mo12 -0.00279 -0.00287 0.00001
Eu1 -0.00114 -0.00558 -0.00697
Eu2 -0.00088 0.01775 0.01309
Pb1 -0.00017 -0.00093 0.00030
Pb2 0.00012 0.00007 -0.00031
Pb3 0.00064 -0.00246 0.00280
Pb4 0.00099 0.00096 -0.00207
Pb5 -0.00004 0.00024 0.00327
Pb6 0.00015 0.00142 -0.00116
Pb7 0.00045 -0.00004 -0.00096

O29 moved by -0.00001 -0.01500 0.00000; energy -448.148570
O1 0.00001 0.00083 0.00047
O2 -0.01304 -0.00198 0.00146
O3 -0.00062 0.00182 -0.00106
O4 -0.00009 -0.00222 0.00181
O5 0.00117 0.00020 0.00007
O6 0.00027 0.00051 0.00122
O7 0.00766 -0.01554 -0.00190
O8 -0.00071 -0.00027 0.00031
O9 0.00222 0.00370 -0.00706
O10 -0.00098 -0.00210 -0.00122
O11 -0.00098 -0.00120 0.00013
O12 0.00602 0.00274 0.00597
O13 -0.00934 -0.00835 -0.00147
O14 -0.00013 -0.00106 0.00049
O15 0.00021 -0.00195 -0.00015
O16 0.00353 0.01090 -0.00120
O17 -0.00025 -0.00233 0.00034
O18 -0.00025 -0.00208 0.00142
O19 0.00365 -0.00037 -0.00305
O20 -0.00011 -0.00122 -0.00122
O21 0.00177 -0.00190 -0.00220
O22 -0.00042 0.00318 0.00163
O23 -0.00034 0.00031 0.00083
O24 -0.00056 0.00044 -0.00253
O25 -0.00278 0.00038 -0.00256
O26 -0.00008 0.00004 -0.00123
O27 0.00070 -0.01110 0.00104
O28 0.00040 -0.00482 -0.00123
O29 -0.00654 0.09181 0.03347
O30 -0.00132 0.00216 0.00014
O31 0.00043 -0.00029 0.00106
O32 0.01284 -0.00009 0.00121
O33 0.00010 -0.00002 0.00143
O34 0.00053 -0.00038 -0.00113
O35 -0.00042 0.00375 -0.00224
O36 0.00151 -0.00254 -0.00016
Mn1 -0.00016 0.00274 0.00071
Sr1 0.00045 -0.00268 -0.00328
Sr2 0.00065 0.00588 -0.00789
Mo1 0.02667 -0.04069 -0.00410
Mo2 -0.00067 0.00150 0.00319
Mo3 0.00486 0.01004 0.00019
Mo4 0.00073 0.00420 0.00051
Mo5 -0.00130 0.00246 0.00040
Mo6 -0.00645 0.00801 0.00060
Mo7 0.00022 -0.00347 -0.00012
Mo8 -0.02882 -0.03730 -0.00455
Mo9 -0.00211 0.00132 -0.00027
Mo10 0.00220 -0.00161 -0.00137
Mo11 0.00110 0.00107 -0.00005
Mo12 0.00002 0.00049 0.00143
Eu1 0.00050 0.00540 0.00772
Eu2 0.00085 -0.01837 -0.01460
Pb1 -0.00026 -0.00122 -0.00061
Pb2 0.00060 0.00048 0.00158
Pb3 -0.00165 0.00275 -0.00222
Pb4 -0.00032 -0.00151 0.00210
Pb5 -0.00130 -0.00152 -0.00287
Pb6 0.00021 0.00132 0.00132
Pb7 -0.00006 -0.00032 -0.00078

O29 moved by 0.00450 -0.00458 -0.01356; energy -448.148207
O1 0.00154 0.00276 -0.00176
O2 0.00148 0.00585 0.00474
O3 0.00008 0.00130 -0.00355
O4 0.00010 -0.00059 -0.00120
O5 0.00125 0.00046 -0.00074
O6 -0.00174 -0.00038 -0.00119
O7 0.00203 -0.01098 0.00256
O8 -0.00153 0.00040 -0.00113
O9 0.02066 -0.00377 -0.03370
O10 0.00051 0.00031 -0.00051
O11 -0.00080 -0.00037 0.00207
O12 -0.00873 0.00389 0.00550
O13 -0.00230 0.00082 0.00364
O14 0.00076 -0.00012 -0.00119
O15 0.00212 -0.00201 -0.00188
O16 0.02655 0.00041 0.00207
O17 0.00014 -0.00205 -0.00022
O18 0.00035 -0.00089 0.00275
O19 0.00426 -0.00111 -0.00434
O20 -0.00109 -0.00327 -0.00296
O21 0.00117 -0.00101 -0.00120
O22 0.01387 0.00335 -0.00665
O23 0.00013 0.00038 -0.00388
O24 -0.00038 0.00050 -0.00876
O25 -0.00357 -0.00029 -0.00411
O26 0.00004 0.00007 -0.00201
O27 -0.00146 -0.00397 0.00507
O28 0.00018 -0.00458 -0.00584
O29 -0.09818 0.06083 0.10215
O30 -0.00094 0.00182 -0.00627
O31 0.00008 -0.00003 -0.00079
O32 0.00818 -0.00227 0.00539
O33 0.00012 0.00012 -0.00052
O34 0.00028 -0.00062 -0.00379
O35 -0.00879 -0.00088 -0.00294
O36 -0.00045 -0.00058 0.00043
Mn1 -0.00082 0.00387 -0.00043
Sr1 0.00443 -0.00700 -0.00302
Sr2 0.00222 -0.00690 -0.00042
Mo1 0.04243 -0.01684 -0.02259
Mo2 0.00027 0.00148 0.01578
Mo3 0.00289 0.00122 -0.00427
Mo4 -0.00080 0.00343 0.00376
Mo5 -0.00344 0.00202 0.00336
Mo6 -0.00302 0.00244 -0.00307
Mo7 -0.00315 -0.00287 0.01021
Mo8 0.00000 -0.01246 -0.03548
Mo9 -0.00122 0.00022 0.00182
Mo10 0.00460 -0.00189 0.00357
Mo11 0.00130 0.00199 0.00381
Mo12 0.00268 0.00040 0.00380
Eu1 0.00297 0.00855 0.00455
Eu2 0.00239 -0.01857 -0.02450
Pb1 0.00007 -0.00184 0.00287
Pb2 0.00108 0.00088 0.00430
Pb3 -0.00319 -0.00097 -0.00259
Pb4 -0.00261 0.00137 -0.00127
Pb5 -0.00410 -0.00342 -0.00150
Pb6 -0.00032 0.00226 0.00381
Pb7 -0.00061 -0.00092 0.00222

O29 moved by -0.00450 0.00458 0.01356; energy -448.148201
O1 -0.00159 -0.00359 0.00190
O2 0.00005 -0.00499 -0.00526
O3 -0.00139 0.00154 0.00119
O4 0.00045 -0.00134 0.00231
O5 0.00062 0.00065 0.00131
O6 0.00281 -0.00084 0.00303
O7 -0.00206 0.00957 -0.00407
O8 0.00025 -0.00036 0.00047
O9 -0.02027 0.00370 0.03455
O10 -0.00068 0.00021 -0.00163
O11 0.00032 0.00191 -0.00317
O12 0.01016 -0.00376 -0.00590
O13 0.00245 -0.00031 -0.00423
O14 -0.00146 -0.00050 0.00070
O15 -0.00248 -0.00197 0.00302
O16 -0.02745 -0.00205 -0.00340
O17 -0.00072 -0.00213 0.00103
O18 -0.00220 0.00059 -0.00084
O19 -0.00194 0.00058 0.00299
O20 -0.00003 0.00303 0.00261
O21 -0.00063 0.00118 -0.00241
O22 -0.01348 -0.00309 0.00610
O23 -0.00074 0.00016 0.00513
O24 -0.00065 0.00029 0.00815
O25 0.00279 -0.00135 0.00314
O26 0.00059 0.00106 0.00066
O27 0.00050 0.00458 -0.00382
O28 0.00065 0.00461 0.00598
O29 0.10369 -0.05862 -0.10067
O30 -0.00132 -0.00161 0.00608
O31 0.00083 -0.00103 0.00132
O32 -0.00767 0.00366 -0.00575
O33 0.00028 -0.00012 0.00161
O34 0.00086 -0.00003 0.00315
O35 0.01024 0.00055 0.00283
O36 0.00177 -0.00087 -0.00253
Mn1 0.00141 -0.00147 -0.00149
Sr1 -0.00461 0.00566 0.00572
Sr2 -0.00215 0.00601 0.00138
Mo1 -0.04671 0.01953 0.02353
Mo2 -0.00331 0.00351 -0.01642
Mo3 -0.00158 -0.00550 0.00633
Mo4 0.00081 0.00306 -0.00206
Mo5 0.00394 -0.00227 -0.00465
Mo6 0.00316 -0.00288 0.00572
Mo7 0.00482 -0.00090 -0.00922
Mo8 -0.00343 0.01413 0.03690
Mo9 -0.00222 0.00021 -0.00045
Mo10 -0.00206 0.00223 -0.00377
Mo11 0.00189 0.00215 -0.00582
Mo12 -0.00541 -0.00276 -0.00239
Eu1 -0.00365 -0.00878 -0.00364
Eu2 -0.00249 0.01680 0.02217
Pb1 -0.00051 -0.00030 -0.00317
Pb2 -0.00037 -0.00033 -0.00303
Pb3 0.00218 0.00122 0.00312
Pb4 0.00326 -0.00189 0.00124
Pb5 0.00279 0.00220 0.00198
Pb6 0.00070 0.00046 -0.00364
Pb7 0.00102 0.00057 -0.00395

O30 moved by -0.01500 -0.00001 0.00000; energy -448.147007
O1 0.00006 -0.00087 -0.00058
O2 0.00047 0.00011 -0.00002
O3 -0.09736 0.00194 -0.00136
O4 -0.00090 -0.00182 0.00073
O5 -0.00189 0.00035 0.00053
O6 0.00114 -0.00007 -0.00012
O7 0.00015 -0.00023 -0.00037
O8 -0.02254 0.02114 -0.00199
O9 0.00046 -0.00002 0.00077
O10 0.00006 0.00041 -0.00029
O11 -0.00173 0.00077 0.00109
O12 -0.00836 -0.00048 0.01303
O13 0.00058 -0.00228 -0.00083
O14 -0.00758 -0.01150 0.00206
O15 -0.00070 -0.00219 0.00013
O16 -0.00369 -0.00094 0.00031
O17 0.00049 -0.00185 0.00078
O18 -0.00115 -0.00015 0.00091
O19 -0.00440 0.01123 0.00122
O20 -0.00102 0.00054 -0.00074
O21 0.00033 0.00028 -0.00275
O22 -0.02658 0.00119 -0.01635
O23 -0.00855 0.00035 0.01651
O24 0.00001 0.00055 0.00044
O25 -0.01256 -0.02412 -0.00254
O26 0.00017 -0.00048 -0.00122
O27 -0.00043 0.00030 0.00072
O28 0.00372 0.00038 0.00020
O29 0.00472 -0.00023 0.00132
O30 0.30063 -0.00166 0.00737
O31 0.00077 0.00066 -0.00036
O32 -0.00045 0.00309 -0.00093
O33 -0.00205 -0.00044 -0.00985
O34 0.00068 0.00004 -0.00236
O35 0.00085 0.00009 -0.00585
O36 0.00077 -0.00067 -0.00321
Mn1 0.00059 0.00144 -0.00071
Sr1 -0.00050 -0.00097 0.00129
Sr2 -0.00761 -0.00106 -0.00147
Mo1 -0.00180 0.00131 -0.00714
Mo2 -0.00102 0.00241 -0.00054
Mo3 0.00051 -0.00233 0.00022
Mo4 0.00006 0.00304 -0.00409
Mo5 0.00038 0.00088 -0.00130
Mo6 -0.00035 -0.00003 0.00230
Mo7 -0.05248 0.00052 0.00386
Mo8 -0.00169 0.00090 0.00745
Mo9 -0.00205 0.00019 0.00589
Mo10 -0.04603 0.00032 -0.00588
Mo11 0.00188 0.00231 0.00225
Mo12 -0.00378 -0.00200 0.00002
Eu1 -0.00084 0.00025 0.00092
Eu2 -0.00660 0.00015 -0.00220
Pb1 0.00258 -0.00061 0.00180
Pb2 0.00267 -0.00018 0.00153
Pb3 0.00664 0.00224 -0.00201
Pb4 0.00632 -0.00209 -0.00136
Pb5 -0.00004 -0.00089 0.00082
Pb6 -0.00560 0.00173 0.00149
Pb7 -0.00540 -0.00099 0.00039

O30 moved by 0.01500 0.00001 0.00000; energy -448.146962
O1 -0.00022 0.00012 0.00079
O2 0.00098 0.00068 -0.00047
O3 0.09682 0.00108 -0.00064
O4 0.00155 -0.00010 0.00034
O5 0.00363 0.00078 0.00003
O6 -0.00006 -0.00114 0.00196
O7 -0.00010 -0.00127 -0.00118
O8 0.02111 -0.01964 0.00133
O9 0.00058 -0.00014 -0.00082
O10 -0.00022 0.00009 -0.00192
O11 0.00134 0.00078 -0.00214
O12 0.00964 0.00070 -0.01348
O13 -0.00054 0.00298 0.00022
O14 0.00671 0.01110 -0.00254
O15 0.00037 -0.00179 0.00104
O16 0.00295 -0.00081 -0.00172
O17 -0.00113 -0.00236 -0.00001
O18 -0.00070 -0.00012 0.00099
O19 0.00635 -0.01177 -0.00249
O20 -0.00008 -0.00087 0.00037
O21 0.00012 -0.00009 -0.00086
O22 0.02682 -0.00109 0.01798
O23 0.00764 0.00016 -0.01680
O24 -0.00115 0.00022 -0.00108
O25 0.01215 0.02118 0.00162
O26 0.00045 0.00159 -0.00013
O27 -0.00058 0.00037 0.00022
O28 -0.00278 -0.00030 0.00015
O29 -0.00255 0.00014 -0.00163
O30 -0.30509 0.00347 -0.00401
O31 0.00023 -0.00167 0.00100
O32 0.00091 -0.00179 0.00052
O33 0.00269 0.00045 0.01109
O34 0.00056 -0.00072 0.00163
O35 0.00043 -0.00041 0.00566
O36 0.00053 -0.00078 0.00107
Mn1 -0.00001 0.00095 -0.00126
Sr1 0.00030 -0.00012 0.00109
Sr2 0.00763 0.00059 0.00297
Mo1 0.00024 0.00137 0.00896
Mo2 -0.00201 0.00264 0.00004
Mo3 0.00068 -0.00186 0.00189
Mo4 -0.00010 0.00342 0.00629
Mo5 0.00038 -0.00122 -0.00002
Mo6 0.00068 -0.00044 0.00043
Mo7 0.06765 -0.00536 -0.00532
Mo8 -0.00100 0.00101 -0.00639
Mo9 -0.00142 0.00020 -0.00461
Mo10 0.03655 -0.00087 0.00365
Mo11 0.00126 0.00187 -0.00427
Mo12 0.00080 -0.00039 0.00138
Eu1 0.00017 -0.00044 0.00000
Eu2 0.00650 -0.00057 0.00225
Pb1 -0.00302 -0.00157 -0.00198
Pb2 -0.00199 0.00077 -0.00023
Pb3 -0.00762 -0.00210 0.00243
Pb4 -0.00564 0.00172 0.00132
Pb5 -0.00128 -0.00036 -0.00042
Pb6 0.00600 0.00069 -0.00167
Pb7 0.00587 0.00098 -0.00267

O30 moved by 0.00001 0.01500 0.00000; energy -448.148494
O1 0.00223 -0.00026 -0.00253
O2 0.00076 0.00055 -0.00107
O3 -0.00226 -0.00966 -0.00052
O4 0.00022 -0.00197 0.00046
O5 0.00120 0.00406 0.00028
O6 0.00071 0.00028 0.00082
O7 -0.00197 -0.00036 0.00151
O8 -0.02061 0.01047 -0.00283
O9 0.00059 0.00011 -0.00051
O10 -0.00008 0.00045 -0.00103
O11 -0.00044 0.00286 -0.00081
O12 0.00068 -0.00309 -0.00126
O13 0.00222 -0.00047 0.00179
O14 0.01143 0.00862 -0.00228
O15 0.00003 -0.00109 0.00115
O16 -0.00059 -0.00133 -0.00070
O17 -0.00022 -0.00286 0.00093
O18 -0.00111 0.00035 0.00106
O19 -0.01066 0.01084 0.00182
O20 -0.00038 0.00051 0.00064
O21 0.00046 0.00174 -0.00173
O22 -0.00192 -0.00397 -0.00222
O23 -0.00135 -0.00154 0.00358
O24 0.00011 0.00348 -0.00045
O25 0.01972 0.02170 0.00268
O26 0.00012 0.00049 -0.00012
O27 -0.00105 0.00526 -0.00278
O28 0.00007 0.00470 -0.00080
O29 0.00160 -0.00210 -0.00109
O30 0.00156 -0.10160 -0.01114
O31 -0.00178 -0.00146 -0.00219
O32 -0.00005 0.00044 -0.00127
O33 0.00070 -0.00205 0.00192
O34 -0.00024 0.00270 0.00015
O35 0.00074 -0.00009 -0.00054
O36 0.00047 -0.00085 -0.00142
Mn1 0.00037 0.00125 -0.00138
Sr1 -0.00021 -0.00052 0.00197
Sr2 -0.00039 0.01389 0.00775
Mo1 -0.00096 0.00309 0.00164
Mo2 -0.00147 -0.00017 0.00036
Mo3 0.00036 -0.00472 0.00116
Mo4 0.00028 0.00494 -0.00009
Mo5 -0.00030 -0.01435 -0.00050
Mo6 0.00121 -0.00203 0.00160
Mo7 -0.00212 0.03919 0.00013
Mo8 -0.00146 0.00367 0.00173
Mo9 -0.00198 0.00238 0.00033
Mo10 0.00304 0.02489 0.00093
Mo11 0.00124 0.00013 -0.00050
Mo12 0.00030 -0.01433 0.00061
Eu1 -0.00037 -0.00019 -0.00010
Eu2 0.00136 0.00451 0.00376
Pb1 -0.00019 -0.00059 0.00193
Pb2 0.00021 -0.00020 -0.00187
Pb3 -0.00018 0.00049 -0.00215
Pb4 0.00005 -0.00092 0.00244
Pb5 -0.00061 -0.00056 0.00136
Pb6 0.00103 -0.00283 -0.00769
Pb7 -0.00009 -0.00195 0.00702

O30 moved by -0.00001 -0.01500 0.00000; energy -448.148490
O1 -0.00223 -0.00056 0.00263
O2 0.00066 0.00021 0.00058
O3 0.00117 0.01255 -0.00185
O4 0.00033 0.00004 0.00066
O5 0.00073 -0.00296 0.00028
O6 0.00037 -0.00151 0.00104
O7 0.00188 -0.00110 -0.00294
O8 0.01917 -0.01071 0.00213
O9 0.00043 -0.00026 0.00045
O10 -0.00010 0.00006 -0.00107
O11 -0.00004 -0.00131 -0.00033
O12 0.00050 0.00331 0.00046
O13 -0.00200 0.00103 -0.00234
O14 -0.01179 -0.00909 0.00175
O15 -0.00038 -0.00291 -0.00004
O16 -0.00016 -0.00043 -0.00075
O17 -0.00036 -0.00132 -0.00011
O18 -0.00072 -0.00063 0.00084
O19 0.01337 -0.01170 -0.00317
O20 -0.00072 -0.00075 -0.00099
O21 0.00008 -0.00155 -0.00192
O22 0.00173 0.00412 0.00168
O23 0.00068 0.00210 -0.00213
O24 -0.00111 -0.00268 -0.00018
O25 -0.02084 -0.02339 -0.00367
O26 0.00049 0.00064 -0.00122
O27 0.00011 -0.00471 0.00407
O28 0.00074 -0.00453 0.00099
O29 0.00052 0.00205 0.00094
O30 -0.00332 0.10191 0.00944
O31 0.00263 0.00039 0.00270
O32 0.00053 0.00094 0.00082
O33 -0.00028 0.00204 -0.00071
O34 0.00135 -0.00334 -0.00078
O35 0.00052 -0.00023 0.00028
O36 0.00084 -0.00061 -0.00063
Mn1 0.00022 0.00113 -0.00060
Sr1 0.00001 -0.00056 0.00036
Sr2 0.00047 -0.01395 -0.00575
Mo1 -0.00036 -0.00039 0.00024
Mo2 -0.00160 0.00513 -0.00081
Mo3 0.00098 0.00046 0.00091
Mo4 -0.00027 0.00157 0.00170
Mo5 0.00082 0.01406 -0.00079
Mo6 -0.00112 0.00155 0.00103
Mo7 0.00312 -0.04289 0.00086
Mo8 -0.00139 -0.00167 -0.00020
Mo9 -0.00145 -0.00192 0.00096
Mo10 -0.00063 -0.02453 -0.00109
Mo11 0.00198 0.00399 -0.00150
Mo12 -0.00310 0.01198 0.00078
Eu1 -0.00030 0.00000 0.00096
Eu2 -0.00142 -0.00505 -0.00357
Pb1 -0.00026 -0.00151 -0.00226
Pb2 0.00049 0.00072 0.00313
Pb3 -0.00082 -0.00020 0.00274
Pb4 0.00065 0.00039 -0.00239
Pb5 -0.00071 -0.00068 -0.00093
Pb6 -0.00062 0.00555 0.00788
Pb7 0.00053 0.00164 -0.00866

O30 moved by 0.00450 -0.00458 -0.01356; energy -448.148422
O1 0.00046 0.00116 -0.00166
O2 0.00170 0.00122 -0.00123
O3 0.02977 0.00410 0.00749
O4 0.00235 0.00016 -0.00127
O5 0.00150 -0.00050 0.00221
O6 0.00045 -0.00089 0.00030
O7 0.00225 -0.00236 -0.00399
O8 0.01102 -0.00613 0.00444
O9 0.00079 -0.00003 -0.00358
O10 0.00047 -0.00006 -0.00488
O11 0.00043 0.00001 -0.00011
O12 0.01249 0.00145 -0.00880
O13 -0.00226 0.00137 -0.00331
O14 -0.00237 0.00084 0.00318
O15 -0.00042 -0.00273 -0.00100
O16 0.00106 -0.00099 -0.00300
O17 -0.00140 -0.00211 -0.00178
O18 -0.00092 -0.00053 -0.00014
O19 0.00653 -0.00877 0.00158
O20 -0.00015 -0.00197 -0.00161
O21 -0.00015 -0.00061 -0.00130
O22 -0.00878 0.00221 0.00021
O23 0.01714 0.00012 -0.02638
O24 0.00117 0.00003 -0.00081
O25 -0.00415 -0.00508 0.00332
O26 0.00013 0.00043 -0.00183
O27 -0.00141 0.00007 -0.00372
O28 -0.00040 -0.00222 0.00391
O29 0.00112 0.00081 -0.00596
O30 -0.08873 0.04059 0.07937
O31 -0.00030 -0.00047 -0.00156
O32 -0.00053 0.00046 -0.00102
O33 -0.00635 0.00028 -0.00298
O34 -0.00128 -0.00079 0.00124
O35 0.00003 -0.00007 -0.00121
O36 0.00050 -0.00084 -0.00404
Mn1 0.00020 0.00166 0.00125
Sr1 0.00003 -0.00105 0.00339
Sr2 0.00218 -0.00977 -0.00982
Mo1 -0.00396 0.00096 0.01087
Mo2 -0.00209 0.00252 0.00369
Mo3 -0.00110 -0.00003 0.00454
Mo4 -0.00125 0.00307 0.01352
Mo5 0.00196 0.00451 -0.00363
Mo6 0.00287 0.00065 0.00420
Mo7 0.02627 -0.01609 -0.02273
Mo8 0.00099 -0.00080 0.00625
Mo9 -0.00202 0.00038 0.00381
Mo10 0.00395 -0.00863 -0.03557
Mo11 0.00245 0.00207 0.00062
Mo12 -0.00265 0.00350 -0.00413
Eu1 -0.00019 0.00015 0.00287
Eu2 0.00149 -0.00362 -0.00227
Pb1 -0.00115 -0.00345 -0.00190
Pb2 -0.00050 0.00238 0.00117
Pb3 -0.00272 0.00173 0.00015
Pb4 -0.00129 -0.00172 -0.00188
Pb5 -0.00080 -0.00103 0.00303
Pb6 0.00266 0.00975 0.00397
Pb7 0.00291 -0.00537 -0.00155

O30 moved by -0.00450 0.00458 0.01356; energy -448.148433
O1 -0.00052 -0.00196 0.00180
O2 -0.00029 -0.00046 0.00072
O3 -0.03111 -0.00119 -0.00981
O4 -0.00177 -0.00208 0.00237
O5 0.00034 0.00160 -0.00163
O6 0.00064 -0.00033 0.00154
O7 -0.00233 0.00093 0.00256
O8 -0.01228 0.00626 -0.00524
O9 0.00022 -0.00012 0.00357
O10 -0.00064 0.00057 0.00275
O11 -0.00092 0.00155 -0.00105
O12 -0.01172 -0.00130 0.00835
O13 0.00247 -0.00081 0.00277
O14 0.00158 -0.00162 -0.00367
O15 0.00005 -0.00128 0.00212
O16 -0.00187 -0.00076 0.00158
O17 0.00081 -0.00208 0.00256
O18 -0.00092 0.00026 0.00204
O19 -0.00419 0.00823 -0.00284
O20 -0.00094 0.00170 0.00126
O21 0.00069 0.00080 -0.00238
O22 0.00842 -0.00207 -0.00086
O23 -0.01730 0.00042 0.02703
O24 -0.00219 0.00075 0.00023
O25 0.00354 0.00352 -0.00418
O26 0.00048 0.00068 0.00049
O27 0.00045 0.00058 0.00491
O28 0.00125 0.00239 -0.00374
O29 0.00105 -0.00090 0.00592
O30 0.08400 -0.04171 -0.07963
O31 0.00120 -0.00057 0.00211
O32 0.00101 0.00093 0.00056
O33 0.00660 -0.00026 0.00398
O34 0.00238 0.00014 -0.00187
O35 0.00125 -0.00025 0.00091
O36 0.00081 -0.00062 0.00195
Mn1 0.00040 0.00073 -0.00323
Sr1 -0.00023 -0.00003 -0.00106
Sr2 -0.00215 0.01010 0.01193
Mo1 0.00269 0.00173 -0.00921
Mo2 -0.00098 0.00248 -0.00419
Mo3 0.00243 -0.00425 -0.00244
Mo4 0.00126 0.00341 -0.01171
Mo5 -0.00140 -0.00475 0.00234
Mo6 -0.00275 -0.00114 -0.00153
Mo7 -0.02224 0.01235 0.02385
Mo8 -0.00390 0.00280 -0.00478
Mo9 -0.00143 0.00006 -0.00246
Mo10 -0.00102 0.00892 0.03507
Mo11 0.00077 0.00208 -0.00260
Mo12 -0.00012 -0.00595 0.00554
Eu1 -0.00049 -0.00035 -0.00201
Eu2 -0.00159 0.00370 0.00204
Pb1 0.00071 0.00131 0.00155
Pb2 0.00118 -0.00182 0.00005
Pb3 0.00182 -0.00146 0.00046
Pb4 0.00205 0.00121 0.00194
Pb5 -0.00052 -0.00021 -0.00260
Pb6 -0.00228 -0.00701 -0.00388
Pb7 -0.00251 0.00508 -0.00031

O31 moved by -0.01500 -0.00001 0.00000; energy -448.148745
O1 -0.00865 -0.00138 -0.00004
O2 -0.00755 0.00194 0.00896
O3 -0.00064 0.00111 0.00040
O4 -0.01328 -0.01195 0.00257
O5 0.00059 0.00076 0.00173
O6 -0.01254 0.01273 0.00364
O7 -0.00063 -0.00054 -0.00095
O8 0.00158 0.00041 -0.00059
O9 -0.00163 -0.00088 -0.00066
O10 -0.00206 0.00097 -0.00287
O11 -0.00011 0.00137 0.00033
O12 0.00055 -0.00016 0.00030
O13 0.00015 -0.00056 -0.00120
O14 -0.00572 -0.00055 -0.00114
O15 0.00194 -0.00457 0.00071
O16 0.00011 -0.00266 0.00020
O17 -0.00077 0.00176 0.00057
O18 0.00072 0.00169 0.00181
O19 0.00075 -0.00032 -0.00027
O20 -0.00256 -0.00080 -0.00027
O21 0.00071 -0.00002 -0.00397
O22 0.00004 0.00000 -0.00123
O23 -0.00338 0.00263 0.00229
O24 -0.00312 -0.00209 0.00070
O25 0.00026 -0.00088 0.00006
O26 0.01170 -0.00321 -0.00107
O27 -0.00178 0.00033 -0.00061
O28 0.00058 -0.00214 -0.00119
O29 0.00008 -0.00005 -0.00081
O30 -0.00087 0.00228 -0.00151
O31 0.06743 0.00240 -0.00097
O32 0.00457 0.00069 0.00163
O33 0.00411 -0.00163 0.00546
O34 0.00340 0.00018 0.00407
O35 0.00119 0.00319 -0.00576
O36 0.00088 -0.00906 -0.00907
Mn1 -0.00062 0.00106 -0.00119
Sr1 0.00839 -0.00104 0.00996
Sr2 0.00030 -0.00043 0.00178
Mo1 0.00153 0.00413 0.00076
Mo2 0.00629 0.00776 0.00044
Mo3 0.00241 -0.00696 0.00130
Mo4 0.01049 0.00060 0.00241
Mo5 0.00341 0.00157 -0.00037
Mo6 -0.00216 -0.00012 0.00537
Mo7 0.00396 -0.00315 0.00044
Mo8 -0.00296 0.00277 0.00449
Mo9 -0.03458 0.00280 0.00041
Mo10 -0.00128 -0.00090 -0.00247
Mo11 -0.02756 0.00158 -0.00280
Mo12 -0.00374 -0.00048 -0.00201
Eu1 0.00172 0.00029 0.00232
Eu2 0.00057 0.00001 -0.00021
Pb1 0.00756 -0.00091 -0.01258
Pb2 0.00196 0.00024 -0.00267
Pb3 -0.00107 0.00026 0.00024
Pb4 -0.00096 -0.00031 -0.00180
Pb5 -0.00656 -0.00149 -0.00565
Pb6 -0.00059 0.00154 0.00018
Pb7 -0.00255 0.00010 0.00035

O31 moved by 0.01500 0.00001 0.00000; energy -448.148756
O1 0.00885 0.00057 0.00015
O2 0.00904 -0.00120 -0.00953
O3 -0.00070 0.00170 -0.00272
O4 0.01353 0.00960 -0.00142
O5 0.00129 0.00037 -0.00116
O6 0.01326 -0.01348 -0.00175
O7 0.00059 -0.00091 -0.00052
O8 -0.00286 -0.00036 -0.00007
O9 0.00265 0.00075 0.00061
O10 0.00187 -0.00049 0.00074
O11 -0.00034 0.00018 -0.00148
O12 0.00059 0.00038 -0.00099
O13 0.00000 0.00119 0.00063
O14 0.00502 -0.00004 0.00070
O15 -0.00237 0.00071 0.00044
O16 -0.00087 0.00093 -0.00164
O17 0.00007 -0.00611 0.00023
O18 -0.00260 -0.00198 0.00009
O19 0.00153 -0.00022 -0.00105
O20 0.00146 0.00057 -0.00009
O21 -0.00022 0.00020 0.00039
O22 -0.00006 0.00014 0.00088
O23 0.00275 -0.00211 -0.00103
O24 0.00206 0.00290 -0.00130
O25 -0.00099 -0.00080 -0.00099
O26 -0.01096 0.00436 -0.00033
O27 0.00085 0.00024 0.00178
O28 0.00025 0.00232 0.00145
O29 0.00205 0.00000 0.00065
O30 -0.00140 -0.00213 0.00145
O31 -0.06707 -0.00353 0.00153
O32 -0.00416 0.00066 -0.00211
O33 -0.00371 0.00173 -0.00462
O34 -0.00228 -0.00084 -0.00478
O35 0.00010 -0.00348 0.00557
O36 0.00053 0.00768 0.00706
Mn1 0.00124 0.00131 -0.00081
Sr1 -0.00869 0.00000 -0.00758
Sr2 -0.00026 -0.00053 -0.00072
Mo1 -0.00289 -0.00148 0.00107
Mo2 -0.00930 -0.00287 -0.00090
Mo3 -0.00113 0.00276 0.00081
Mo4 -0.01040 0.00598 -0.00072
Mo5 -0.00284 -0.00192 -0.00095
Mo6 0.00234 -0.00035 -0.00278
Mo7 -0.00221 -0.00056 0.00044
Mo8 0.00015 -0.00082 -0.00307
Mo9 0.03124 -0.00199 0.00103
Mo10 0.00378 0.00135 0.00232
Mo11 0.03093 0.00193 0.00085
Mo12 0.00095 -0.00193 0.00343
Eu1 -0.00244 -0.00050 -0.00145
Eu2 -0.00066 0.00015 -0.00013
Pb1 -0.00799 -0.00123 0.01214
Pb2 -0.00132 0.00029 0.00395
Pb3 0.00011 -0.00005 0.00031
Pb4 0.00168 -0.00015 0.00185
Pb5 0.00553 0.00029 0.00582
Pb6 0.00101 0.00117 -0.00002
Pb7 0.00337 -0.00041 -0.00171

O31 moved by 0.00001 0.01500 0.00000; energy -448.147080
O1 0.00074 -0.00373 -0.00016
O2 0.00193 -0.00025 -0.00179
O3 0.00053 0.00059 -0.00114
O4 0.01023 -0.00091 -0.00263
O5 -0.00008 0.00085 0.00079
O6 -0.01135 0.00145 0.00703
O7 0.00023 0.00026 -0.00039
O8 -0.00058 -0.00189 -0.00002
O9 0.00026 0.00020 -0.00186
O10 -0.00048 -0.00050 0.00188
O11 -0.00032 0.00043 0.00211
O12 0.00025 0.00001 -0.00416
O13 -0.00039 0.00862 -0.00142
O14 0.00023 0.00002 0.00123
O15 0.00894 0.00614 -0.00293
O16 0.00090 -0.00103 -0.00184
O17 -0.00963 0.00299 0.00283
O18 -0.00438 0.00019 0.00086
O19 0.00110 -0.00010 -0.00082
O20 -0.00005 0.00370 0.00002
O21 -0.00159 -0.00061 0.00617
O22 -0.00002 -0.00002 -0.00474
O23 0.00155 -0.00137 -0.00366
O24 -0.00164 0.00132 0.00239
O25 -0.00057 0.00060 -0.00112
O26 0.00446 0.09381 -0.00039
O27 0.00266 -0.00085 0.00246
O28 0.00092 0.00017 0.00170
O29 -0.00034 -0.00027 -0.00100
O30 -0.00230 -0.00080 -0.00020
O31 -0.00053 -0.28909 0.00112
O32 0.00043 -0.00638 -0.00166
O33 -0.00208 0.01621 -0.02915
O34 0.00210 0.00856 0.02191
O35 -0.00358 0.00383 -0.01955
O36 0.00739 0.01236 0.01848
Mn1 0.00033 -0.00581 -0.00044
Sr1 -0.00028 0.00800 0.00212
Sr2 -0.00005 -0.00117 -0.00005
Mo1 -0.00018 0.00058 0.00362
Mo2 -0.00318 0.00188 -0.00051
Mo3 0.00000 -0.00114 -0.00049
Mo4 0.00174 0.00452 0.00216
Mo5 -0.00005 -0.00151 -0.00248
Mo6 0.00246 0.00031 -0.00696
Mo7 0.00137 -0.00094 0.00280
Mo8 -0.00172 -0.00016 0.01327
Mo9 -0.00100 0.06006 0.00396
Mo10 0.00019 0.00220 0.00816
Mo11 -0.00142 0.06880 -0.00724
Mo12 0.00003 -0.00048 -0.00928
Eu1 -0.00044 -0.00628 0.00074
Eu2 -0.00014 0.00096 -0.00034
Pb1 0.00094 0.00813 -0.00204
Pb2 -0.00130 -0.00424 0.00181
Pb3 -0.00030 -0.00131 -0.00017
Pb4 0.00083 0.00093 0.00027
Pb5 -0.00260 0.00619 0.00407
Pb6 0.00205 -0.00718 0.00035
Pb7 -0.00225 0.01310 -0.00378

O31 moved by -0.00001 -0.01500 0.00000; energy -448.147080
O1 -0.00098 0.00289 0.00027
O2 -0.00077 0.00106 0.00165
O3 -0.00187 0.00222 -0.00119
O4 -0.00966 -0.00074 0.00370
O5 0.00185 0.00022 -0.00019
O6 0.01233 -0.00286 -0.00490
O7 -0.00029 -0.00168 -0.00109
O8 -0.00065 0.00197 -0.00067
O9 0.00068 -0.00043 0.00185
O10 0.00030 0.00108 -0.00406
O11 -0.00013 0.00113 -0.00317
O12 0.00089 0.00021 0.00355
O13 0.00053 -0.00781 0.00078
O14 -0.00104 -0.00063 -0.00186
O15 -0.00902 -0.01018 0.00393
O16 -0.00155 -0.00079 0.00040
O17 0.00926 -0.00716 -0.00204
O18 0.00258 -0.00038 0.00105
O19 0.00117 -0.00047 -0.00049
O20 -0.00106 -0.00399 -0.00037
O21 0.00208 0.00079 -0.00981
O22 -0.00002 0.00014 0.00413
O23 -0.00221 0.00203 0.00496
O24 0.00060 -0.00066 -0.00294
O25 -0.00014 -0.00231 0.00021
O26 -0.00399 -0.09388 -0.00073
O27 -0.00368 0.00148 -0.00131
O28 -0.00003 -0.00012 -0.00149
O29 0.00235 0.00017 0.00084
O30 0.00003 0.00106 0.00006
O31 0.00517 0.29112 -0.00102
O32 0.00019 0.00751 0.00125
O33 0.00253 -0.01623 0.03117
O34 -0.00090 -0.00914 -0.02135
O35 0.00454 -0.00455 0.01838
O36 -0.00617 -0.01377 -0.02155
Mn1 0.00015 0.00810 -0.00151
Sr1 -0.00008 -0.00903 -0.00007
Sr2 0.00009 0.00020 0.00119
Mo1 -0.00113 0.00222 -0.00186
Mo2 0.00006 0.00341 0.00007
Mo3 0.00133 -0.00330 0.00254
Mo4 -0.00178 0.00183 -0.00044
Mo5 0.00070 0.00134 0.00124
Mo6 -0.00240 -0.00086 0.00988
Mo7 0.00048 -0.00289 -0.00178
Mo8 -0.00104 0.00223 -0.01145
Mo9 -0.00459 -0.07150 -0.00285
Mo10 0.00227 -0.00188 -0.00850
Mo11 0.00314 -0.05456 0.00499
Mo12 -0.00282 -0.00182 0.01030
Eu1 -0.00008 0.00598 0.00016
Eu2 0.00008 -0.00079 0.00000
Pb1 -0.00165 -0.01016 0.00209
Pb2 0.00209 0.00484 -0.00046
Pb3 -0.00068 0.00148 0.00076
Pb4 -0.00017 -0.00135 -0.00029
Pb5 0.00170 -0.00742 -0.00453
Pb6 -0.00180 0.00991 -0.00016
Pb7 0.00320 -0.01332 0.00272

O31 moved by 0.00450 -0.00458 -0.01356; energy -448.148553
O1 0.00240 0.00075 0.00660
O2 0.01163 -0.00205 -0.01600
O3 -0.00045 0.00264 -0.00302
O4 0.00217 0.00297 0.00467
O5 0.00088 -0.00074 -0.00157
O6 0.00792 -0.00586 0.00314
O7 0.00030 -0.00141 -0.00204
O8 0.00037 0.00015 -0.00276
O9 0.00133 0.00171 0.00291
O10 0.00062 -0.00162 0.00037
O11 0.00029 -0.00037 -0.00605
O12 0.00074 0.00093 -0.00321
O13 -0.00011 -0.00301 -0.00174
O14 -0.00212 -0.00136 -0.00643
O15 -0.00355 -0.00308 0.00382
O16 -0.00043 0.00199 -0.00286
O17 0.00298 -0.00570 0.00244
O18 0.00031 -0.00322 -0.00126
O19 0.00086 -0.00064 -0.00212
O20 -0.00008 -0.00090 0.00245
O21 0.00104 -0.00005 -0.00833
O22 -0.00067 0.00064 -0.00258
O23 -0.00286 0.00398 0.00420
O24 -0.00215 -0.00249 0.00245
O25 -0.00026 -0.00032 -0.00226
O26 -0.00527 -0.02856 0.00691
O27 -0.00134 0.00028 -0.00150
O28 0.00085 -0.00162 -0.00269
O29 0.00159 0.00075 -0.00093
O30 -0.00148 0.00192 -0.00235
O31 -0.02037 0.08594 0.06800
O32 -0.00279 0.00417 -0.00351
O33 -0.00014 0.01425 -0.00195
O34 -0.00015 -0.01239 -0.00673
O35 0.00009 0.00645 0.00153
O36 -0.00596 -0.01998 -0.01337
Mn1 -0.00054 0.00340 -0.00270
Sr1 0.00469 -0.00379 0.00019
Sr2 -0.00007 -0.00009 0.00399
Mo1 -0.00264 -0.00342 0.00376
Mo2 -0.00364 0.00109 -0.00873
Mo3 -0.00095 0.00563 0.00456
Mo4 -0.00450 0.00367 -0.00739
Mo5 0.00114 0.00424 0.00281
Mo6 -0.00016 0.00062 0.01111
Mo7 0.00217 -0.00473 0.00412
Mo8 -0.00021 -0.00088 0.00301
Mo9 0.00855 -0.01820 -0.02386
Mo10 0.00032 -0.00091 0.00463
Mo11 0.01205 -0.01754 -0.03115
Mo12 -0.00310 -0.00091 0.00852
Eu1 0.00077 0.00195 -0.00188
Eu2 -0.00046 -0.00044 0.00368
Pb1 -0.00983 -0.00301 0.00628
Pb2 -0.00056 0.00138 -0.00034
Pb3 -0.00011 0.00081 0.00453
Pb4 0.00127 -0.00096 0.00517
Pb5 -0.00097 -0.00218 0.00212
Pb6 0.00224 0.00250 -0.00112
Pb7 0.00834 -0.00243 -0.00561

O31 moved by -0.00450 0.00458 0.01356; energy -448.148556
O1 -0.00248 -0.00155 -0.00645
O2 -0.01001 0.00275 0.01524
O3 -0.00089 0.00018 0.00068
O4 -0.00148 -0.00487 -0.00361
O5 0.00099 0.00188 0.00213
O6 -0.00687 0.00466 -0.00143
O7 -0.00033 -0.00005 0.00056
O8 -0.00163 -0.00013 0.00209
O9 -0.00027 -0.00182 -0.00293
O10 -0.00078 0.00209 -0.00244
O11 -0.00073 0.00189 0.00487
O12 0.00041 -0.00071 0.00251
O13 0.00026 0.00364 0.00116
O14 0.00138 0.00076 0.00601
O15 0.00313 -0.00095 -0.00265
O16 -0.00032 -0.00369 0.00141
O17 -0.00361 0.00143 -0.00160
O18 -0.00216 0.00293 0.00316
O19 0.00141 0.00011 0.00079
O20 -0.00102 0.00067 -0.00280
O21 -0.00055 0.00024 0.00472
O22 0.00065 -0.00050 0.00221
O23 0.00227 -0.00350 -0.00296
O24 0.00109 0.00333 -0.00307
O25 -0.00046 -0.00135 0.00132
O26 0.00588 0.02994 -0.00838
O27 0.00040 0.00030 0.00268
O28 -0.00002 0.00177 0.00291
O29 0.00054 -0.00081 0.00078
O30 -0.00079 -0.00174 0.00226
O31 0.02052 -0.08742 -0.06657
O32 0.00324 -0.00281 0.00307
O33 0.00057 -0.01423 0.00270
O34 0.00134 0.01224 0.00623
O35 0.00119 -0.00666 -0.00156
O36 0.00707 0.01813 0.01109
Mn1 0.00115 -0.00100 0.00067
Sr1 -0.00498 0.00272 0.00204
Sr2 0.00011 -0.00086 -0.00291
Mo1 0.00126 0.00603 -0.00192
Mo2 0.00064 0.00385 0.00821
Mo3 0.00223 -0.00974 -0.00248
Mo4 0.00446 0.00283 0.00906
Mo5 -0.00055 -0.00460 -0.00412
Mo6 0.00032 -0.00111 -0.00841
Mo7 -0.00039 0.00102 -0.00323
Mo8 -0.00261 0.00284 -0.00158
Mo9 -0.01206 0.01790 0.02560
Mo10 0.00216 0.00135 -0.00476
Mo11 -0.00893 0.02229 0.02886
Mo12 0.00028 -0.00148 -0.00713
Eu1 -0.00148 -0.00214 0.00270
Eu2 0.00037 0.00059 -0.00400
Pb1 0.00949 0.00091 -0.00657
Pb2 0.00123 -0.00087 0.00166
Pb3 -0.00086 -0.00059 -0.00397
Pb4 -0.00054 0.00049 -0.00509
Pb5 0.00027 0.00101 -0.00236
Pb6 -0.00185 0.00018 0.00128
Pb7 -0.00768 0.00218 0.00425

O32 moved by -0.01500 -0.00001 0.00000; energy -448.148691
O1 -0.00839 -0.00204 -0.00963
O2 -0.00764 0.00142 -0.00011
O3 -0.00016 -0.00118 0.00004
O4 -0.00067 -0.00080 0.00129
O5 0.00129 0.00295 0.00201
O6 -0.00065 -0.00089 0.00228
O7 -0.00236 0.00022 -0.00063
O8 -0.00088 -0.00001 -0.00073
O9 -0.00168 -0.00091 0.00176
O10 -0.00270 0.00126 -0.00023
O11 -0.00223 0.00325 -0.00134
O12 -0.00200 -0.00213 -0.00218
O13 0.01207 0.00346 0.00003
O14 -0.00007 0.00044 -0.00090
O15 0.00169 -0.00319 -0.00022
O16 -0.00043 -0.00515 -0.00087
O17 0.00002 -0.00018 -0.00067
O18 0.00166 0.00295 0.00096
O19 0.00316 -0.00072 -0.00074
O20 -0.00115 -0.00039 0.00006
O21 0.00414 -0.00069 -0.00556
O22 0.00320 0.00282 -0.00671
O23 -0.00039 0.00052 -0.00099
O24 -0.00045 -0.00034 -0.00143
O25 -0.00484 -0.00131 0.00093
O26 0.00013 0.00115 0.00046
O27 -0.01383 -0.01359 -0.00072
O28 0.00017 0.00003 -0.00092
O29 -0.01461 0.01266 -0.00068
O30 -0.00180 0.00039 -0.00122
O31 0.00479 -0.00064 -0.00156
O32 0.07481 -0.00079 0.00714
O33 0.00039 0.00018 0.00185
O34 0.00073 -0.00041 0.00152
O35 0.00113 0.00838 0.00967
O36 0.00203 -0.00441 0.00396
Mn1 -0.00078 0.00088 -0.00081
Sr1 0.00936 0.00022 -0.00801
Sr2 0.00129 -0.00062 0.00322
Mo1 0.01092 0.00362 -0.00045
Mo2 0.00014 0.00764 -0.00046
Mo3 0.00924 -0.00743 0.00022
Mo4 0.00251 0.00024 0.00159
Mo5 -0.00208 -0.00107 0.00134
Mo6 -0.03160 0.00230 0.00352
Mo7 -0.00076 -0.00113 0.00433
Mo8 -0.03423 -0.00760 0.00007
Mo9 -0.00363 -0.00147 -0.00361
Mo10 0.00374 0.00214 -0.00030
Mo11 -0.00116 0.00247 -0.00555
Mo12 0.00121 -0.00260 0.00008
Eu1 0.00193 -0.00047 -0.00172
Eu2 0.00676 0.00013 0.01022
Pb1 0.00053 -0.00108 -0.00008
Pb2 0.00080 0.00025 -0.00076
Pb3 -0.00210 -0.00019 0.00032
Pb4 -0.00391 0.00019 -0.00102
Pb5 -0.01159 0.00004 0.00104
Pb6 -0.00007 0.00144 -0.00002
Pb7 -0.00102 -0.00025 0.00086

O32 moved by 0.01500 0.00001 0.00000; energy -448.148694
O1 0.00840 0.00124 0.00985
O2 0.00930 -0.00068 -0.00035
O3 -0.00121 0.00404 -0.00239
O4 0.00123 -0.00114 -0.00016
O5 0.00057 -0.00187 -0.00148
O6 0.00176 -0.00031 -0.00044
O7 0.00231 -0.00168 -0.00085
O8 -0.00039 0.00007 0.00006
O9 0.00269 0.00079 -0.00178
O10 0.00252 -0.00079 -0.00187
O11 0.00176 -0.00171 0.00019
O12 0.00313 0.00236 0.00151
O13 -0.01180 -0.00288 -0.00059
O14 -0.00065 -0.00106 0.00042
O15 -0.00207 -0.00080 0.00136
O16 -0.00040 0.00359 -0.00055
O17 -0.00061 -0.00403 0.00150
O18 -0.00357 -0.00339 0.00095
O19 -0.00089 0.00020 -0.00059
O20 0.00005 0.00014 -0.00042
O21 -0.00366 0.00090 0.00195
O22 -0.00322 -0.00278 0.00650
O23 -0.00023 0.00002 0.00230
O24 -0.00058 0.00114 0.00084
O25 0.00413 -0.00036 -0.00190
O26 0.00049 -0.00005 -0.00182
O27 0.01255 0.01372 0.00184
O28 0.00067 0.00011 0.00114
O29 0.01641 -0.01231 0.00050
O30 -0.00044 -0.00019 0.00114
O31 -0.00394 -0.00040 0.00214
O32 -0.07511 0.00227 -0.00796
O33 0.00001 -0.00019 -0.00081
O34 0.00041 -0.00023 -0.00220
O35 0.00022 -0.00876 -0.00998
O36 -0.00071 0.00294 -0.00606
Mn1 0.00140 0.00151 -0.00117
Sr1 -0.00970 -0.00130 0.01034
Sr2 -0.00129 -0.00033 -0.00214
Mo1 -0.01220 -0.00102 0.00226
Mo2 -0.00319 -0.00268 -0.00004
Mo3 -0.00790 0.00329 0.00186
Mo4 -0.00251 0.00628 0.00006
Mo5 0.00267 0.00079 -0.00268
Mo6 0.03194 -0.00219 -0.00087
Mo7 0.00254 -0.00265 -0.00349
Mo8 0.03150 0.00915 0.00139
Mo9 0.00021 0.00193 0.00503
Mo10 -0.00127 -0.00178 0.00011
Mo11 0.00437 0.00165 0.00359
Mo12 -0.00403 0.00023 0.00135
Eu1 -0.00265 0.00028 0.00261
Eu2 -0.00690 0.00001 -0.01049
Pb1 -0.00096 -0.00106 -0.00024
Pb2 -0.00010 0.00031 0.00205
Pb3 0.00119 0.00042 0.00023
Pb4 0.00503 -0.00069 0.00068
Pb5 0.01082 -0.00131 -0.00003
Pb6 0.00044 0.00130 0.00017
Pb7 0.00142 -0.00010 -0.00263

O32 moved by 0.00001 0.01500 0.00000; energy -448.147189
O1 -0.00192 -0.00115 -0.00272
O2 -0.00052 -0.00253 0.00009
O3 0.00154 0.00033 -0.00196
O4 0.00119 -0.00112 -0.00064
O5 0.00075 0.00085 0.00107
O6 -0.00177 -0.00180 0.00263
O7 -0.00024 0.00347 -0.00069
O8 -0.00072 0.00082 -0.00044
O9 0.00063 -0.00116 0.00204
O10 -0.00011 0.00061 -0.00315
O11 0.00078 0.00151 0.00139
O12 -0.00221 -0.00144 -0.00328
O13 -0.00432 0.09695 -0.00118
O14 -0.00007 0.00335 0.00003
O15 0.00272 -0.00140 0.00088
O16 0.00963 0.00482 0.00180
O17 -0.00121 -0.00187 -0.00044
O18 -0.00899 0.00848 -0.00234
O19 0.00130 -0.00338 0.00010
O20 -0.00075 0.00069 -0.00007
O21 -0.00217 0.00982 0.01397
O22 0.00179 0.01396 -0.02521
O23 -0.00067 -0.00004 -0.00527
O24 -0.00055 0.00018 0.00222
O25 -0.00110 -0.00174 0.00087
O26 0.00076 0.00755 -0.00177
O27 0.01265 0.00277 0.00309
O28 0.00068 0.00026 0.00105
O29 -0.01149 0.00064 -0.00122
O30 -0.00360 -0.00017 -0.00051
O31 0.00050 -0.00740 -0.00126
O32 0.00380 -0.27664 -0.00204
O33 -0.00020 -0.00010 -0.00440
O34 0.00102 -0.00096 0.00509
O35 -0.00496 0.01227 0.02274
O36 0.00258 0.00569 -0.01262
Mn1 -0.00040 -0.00481 -0.00020
Sr1 -0.00033 0.00793 0.00284
Sr2 0.00084 -0.00427 0.00026
Mo1 -0.00049 0.00225 0.00204
Mo2 -0.00104 0.00415 -0.00136
Mo3 0.00105 -0.00403 0.00068
Mo4 -0.00019 0.00214 0.00430
Mo5 -0.00042 -0.00073 -0.00747
Mo6 0.00250 0.04638 -0.00408
Mo7 0.00144 0.00021 0.00882
Mo8 -0.00287 0.06342 0.00467
Mo9 -0.00042 -0.00032 0.01212
Mo10 0.00186 0.00120 0.00073
Mo11 -0.00085 0.00343 -0.00922
Mo12 -0.00089 -0.00196 -0.00243
Eu1 0.00001 -0.00513 0.00071
Eu2 -0.00070 0.00658 -0.00235
Pb1 -0.00026 -0.00034 0.00014
Pb2 0.00013 -0.00017 0.00050
Pb3 -0.00201 -0.00812 -0.00002
Pb4 0.00417 0.01236 -0.00469
Pb5 0.00310 0.00680 0.00624
Pb6 0.00065 0.00081 -0.00010
Pb7 0.00035 0.00004 -0.00003

O32 moved by -0.00001 -0.01500 0.00000; energy -448.147179
O1 0.00163 0.00028 0.00253
O2 0.00179 0.00332 -0.00055
O3 -0.00285 0.00243 -0.00035
O4 -0.00071 -0.00078 0.00175
O5 0.00113 0.00034 -0.00044
O6 0.00278 0.00055 -0.00075
O7 0.00018 -0.00488 -0.00081
O8 -0.00055 -0.00075 -0.00024
O9 0.00040 0.00093 -0.00202
O10 -0.00011 -0.00002 0.00104
O11 -0.00126 0.00015 -0.00254
O12 0.00330 0.00157 0.00256
O13 0.00428 -0.09558 0.00051
O14 -0.00065 -0.00393 -0.00057
O15 -0.00298 -0.00262 0.00025
O16 -0.01005 -0.00658 -0.00320
O17 0.00068 -0.00225 0.00122
O18 0.00743 -0.00877 0.00428
O19 0.00100 0.00283 -0.00138
O20 -0.00038 -0.00096 -0.00028
O21 0.00269 -0.00960 -0.01793
O22 -0.00181 -0.01382 0.02392
O23 0.00006 0.00058 0.00649
O24 -0.00048 0.00059 -0.00286
O25 0.00031 0.00002 -0.00168
O26 -0.00016 -0.00653 0.00047
O27 -0.01379 -0.00187 -0.00202
O28 0.00014 -0.00009 -0.00082
O29 0.01347 -0.00096 0.00106
O30 0.00129 0.00034 0.00042
O31 0.00053 0.00648 0.00178
O32 0.00048 0.27581 0.00174
O33 0.00063 0.00011 0.00562
O34 0.00013 0.00031 -0.00563
O35 0.00610 -0.01260 -0.02203
O36 -0.00129 -0.00700 0.01051
Mn1 0.00092 0.00717 -0.00185
Sr1 -0.00005 -0.00897 -0.00028
Sr2 -0.00072 0.00329 0.00090
Mo1 -0.00088 0.00056 -0.00023
Mo2 -0.00199 0.00104 0.00091
Mo3 0.00023 -0.00040 0.00143
Mo4 0.00024 0.00424 -0.00256
Mo5 0.00095 0.00036 0.00623
Mo6 -0.00412 -0.05653 0.00698
Mo7 0.00033 -0.00389 -0.00767
Mo8 -0.00197 -0.05053 -0.00315
Mo9 -0.00308 0.00066 -0.01087
Mo10 0.00069 -0.00070 -0.00101
Mo11 0.00393 0.00074 0.00692
Mo12 -0.00187 -0.00051 0.00377
Eu1 -0.00054 0.00492 0.00010
Eu2 0.00045 -0.00642 0.00182
Pb1 -0.00013 -0.00182 -0.00044
Pb2 0.00061 0.00073 0.00069
Pb3 0.00092 0.00829 0.00066
Pb4 -0.00298 -0.01283 0.00419
Pb5 -0.00399 -0.00804 -0.00516
Pb6 -0.00030 0.00194 0.00021
Pb7 -0.00001 -0.00042 -0.00169

O32 moved by 0.00450 -0.00458 -0.01356; energy -448.148527
O1 -0.00533 -0.00154 -0.00958
O2 0.00351 0.00122 0.00702
O3 -0.00121 0.00470 -0.00489
O4 0.00006 -0.00058 -0.00117
O5 0.00111 -0.00263 -0.00381
O6 0.00194 -0.00018 -0.00234
O7 0.00086 -0.00227 0.00158
O8 -0.00047 0.00057 -0.00167
O9 0.00090 -0.00167 0.00045
O10 0.00004 0.00195 0.00166
O11 0.00285 -0.00312 0.00187
O12 0.00526 0.00469 0.00507
O13 -0.00197 -0.03051 0.00708
O14 -0.00048 -0.00126 -0.00244
O15 -0.00202 -0.00406 -0.00110
O16 -0.00388 -0.00222 0.00180
O17 -0.00050 -0.00060 -0.00123
O18 0.00085 -0.00301 0.00533
O19 -0.00071 -0.00010 -0.00360
O20 -0.00092 -0.00096 -0.00189
O21 -0.00126 -0.01466 -0.00606
O22 -0.00135 0.01291 -0.00220
O23 -0.00054 0.00083 -0.00254
O24 -0.00051 -0.00049 -0.00489
O25 0.00453 0.00009 -0.00691
O26 0.00096 -0.00251 -0.00298
O27 -0.00194 0.00213 0.00515
O28 0.00019 -0.00071 -0.00100
O29 0.00767 -0.00276 0.00493
O30 -0.00082 0.00103 -0.00087
O31 0.00086 0.00294 -0.00189
O32 -0.01636 0.08666 0.07286
O33 0.00047 0.00061 -0.00164
O34 0.00050 -0.00050 -0.00737
O35 0.00639 -0.02359 -0.01887
O36 0.00065 0.00748 -0.00291
Mn1 0.00167 0.00330 -0.00254
Sr1 -0.00979 -0.00416 0.00471
Sr2 0.00035 0.00049 -0.00125
Mo1 -0.00338 0.00079 -0.00722
Mo2 -0.00099 0.00723 0.00358
Mo3 -0.00153 -0.00076 -0.00702
Mo4 0.00117 0.00034 0.00395
Mo5 0.00327 0.00140 0.00596
Mo6 0.01046 -0.01300 -0.03461
Mo7 0.00328 -0.00291 0.00543
Mo8 0.00801 -0.01523 -0.02272
Mo9 -0.00214 -0.00133 0.00498
Mo10 -0.00125 -0.00475 0.00238
Mo11 0.00276 0.00261 0.01117
Mo12 -0.00428 0.00230 0.00633
Eu1 -0.00252 0.00178 -0.00023
Eu2 0.00453 -0.00149 0.00017
Pb1 0.00006 -0.00168 0.00483
Pb2 0.00024 0.00080 0.00569
Pb3 -0.00228 0.00206 -0.00144
Pb4 -0.00737 -0.00366 -0.00259
Pb5 0.00058 -0.00332 -0.00754
Pb6 -0.00005 0.00192 0.00401
Pb7 -0.00016 -0.00066 0.00295

O32 moved by -0.00450 0.00458 0.01356; energy -448.148527
O1 0.00526 0.00073 0.00974
O2 -0.00208 -0.00046 -0.00751
O3 -0.00018 -0.00181 0.00252
O4 0.00049 -0.00136 0.00228
O5 0.00075 0.00368 0.00433
O6 -0.00086 -0.00103 0.00419
O7 -0.00089 0.00080 -0.00305
O8 -0.00080 -0.00051 0.00100
O9 0.00010 0.00154 -0.00051
O10 -0.00020 -0.00147 -0.00379
O11 -0.00327 0.00459 -0.00296
O12 -0.00404 -0.00437 -0.00565
O13 0.00209 0.03117 -0.00752
O14 -0.00024 0.00062 0.00194
O15 0.00168 0.00005 0.00222
O16 0.00307 0.00044 -0.00328
O17 -0.00009 -0.00358 0.00204
O18 -0.00273 0.00272 -0.00339
O19 0.00297 -0.00041 0.00227
O20 -0.00019 0.00072 0.00153
O21 0.00169 0.01429 0.00215
O22 0.00129 -0.01280 0.00214
O23 -0.00007 -0.00029 0.00384
O24 -0.00053 0.00129 0.00427
O25 -0.00514 -0.00175 0.00588
O26 -0.00034 0.00364 0.00164
O27 0.00107 -0.00148 -0.00394
O28 0.00065 0.00085 0.00123
O29 -0.00542 0.00264 -0.00512
O30 -0.00141 -0.00084 0.00079
O31 0.00009 -0.00400 0.00241
O32 0.01600 -0.08628 -0.07270
O33 -0.00006 -0.00061 0.00268
O34 0.00065 -0.00016 0.00671
O35 -0.00531 0.02392 0.01911
O36 0.00065 -0.00909 0.00081
Mn1 -0.00107 -0.00092 0.00061
Sr1 0.00950 0.00311 -0.00221
Sr2 -0.00033 -0.00142 0.00229
Mo1 0.00201 0.00188 0.00897
Mo2 -0.00204 -0.00225 -0.00404
Mo3 0.00279 -0.00343 0.00907
Mo4 -0.00114 0.00616 -0.00229
Mo5 -0.00264 -0.00169 -0.00720
Mo6 -0.01023 0.01250 0.03733
Mo7 -0.00147 -0.00087 -0.00463
Mo8 -0.01086 0.01847 0.02361
Mo9 -0.00131 0.00174 -0.00360
Mo10 0.00369 0.00505 -0.00255
Mo11 0.00039 0.00156 -0.01329
Mo12 0.00143 -0.00463 -0.00490
Eu1 0.00183 -0.00201 0.00117
Eu2 -0.00467 0.00161 -0.00063
Pb1 -0.00049 -0.00046 -0.00512
Pb2 0.00048 -0.00025 -0.00439
Pb3 0.00134 -0.00178 0.00196
Pb4 0.00873 0.00304 0.00166
Pb5 -0.00154 0.00203 0.00836
Pb6 0.00040 0.00081 -0.00384
Pb7 0.00056 0.00031 -0.00469

O33 moved by -0.01500 -0.00001 0.00000; energy -448.148815
O1 -0.00256 0.00069 0.00302
O2 0.00076 0.00044 -0.00027
O3 -0.00883 0.00102 0.00711
O4 -0.01122 0.00067 -0.00849
O5 0.00092 0.00025 0.00222
O6 0.00140 0.00036 -0.00135
O7 -0.00021 -0.00088 -0.00103
O8 0.00090 0.00156 0.00068
O9 0.00014 -0.00052 0.00204
O10 -0.00137 0.00028 -0.00271
O11 0.00055 0.00078 -0.00135
O12 0.00636 -0.00022 0.00418
O13 -0.00002 -0.00027 -0.00050
O14 -0.00355 0.00069 -0.00064
O15 0.00150 -0.00068 0.00269
O16 -0.00010 -0.00091 -0.00070
O17 -0.00232 -0.00106 0.00670
O18 -0.00053 -0.00019 0.00138
O19 -0.00250 -0.00102 -0.00342
O20 -0.00408 -0.00131 -0.00053
O21 0.00031 0.00014 -0.00475
O22 -0.00121 -0.00008 0.00013
O23 -0.00633 -0.00031 0.00137
O24 -0.01618 0.00170 0.00262
O25 0.00240 -0.00265 -0.00015
O26 0.00029 -0.00731 -0.00586
O27 -0.00068 0.00030 0.00049
O28 0.00099 -0.00050 -0.00209
O29 0.00084 -0.00013 -0.00020
O30 -0.00348 -0.00039 -0.00774
O31 0.00434 0.00165 0.00048
O32 0.00042 0.00108 0.00000
O33 0.05834 0.00119 0.00826
O34 0.00751 -0.00073 0.00053
O35 0.00140 -0.00029 -0.00009
O36 0.00883 -0.00182 -0.00627
Mn1 -0.00006 0.00096 -0.00213
Sr1 0.00056 -0.00173 0.00228
Sr2 0.00005 -0.00027 0.00165
Mo1 -0.00127 0.00175 -0.00050
Mo2 0.00243 0.00383 -0.00863
Mo3 0.00095 -0.00203 0.00179
Mo4 0.01059 0.00449 -0.00172
Mo5 0.00555 -0.00143 0.00427
Mo6 -0.00082 -0.00029 0.00221
Mo7 0.01073 -0.00155 0.00260
Mo8 -0.00137 0.00116 0.00101
Mo9 -0.03565 0.00164 -0.00282
Mo10 -0.02732 0.00100 0.00626
Mo11 -0.00370 0.00359 -0.00404
Mo12 -0.00615 -0.00133 0.00318
Eu1 0.00071 0.00078 0.00168
Eu2 -0.00014 -0.00013 0.00112
Pb1 0.00498 -0.01181 -0.00021
Pb2 0.00814 0.00921 0.00126
Pb3 -0.00010 -0.00052 -0.00047
Pb4 0.00080 0.00061 -0.00060
Pb5 -0.00128 -0.00068 -0.00105
Pb6 -0.00096 -0.00395 0.00034
Pb7 0.00025 0.00511 -0.00327

O33 moved by 0.01500 0.00001 0.00000; energy -448.148819
O1 0.00249 -0.00153 -0.00292
O2 0.00066 0.00033 -0.00021
O3 0.00720 0.00178 -0.00911
O4 0.01145 -0.00255 0.00915
O5 0.00096 0.00086 -0.00158
O6 -0.00027 -0.00157 0.00311
O7 0.00017 -0.00057 -0.00044
O8 -0.00216 -0.00153 -0.00133
O9 0.00089 0.00036 -0.00212
O10 0.00119 0.00023 0.00056
O11 -0.00100 0.00077 0.00025
O12 -0.00512 0.00043 -0.00497
O13 0.00018 0.00091 -0.00007
O14 0.00283 -0.00130 0.00018
O15 -0.00188 -0.00332 -0.00159
O16 -0.00064 -0.00084 -0.00075
O17 0.00170 -0.00312 -0.00607
O18 -0.00135 -0.00007 0.00053
O19 0.00477 0.00050 0.00213
O20 0.00296 0.00108 0.00011
O21 0.00018 0.00004 0.00118
O22 0.00118 0.00022 -0.00048
O23 0.00582 0.00084 -0.00011
O24 0.01528 -0.00091 -0.00326
O25 -0.00313 0.00100 -0.00078
O26 0.00045 0.00857 0.00456
O27 -0.00025 0.00028 0.00072
O28 -0.00017 0.00065 0.00236
O29 0.00126 0.00007 0.00004
O30 0.00126 0.00058 0.00784
O31 -0.00347 -0.00294 0.00020
O32 0.00004 0.00025 -0.00043
O33 -0.05835 -0.00111 -0.00735
O34 -0.00647 0.00008 -0.00119
O35 -0.00014 -0.00003 -0.00014
O36 -0.00746 0.00037 0.00435
Mn1 0.00067 0.00141 0.00016
Sr1 -0.00079 0.00068 0.00008
Sr2 0.00000 -0.00067 -0.00059
Mo1 -0.00006 0.00093 0.00239
Mo2 -0.00549 0.00117 0.00830
Mo3 0.00034 -0.00221 0.00030
Mo4 -0.01050 0.00201 0.00349
Mo5 -0.00498 0.00112 -0.00567
Mo6 0.00103 -0.00020 0.00031
Mo7 -0.00892 -0.00219 -0.00177
Mo8 -0.00145 0.00081 0.00045
Mo9 0.03223 -0.00120 0.00466
Mo10 0.02983 -0.00056 -0.00701
Mo11 0.00689 0.00056 0.00212
Mo12 0.00335 -0.00106 -0.00184
Eu1 -0.00141 -0.00099 -0.00079
Eu2 0.00007 0.00027 -0.00148
Pb1 -0.00546 0.00958 -0.00008
Pb2 -0.00748 -0.00859 0.00008
Pb3 -0.00088 0.00074 0.00100
Pb4 -0.00010 -0.00107 0.00060
Pb5 0.00000 -0.00053 0.00146
Pb6 0.00160 0.00645 -0.00016
Pb7 0.00040 -0.00528 0.00158

O33 moved by 0.00001 0.01500 0.00000; energy -448.148731
O1 0.00242 0.00059 -0.00353
O2 0.00144 0.00019 -0.00155
O3 -0.00033 -0.00055 -0.00170
O4 -0.00133 -0.00335 -0.00071
O5 0.00066 0.00319 -0.00029
O6 0.00125 0.00272 -0.00024
O7 0.00034 -0.00074 -0.00027
O8 -0.00214 0.00183 0.00814
O9 0.00089 0.00150 -0.00032
O10 -0.00030 -0.00045 -0.00095
O11 -0.00028 0.00132 -0.00063
O12 0.00102 -0.00533 -0.00009
O13 -0.00011 0.00030 0.00024
O14 0.00027 0.00050 0.00299
O15 0.00013 0.00058 0.00217
O16 -0.00031 -0.00078 -0.00066
O17 -0.00112 -0.00398 0.00171
O18 -0.00109 -0.00025 0.00113
O19 -0.00189 0.00030 -0.00518
O20 0.00053 0.00104 0.00261
O21 0.00010 0.00037 -0.00189
O22 -0.00001 -0.00027 -0.00022
O23 -0.00058 -0.00475 0.00014
O24 -0.00160 0.01977 -0.00077
O25 0.00021 0.00153 -0.01101
O26 0.00692 0.01463 0.01722
O27 -0.00031 0.00026 0.00064
O28 0.00027 0.00316 0.00081
O29 0.00114 -0.00001 -0.00019
O30 -0.00071 -0.00196 0.00047
O31 0.00212 0.01569 -0.02061
O32 0.00004 0.00055 -0.00092
O33 -0.00148 -0.06986 0.00450
O34 0.00046 0.00483 -0.00043
O35 0.00074 0.00172 -0.00012
O36 0.00145 -0.00220 -0.00075
Mn1 0.00088 0.00103 -0.00212
Sr1 0.00024 -0.00027 0.00222
Sr2 -0.00050 -0.00066 -0.00076
Mo1 -0.00137 -0.00046 0.00135
Mo2 -0.00113 -0.00441 -0.00007
Mo3 0.00045 -0.00151 0.00111
Mo4 0.00171 0.00736 0.00089
Mo5 0.00023 -0.00708 -0.00017
Mo6 0.00087 0.00209 0.00093
Mo7 0.00052 0.00239 0.00056
Mo8 -0.00124 0.00087 0.00079
Mo9 -0.00478 0.01947 -0.00070
Mo10 0.00060 0.03269 0.00042
Mo11 0.00117 -0.01073 -0.00099
Mo12 -0.00059 -0.00638 0.00069
Eu1 -0.00118 0.00026 -0.00118
Eu2 0.00043 0.00008 0.00122
Pb1 0.00651 -0.00647 0.00074
Pb2 -0.00835 -0.00384 0.00074
Pb3 0.00029 -0.00004 -0.00127
Pb4 0.00011 -0.00031 0.00149
Pb5 -0.00237 -0.00050 0.00386
Pb6 0.00675 -0.00230 0.00050
Pb7 -0.00807 -0.00347 -0.00004

O33 moved by -0.00001 -0.01500 0.00000; energy -448.148730
O1 -0.00244 -0.00144 0.00353
O2 -0.00001 0.00057 0.00107
O3 -0.00098 0.00339 -0.00069
O4 0.00201 0.00137 0.00184
O5 0.00122 -0.00208 0.00089
O6 -0.00012 -0.00394 0.00203
O7 -0.00038 -0.00071 -0.00120
O8 0.00081 -0.00170 -0.00845
O9 0.00014 -0.00165 0.00021
O10 0.00012 0.00096 -0.00113
O11 -0.00018 0.00022 -0.00043
O12 0.00013 0.00555 -0.00075
O13 0.00027 0.00036 -0.00080
O14 -0.00096 -0.00114 -0.00340
O15 -0.00050 -0.00457 -0.00108
O16 -0.00043 -0.00098 -0.00079
O17 0.00041 -0.00015 -0.00089
O18 -0.00081 0.00000 0.00080
O19 0.00421 -0.00080 0.00397
O20 -0.00163 -0.00124 -0.00308
O21 0.00038 -0.00019 -0.00160
O22 -0.00002 0.00041 -0.00016
O23 -0.00004 0.00528 0.00108
O24 0.00078 -0.01897 0.00009
O25 -0.00094 -0.00333 0.01051
O26 -0.00633 -0.01351 -0.01892
O27 -0.00060 0.00031 0.00058
O28 0.00056 -0.00301 -0.00053
O29 0.00096 -0.00006 0.00004
O30 -0.00161 0.00213 -0.00062
O31 -0.00122 -0.01675 0.02075
O32 0.00041 0.00076 0.00049
O33 0.00081 0.07004 -0.00320
O34 0.00066 -0.00546 -0.00027
O35 0.00051 -0.00203 -0.00015
O36 -0.00014 0.00074 -0.00093
Mn1 -0.00027 0.00129 0.00014
Sr1 -0.00048 -0.00074 0.00012
Sr2 0.00054 -0.00028 0.00180
Mo1 0.00005 0.00313 0.00056
Mo2 -0.00195 0.00939 -0.00016
Mo3 0.00083 -0.00272 0.00092
Mo4 -0.00168 -0.00086 0.00083
Mo5 0.00030 0.00678 -0.00129
Mo6 -0.00064 -0.00257 0.00151
Mo7 0.00127 -0.00614 0.00034
Mo8 -0.00158 0.00110 0.00069
Mo9 0.00141 -0.01912 0.00212
Mo10 0.00198 -0.03231 -0.00135
Mo11 0.00204 0.01486 -0.00093
Mo12 -0.00219 0.00400 0.00071
Eu1 0.00048 -0.00051 0.00207
Eu2 -0.00052 0.00005 -0.00161
Pb1 -0.00691 0.00440 -0.00097
Pb2 0.00906 0.00430 0.00064
Pb3 -0.00124 0.00027 0.00177
Pb4 0.00061 -0.00018 -0.00150
Pb5 0.00109 -0.00068 -0.00341
Pb6 -0.00606 0.00453 -0.00030
Pb7 0.00876 0.00356 -0.00156

O33 moved by 0.00450 -0.00458 -0.01356; energy -448.147049
O1 -0.00091 0.00156 0.00413
O2 0.00150 0.00269 -0.00394
O3 0.00990 0.00363 -0.00436
O4 -0.00458 0.00130 0.00770
O5 0.00146 -0.00024 0.00038
O6 -0.00270 -0.00300 0.00517
O7 -0.00078 -0.00368 -0.00377
O8 0.00215 -0.01245 -0.00722
O9 -0.00053 -0.00061 -0.00487
O10 0.00058 0.00050 -0.00445
O11 -0.00038 0.00051 -0.00443
O12 0.00305 0.00138 -0.04528
O13 0.00011 -0.00521 -0.00323
O14 -0.00029 -0.00360 -0.00114
O15 0.00177 -0.00286 0.00068
O16 0.00240 -0.00183 -0.00505
O17 0.01003 -0.00438 -0.00340
O18 0.00446 -0.00208 -0.00166
O19 0.00312 0.00244 0.00221
O20 0.00037 -0.00304 0.00232
O21 0.00388 0.00061 -0.01464
O22 -0.00090 0.00019 -0.00826
O23 0.00128 0.00209 0.01475
O24 0.00178 -0.00628 -0.00028
O25 -0.00283 0.01246 -0.00308
O26 -0.01026 -0.02499 -0.01111
O27 -0.00632 0.00221 -0.00516
O28 -0.00036 -0.00083 0.00020
O29 -0.00230 0.00078 -0.00248
O30 -0.01013 -0.00034 -0.00419
O31 0.00331 0.02118 -0.00331
O32 0.00145 0.00511 -0.00336
O33 -0.00826 0.01758 0.31638
O34 -0.00068 -0.00164 0.00663
O35 0.00026 -0.00080 -0.00437
O36 -0.00686 0.00119 -0.05151
Mn1 -0.00240 0.00566 0.00216
Sr1 0.00366 -0.00518 0.00190
Sr2 0.00269 0.00319 0.00545
Mo1 0.00280 0.00207 0.02001
Mo2 -0.00317 0.00455 -0.00046
Mo3 0.00066 -0.00172 0.00679
Mo4 -0.00557 0.00122 -0.00608
Mo5 -0.00012 0.00268 0.00093
Mo6 -0.00495 -0.00005 0.02473
Mo7 0.00071 -0.00371 -0.00273
Mo8 -0.00150 0.00186 0.00885
Mo9 -0.00153 -0.00702 -0.10796
Mo10 0.01797 -0.00925 -0.07814
Mo11 0.00307 0.00557 -0.00569
Mo12 -0.00055 -0.00003 -0.00115
Eu1 0.00426 0.00305 0.00268
Eu2 0.00237 -0.00388 0.00437
Pb1 -0.00494 0.00503 -0.01120
Pb2 0.00170 -0.00288 -0.01219
Pb3 -0.00555 0.00607 0.00598
Pb4 -0.00419 -0.00566 0.00473
Pb5 -0.00599 -0.00449 0.00420
Pb6 0.00260 -0.00057 -0.01012
Pb7 0.00417 0.00392 -0.01311

O33 moved by -0.00450 0.00458 0.01356; energy -448.147060
O1 0.00081 -0.00232 -0.00387
O2 -0.00010 -0.00193 0.00346
O3 -0.01117 -0.00083 0.00207
O4 0.00545 -0.00328 -0.00638
O5 0.00039 0.00136 0.00010
O6 0.00377 0.00177 -0.00325
O7 0.00074 0.00224 0.00228
O8 -0.00345 0.01281 0.00665
O9 0.00155 0.00045 0.00498
O10 -0.00071 0.00000 0.00225
O11 -0.00005 0.00106 0.00321
O12 -0.00190 -0.00122 0.04527
O13 0.00004 0.00583 0.00265
O14 -0.00046 0.00306 0.00057
O15 -0.00209 -0.00111 0.00054
O16 -0.00319 0.00010 0.00366
O17 -0.01057 0.00014 0.00402
O18 -0.00620 0.00179 0.00356
O19 -0.00089 -0.00305 -0.00362
O20 -0.00145 0.00275 -0.00255
O21 -0.00337 -0.00042 0.01085
O22 0.00089 -0.00003 0.00800
O23 -0.00196 -0.00158 -0.01352
O24 -0.00311 0.00705 -0.00019
O25 0.00216 -0.01420 0.00190
O26 0.01062 0.02547 0.00969
O27 0.00522 -0.00158 0.00625
O28 0.00123 0.00096 -0.00005
O29 0.00449 -0.00087 0.00232
O30 0.00768 0.00048 0.00393
O31 -0.00241 -0.02203 0.00419
O32 -0.00095 -0.00377 0.00292
O33 0.01195 -0.01738 -0.31450
O34 0.00195 0.00100 -0.00724
O35 0.00101 0.00046 0.00421
O36 0.00815 -0.00270 0.04854
Mn1 0.00297 -0.00324 -0.00418
Sr1 -0.00385 0.00409 0.00038
Sr2 -0.00267 -0.00417 -0.00433
Mo1 -0.00424 0.00064 -0.01841
Mo2 0.00015 0.00044 -0.00037
Mo3 0.00062 -0.00254 -0.00467
Mo4 0.00545 0.00527 0.00773
Mo5 0.00074 -0.00298 -0.00203
Mo6 0.00499 -0.00044 -0.02167
Mo7 0.00117 -0.00006 0.00368
Mo8 -0.00133 0.00012 -0.00742
Mo9 -0.00392 0.00811 0.09869
Mo10 -0.01690 0.00948 0.08786
Mo11 0.00007 -0.00132 0.00353
Mo12 -0.00230 -0.00246 0.00268
Eu1 -0.00491 -0.00325 -0.00184
Eu2 -0.00244 0.00405 -0.00463
Pb1 0.00434 -0.00700 0.01096
Pb2 -0.00126 0.00322 0.01337
Pb3 0.00460 -0.00589 -0.00538
Pb4 0.00490 0.00524 -0.00465
Pb5 0.00467 0.00322 -0.00386
Pb6 -0.00161 0.00264 0.01025
Pb7 -0.00334 -0.00377 0.01134

O34 moved by -0.01500 -0.00001 0.00000; energy -448.148693
O1 -0.00305 -0.00232 0.00324
O2 0.00063 0.00073 0.00015
O3 -0.00136 0.00179 0.00046
O4 -0.00109 -0.00238 -0.00171
O5 -0.01649 0.00180 0.01340
O6 -0.01736 -0.00487 -0.01410
O7 0.00005 -0.00116 -0.00066
O8 0.00112 -0.00224 0.00118
O9 -0.00103 -0.00020 0.00030
O10 -0.00069 0.00037 0.00101
O11 -0.00023 0.00105 0.00345
O12 0.00118 0.00021 -0.00055
O13 0.00003 0.00072 -0.00054
O14 -0.00411 -0.00146 -0.00068
O15 -0.00340 -0.00400 0.01229
O16 -0.00033 -0.00067 0.00045
O17 -0.00072 -0.00356 0.00272
O18 -0.00102 -0.00028 0.00149
O19 -0.00293 0.00114 -0.00304
O20 -0.00417 0.00006 -0.00135
O21 -0.00080 0.00015 -0.00177
O22 -0.00084 -0.00009 -0.00220
O23 -0.01485 0.00033 0.00060
O24 -0.00649 0.00071 0.00005
O25 0.00253 0.00030 -0.00011
O26 0.00133 0.00413 -0.00302
O27 -0.00029 0.00028 -0.00001
O28 -0.00756 0.00112 -0.01570
O29 0.00075 -0.00008 -0.00048
O30 -0.00108 0.00088 -0.00229
O31 0.00329 -0.00195 0.00091
O32 0.00039 0.00025 -0.00010
O33 0.00713 0.00009 0.00135
O34 0.07430 0.00234 0.00396
O35 0.00053 -0.00181 -0.00193
O36 0.00107 -0.00045 -0.00070
Mn1 0.00005 0.00209 -0.00274
Sr1 0.00013 0.00048 0.00223
Sr2 -0.00031 -0.00098 0.00195
Mo1 -0.00018 0.00120 0.00093
Mo2 0.00800 0.00291 -0.00463
Mo3 -0.00095 -0.00226 -0.00066
Mo4 0.00619 0.00263 -0.00504
Mo5 0.01317 -0.00034 0.00259
Mo6 0.00014 -0.00018 0.00097
Mo7 0.00661 -0.00127 0.00696
Mo8 -0.00242 0.00084 0.00158
Mo9 -0.00495 -0.00145 -0.00210
Mo10 -0.00260 0.00071 0.00164
Mo11 -0.01890 0.00591 -0.00541
Mo12 -0.02132 -0.00207 0.00564
Eu1 0.00013 -0.00072 0.00111
Eu2 -0.00038 0.00055 0.00130
Pb1 0.00516 0.01030 -0.00048
Pb2 0.00759 -0.00935 0.00293
Pb3 0.00001 0.00124 -0.00059
Pb4 0.00065 -0.00156 -0.00087
Pb5 -0.00120 -0.00077 -0.00145
Pb6 0.00004 0.00712 0.00121
Pb7 0.00093 -0.00602 -0.00318

O34 moved by 0.01500 0.00001 0.00000; energy -448.148709
O1 0.00298 0.00153 -0.00314
O2 0.00079 0.00000 -0.00065
O3 0.00004 0.00104 -0.00271
O4 0.00168 0.00044 0.00273
O5 0.01800 -0.00067 -0.01240
O6 0.01812 0.00358 0.01550
O7 -0.00010 -0.00025 -0.00083
O8 -0.00236 0.00239 -0.00187
O9 0.00203 0.00005 -0.00039
O10 0.00052 0.00014 -0.00323
O11 -0.00020 0.00051 -0.00489
O12 -0.00004 0.00001 -0.00011
O13 0.00014 -0.00014 -0.00002
O14 0.00338 0.00087 0.00023
O15 0.00296 -0.00002 -0.01135
O16 -0.00043 -0.00108 -0.00189
O17 0.00011 -0.00062 -0.00196
O18 -0.00081 0.00001 0.00040
O19 0.00520 -0.00169 0.00177
O20 0.00305 -0.00034 0.00093
O21 0.00129 0.00004 -0.00183
O22 0.00083 0.00023 0.00193
O23 0.01440 0.00022 0.00067
O24 0.00560 0.00009 -0.00067
O25 -0.00325 -0.00210 -0.00089
O26 -0.00065 -0.00316 0.00168
O27 -0.00069 0.00030 0.00118
O28 0.00840 -0.00097 0.01615
O29 0.00139 0.00001 0.00034
O30 -0.00120 -0.00071 0.00226
O31 -0.00240 0.00107 -0.00034
O32 0.00007 0.00113 -0.00033
O33 -0.00684 -0.00009 -0.00033
O34 -0.07343 -0.00302 -0.00461
O35 0.00072 0.00144 0.00195
O36 0.00025 -0.00101 -0.00140
Mn1 0.00055 0.00029 0.00077
Sr1 -0.00035 -0.00155 0.00013
Sr2 0.00037 0.00001 -0.00088
Mo1 -0.00117 0.00148 0.00090
Mo2 -0.01101 0.00208 0.00425
Mo3 0.00227 -0.00198 0.00290
Mo4 -0.00618 0.00386 0.00689
Mo5 -0.01251 0.00005 -0.00394
Mo6 0.00003 -0.00029 0.00168
Mo7 -0.00486 -0.00247 -0.00623
Mo8 -0.00033 0.00115 -0.00025
Mo9 0.00151 0.00189 0.00355
Mo10 0.00509 -0.00030 -0.00190
Mo11 0.02226 -0.00166 0.00373
Mo12 0.01866 -0.00037 -0.00454
Eu1 -0.00083 0.00052 -0.00021
Eu2 0.00032 -0.00039 -0.00166
Pb1 -0.00566 -0.01239 0.00019
Pb2 -0.00696 0.00989 -0.00160
Pb3 -0.00101 -0.00105 0.00113
Pb4 0.00002 0.00110 0.00087
Pb5 -0.00009 -0.00048 0.00187
Pb6 0.00063 -0.00418 -0.00104
Pb7 -0.00028 0.00553 0.00144

O34 moved by 0.00001 0.01500 0.00000; energy -448.148767
O1 -0.00238 -0.00204 0.00428
O2 0.00048 0.00007 0.00036
O3 -0.00072 0.00386 -0.00073
O4 0.00079 0.00200 0.00131
O5 0.00037 -0.00140 0.00112
O6 0.00351 -0.00248 0.00369
O7 -0.00022 -0.00075 -0.00099
O8 0.00091 0.00459 -0.00881
O9 0.00017 -0.00117 0.00022
O10 0.00027 0.00052 -0.00147
O11 0.00012 -0.00830 -0.00152
O12 0.00065 0.00095 -0.00013
O13 0.00034 0.00077 -0.00063
O14 -0.00120 -0.00133 -0.00381
O15 0.00026 -0.00409 -0.00265
O16 -0.00021 -0.00086 -0.00115
O17 0.00004 0.00017 -0.00114
O18 -0.00079 -0.00007 0.00068
O19 0.00357 -0.00104 0.00368
O20 -0.00138 -0.00157 -0.00364
O21 0.00038 -0.00051 -0.00177
O22 -0.00017 0.00042 -0.00040
O23 -0.00036 0.01749 0.00031
O24 0.00005 -0.00464 -0.00015
O25 -0.00021 0.00517 0.01096
O26 -0.00161 0.00581 -0.01021
O27 -0.00065 0.00025 0.00075
O28 0.00022 -0.00173 -0.00074
O29 0.00083 0.00003 0.00016
O30 -0.00152 0.00311 -0.00065
O31 -0.00006 0.00830 0.01055
O32 0.00031 0.00006 0.00022
O33 0.00059 0.00515 0.00036
O34 -0.00257 -0.06480 -0.00200
O35 0.00116 -0.00890 -0.00324
O36 0.00069 0.00124 -0.00087
Mn1 -0.00006 0.00081 -0.00001
Sr1 -0.00020 -0.00058 0.00003
Sr2 0.00073 -0.00068 0.00182
Mo1 -0.00053 0.00163 0.00061
Mo2 -0.00268 0.00912 0.00036
Mo3 0.00055 -0.00189 0.00164
Mo4 -0.00122 -0.00098 0.00099
Mo5 0.00034 0.00536 -0.00044
Mo6 0.00006 0.00000 0.00111
Mo7 0.00165 -0.00606 0.00054
Mo8 -0.00113 0.00156 0.00177
Mo9 -0.00290 -0.01172 0.00092
Mo10 0.00107 -0.00831 0.00016
Mo11 0.00178 0.03581 0.00195
Mo12 -0.00155 0.03409 -0.00052
Eu1 0.00024 -0.00025 0.00144
Eu2 -0.00065 0.00003 -0.00162
Pb1 -0.00597 -0.00590 -0.00077
Pb2 0.00772 -0.00291 0.00290
Pb3 -0.00123 0.00002 0.00177
Pb4 0.00057 -0.00015 -0.00151
Pb5 -0.00009 -0.00084 -0.00250
Pb6 -0.00527 -0.00047 -0.00007
Pb7 0.00709 -0.00199 -0.00255

O34 moved by -0.00001 -0.01500 0.00000; energy -448.148777
O1 0.00236 0.00129 -0.00425
O2 0.00095 0.00067 -0.00087
O3 -0.00061 -0.00103 -0.00157
O4 -0.00020 -0.00392 -0.00023
O5 0.00162 0.00250 -0.00061
O6 -0.00230 0.00135 -0.00180
O7 0.00017 -0.00068 -0.00050
O8 -0.00221 -0.00459 0.00840
O9 0.00086 0.00103 -0.00026
O10 -0.00044 -0.00002 -0.00071
O11 -0.00057 0.00986 0.00037
O12 0.00049 -0.00073 -0.00050
O13 -0.00018 -0.00020 0.00007
O14 0.00049 0.00077 0.00339
O15 -0.00071 0.00002 0.00386
O16 -0.00054 -0.00088 -0.00028
O17 -0.00065 -0.00437 0.00191
O18 -0.00105 -0.00020 0.00122
O19 -0.00126 0.00044 -0.00490
O20 0.00026 0.00127 0.00319
O21 0.00012 0.00069 -0.00189
O22 0.00015 -0.00029 0.00010
O23 -0.00008 -0.01695 0.00096
O24 -0.00107 0.00544 -0.00047
O25 -0.00053 -0.00675 -0.01155
O26 0.00218 -0.00467 0.00856
O27 -0.00032 0.00034 0.00042
O28 0.00054 0.00188 0.00085
O29 0.00129 -0.00009 -0.00030
O30 -0.00075 -0.00293 0.00062
O31 0.00098 -0.00940 -0.01037
O32 0.00014 0.00133 -0.00064
O33 -0.00021 -0.00515 0.00065
O34 0.00279 0.06410 0.00134
O35 0.00004 0.00856 0.00305
O36 0.00062 -0.00270 -0.00126
Mn1 0.00066 0.00160 -0.00198
Sr1 -0.00001 -0.00051 0.00231
Sr2 -0.00069 -0.00030 -0.00075
Mo1 -0.00083 0.00105 0.00118
Mo2 -0.00038 -0.00412 -0.00078
Mo3 0.00076 -0.00235 0.00054
Mo4 0.00121 0.00748 0.00086
Mo5 0.00023 -0.00565 -0.00090
Mo6 0.00010 -0.00047 0.00159
Mo7 0.00008 0.00231 0.00019
Mo8 -0.00165 0.00042 -0.00041
Mo9 -0.00052 0.01217 0.00050
Mo10 0.00145 0.00870 -0.00039
Mo11 0.00152 -0.03169 -0.00355
Mo12 -0.00125 -0.03648 0.00160
Eu1 -0.00092 0.00007 -0.00055
Eu2 0.00057 0.00014 0.00127
Pb1 0.00558 0.00370 0.00049
Pb2 -0.00698 0.00355 -0.00159
Pb3 0.00026 0.00017 -0.00123
Pb4 0.00014 -0.00029 0.00153
Pb5 -0.00122 -0.00041 0.00295
Pb6 0.00593 0.00361 0.00021
Pb7 -0.00645 0.00125 0.00084

O34 moved by 0.00450 -0.00458 -0.01356; energy -448.147392
O1 0.00007 -0.00304 0.00065
O2 0.00230 -0.00490 -0.00596
O3 0.00159 0.00158 -0.00014
O4 -0.00181 -0.00103 0.00365
O5 0.02324 -0.00159 -0.00750
O6 -0.01976 -0.00744 -0.00025
O7 -0.00115 0.00517 -0.00468
O8 0.00040 0.00953 0.00015
O9 0.00073 0.00039 -0.00461
O10 -0.00104 -0.00020 -0.01254
O11 0.00340 0.00437 -0.04654
O12 -0.00100 -0.00023 -0.00530
O13 -0.00076 0.00581 -0.00473
O14 -0.00006 0.00732 0.00222
O15 0.01984 0.01007 -0.01726
O16 0.00220 -0.00038 -0.00564
O17 0.00227 -0.00045 0.00145
O18 0.00198 0.00004 -0.00258
O19 0.00273 -0.00731 0.00069
O20 0.00162 0.00398 0.00378
O21 0.00102 0.00023 -0.01089
O22 0.00275 -0.00009 -0.01018
O23 0.00398 -0.00531 0.00340
O24 0.00048 0.00145 0.01370
O25 -0.00210 -0.01502 -0.00609
O26 -0.00434 0.01882 0.00245
O27 -0.00388 0.00020 -0.00280
O28 -0.01169 0.00292 -0.01554
O29 -0.00147 -0.00077 -0.00412
O30 -0.00286 -0.00148 0.00188
O31 0.00371 -0.02207 -0.00179
O32 0.00190 -0.00398 -0.00524
O33 -0.00118 -0.00154 0.00747
O34 -0.01576 0.02005 0.26335
O35 -0.00093 0.00639 -0.04033
O36 0.00059 -0.00134 -0.00438
Mn1 -0.00141 -0.00519 0.00554
Sr1 0.00295 0.00420 0.00565
Sr2 0.00224 -0.00510 0.00502
Mo1 -0.00073 0.00075 0.01000
Mo2 -0.00311 -0.00044 -0.00694
Mo3 0.00348 -0.00197 0.02253
Mo4 -0.00308 0.00375 0.00320
Mo5 -0.00071 -0.00138 -0.00723
Mo6 0.00022 -0.00097 0.01103
Mo7 -0.00024 -0.00116 -0.00121
Mo8 -0.00672 0.00010 0.02388
Mo9 -0.00093 0.00307 -0.00262
Mo10 0.00220 0.00260 -0.00369
Mo11 0.00180 -0.01343 -0.07042
Mo12 0.00735 -0.01290 -0.04853
Eu1 0.00357 -0.00335 0.00366
Eu2 0.00239 0.00473 0.00532
Pb1 -0.00027 -0.00206 -0.01616
Pb2 -0.00143 0.00310 -0.01759
Pb3 -0.00418 -0.00605 0.00548
Pb4 -0.00412 0.00588 0.00639
Pb5 -0.00559 0.00507 0.00925
Pb6 0.00219 0.00009 -0.01588
Pb7 -0.00295 0.00044 -0.01249

O34 moved by -0.00450 0.00458 0.01356; energy -448.147370
O1 -0.00016 0.00221 -0.00035
O2 -0.00093 0.00579 0.00556
O3 -0.00294 0.00121 -0.00235
O4 0.00240 -0.00087 -0.00247
O5 -0.02259 0.00271 0.00815
O6 0.02045 0.00649 0.00255
O7 0.00115 -0.00679 0.00327
O8 -0.00162 -0.00948 -0.00115
O9 0.00025 -0.00056 0.00478
O10 0.00083 0.00069 0.01075
O11 -0.00395 -0.00290 0.04646
O12 0.00215 0.00047 0.00456
O13 0.00088 -0.00487 0.00408
O14 -0.00064 -0.00800 -0.00285
O15 -0.01939 -0.01398 0.01761
O16 -0.00279 -0.00138 0.00414
O17 -0.00294 -0.00382 -0.00048
O18 -0.00384 -0.00029 0.00453
O19 -0.00053 0.00687 -0.00219
O20 -0.00270 -0.00422 -0.00400
O21 -0.00055 -0.00005 0.00718
O22 -0.00280 0.00023 0.00935
O23 -0.00486 0.00575 -0.00225
O24 -0.00160 -0.00063 -0.01430
O25 0.00142 0.01370 0.00524
O26 0.00513 -0.01870 -0.00345
O27 0.00296 0.00040 0.00400
O28 0.01329 -0.00287 0.01577
O29 0.00344 0.00068 0.00396
O30 0.00056 0.00168 -0.00207
O31 -0.00292 0.02151 0.00209
O32 -0.00132 0.00506 0.00478
O33 0.00171 0.00151 -0.00645
O34 0.01920 -0.02065 -0.26443
O35 0.00180 -0.00676 0.03842
O36 0.00072 -0.00014 0.00244
Mn1 0.00196 0.00736 -0.00771
Sr1 -0.00307 -0.00515 -0.00348
Sr2 -0.00220 0.00418 -0.00385
Mo1 -0.00063 0.00196 -0.00821
Mo2 -0.00016 0.00561 0.00625
Mo3 -0.00228 -0.00224 -0.02097
Mo4 0.00315 0.00275 -0.00183
Mo5 0.00146 0.00106 0.00615
Mo6 -0.00008 0.00045 -0.00844
Mo7 0.00207 -0.00255 0.00261
Mo8 0.00400 0.00186 -0.02176
Mo9 -0.00250 -0.00241 0.00377
Mo10 0.00029 -0.00229 0.00366
Mo11 0.00031 0.01758 0.06028
Mo12 -0.01099 0.01037 0.05931
Eu1 -0.00418 0.00301 -0.00301
Eu2 -0.00249 -0.00461 -0.00559
Pb1 -0.00038 -0.00022 0.01598
Pb2 0.00179 -0.00230 0.01919
Pb3 0.00318 0.00629 -0.00482
Pb4 0.00483 -0.00640 -0.00629
Pb5 0.00424 -0.00622 -0.00919
Pb6 -0.00140 0.00317 0.01622
Pb7 0.00383 -0.00130 0.01078

O35 moved by -0.01500 -0.00001 0.00000; energy -448.148597
O1 -0.00191 -0.00003 0.00020
O2 -0.00175 0.00035 0.00036
O3 -0.00076 0.00077 -0.00095
O4 0.00033 -0.00149 0.00162
O5 0.00073 0.00068 0.00057
O6 -0.00471 -0.00287 0.02019
O7 -0.00184 -0.00020 -0.00221
O8 -0.00052 0.00009 -0.00012
O9 -0.01026 0.00026 0.00084
O10 -0.00670 0.00067 -0.00058
O11 -0.00062 0.00103 -0.00154
O12 -0.00154 -0.00031 -0.00100
O13 0.00501 -0.00132 -0.00098
O14 -0.00060 -0.00032 -0.00011
O15 -0.02386 -0.00808 -0.01562
O16 -0.01099 -0.00012 0.00891
O17 -0.00153 -0.00309 -0.00017
O18 -0.00085 0.00017 0.00191
O19 0.00075 0.00003 -0.00123
O20 -0.00255 -0.00066 0.00156
O21 0.00071 0.00003 -0.00192
O22 0.00798 0.00028 0.00253
O23 -0.00088 -0.00012 0.00166
O24 -0.00173 0.00063 -0.00054
O25 -0.00016 -0.00100 -0.00088
O26 0.00417 -0.00115 0.00150
O27 0.00041 -0.00058 -0.00059
O28 0.00060 0.00003 -0.00052
O29 -0.00642 -0.00107 -0.01290
O30 -0.00091 -0.00001 -0.00061
O31 0.00096 0.00362 -0.00155
O32 0.00063 0.00624 0.00454
O33 0.00096 -0.00012 0.00040
O34 0.00045 -0.00087 -0.00164
O35 0.08724 0.00526 -0.00531
O36 0.00361 -0.00041 -0.00054
Mn1 0.00361 0.00764 -0.00368
Sr1 -0.00786 -0.00276 0.00109
Sr2 -0.00006 -0.00139 0.00204
Mo1 0.01374 -0.00080 0.00471
Mo2 0.01065 0.00111 -0.00664
Mo3 0.00318 -0.00333 0.00418
Mo4 0.00382 0.00333 -0.00245
Mo5 0.00032 -0.00054 -0.00049
Mo6 -0.00303 -0.00071 0.00295
Mo7 0.00055 -0.00131 0.00091
Mo8 -0.03911 -0.00035 0.02034
Mo9 -0.00408 -0.00089 -0.00111
Mo10 0.00099 0.00068 0.00043
Mo11 -0.01694 0.00540 -0.01782
Mo12 -0.00213 -0.00150 0.00144
Eu1 -0.00379 -0.00010 0.00000
Eu2 -0.00024 0.00100 0.00164
Pb1 -0.00040 0.00062 -0.00185
Pb2 0.00015 -0.00005 0.00007
Pb3 0.00064 0.00093 -0.00091
Pb4 0.00161 -0.00047 -0.00115
Pb5 0.00401 -0.00570 -0.00218
Pb6 0.00047 0.00342 0.00309
Pb7 0.00042 -0.00059 0.00007

O35 moved by 0.01500 0.00001 0.00000; energy -448.148618
O1 0.00184 -0.00078 -0.00004
O2 0.00317 0.00041 -0.00089
O3 -0.00062 0.00203 -0.00134
O4 0.00025 -0.00044 -0.00048
O5 0.00112 0.00043 0.00000
O6 0.00586 0.00161 -0.01819
O7 0.00179 -0.00124 0.00070
O8 -0.00075 -0.00004 -0.00055
O9 0.01102 -0.00040 -0.00086
O10 0.00644 -0.00018 -0.00153
O11 0.00017 0.00052 0.00037
O12 0.00268 0.00052 0.00028
O13 -0.00478 0.00176 0.00050
O14 -0.00012 -0.00029 -0.00039
O15 0.02410 0.00424 0.01721
O16 0.01049 -0.00154 -0.01084
O17 0.00091 -0.00111 0.00102
O18 -0.00102 -0.00046 -0.00004
O19 0.00153 -0.00055 -0.00008
O20 0.00145 0.00041 -0.00187
O21 -0.00021 0.00016 -0.00173
O22 -0.00805 -0.00016 -0.00283
O23 0.00027 0.00065 -0.00036
O24 0.00071 0.00016 -0.00005
O25 -0.00057 -0.00068 -0.00005
O26 -0.00348 0.00205 -0.00285
O27 -0.00134 0.00116 0.00174
O28 0.00024 0.00011 0.00075
O29 0.00867 0.00100 0.01246
O30 -0.00132 0.00021 0.00052
O31 -0.00013 -0.00448 0.00204
O32 -0.00028 -0.00479 -0.00493
O33 -0.00057 0.00011 0.00064
O34 0.00064 0.00024 0.00110
O35 -0.08551 -0.00552 0.00454
O36 -0.00226 -0.00105 -0.00151
Mn1 -0.00303 -0.00533 0.00170
Sr1 0.00724 0.00111 0.00122
Sr2 0.00009 0.00045 -0.00095
Mo1 -0.01507 0.00347 -0.00275
Mo2 -0.01376 0.00394 0.00603
Mo3 -0.00188 -0.00091 -0.00201
Mo4 -0.00379 0.00317 0.00404
Mo5 0.00027 0.00025 -0.00082
Mo6 0.00318 0.00025 -0.00025
Mo7 0.00119 -0.00243 -0.00011
Mo8 0.03608 0.00233 -0.01776
Mo9 0.00064 0.00134 0.00244
Mo10 0.00149 -0.00028 -0.00061
Mo11 0.02007 -0.00123 0.01527
Mo12 -0.00068 -0.00089 -0.00007
Eu1 0.00281 0.00032 0.00087
Eu2 0.00014 -0.00087 -0.00198
Pb1 -0.00004 -0.00274 0.00155
Pb2 0.00053 0.00061 0.00122
Pb3 -0.00157 -0.00070 0.00148
Pb4 -0.00088 0.00000 0.00119
Pb5 -0.00528 0.00446 0.00257
Pb6 -0.00008 -0.00072 -0.00296
Pb7 -0.00001 0.00028 -0.00181

O35 moved by 0.00001 0.01500 0.00000; energy -448.148581
O1 -0.00070 -0.00120 -0.00187
O2 -0.00019 0.00065 0.00185
O3 -0.00050 0.00136 -0.00098
O4 0.00023 0.00057 0.00010
O5 0.00130 0.00061 0.00048
O6 0.00226 -0.00428 -0.00452
O7 -0.00167 0.00008 -0.00213
O8 -0.00060 0.00003 -0.00063
O9 0.00093 -0.00316 -0.00042
O10 -0.00058 0.00771 -0.00149
O11 -0.00033 0.00169 -0.00080
O12 0.00079 -0.00084 -0.00054
O13 0.00039 0.01477 -0.02126
O14 -0.00044 -0.00017 -0.00077
O15 0.00642 -0.00397 0.00465
O16 0.00290 -0.00320 -0.00366
O17 0.00031 -0.00026 0.00035
O18 -0.00036 0.00198 0.00096
O19 0.00138 -0.00055 -0.00010
O20 -0.00174 -0.00046 0.00135
O21 0.00065 0.00238 -0.00213
O22 -0.00102 -0.00173 -0.00200
O23 -0.00040 0.00056 0.00041
O24 -0.00057 -0.00031 -0.00015
O25 -0.00081 -0.00114 -0.00001
O26 0.00029 0.01000 0.01100
O27 -0.00066 0.00261 0.00144
O28 0.00026 0.00027 -0.00011
O29 0.00343 -0.00393 0.00280
O30 -0.00136 0.00017 -0.00024
O31 -0.00283 0.00359 -0.00933
O32 -0.00833 0.01320 0.01885
O33 0.00033 0.00187 0.00067
O34 0.00221 -0.00906 -0.00404
O35 -0.00388 -0.08973 0.00313
O36 0.00090 0.00385 -0.00108
Mn1 -0.00576 -0.00224 -0.00059
Sr1 0.00554 0.00784 0.00167
Sr2 0.00136 -0.00048 0.00235
Mo1 -0.00326 0.00425 0.00140
Mo2 -0.00285 0.00581 -0.00009
Mo3 0.00101 -0.00598 0.00114
Mo4 -0.00037 0.00096 0.00119
Mo5 0.00006 -0.00005 -0.00063
Mo6 -0.00133 -0.01306 0.00152
Mo7 0.00097 -0.00095 0.00132
Mo8 0.00205 0.02736 -0.00164
Mo9 -0.00341 -0.01160 0.00075
Mo10 0.00143 0.00068 -0.00030
Mo11 -0.00237 0.04140 0.00485
Mo12 -0.00138 -0.00178 0.00194
Eu1 -0.00020 0.00732 -0.00086
Eu2 -0.00044 0.00001 -0.00139
Pb1 -0.00078 -0.00198 0.00075
Pb2 0.00168 0.00028 -0.00221
Pb3 -0.00171 -0.00002 0.00155
Pb4 0.00209 0.00036 -0.00257
Pb5 0.00840 -0.00284 0.00138
Pb6 -0.00015 0.00116 -0.00194
Pb7 0.00140 -0.00048 0.00057

O35 moved by -0.00001 -0.01500 0.00000; energy -448.148585
O1 0.00065 0.00042 0.00205
O2 0.00163 0.00014 -0.00244
O3 -0.00088 0.00147 -0.00132
O4 0.00031 -0.00250 0.00105
O5 0.00055 0.00049 0.00010
O6 -0.00109 0.00313 0.00618
O7 0.00160 -0.00157 0.00060
O8 -0.00067 0.00002 -0.00003
O9 0.00008 0.00303 0.00037
O10 0.00030 -0.00723 -0.00064
O11 -0.00013 -0.00015 -0.00036
O12 0.00037 0.00106 -0.00010
O13 -0.00022 -0.01439 0.02038
O14 -0.00028 -0.00046 0.00029
O15 -0.00678 -0.00014 -0.00355
O16 -0.00376 0.00137 0.00220
O17 -0.00089 -0.00394 0.00049
O18 -0.00149 -0.00227 0.00090
O19 0.00090 0.00004 -0.00119
O20 0.00062 0.00019 -0.00168
O21 -0.00014 -0.00219 -0.00155
O22 0.00099 0.00185 0.00198
O23 -0.00020 -0.00002 0.00096
O24 -0.00046 0.00111 -0.00047
O25 0.00009 -0.00053 -0.00091
O26 0.00029 -0.00868 -0.01197
O27 -0.00029 -0.00204 -0.00032
O28 0.00058 -0.00012 0.00035
O29 -0.00112 0.00392 -0.00296
O30 -0.00086 0.00002 0.00018
O31 0.00385 -0.00481 0.01022
O32 0.00884 -0.01168 -0.01960
O33 0.00008 -0.00188 0.00046
O34 -0.00106 0.00840 0.00352
O35 0.00689 0.08951 -0.00333
O36 0.00044 -0.00533 -0.00104
Mn1 0.00622 0.00462 -0.00134
Sr1 -0.00659 -0.00977 0.00069
Sr2 -0.00136 -0.00043 -0.00128
Mo1 0.00187 -0.00158 0.00045
Mo2 -0.00020 -0.00083 -0.00040
Mo3 0.00031 0.00176 0.00108
Mo4 0.00041 0.00554 0.00036
Mo5 0.00052 -0.00024 -0.00068
Mo6 0.00147 0.01262 0.00123
Mo7 0.00076 -0.00281 -0.00060
Mo8 -0.00498 -0.02531 0.00345
Mo9 -0.00004 0.01204 0.00057
Mo10 0.00105 -0.00028 0.00006
Mo11 0.00553 -0.03717 -0.00758
Mo12 -0.00144 -0.00062 -0.00058
Eu1 -0.00112 -0.00677 0.00181
Eu2 0.00033 0.00009 0.00104
Pb1 0.00037 -0.00019 -0.00108
Pb2 -0.00093 0.00029 0.00343
Pb3 0.00078 0.00029 -0.00099
Pb4 -0.00133 -0.00087 0.00262
Pb5 -0.00983 0.00159 -0.00084
Pb6 0.00048 0.00158 0.00206
Pb7 -0.00105 0.00013 -0.00237

O35 moved by 0.00450 -0.00458 -0.01356; energy -448.146837
O1 0.00233 0.00235 0.00231
O2 0.00097 -0.00152 0.00137
O3 0.00396 0.00111 -0.00846
O4 0.00227 -0.00036 0.00090
O5 0.00133 0.00019 -0.00290
O6 0.02472 0.00838 -0.02757
O7 0.00088 0.00090 0.00139
O8 -0.00066 0.00272 -0.00363
O9 0.00362 0.00033 0.01013
O10 0.00168 -0.00250 0.00145
O11 0.00171 0.00030 -0.00517
O12 0.00076 0.00096 -0.00174
O13 -0.00355 0.01783 -0.00525
O14 0.00003 0.00333 -0.00336
O15 -0.01487 -0.00930 0.00122
O16 0.01515 0.00215 -0.00206
O17 -0.00153 -0.00402 0.00165
O18 0.00030 0.00003 0.00276
O19 0.00039 -0.00391 -0.00414
O20 -0.00015 -0.00230 -0.00042
O21 -0.00036 -0.00073 -0.00330
O22 0.00171 -0.00111 -0.05018
O23 -0.00202 0.00002 -0.01094
O24 0.00130 0.00064 -0.00411
O25 0.00078 -0.00338 -0.00408
O26 0.00069 -0.02019 -0.00826
O27 -0.00224 0.00001 0.00180
O28 -0.00029 0.00001 -0.00313
O29 -0.01428 -0.00041 -0.00486
O30 -0.00646 0.00049 -0.00273
O31 -0.00390 0.01449 -0.00235
O32 0.01179 -0.02568 -0.01686
O33 -0.00005 -0.00054 -0.00382
O34 -0.00164 0.00535 -0.03913
O35 -0.02990 0.02212 0.34053
O36 -0.00018 -0.00210 0.00551
Mn1 0.00020 0.00154 -0.01040
Sr1 0.00010 -0.00372 -0.00994
Sr2 0.00289 -0.00325 0.00333
Mo1 -0.00084 0.00069 -0.00644
Mo2 -0.00784 0.00190 -0.00294
Mo3 0.00024 -0.00111 -0.00207
Mo4 -0.00175 0.00437 0.00271
Mo5 0.00023 -0.00025 0.00475
Mo6 0.00140 0.00235 -0.00344
Mo7 0.00388 -0.00213 0.02367
Mo8 0.02344 0.00151 -0.10951
Mo9 -0.00050 0.00443 -0.00324
Mo10 0.00221 -0.00008 0.00497
Mo11 -0.00384 -0.01211 -0.07665
Mo12 -0.00261 -0.00081 0.01594
Eu1 0.00166 -0.00264 -0.01023
Eu2 0.00239 0.00326 0.00318
Pb1 -0.00144 -0.00818 0.00933
Pb2 -0.00314 0.00647 0.01028
Pb3 -0.00486 -0.00445 0.00348
Pb4 -0.00634 0.00343 0.00477
Pb5 -0.00614 0.00053 -0.01444
Pb6 0.00301 0.00609 0.00670
Pb7 0.00332 -0.00353 0.00354

O35 moved by -0.00450 0.00458 0.01356; energy -448.146846
O1 -0.00238 -0.00314 -0.00227
O2 0.00043 0.00229 -0.00169
O3 -0.00505 0.00164 0.00601
O4 -0.00166 -0.00155 0.00006
O5 0.00050 0.00093 0.00348
O6 -0.02477 -0.00982 0.03023
O7 -0.00089 -0.00236 -0.00276
O8 -0.00061 -0.00266 0.00293
O9 -0.00240 -0.00050 -0.01004
O10 -0.00172 0.00304 -0.00350
O11 -0.00214 0.00124 0.00418
O12 0.00040 -0.00073 0.00114
O13 0.00351 -0.01630 0.00495
O14 -0.00075 -0.00387 0.00281
O15 0.01509 0.00518 -0.00047
O16 -0.01572 -0.00384 0.00082
O17 0.00089 -0.00020 -0.00087
O18 -0.00209 -0.00030 -0.00075
O19 0.00187 0.00334 0.00276
O20 -0.00095 0.00204 -0.00003
O21 0.00086 0.00089 -0.00036
O22 -0.00175 0.00107 0.04871
O23 0.00138 0.00053 0.01189
O24 -0.00232 0.00017 0.00335
O25 -0.00147 0.00170 0.00310
O26 0.00003 0.02093 0.00699
O27 0.00120 0.00061 -0.00054
O28 0.00114 0.00013 0.00337
O29 0.01616 0.00035 0.00493
O30 0.00392 -0.00028 0.00263
O31 0.00465 -0.01473 0.00248
O32 -0.01096 0.02567 0.01612
O33 0.00044 0.00057 0.00472
O34 0.00280 -0.00601 0.03958
O35 0.02757 -0.02344 -0.33725
O36 0.00142 0.00066 -0.00745
Mn1 0.00064 0.00100 0.00831
Sr1 -0.00056 0.00224 0.01216
Sr2 -0.00276 0.00226 -0.00225
Mo1 -0.00059 0.00201 0.00796
Mo2 0.00481 0.00315 0.00276
Mo3 0.00103 -0.00315 0.00390
Mo4 0.00175 0.00214 -0.00078
Mo5 0.00037 -0.00006 -0.00596
Mo6 -0.00120 -0.00274 0.00588
Mo7 -0.00196 -0.00164 -0.02215
Mo8 -0.02444 0.00169 0.09822
Mo9 -0.00297 -0.00414 0.00470
Mo10 0.00028 0.00049 -0.00515
Mo11 0.00935 0.01628 0.08333
Mo12 -0.00019 -0.00158 -0.01480
Eu1 -0.00281 0.00309 0.01090
Eu2 -0.00241 -0.00308 -0.00354
Pb1 0.00097 0.00620 -0.00946
Pb2 0.00380 -0.00595 -0.00875
Pb3 0.00376 0.00463 -0.00294
Pb4 0.00684 -0.00386 -0.00469
Pb5 0.00514 -0.00204 0.01446
Pb6 -0.00265 -0.00343 -0.00639
Pb7 -0.00284 0.00323 -0.00505

O36 moved by -0.01500 -0.00001 0.00000; energy -448.148591
O1 -0.00224 -0.00029 -0.00010
O2 -0.00156 0.00027 0.00010
O3 -0.00053 0.00154 -0.00074
O4 -0.00585 0.00038 0.01415
O5 0.00088 0.00059 0.00098
O6 0.00138 0.00002 0.00195
O7 -0.00248 -0.00001 -0.00246
O8 -0.00088 -0.00002 0.00007
O9 -0.00599 -0.00055 0.00001
O10 -0.01083 -0.00011 -0.00123
O11 -0.00172 0.00066 -0.00085
O12 -0.00021 0.00048 -0.00201
O13 0.00360 -0.00015 -0.00222
O14 -0.00028 -0.00036 0.00009
O15 -0.00002 -0.00179 -0.00019
O16 -0.00114 -0.00028 0.00006
O17 -0.01078 -0.00245 -0.00794
O18 -0.02685 0.00388 0.01700
O19 0.00110 -0.00038 -0.00078
O20 -0.00191 -0.00059 0.00169
O21 -0.00059 0.00145 -0.00003
O22 0.00069 0.00008 -0.00046
O23 -0.00184 0.00062 0.00108
O24 -0.00092 0.00002 0.00089
O25 -0.00048 -0.00076 -0.00059
O26 0.00508 0.00331 0.00001
O27 -0.00657 0.00201 -0.01926
O28 0.00034 0.00000 -0.00023
O29 0.00086 0.00081 -0.00168
O30 -0.00101 0.00027 -0.00024
O31 0.00055 -0.00740 -0.00462
O32 0.00159 -0.00127 0.00090
O33 0.00830 -0.00078 -0.00490
O34 0.00098 -0.00035 -0.00024
O35 0.00359 -0.00038 0.00006
O36 0.08790 -0.00415 0.01149
Mn1 0.00411 -0.00546 0.00084
Sr1 -0.00730 0.00109 0.00081
Sr2 0.00002 -0.00009 0.00158
Mo1 0.00325 0.00131 0.00454
Mo2 0.00085 0.00342 -0.00373
Mo3 0.01544 -0.00034 0.00779
Mo4 0.01280 0.00510 -0.00342
Mo5 -0.00064 0.00066 -0.00125
Mo6 -0.01804 -0.00478 0.01567
Mo7 0.00063 -0.00205 0.00023
Mo8 -0.00409 0.00213 0.00244
Mo9 -0.03926 0.00207 -0.02028
Mo10 0.00082 -0.00007 0.00040
Mo11 -0.00138 0.00256 -0.00269
Mo12 -0.00134 -0.00112 0.00037
Eu1 -0.00401 -0.00063 0.00028
Eu2 -0.00027 -0.00057 0.00127
Pb1 -0.00061 -0.00263 -0.00261
Pb2 -0.00014 0.00122 -0.00122
Pb3 -0.00030 -0.00199 -0.00203
Pb4 0.00054 0.00050 -0.00068
Pb5 0.00391 0.00446 0.00060
Pb6 0.00118 0.00053 0.00098
Pb7 0.00166 0.00032 0.00028

O36 moved by 0.01500 0.00001 0.00000; energy -448.148613
O1 0.00218 -0.00053 0.00029
O2 0.00298 0.00048 -0.00063
O3 -0.00082 0.00128 -0.00160
O4 0.00646 -0.00229 -0.01276
O5 0.00099 0.00053 -0.00041
O6 -0.00028 -0.00123 -0.00008
O7 0.00244 -0.00143 0.00094
O8 -0.00039 0.00008 -0.00075
O9 0.00693 0.00041 -0.00004
O10 0.01038 0.00061 -0.00089
O11 0.00128 0.00089 -0.00033
O12 0.00135 -0.00025 0.00131
O13 -0.00341 0.00084 0.00166
O14 -0.00044 -0.00024 -0.00060
O15 -0.00035 -0.00219 0.00136
O16 0.00038 -0.00146 -0.00152
O17 0.01041 -0.00182 0.00920
O18 0.02551 -0.00431 -0.01561
O19 0.00118 -0.00016 -0.00053
O20 0.00080 0.00034 -0.00200
O21 0.00100 -0.00126 -0.00349
O22 -0.00072 0.00006 0.00008
O23 0.00120 -0.00008 0.00023
O24 -0.00012 0.00078 -0.00146
O25 -0.00024 -0.00091 -0.00034
O26 -0.00438 -0.00195 -0.00148
O27 0.00566 -0.00140 0.02025
O28 0.00050 0.00015 0.00045
O29 0.00126 -0.00087 0.00149
O30 -0.00126 -0.00009 0.00014
O31 0.00021 0.00618 0.00511
O32 -0.00115 0.00260 -0.00133
O33 -0.00799 0.00082 0.00578
O34 0.00016 -0.00029 -0.00040
O35 -0.00228 0.00008 -0.00027
O36 -0.08611 0.00261 -0.01315
Mn1 -0.00350 0.00788 -0.00284
Sr1 0.00670 -0.00159 0.00152
Sr2 0.00001 -0.00088 -0.00048
Mo1 -0.00458 0.00137 -0.00265
Mo2 -0.00389 0.00157 0.00315
Mo3 -0.01414 -0.00393 -0.00551
Mo4 -0.01273 0.00141 0.00494
Mo5 0.00116 -0.00094 -0.00009
Mo6 0.01828 0.00426 -0.01254
Mo7 0.00115 -0.00169 0.00068
Mo8 0.00126 -0.00017 -0.00092
Mo9 0.03567 -0.00165 0.02084
Mo10 0.00163 0.00046 -0.00051
Mo11 0.00456 0.00156 0.00062
Mo12 -0.00147 -0.00128 0.00106
Eu1 0.00301 -0.00003 0.00056
Eu2 0.00018 0.00073 -0.00160
Pb1 0.00015 0.00050 0.00230
Pb2 0.00081 -0.00067 0.00249
Pb3 -0.00064 0.00221 0.00264
Pb4 0.00019 -0.00097 0.00075
Pb5 -0.00517 -0.00567 -0.00018
Pb6 -0.00077 0.00219 -0.00085
Pb7 -0.00122 -0.00068 -0.00203

O36 moved by 0.00001 0.01500 0.00000; energy -448.148567
O1 0.00085 -0.00003 0.00198
O2 0.00161 -0.00064 -0.00277
O3 -0.00069 0.00107 -0.00154
O4 -0.00149 -0.00474 0.00322
O5 0.00102 0.00098 0.00001
O6 0.00057 0.00142 0.00174
O7 0.00123 -0.00120 0.00070
O8 -0.00085 -0.00008 0.00015
O9 0.00091 0.00734 -0.00014
O10 -0.00037 -0.00288 -0.00139
O11 -0.00025 0.00008 -0.00058
O12 0.00044 0.00035 -0.00077
O13 -0.00062 0.00858 0.01024
O14 0.00013 -0.00023 0.00029
O15 -0.00054 -0.00008 0.00042
O16 -0.00072 0.00111 -0.00091
O17 -0.00372 -0.00409 -0.00244
O18 -0.00826 -0.00303 0.00459
O19 0.00129 -0.00007 -0.00128
O20 0.00106 0.00060 -0.00136
O21 -0.00120 -0.00793 -0.00384
O22 -0.00003 0.00192 -0.00025
O23 -0.00016 -0.00085 0.00072
O24 -0.00012 0.00196 -0.00059
O25 -0.00042 -0.00092 -0.00097
O26 0.00147 0.01641 -0.02268
O27 -0.00208 -0.00341 -0.00415
O28 0.00034 0.00025 0.00020
O29 0.00094 0.00178 -0.00090
O30 -0.00120 -0.00003 0.00008
O31 0.00882 0.01238 0.01987
O32 0.00398 0.00717 -0.01048
O33 0.00129 -0.00147 -0.00101
O34 0.00029 0.00164 -0.00041
O35 0.00033 0.00444 -0.00019
O36 0.00488 -0.09107 0.00106
Mn1 0.00670 -0.00319 -0.00099
Sr1 -0.00655 0.00862 0.00137
Sr2 -0.00064 -0.00064 -0.00082
Mo1 -0.00038 -0.00113 0.00148
Mo2 -0.00180 -0.00116 -0.00038
Mo3 0.00254 0.00204 0.00206
Mo4 0.00203 0.00620 0.00107
Mo5 -0.00087 -0.00285 -0.00009
Mo6 0.00423 0.03885 0.00579
Mo7 0.00045 -0.00121 0.00039
Mo8 0.00041 -0.01156 0.00111
Mo9 -0.00542 0.02443 -0.00006
Mo10 0.00162 0.00118 0.00036
Mo11 0.00283 -0.01038 -0.00128
Mo12 -0.00112 -0.00113 0.00079
Eu1 -0.00040 0.00708 -0.00102
Eu2 0.00030 -0.00009 0.00085
Pb1 0.00055 -0.00121 -0.00154
Pb2 -0.00224 0.00033 0.00360
Pb3 0.00013 -0.00041 -0.00135
Pb4 -0.00067 -0.00015 0.00200
Pb5 -0.00977 -0.00211 0.00223
Pb6 0.00095 0.00130 0.00117
Pb7 -0.00165 0.00040 -0.00341

O36 moved by -0.00001 -0.01500 0.00000; energy -448.148589
O1 -0.00089 -0.00083 -0.00174
O2 -0.00018 0.00136 0.00223
O3 -0.00064 0.00176 -0.00082
O4 0.00223 0.00275 -0.00215
O5 0.00086 0.00013 0.00053
O6 0.00053 -0.00263 0.00016
O7 -0.00130 -0.00020 -0.00222
O8 -0.00042 0.00013 -0.00086
O9 0.00001 -0.00747 0.00015
O10 0.00017 0.00336 -0.00068
O11 -0.00018 0.00146 -0.00058
O12 0.00072 -0.00012 0.00001
O13 0.00076 -0.00829 -0.01116
O14 -0.00084 -0.00038 -0.00082
O15 0.00017 -0.00390 0.00077
O16 -0.00001 -0.00285 -0.00056
O17 0.00301 -0.00003 0.00329
O18 0.00638 0.00285 -0.00266
O19 0.00098 -0.00047 -0.00006
O20 -0.00219 -0.00081 0.00108
O21 0.00175 0.00814 0.00005
O22 0.00002 -0.00178 -0.00024
O23 -0.00046 0.00139 0.00049
O24 -0.00094 -0.00117 0.00001
O25 -0.00029 -0.00075 0.00001
O26 -0.00083 -0.01502 0.02166
O27 0.00119 0.00393 0.00552
O28 0.00048 -0.00010 0.00000
O29 0.00115 -0.00184 0.00071
O30 -0.00109 0.00021 -0.00020
O31 -0.00790 -0.01375 -0.01903
O32 -0.00337 -0.00553 0.00970
O33 -0.00090 0.00147 0.00155
O34 0.00086 -0.00229 -0.00022
O35 0.00097 -0.00474 0.00008
O36 -0.00188 0.08949 -0.00279
Mn1 -0.00624 0.00557 -0.00106
Sr1 0.00550 -0.00883 0.00088
Sr2 0.00072 -0.00033 0.00196
Mo1 -0.00094 0.00380 0.00045
Mo2 -0.00124 0.00614 -0.00027
Mo3 -0.00124 -0.00625 0.00007
Mo4 -0.00203 0.00030 0.00055
Mo5 0.00142 0.00254 -0.00119
Mo6 -0.00398 -0.03936 -0.00265
Mo7 0.00134 -0.00254 0.00062
Mo8 -0.00325 0.01357 0.00040
Mo9 0.00189 -0.02398 0.00114
Mo10 0.00082 -0.00079 -0.00036
Mo11 0.00035 0.01451 -0.00084
Mo12 -0.00169 -0.00126 0.00064
Eu1 -0.00096 -0.00805 0.00177
Eu2 -0.00036 0.00026 -0.00114
Pb1 -0.00103 -0.00086 0.00127
Pb2 0.00289 0.00016 -0.00230
Pb3 -0.00115 0.00062 0.00196
Pb4 0.00130 -0.00032 -0.00189
Pb5 0.00832 0.00091 -0.00194
Pb6 -0.00051 0.00136 -0.00101
Pb7 0.00214 -0.00070 0.00167

O36 moved by 0.00450 -0.00458 -0.01356; energy -448.146833
O1 0.00098 -0.00230 0.00164
O2 -0.00049 0.00260 0.00207
O3 0.00064 0.00142 -0.00400
O4 0.01477 -0.00247 -0.01357
O5 0.00185 0.00077 -0.00364
O6 0.00114 -0.00125 0.00123
O7 0.00054 -0.00290 0.00018
O8 0.00011 -0.00136 -0.00359
O9 0.00233 -0.00235 0.00195
O10 0.00244 0.00111 0.00924
O11 -0.00024 0.00098 -0.00462
O12 0.00282 -0.00026 -0.00528
O13 -0.00033 -0.01424 -0.00637
O14 -0.00114 -0.00214 -0.00411
O15 -0.00119 -0.00211 0.00253
O16 0.00102 -0.00270 -0.00016
O17 -0.00549 0.00021 0.00385
O18 0.02895 -0.00543 -0.00730
O19 0.00084 0.00116 -0.00390
O20 -0.00040 0.00155 0.00109
O21 0.00512 0.00433 -0.04768
O22 -0.00077 -0.00078 -0.00405
O23 -0.00017 0.00068 -0.00403
O24 -0.00244 -0.00029 -0.00486
O25 -0.00045 0.00085 -0.00324
O26 0.00164 0.01401 -0.00635
O27 -0.02142 0.00710 -0.01589
O28 -0.00020 -0.00039 -0.00334
O29 -0.00030 -0.00007 0.00138
O30 -0.00304 0.00043 -0.00372
O31 -0.00918 -0.01963 -0.01262
O32 0.00312 0.00939 -0.00126
O33 -0.00722 0.00069 -0.04814
O34 0.00086 -0.00108 -0.00341
O35 0.00025 -0.00148 0.00630
O36 -0.01723 0.02628 0.34446
Mn1 -0.00230 0.00563 -0.00954
Sr1 0.00386 -0.00509 -0.00881
Sr2 0.00194 0.00311 0.00508
Mo1 -0.00134 0.00263 -0.00046
Mo2 -0.00263 0.00292 -0.00180
Mo3 -0.00078 -0.00486 -0.00662
Mo4 -0.00567 0.00210 -0.00315
Mo5 0.00311 0.00107 0.01356
Mo6 0.01239 -0.01479 -0.08828
Mo7 0.00174 -0.00190 0.00789
Mo8 -0.00134 0.00615 -0.00313
Mo9 -0.00440 -0.00426 -0.09328
Mo10 -0.00200 0.00011 0.01481
Mo11 0.00207 0.00530 -0.00378
Mo12 -0.00129 -0.00140 0.00790
Eu1 -0.00046 -0.00231 -0.00905
Eu2 0.00131 -0.00413 0.00469
Pb1 -0.00275 0.00346 0.00555
Pb2 -0.00278 -0.00301 0.00521
Pb3 -0.00375 0.00594 0.00616
Pb4 -0.00282 -0.00438 0.00331
Pb5 0.00116 -0.00309 -0.01213
Pb6 0.00352 -0.00276 0.00219
Pb7 0.00546 0.00318 0.00283

O36 moved by -0.00450 0.00458 0.01356; energy -448.146798
O1 -0.00108 0.00157 -0.00171
O2 0.00191 -0.00181 -0.00253
O3 -0.00204 0.00139 0.00179
O4 -0.01483 0.00061 0.01499
O5 -0.00002 0.00035 0.00430
O6 -0.00015 0.00000 0.00053
O7 -0.00054 0.00144 -0.00161
O8 -0.00141 0.00151 0.00305
O9 -0.00115 0.00221 -0.00209
O10 -0.00238 -0.00059 -0.01175
O11 -0.00020 0.00057 0.00359
O12 -0.00173 0.00045 0.00487
O13 0.00049 0.01542 0.00569
O14 0.00044 0.00161 0.00373
O15 0.00094 -0.00188 -0.00153
O16 -0.00180 0.00095 -0.00126
O17 0.00488 -0.00441 -0.00344
O18 -0.03010 0.00513 0.00910
O19 0.00145 -0.00177 0.00268
O20 -0.00070 -0.00188 -0.00160
O21 -0.00459 -0.00423 0.04373
O22 0.00075 0.00090 0.00389
O23 -0.00042 -0.00016 0.00548
O24 0.00147 0.00109 0.00429
O25 -0.00029 -0.00264 0.00244
O26 -0.00128 -0.01429 0.00487
O27 0.02015 -0.00644 0.01712
O28 0.00106 0.00055 0.00367
O29 0.00248 -0.00002 -0.00150
O30 0.00086 -0.00026 0.00375
O31 0.01058 0.02036 0.01340
O32 -0.00285 -0.00875 0.00103
O33 0.00789 -0.00054 0.05097
O34 0.00029 0.00046 0.00304
O35 0.00094 0.00115 -0.00690
O36 0.01475 -0.02729 -0.34673
Mn1 0.00314 -0.00347 0.00775
Sr1 -0.00458 0.00477 0.01132
Sr2 -0.00199 -0.00413 -0.00418
Mo1 -0.00007 0.00005 0.00210
Mo2 -0.00044 0.00209 0.00163
Mo3 0.00192 0.00061 0.00866
Mo4 0.00573 0.00440 0.00519
Mo5 -0.00247 -0.00132 -0.01494
Mo6 -0.01107 0.01426 0.08011
Mo7 -0.00002 -0.00184 -0.00731
Mo8 -0.00149 -0.00416 0.00466
Mo9 0.00335 0.00356 0.10413
Mo10 0.00455 0.00032 -0.01555
Mo11 0.00113 -0.00124 0.00202
Mo12 -0.00150 -0.00099 -0.00677
Eu1 -0.00055 0.00162 0.01025
Eu2 -0.00146 0.00435 -0.00521
Pb1 0.00247 -0.00575 -0.00602
Pb2 0.00373 0.00369 -0.00413
Pb3 0.00293 -0.00582 -0.00577
Pb4 0.00374 0.00403 -0.00349
Pb5 -0.00208 0.00218 0.01301
Pb6 -0.00339 0.00566 -0.00214
Pb7 -0.00540 -0.00370 -0.00474

Mn1 moved by -0.01500 -0.00001 0.00000; energy -448.148993
O1 -0.00096 -0.00086 0.00125
O2 -0.00035 0.00075 -0.00123
O3 -0.00104 0.00149 -0.00102
O4 0.00238 -0.00059 0.00074
O5 0.00061 0.00063 0.00015
O6 0.00296 -0.00017 0.00068
O7 0.00493 0.00091 -0.00816
O8 -0.00073 -0.00018 -0.00028
O9 0.00406 -0.00623 -0.00032
O10 0.00357 0.00660 0.00019
O11 -0.00047 0.00158 -0.00318
O12 -0.00012 -0.00062 -0.00255
O13 0.00507 0.00240 0.00707
O14 -0.00046 -0.00054 -0.00031
O15 -0.00945 -0.00262 0.00069
O16 -0.01023 -0.00029 -0.00046
O17 -0.01089 -0.00264 0.00061
O18 -0.01185 0.00027 0.00106
O19 0.00118 0.00008 -0.00087
O20 0.00526 -0.00149 0.00801
O21 -0.00041 -0.00064 0.00021
O22 -0.00030 0.00089 0.00252
O23 -0.00051 0.00065 0.00250
O24 -0.00089 -0.00016 0.00277
O25 -0.00032 -0.00051 -0.00025
O26 0.00605 -0.00029 -0.00904
O27 0.00189 -0.00013 0.00073
O28 0.00067 -0.00001 0.00010
O29 0.00380 -0.00047 -0.00025
O30 -0.00083 0.00002 -0.00003
O31 -0.00049 -0.00061 -0.00094
O32 -0.00087 0.00135 0.00071
O33 -0.00017 -0.00058 -0.00238
O34 0.00031 0.00004 -0.00236
O35 0.00393 0.00589 -0.00129
O36 0.00445 -0.00726 -0.00060
Mn1 0.03459 0.00171 -0.00109
Sr1 -0.00397 -0.00044 0.00116
Sr2 -0.00228 -0.00056 0.00054
Mo1 -0.00279 0.01172 0.01361
Mo2 -0.00268 0.01357 -0.01353
Mo3 -0.00111 -0.01551 0.01378
Mo4 -0.00246 -0.00643 -0.01226
Mo5 0.00011 -0.00020 -0.00202
Mo6 -0.00210 0.01034 -0.01158
Mo7 0.00066 -0.00183 -0.00090
Mo8 -0.00314 -0.01202 -0.01201
Mo9 -0.00278 0.01183 0.01423
Mo10 0.00106 0.00013 0.00123
Mo11 -0.00028 -0.00751 0.01185
Mo12 -0.00164 -0.00114 0.00208
Eu1 -0.02007 -0.00019 0.00032
Eu2 -0.00058 0.00016 -0.00017
Pb1 -0.00067 -0.00113 -0.00013
Pb2 -0.00396 0.00028 0.00066
Pb3 0.00288 -0.00008 0.00029
Pb4 0.00220 -0.00023 0.00002
Pb5 0.00491 -0.00060 0.00027
Pb6 0.00256 0.00135 0.00003
Pb7 0.00178 0.00009 -0.00090

Mn1 moved by 0.01500 0.00001 0.00000; energy -448.149002
O1 0.00093 0.00006 -0.00112
O2 0.00181 0.00000 0.00074
O3 -0.00031 0.00133 -0.00132
O4 -0.00181 -0.00135 0.00036
O5 0.00125 0.00050 0.00041
O6 -0.00190 -0.00103 0.00115
O7 -0.00496 -0.00238 0.00682
O8 -0.00053 0.00024 -0.00039
O9 -0.00300 0.00619 0.00032
O10 -0.00371 -0.00621 -0.00232
O11 0.00004 -0.00005 0.00205
O12 0.00129 0.00084 0.00187
O13 -0.00492 -0.00176 -0.00752
O14 -0.00027 -0.00007 -0.00020
O15 0.00905 -0.00135 0.00043
O16 0.00954 -0.00140 -0.00094
O17 0.01036 -0.00156 0.00019
O18 0.00997 -0.00060 0.00089
O19 0.00110 -0.00062 -0.00044
O20 -0.00638 0.00126 -0.00851
O21 0.00089 0.00083 -0.00388
O22 0.00027 -0.00074 -0.00288
O23 -0.00008 -0.00011 -0.00121
O24 -0.00012 0.00096 -0.00341
O25 -0.00041 -0.00117 -0.00068
O26 -0.00542 0.00140 0.00756
O27 -0.00287 0.00071 0.00045
O28 0.00017 0.00015 0.00013
O29 -0.00167 0.00041 0.00011
O30 -0.00143 0.00017 -0.00006
O31 0.00136 -0.00044 0.00148
O32 0.00131 0.00002 -0.00114
O33 0.00056 0.00056 0.00341
O34 0.00081 -0.00068 0.00177
O35 -0.00271 -0.00610 0.00104
O36 -0.00316 0.00569 -0.00148
Mn1 -0.03399 0.00055 -0.00095
Sr1 0.00378 -0.00063 0.00118
Sr2 0.00232 -0.00039 0.00051
Mo1 0.00115 -0.00912 -0.01191
Mo2 -0.00055 -0.00871 0.01319
Mo3 0.00223 0.01145 -0.01183
Mo4 0.00222 0.01302 0.01407
Mo5 0.00047 -0.00009 0.00073
Mo6 0.00251 -0.01070 0.01412
Mo7 0.00110 -0.00191 0.00179
Mo8 0.00050 0.01384 0.01336
Mo9 -0.00049 -0.01125 -0.01271
Mo10 0.00144 0.00026 -0.00142
Mo11 0.00377 0.01158 -0.01378
Mo12 -0.00116 -0.00125 -0.00068
Eu1 0.01941 0.00000 0.00055
Eu2 0.00050 -0.00001 -0.00017
Pb1 0.00024 -0.00101 -0.00017
Pb2 0.00467 0.00027 0.00067
Pb3 -0.00385 0.00030 0.00038
Pb4 -0.00149 -0.00024 0.00005
Pb5 -0.00624 -0.00063 0.00013
Pb6 -0.00220 0.00138 0.00003
Pb7 -0.00138 -0.00045 -0.00087

Mn1 moved by 0.00001 0.01500 0.00000; energy -448.148476
O1 -0.00028 -0.00705 0.00010
O2 0.00066 -0.00569 0.00001
O3 -0.00055 0.00120 -0.00155
O4 -0.00154 -0.00265 -0.00234
O5 0.00108 0.00044 0.00071
O6 -0.00172 -0.00228 0.00365
O7 -0.00082 0.00613 0.00042
O8 -0.00069 0.00038 -0.00037
O9 0.00718 -0.00400 0.00177
O10 -0.00673 -0.00392 -0.00027
O11 -0.00076 0.00064 0.00350
O12 0.00059 -0.00017 -0.00678
O13 0.00029 0.00717 -0.00055
O14 -0.00043 0.00005 -0.00019
O15 -0.00434 0.01333 -0.00539
O16 0.00284 0.01803 0.00874
O17 -0.00369 0.01124 0.00510
O18 0.00116 0.01689 -0.00740
O19 0.00119 -0.00064 -0.00061
O20 -0.00106 0.00703 0.00006
O21 0.00029 -0.00020 0.00420
O22 -0.00032 0.00000 -0.00385
O23 -0.00110 -0.00006 -0.00555
O24 -0.00045 0.00036 0.00414
O25 -0.00032 -0.00123 -0.00052
O26 0.00073 0.00803 -0.00183
O27 0.00068 -0.00126 0.00280
O28 0.00013 0.00013 0.00080
O29 0.00233 -0.00156 -0.00209
O30 -0.00138 0.00015 -0.00066
O31 0.00058 -0.00747 0.00022
O32 0.00056 -0.00531 -0.00041
O33 0.00043 -0.00012 -0.00428
O34 -0.00033 -0.00072 0.00647
O35 -0.00582 -0.00362 -0.00141
O36 0.00736 -0.00510 -0.00238
Mn1 -0.00023 -0.10508 -0.00115
Sr1 -0.00001 0.00650 0.00123
Sr2 -0.00002 -0.00217 0.00047
Mo1 -0.02131 0.00744 0.01659
Mo2 -0.01464 0.00671 -0.01431
Mo3 0.01656 0.00348 -0.01354
Mo4 0.02264 0.01078 0.01749
Mo5 0.00050 -0.00028 -0.00310
Mo6 -0.02094 0.00682 -0.01516
Mo7 0.00144 -0.00184 0.00475
Mo8 0.01239 0.00511 0.01380
Mo9 -0.01660 0.00581 0.01611
Mo10 0.00158 0.00015 0.00237
Mo11 0.02397 0.00826 -0.01639
Mo12 -0.00081 -0.00120 -0.00395
Eu1 -0.00014 -0.00731 0.00050
Eu2 -0.00026 0.00225 -0.00015
Pb1 -0.00012 0.00187 -0.00027
Pb2 0.00048 -0.00186 0.00069
Pb3 0.00033 -0.00830 0.00023
Pb4 0.00060 0.00425 -0.00010
Pb5 -0.00093 0.02251 0.00031
Pb6 -0.00042 -0.00579 0.00011
Pb7 0.00020 0.00370 -0.00083

Mn1 moved by -0.00001 -0.01500 0.00000; energy -448.148440
O1 0.00022 0.00625 0.00002
O2 0.00076 0.00645 -0.00048
O3 -0.00079 0.00163 -0.00077
O4 0.00212 0.00073 0.00344
O5 0.00079 0.00066 -0.00014
O6 0.00279 0.00105 -0.00182
O7 0.00082 -0.00755 -0.00197
O8 -0.00058 -0.00032 -0.00030
O9 -0.00622 0.00381 -0.00180
O10 0.00649 0.00444 -0.00187
O11 0.00031 0.00091 -0.00462
O12 0.00057 0.00038 0.00612
O13 -0.00018 -0.00659 -0.00009
O14 -0.00028 -0.00065 -0.00031
O15 0.00395 -0.01861 0.00811
O16 -0.00355 -0.02133 -0.01202
O17 0.00318 -0.01423 -0.00281
O18 -0.00308 -0.01569 0.00757
O19 0.00108 0.00010 -0.00070
O20 0.00000 -0.00730 -0.00034
O21 0.00020 0.00040 -0.00786
O22 0.00030 0.00013 0.00348
O23 0.00049 0.00061 0.00683
O24 -0.00058 0.00043 -0.00475
O25 -0.00039 -0.00045 -0.00040
O26 -0.00015 -0.00688 0.00056
O27 -0.00166 0.00186 -0.00161
O28 0.00070 0.00002 -0.00057
O29 -0.00021 0.00149 0.00195
O30 -0.00089 0.00003 0.00057
O31 0.00032 0.00643 0.00030
O32 -0.00008 0.00666 0.00000
O33 -0.00002 0.00013 0.00532
O34 0.00147 0.00007 -0.00710
O35 0.00715 0.00325 0.00118
O36 -0.00599 0.00366 0.00030
Mn1 0.00084 0.10750 -0.00030
Sr1 -0.00018 -0.00757 0.00111
Sr2 0.00006 0.00122 0.00063
Mo1 0.02001 -0.00470 -0.01492
Mo2 0.01162 -0.00161 0.01394
Mo3 -0.01515 -0.00780 0.01546
Mo4 -0.02258 -0.00430 -0.01564
Mo5 0.00008 -0.00002 0.00180
Mo6 0.02104 -0.00732 0.01768
Mo7 0.00033 -0.00191 -0.00386
Mo8 -0.01524 -0.00300 -0.01243
Mo9 0.01306 -0.00544 -0.01458
Mo10 0.00090 0.00025 -0.00257
Mo11 -0.02085 -0.00407 0.01448
Mo12 -0.00200 -0.00119 0.00535
Eu1 -0.00052 0.00711 0.00037
Eu2 0.00018 -0.00210 -0.00019
Pb1 -0.00031 -0.00402 -0.00003
Pb2 0.00023 0.00241 0.00054
Pb3 -0.00131 0.00851 0.00037
Pb4 0.00011 -0.00472 0.00014
Pb5 -0.00040 -0.02372 0.00009
Pb6 0.00078 0.00852 0.00000
Pb7 0.00020 -0.00405 -0.00092

Mn1 moved by 0.00450 -0.00458 -0.01356; energy -448.148502
O1 0.00048 0.00269 -0.00192
O2 0.00089 0.00235 -0.00125
O3 -0.00055 0.00221 0.00159
O4 0.00134 0.00115 0.00179
O5 0.00089 -0.00021 0.00291
O6 -0.00086 -0.00185 0.00052
O7 -0.00719 -0.00544 0.00384
O8 -0.00159 0.00022 0.00245
O9 -0.00475 0.00322 -0.00849
O10 0.00284 -0.00022 -0.01156
O11 -0.00145 -0.00058 0.00234
O12 -0.00048 0.00147 0.00641
O13 0.00431 -0.00003 0.00014
O14 0.00074 -0.00061 0.00255
O15 0.00044 -0.00008 -0.01272
O16 -0.00080 -0.01858 -0.02358
O17 0.00753 -0.00873 -0.01250
O18 0.00393 0.00206 -0.01235
O19 0.00209 -0.00047 0.00217
O20 0.00401 -0.00386 0.00060
O21 0.00186 -0.00064 -0.00046
O22 0.00158 0.00101 0.00334
O23 0.00165 0.00115 0.00796
O24 0.00058 -0.00044 -0.00035
O25 -0.00137 -0.00057 0.00226
O26 -0.00767 0.00001 0.00547
O27 -0.00103 -0.00075 -0.00027
O28 0.00021 -0.00028 0.00213
O29 -0.00077 0.00212 0.00040
O30 -0.00090 0.00045 0.00235
O31 0.00052 0.00112 -0.00092
O32 0.00063 0.00156 -0.00171
O33 -0.00079 0.00122 0.00535
O34 -0.00067 -0.00120 0.00464
O35 -0.00084 -0.00128 -0.00941
O36 -0.00086 0.00253 -0.00883
Mn1 -0.00994 0.03423 0.09701
Sr1 0.00109 -0.00273 0.00436
Sr2 0.00076 0.00011 -0.00315
Mo1 0.02493 -0.01500 -0.01028
Mo2 -0.00987 0.00794 0.00908
Mo3 0.01040 0.01278 0.00131
Mo4 -0.02769 -0.00814 -0.00338
Mo5 0.00033 0.00151 -0.00399
Mo6 -0.01207 0.00630 0.00719
Mo7 0.00001 -0.00306 -0.00791
Mo8 -0.01784 -0.00760 0.00138
Mo9 0.01701 -0.01598 -0.00802
Mo10 0.00102 -0.00135 -0.00579
Mo11 0.01627 0.01412 -0.00236
Mo12 -0.00064 -0.00005 -0.00589
Eu1 0.00574 0.00213 0.00857
Eu2 0.00021 -0.00070 -0.00296
Pb1 -0.00008 -0.00182 -0.00357
Pb2 0.00163 0.00086 -0.00506
Pb3 -0.00190 0.00294 -0.01439
Pb4 -0.00032 -0.00160 -0.00442
Pb5 -0.00227 -0.00767 0.01469
Pb6 -0.00045 0.00343 -0.01253
Pb7 -0.00031 -0.00144 -0.00482

Mn1 moved by -0.00450 0.00458 0.01356; energy -448.148486
O1 -0.00053 -0.00353 0.00208
O2 0.00055 -0.00156 0.00074
O3 -0.00079 0.00062 -0.00393
O4 -0.00076 -0.00310 -0.00067
O5 0.00098 0.00132 -0.00234
O6 0.00193 0.00063 0.00134
O7 0.00707 0.00394 -0.00532
O8 0.00031 -0.00016 -0.00311
O9 0.00574 -0.00340 0.00839
O10 -0.00300 0.00076 0.00948
O11 0.00101 0.00211 -0.00350
O12 0.00164 -0.00124 -0.00706
O13 -0.00417 0.00062 -0.00081
O14 -0.00144 0.00000 -0.00303
O15 -0.00078 -0.00461 0.01442
O16 -0.00002 0.01407 0.01959
O17 -0.00801 0.00665 0.01538
O18 -0.00584 -0.00172 0.01382
O19 0.00017 -0.00006 -0.00350
O20 -0.00512 0.00362 -0.00088
O21 -0.00135 0.00082 -0.00324
O22 -0.00160 -0.00087 -0.00374
O23 -0.00227 -0.00061 -0.00670
O24 -0.00161 0.00124 -0.00023
O25 0.00066 -0.00111 -0.00319
O26 0.00842 0.00113 -0.00687
O27 0.00004 0.00133 0.00142
O28 0.00063 0.00043 -0.00190
O29 0.00287 -0.00215 -0.00057
O30 -0.00136 -0.00026 -0.00243
O31 0.00039 -0.00221 0.00148
O32 -0.00016 -0.00021 0.00126
O33 0.00120 -0.00124 -0.00429
O34 0.00181 0.00056 -0.00524
O35 0.00206 0.00090 0.00920
O36 0.00216 -0.00397 0.00680
Mn1 0.01044 -0.03121 -0.09866
Sr1 -0.00129 0.00166 -0.00202
Sr2 -0.00070 -0.00105 0.00423
Mo1 -0.02608 0.01740 0.01205
Mo2 0.00670 -0.00288 -0.00967
Mo3 -0.00916 -0.01686 0.00089
Mo4 0.02790 0.01473 0.00499
Mo5 0.00025 -0.00180 0.00269
Mo6 0.01240 -0.00685 -0.00439
Mo7 0.00177 -0.00068 0.00882
Mo8 0.01498 0.00960 0.00022
Mo9 -0.02072 0.01676 0.00949
Mo10 0.00146 0.00174 0.00559
Mo11 -0.01297 -0.01009 0.00019
Mo12 -0.00216 -0.00235 0.00729
Eu1 -0.00640 -0.00233 -0.00769
Eu2 -0.00029 0.00084 0.00263
Pb1 -0.00035 -0.00031 0.00324
Pb2 -0.00096 -0.00032 0.00634
Pb3 0.00089 -0.00266 0.01479
Pb4 0.00101 0.00112 0.00449
Pb5 0.00094 0.00643 -0.01427
Pb6 0.00083 -0.00074 0.01282
Pb7 0.00071 0.00110 0.00304

Sr1 moved by -0.01500 -0.00001 0.00000; energy -448.148580
O1 0.00844 -0.00015 -0.00808
O2 0.01017 0.00061 0.00734
O3 -0.00034 0.00133 -0.00129
O4 -0.00713 -0.00133 -0.00115
O5 0.00126 0.00047 0.00043
O6 -0.00701 -0.00092 0.00272
O7 -0.00035 0.00031 0.00119
O8 -0.00046 0.00038 -0.00044
O9 -0.00677 0.00621 -0.00033
O10 -0.00796 -0.00636 -0.00093
O11 0.00051 0.00109 0.00320
O12 0.00116 -0.00009 0.00339
O13 -0.00018 0.00142 -0.00227
O14 -0.00020 0.00005 -0.00015
O15 0.00405 -0.00124 0.00033
O16 0.00433 -0.00106 -0.00091
O17 0.00373 -0.00146 0.00068
O18 0.00375 -0.00027 0.00128
O19 0.00132 -0.00059 -0.00052
O20 -0.00126 -0.00149 -0.00243
O21 0.00089 -0.00010 -0.00546
O22 0.00069 0.00034 -0.00397
O23 -0.00009 0.00039 -0.00273
O24 0.00015 0.00006 -0.00483
O25 -0.00019 -0.00116 -0.00060
O26 -0.00039 -0.00068 0.00153
O27 -0.00946 0.00078 -0.00123
O28 0.00003 0.00017 0.00012
O29 -0.00808 0.00054 0.00169
O30 -0.00153 0.00020 -0.00007
O31 0.00904 -0.00044 0.00839
O32 0.00984 0.00080 -0.00776
O33 0.00088 -0.00036 0.00502
O34 0.00082 -0.00023 0.00306
O35 -0.00664 -0.00586 -0.00020
O36 -0.00608 0.00494 -0.00071
Mn1 -0.00358 0.00110 -0.00093
Sr1 0.09013 -0.00005 0.00114
Sr2 0.00153 -0.00036 0.00054
Mo1 -0.00763 0.01496 -0.01832
Mo2 -0.00793 0.01629 0.01912
Mo3 -0.00609 -0.01767 -0.01824
Mo4 -0.00636 -0.00923 0.01866
Mo5 0.00055 -0.00069 0.00141
Mo6 -0.00705 0.01324 0.02018
Mo7 0.00119 -0.00147 0.00253
Mo8 -0.00833 -0.01450 0.02004
Mo9 -0.00807 0.01376 -0.01842
Mo10 0.00151 -0.00038 -0.00215
Mo11 -0.00499 -0.01037 -0.01890
Mo12 -0.00108 -0.00079 -0.00138
Eu1 0.00774 0.00009 0.00045
Eu2 0.00233 -0.00025 -0.00013
Pb1 0.00246 -0.00054 -0.00021
Pb2 0.00236 0.00009 0.00059
Pb3 -0.00222 0.00024 0.00027
Pb4 -0.00580 -0.00045 0.00003
Pb5 -0.03115 -0.00046 0.00019
Pb6 -0.00112 0.00165 0.00007
Pb7 -0.00538 -0.00058 -0.00085

Sr1 moved by 0.01500 0.00001 0.00000; energy -448.148577
O1 -0.00860 -0.00065 0.00816
O2 -0.00889 0.00015 -0.00779
O3 -0.00101 0.00150 -0.00103
O4 0.00766 -0.00065 0.00233
O5 0.00061 0.00064 0.00015
O6 0.00811 -0.00024 -0.00081
O7 0.00029 -0.00176 -0.00267
O8 -0.00080 -0.00032 -0.00024
O9 0.00725 -0.00566 0.00034
O10 0.00723 0.00614 -0.00119
O11 -0.00096 0.00047 -0.00433
O12 -0.00004 0.00030 -0.00404
O13 0.00035 -0.00081 0.00169
O14 -0.00052 -0.00065 -0.00035
O15 -0.00437 -0.00277 0.00080
O16 -0.00508 -0.00071 -0.00051
O17 -0.00434 -0.00270 0.00013
O18 -0.00557 0.00003 0.00064
O19 0.00096 0.00005 -0.00079
O20 0.00015 0.00124 0.00208
O21 -0.00037 0.00029 0.00181
O22 -0.00071 -0.00021 0.00360
O23 -0.00054 0.00016 0.00400
O24 -0.00119 0.00072 0.00421
O25 -0.00053 -0.00053 -0.00033
O26 0.00102 0.00180 -0.00287
O27 0.00852 -0.00027 0.00234
O28 0.00080 -0.00002 0.00009
O29 0.01016 -0.00053 -0.00190
O30 -0.00073 -0.00002 -0.00002
O31 -0.00804 -0.00062 -0.00790
O32 -0.00922 0.00055 0.00736
O33 -0.00047 0.00037 -0.00398
O34 0.00034 -0.00042 -0.00370
O35 0.00845 0.00626 -0.00002
O36 0.00793 -0.00710 -0.00133
Mn1 0.00417 0.00128 -0.00105
Sr1 -0.09033 -0.00102 0.00129
Sr2 -0.00148 -0.00059 0.00057
Mo1 0.00643 -0.01214 0.01998
Mo2 0.00491 -0.01112 -0.01948
Mo3 0.00744 0.01322 0.02020
Mo4 0.00649 0.01559 -0.01687
Mo5 0.00003 0.00040 -0.00271
Mo6 0.00706 -0.01386 -0.01764
Mo7 0.00058 -0.00228 -0.00163
Mo8 0.00544 0.01669 -0.01869
Mo9 0.00460 -0.01351 0.01990
Mo10 0.00097 0.00077 0.00195
Mo11 0.00805 0.01464 0.01699
Mo12 -0.00173 -0.00161 0.00278
Eu1 -0.00840 -0.00029 0.00042
Eu2 -0.00241 0.00040 -0.00013
Pb1 -0.00289 -0.00160 -0.00019
Pb2 -0.00165 0.00046 0.00065
Pb3 0.00125 -0.00003 0.00029
Pb4 0.00651 -0.00002 -0.00002
Pb5 0.02982 -0.00078 0.00022
Pb6 0.00148 0.00109 0.00007
Pb7 0.00577 0.00022 -0.00086

Sr1 moved by 0.00001 0.01500 0.00000; energy -448.148339
O1 0.00048 0.00806 -0.00074
O2 -0.00007 0.00878 -0.00128
O3 -0.00119 0.00176 -0.00102
O4 -0.00037 -0.00055 0.01040
O5 0.00043 0.00089 0.00012
O6 -0.00001 0.00017 -0.00879
O7 0.00012 -0.00821 -0.00148
O8 -0.00057 -0.00053 -0.00035
O9 -0.00113 0.00902 -0.00209
O10 0.00158 0.00874 -0.00206
O11 -0.00128 0.00096 -0.00481
O12 0.00303 -0.00015 0.00530
O13 0.00017 -0.00717 0.00047
O14 -0.00029 -0.00086 -0.00022
O15 -0.00121 -0.00402 -0.00090
O16 0.00071 -0.00285 0.00046
O17 -0.00137 -0.00397 0.00190
O18 0.00018 -0.00198 -0.00025
O19 0.00103 0.00020 -0.00073
O20 -0.00084 -0.00719 -0.00118
O21 0.00274 -0.00016 -0.00740
O22 -0.00106 0.00030 0.00404
O23 -0.00131 0.00020 0.00623
O24 0.00068 0.00066 -0.00574
O25 -0.00046 -0.00036 -0.00040
O26 0.00001 -0.00658 0.00032
O27 0.00081 0.00185 -0.00644
O28 0.00085 0.00007 -0.00061
O29 0.00223 0.00215 0.00653
O30 -0.00070 0.00011 0.00066
O31 0.00100 0.00797 0.00121
O32 -0.00048 0.00915 0.00066
O33 0.00140 0.00022 0.00596
O34 -0.00044 -0.00035 -0.00581
O35 0.00296 0.00914 0.00088
O36 -0.00031 0.00750 0.00101
Mn1 0.00019 0.00822 -0.00098
Sr1 -0.00056 -0.12164 0.00150
Sr2 -0.00035 0.00321 0.00053
Mo1 -0.02195 0.01121 -0.02165
Mo2 -0.01523 0.00824 0.02197
Mo3 0.01686 0.00583 0.02188
Mo4 0.01667 0.01151 -0.02005
Mo5 0.00073 -0.00012 0.00201
Mo6 -0.02107 0.00976 0.02349
Mo7 0.00002 -0.00196 -0.00393
Mo8 0.01515 0.00877 -0.02039
Mo9 -0.01521 0.00614 -0.02127
Mo10 0.00168 0.00016 -0.00276
Mo11 0.01848 0.01026 0.02020
Mo12 -0.00227 -0.00130 0.00504
Eu1 -0.00016 0.02503 0.00044
Eu2 0.00003 -0.00539 -0.00015
Pb1 -0.00005 -0.00859 -0.00017
Pb2 0.00100 0.00508 0.00067
Pb3 -0.00065 0.00309 0.00028
Pb4 0.00059 -0.00267 0.00005
Pb5 -0.00047 -0.00963 0.00018
Pb6 -0.00017 0.00370 0.00010
Pb7 -0.00057 -0.00194 -0.00089

Sr1 moved by -0.00001 -0.01500 0.00000; energy -448.148355
O1 -0.00061 -0.00884 0.00096
O2 0.00139 -0.00806 0.00070
O3 -0.00016 0.00107 -0.00132
O4 0.00089 -0.00164 -0.00917
O5 0.00144 0.00021 0.00044
O6 0.00112 -0.00113 0.01075
O7 -0.00014 0.00676 0.00003
O8 -0.00070 0.00059 -0.00032
O9 0.00140 -0.00819 0.00204
O10 -0.00255 -0.00923 -0.00002
O11 0.00085 0.00057 0.00370
O12 -0.00188 0.00038 -0.00596
O13 -0.00003 0.00778 -0.00102
O14 -0.00042 0.00026 -0.00027
O15 0.00089 0.00003 0.00203
O16 -0.00147 0.00110 -0.00189
O17 0.00077 -0.00022 -0.00110
O18 -0.00199 0.00170 0.00216
O19 0.00124 -0.00074 -0.00058
O20 -0.00025 0.00694 0.00080
O21 -0.00224 0.00033 0.00375
O22 0.00104 -0.00014 -0.00439
O23 0.00070 0.00032 -0.00496
O24 -0.00171 0.00015 0.00510
O25 -0.00026 -0.00132 -0.00054
O26 0.00059 0.00769 -0.00170
O27 -0.00175 -0.00162 0.00738
O28 -0.00001 0.00008 0.00084
O29 -0.00015 -0.00185 -0.00692
O30 -0.00156 0.00008 -0.00074
O31 -0.00002 -0.00905 -0.00058
O32 0.00106 -0.00775 -0.00118
O33 -0.00100 -0.00024 -0.00493
O34 0.00159 -0.00029 0.00519
O35 -0.00091 -0.00848 -0.00106
O36 0.00238 -0.00995 -0.00312
Mn1 0.00039 -0.00585 -0.00100
Sr1 0.00036 0.12058 0.00115
Sr2 0.00039 -0.00416 0.00054
Mo1 0.02043 -0.00855 0.02322
Mo2 0.01205 -0.00336 -0.02227
Mo3 -0.01572 -0.00996 -0.01998
Mo4 -0.01679 -0.00498 0.02193
Mo5 -0.00014 -0.00018 -0.00331
Mo6 0.02140 -0.01021 -0.02105
Mo7 0.00175 -0.00179 0.00482
Mo8 -0.01781 -0.00690 0.02168
Mo9 0.01190 -0.00559 0.02281
Mo10 0.00080 0.00023 0.00256
Mo11 -0.01516 -0.00615 -0.02203
Mo12 -0.00054 -0.00110 -0.00364
Eu1 -0.00050 -0.02523 0.00044
Eu2 -0.00011 0.00554 -0.00012
Pb1 -0.00038 0.00644 -0.00020
Pb2 -0.00029 -0.00452 0.00061
Pb3 -0.00032 -0.00287 0.00028
Pb4 0.00011 0.00220 0.00005
Pb5 -0.00086 0.00840 0.00022
Pb6 0.00053 -0.00096 0.00006
Pb7 0.00096 0.00158 -0.00091

Sr1 moved by 0.00450 -0.00458 -0.01356; energy -448.148745
O1 -0.01066 -0.00203 0.00482
O2 0.00635 -0.00086 -0.00104
O3 -0.00061 0.00073 0.00164
O4 0.00064 -0.00591 0.00166
O5 0.00095 0.00108 0.00311
O6 0.00495 0.00423 0.00702
O7 0.00139 0.00088 -0.00178
O8 -0.00030 -0.00019 0.00191
O9 0.00315 -0.00408 -0.00930
O10 0.00148 -0.00027 -0.01155
O11 0.00053 0.00141 0.00192
O12 0.00117 -0.00097 -0.00014
O13 -0.00128 0.00260 -0.00063
O14 -0.00083 0.00005 0.00193
O15 -0.00083 -0.00056 -0.00065
O16 -0.00214 -0.00146 -0.00284
O17 -0.00146 -0.00279 -0.00208
O18 -0.00270 0.00179 -0.00083
O19 0.00071 -0.00005 0.00148
O20 -0.00130 0.00245 0.00025
O21 -0.00228 0.00150 0.00406
O22 -0.00057 -0.00088 0.00198
O23 -0.00104 -0.00080 0.00433
O24 -0.00205 0.00137 0.00409
O25 0.00003 -0.00118 0.00171
O26 0.00162 0.00310 -0.00216
O27 -0.00083 0.00373 0.00115
O28 0.00032 0.00075 0.00283
O29 0.00610 -0.00486 -0.00495
O30 -0.00105 -0.00068 0.00225
O31 0.00568 -0.00414 -0.00034
O32 -0.01065 -0.00338 0.00288
O33 0.00063 -0.00091 -0.00106
O34 0.00175 0.00069 0.00488
O35 0.00224 -0.00150 -0.01128
O36 0.00295 -0.00555 -0.01192
Mn1 0.00148 -0.00099 0.00220
Sr1 -0.02714 0.03626 0.05305
Sr2 -0.00032 -0.00163 -0.00315
Mo1 -0.00982 0.00755 0.01258
Mo2 0.01647 -0.01603 -0.01275
Mo3 -0.01616 -0.01339 0.00090
Mo4 0.01206 0.01689 0.00071
Mo5 0.00130 -0.00121 -0.00590
Mo6 0.02680 -0.02094 -0.01216
Mo7 0.00164 -0.00132 -0.00501
Mo8 0.00954 0.01697 0.00177
Mo9 -0.00777 0.00714 0.01319
Mo10 -0.00019 0.00162 -0.00248
Mo11 -0.01656 -0.00914 -0.00339
Mo12 -0.00179 -0.00192 -0.00619
Eu1 -0.00278 -0.00783 0.00660
Eu2 -0.00077 0.00189 -0.01325
Pb1 -0.00105 0.00104 -0.01556
Pb2 -0.00042 -0.00114 -0.00362
Pb3 0.00008 -0.00084 -0.00147
Pb4 0.00214 0.00058 -0.00511
Pb5 0.00842 0.00208 0.01216
Pb6 0.00066 0.00056 -0.00120
Pb7 0.00207 0.00049 -0.00531

Sr1 moved by -0.00450 0.00458 0.01356; energy -448.148776
O1 0.01062 0.00124 -0.00460
O2 -0.00498 0.00161 0.00041
O3 -0.00074 0.00211 -0.00398
O4 -0.00012 0.00385 -0.00026
O5 0.00091 0.00003 -0.00255
O6 -0.00393 -0.00510 -0.00470
O7 -0.00143 -0.00234 0.00028
O8 -0.00098 0.00026 -0.00260
O9 -0.00241 0.00420 0.00929
O10 -0.00164 0.00081 0.00941
O11 -0.00097 0.00014 -0.00308
O12 -0.00004 0.00119 -0.00054
O13 0.00142 -0.00195 0.00003
O14 0.00012 -0.00065 -0.00243
O15 0.00052 -0.00344 0.00180
O16 0.00139 -0.00029 0.00139
O17 0.00087 -0.00139 0.00292
O18 0.00086 -0.00204 0.00270
O19 0.00155 -0.00049 -0.00279
O20 0.00021 -0.00270 -0.00058
O21 0.00276 -0.00130 -0.00769
O22 0.00055 0.00102 -0.00236
O23 0.00042 0.00135 -0.00304
O24 0.00103 -0.00058 -0.00469
O25 -0.00074 -0.00051 -0.00263
O26 -0.00101 -0.00200 0.00083
O27 -0.00008 -0.00373 -0.00076
O28 0.00052 -0.00061 -0.00260
O29 -0.00398 0.00499 0.00440
O30 -0.00121 0.00086 -0.00234
O31 -0.00475 0.00312 0.00100
O32 0.01117 0.00466 -0.00347
O33 -0.00021 0.00091 0.00214
O34 -0.00061 -0.00134 -0.00552
O35 -0.00099 0.00112 0.01111
O36 -0.00143 0.00383 0.00974
Mn1 -0.00089 0.00337 -0.00418
Sr1 0.02685 -0.03713 -0.05019
Sr2 0.00035 0.00066 0.00424
Mo1 0.00860 -0.00497 -0.01060
Mo2 -0.01987 0.02139 0.01238
Mo3 0.01732 0.00915 0.00136
Mo4 -0.01203 -0.01052 0.00083
Mo5 -0.00071 0.00092 0.00460
Mo6 -0.02623 0.02004 0.01471
Mo7 0.00013 -0.00243 0.00591
Mo8 -0.01238 -0.01486 -0.00015
Mo9 0.00424 -0.00660 -0.01199
Mo10 0.00268 -0.00122 0.00228
Mo11 0.01990 0.01334 0.00121
Mo12 -0.00102 -0.00048 0.00760
Eu1 0.00212 0.00763 -0.00572
Eu2 0.00066 -0.00170 0.01271
Pb1 0.00064 -0.00325 0.01547
Pb2 0.00114 0.00172 0.00489
Pb3 -0.00105 0.00105 0.00205
Pb4 -0.00139 -0.00103 0.00515
Pb5 -0.00974 -0.00331 -0.01174
Pb6 -0.00030 0.00218 0.00133
Pb7 -0.00171 -0.00086 0.00356

Sr2 moved by -0.01500 -0.00001 0.00000; energy -448.148700
O1 0.00025 -0.00028 0.00010
O2 0.00204 -0.00039 -0.00131
O3 0.00198 0.00165 -0.00123
O4 -0.00059 -0.00107 0.00030
O5 0.00358 0.00079 0.00035
O6 -0.00037 -0.00070 0.00118
O7 -0.01145 -0.00296 0.00895
O8 0.00253 0.00249 0.00464
O9 0.00047 0.00060 -0.00196
O10 -0.00020 -0.00113 -0.00464
O11 0.00632 -0.00659 0.00170
O12 0.00763 0.00744 -0.00210
O13 -0.01086 -0.00196 -0.00932
O14 0.00320 0.00217 -0.00535
O15 0.00057 -0.00178 0.00059
O16 0.00407 -0.00109 -0.00133
O17 0.00042 -0.00188 0.00042
O18 0.00339 -0.00032 0.00152
O19 0.00067 -0.00077 -0.00187
O20 -0.00085 -0.00032 -0.00044
O21 0.00767 0.00742 -0.00017
O22 0.00684 -0.00738 -0.00233
O23 -0.00062 -0.00041 -0.00201
O24 -0.00047 0.00091 -0.00310
O25 -0.00091 -0.00139 0.00073
O26 0.00001 0.00042 -0.00042
O27 -0.00742 0.00098 0.00080
O28 -0.00722 0.00048 0.00039
O29 -0.00603 0.00058 -0.00019
O30 -0.00875 0.00051 -0.00034
O31 0.00073 -0.00046 0.00024
O32 0.00153 -0.00011 0.00084
O33 0.00022 0.00052 0.00334
O34 0.00022 -0.00103 0.00226
O35 0.00056 -0.00152 0.00345
O36 0.00066 -0.00005 0.00091
Mn1 -0.00201 0.00123 -0.00096
Sr1 0.00141 -0.00017 0.00117
Sr2 0.07395 -0.00280 -0.00029
Mo1 -0.00549 -0.01290 0.01533
Mo2 -0.00210 0.00263 0.00258
Mo3 -0.00616 0.01666 0.01648
Mo4 -0.00037 0.00329 0.00284
Mo5 -0.00356 -0.01655 0.01277
Mo6 -0.00488 -0.01427 -0.01258
Mo7 -0.00288 0.01170 0.01604
Mo8 -0.00832 0.01947 -0.01444
Mo9 -0.00229 0.00035 -0.00216
Mo10 -0.00229 -0.01636 -0.01376
Mo11 0.00121 0.00210 -0.00300
Mo12 -0.00474 0.01257 -0.01505
Eu1 0.00451 -0.00029 0.00041
Eu2 0.00460 0.00010 -0.00022
Pb1 -0.00256 -0.00107 -0.00017
Pb2 0.00049 0.00026 0.00063
Pb3 -0.03069 0.00063 0.00025
Pb4 -0.00878 -0.00070 0.00002
Pb5 -0.00273 -0.00053 0.00020
Pb6 0.00088 0.00129 0.00010
Pb7 0.00297 -0.00003 -0.00082

Sr2 moved by 0.01500 0.00001 0.00000; energy -448.148701
O1 -0.00030 -0.00053 0.00003
O2 -0.00062 0.00116 0.00080
O3 -0.00333 0.00119 -0.00109
O4 0.00114 -0.00087 0.00081
O5 -0.00171 0.00031 0.00023
O6 0.00145 -0.00052 0.00066
O7 0.01080 0.00155 -0.00957
O8 -0.00412 -0.00241 -0.00552
O9 0.00054 -0.00075 0.00192
O10 0.00002 0.00164 0.00252
O11 -0.00695 0.00815 -0.00279
O12 -0.00665 -0.00721 0.00143
O13 0.01165 0.00252 0.00961
O14 -0.00358 -0.00280 0.00465
O15 -0.00091 -0.00221 0.00054
O16 -0.00481 -0.00065 -0.00013
O17 -0.00100 -0.00231 0.00040
O18 -0.00523 0.00004 0.00036
O19 0.00165 0.00026 0.00056
O20 -0.00026 0.00007 0.00009
O21 -0.00703 -0.00726 -0.00350
O22 -0.00669 0.00752 0.00200
O23 0.00002 0.00095 0.00325
O24 -0.00056 -0.00011 0.00251
O25 0.00015 -0.00032 -0.00165
O26 0.00061 0.00071 -0.00093
O27 0.00648 -0.00035 0.00043
O28 0.00804 -0.00032 -0.00019
O29 0.00811 -0.00068 0.00010
O30 0.00651 -0.00034 0.00023
O31 0.00017 -0.00060 0.00030
O32 -0.00105 0.00145 -0.00130
O33 0.00017 -0.00052 -0.00227
O34 0.00090 0.00039 -0.00291
O35 0.00071 0.00120 -0.00366
O36 0.00065 -0.00141 -0.00300
Mn1 0.00260 0.00115 -0.00102
Sr1 -0.00160 -0.00090 0.00116
Sr2 -0.07390 0.00186 -0.00021
Mo1 0.00424 0.01544 -0.01337
Mo2 -0.00096 0.00236 -0.00305
Mo3 0.00748 -0.02077 -0.01422
Mo4 0.00038 0.00322 -0.00115
Mo5 0.00397 0.01639 -0.01420
Mo6 0.00494 0.01393 0.01541
Mo7 0.00447 -0.01556 -0.01527
Mo8 0.00547 -0.01762 0.01610
Mo9 -0.00114 0.00009 0.00353
Mo10 0.00495 0.01662 0.01343
Mo11 0.00198 0.00203 0.00098
Mo12 0.00212 -0.01485 0.01632
Eu1 -0.00518 0.00009 0.00041
Eu2 -0.00468 0.00006 -0.00012
Pb1 0.00213 -0.00107 -0.00015
Pb2 0.00022 0.00029 0.00063
Pb3 0.02972 -0.00042 0.00033
Pb4 0.00949 0.00024 0.00002
Pb5 0.00140 -0.00070 0.00023
Pb6 -0.00052 0.00145 0.00008
Pb7 -0.00257 -0.00032 -0.00086

Sr2 moved by 0.00001 0.01500 0.00000; energy -448.148628
O1 -0.00009 -0.00112 0.00029
O2 0.00084 -0.00341 -0.00053
O3 0.00013 0.00091 -0.00291
O4 0.00052 -0.00104 0.00011
O5 0.00176 0.00005 0.00203
O6 0.00081 -0.00069 0.00138
O7 -0.00055 0.00798 -0.00107
O8 -0.00191 0.00873 -0.00043
O9 0.00015 -0.00029 0.00410
O10 0.00082 0.00020 -0.00447
O11 0.00976 -0.00280 -0.00219
O12 -0.00943 -0.00318 0.00093
O13 -0.00042 0.00884 0.00001
O14 -0.00162 0.00843 -0.00024
O15 -0.00028 -0.00195 0.00115
O16 -0.00090 0.00003 0.00125
O17 -0.00036 -0.00206 -0.00019
O18 -0.00143 0.00075 -0.00105
O19 0.00128 -0.00594 -0.00064
O20 -0.00054 0.00064 0.00008
O21 -0.00980 -0.00327 -0.00296
O22 0.01003 -0.00382 0.00140
O23 0.00020 0.00010 -0.00467
O24 -0.00071 0.00024 0.00381
O25 -0.00020 -0.00657 -0.00043
O26 0.00034 0.00127 -0.00093
O27 -0.00301 -0.00585 -0.00788
O28 0.00126 0.01453 -0.00681
O29 -0.00130 -0.00643 0.00841
O30 -0.00030 0.01350 0.00601
O31 0.00040 -0.00121 0.00006
O32 0.00038 -0.00311 0.00004
O33 0.00000 -0.00019 -0.00354
O34 0.00107 -0.00051 0.00506
O35 0.00155 -0.00019 0.00325
O36 0.00026 -0.00088 -0.00514
Mn1 0.00038 -0.00051 -0.00105
Sr1 -0.00022 0.00315 0.00116
Sr2 0.00237 -0.08310 0.00147
Mo1 0.01624 0.00540 -0.01590
Mo2 -0.00149 0.00260 -0.00350
Mo3 -0.01325 0.00222 0.01766
Mo4 -0.00049 0.00329 0.00436
Mo5 0.01734 0.00597 -0.01508
Mo6 0.01716 0.00353 0.01800
Mo7 -0.01809 0.00509 0.01705
Mo8 -0.01507 0.00536 -0.01536
Mo9 -0.00168 0.00032 0.00392
Mo10 0.01816 0.00652 0.01435
Mo11 0.00108 0.00213 -0.00456
Mo12 -0.02062 0.00588 -0.01630
Eu1 -0.00048 -0.00312 0.00039
Eu2 -0.00017 0.02445 -0.00015
Pb1 -0.00033 -0.00236 -0.00017
Pb2 0.00011 0.00132 0.00061
Pb3 -0.00021 -0.01030 0.00032
Pb4 0.00054 0.00941 0.00002
Pb5 -0.00064 0.00058 0.00023
Pb6 0.00037 0.00461 0.00005
Pb7 0.00028 -0.00420 -0.00088

Sr2 moved by -0.00001 -0.01500 0.00000; energy -448.148642
O1 0.00003 0.00031 -0.00015
O2 0.00060 0.00418 0.00002
O3 -0.00147 0.00192 0.00059
O4 0.00003 -0.00089 0.00100
O5 0.00009 0.00107 -0.00146
O6 0.00027 -0.00053 0.00046
O7 0.00042 -0.00938 -0.00041
O8 0.00064 -0.00869 -0.00029
O9 0.00088 0.00014 -0.00416
O10 -0.00098 0.00033 0.00235
O11 -0.01021 0.00451 0.00101
O12 0.01058 0.00325 -0.00160
O13 0.00066 -0.00828 -0.00059
O14 0.00092 -0.00901 -0.00031
O15 -0.00006 -0.00204 -0.00001
O16 0.00016 -0.00180 -0.00270
O17 -0.00022 -0.00213 0.00101
O18 -0.00041 -0.00100 0.00293
O19 0.00098 0.00541 -0.00064
O20 -0.00057 -0.00090 -0.00043
O21 0.01029 0.00359 -0.00071
O22 -0.01005 0.00380 -0.00183
O23 -0.00082 0.00043 0.00595
O24 -0.00033 0.00056 -0.00440
O25 -0.00050 0.00488 -0.00047
O26 0.00028 -0.00014 -0.00040
O27 0.00202 0.00667 0.00906
O28 -0.00044 -0.01335 0.00603
O29 0.00343 0.00613 -0.00855
O30 -0.00194 -0.01434 -0.00711
O31 0.00050 0.00015 0.00049
O32 0.00009 0.00445 -0.00049
O33 0.00041 0.00019 0.00461
O34 0.00008 -0.00013 -0.00567
O35 -0.00029 -0.00015 -0.00346
O36 0.00104 -0.00057 0.00303
Mn1 0.00021 0.00288 -0.00097
Sr1 0.00002 -0.00422 0.00119
Sr2 -0.00230 0.08215 0.00180
Mo1 -0.01777 -0.00262 0.01788
Mo2 -0.00156 0.00239 0.00301
Mo3 0.01442 -0.00666 -0.01541
Mo4 0.00051 0.00320 -0.00269
Mo5 -0.01660 -0.00634 0.01364
Mo6 -0.01682 -0.00411 -0.01515
Mo7 0.02004 -0.00885 -0.01631
Mo8 0.01236 -0.00318 0.01699
Mo9 -0.00176 0.00012 -0.00256
Mo10 -0.01584 -0.00605 -0.01469
Mo11 0.00211 0.00201 0.00253
Mo12 0.01763 -0.00827 0.01753
Eu1 -0.00018 0.00291 0.00039
Eu2 0.00009 -0.02431 -0.00019
Pb1 -0.00010 0.00021 -0.00012
Pb2 0.00060 -0.00077 0.00064
Pb3 -0.00077 0.01051 0.00026
Pb4 0.00017 -0.00987 0.00003
Pb5 -0.00069 -0.00181 0.00019
Pb6 -0.00001 -0.00188 0.00008
Pb7 0.00012 0.00384 -0.00085

Sr2 moved by 0.00450 -0.00458 -0.01356; energy -448.148415
O1 -0.00123 -0.00082 0.00364
O2 -0.00216 0.00147 -0.00090
O3 -0.00076 0.00356 -0.00064
O4 0.00063 0.00026 0.00361
O5 -0.00103 -0.00141 -0.00030
O6 0.00058 -0.00172 0.00352
O7 0.00749 0.00119 -0.01779
O8 0.00742 -0.00267 -0.00017
O9 -0.00022 -0.00151 0.00377
O10 -0.00167 0.00238 0.00495
O11 -0.00393 0.00511 -0.01182
O12 -0.00008 -0.00110 -0.00978
O13 -0.00096 -0.00546 -0.01256
O14 -0.00957 -0.00447 0.00265
O15 -0.00031 -0.00197 0.00243
O16 -0.00156 -0.00236 -0.00113
O17 -0.00055 -0.00225 0.00273
O18 -0.00200 0.00092 0.00154
O19 0.00001 0.00041 -0.00081
O20 -0.00072 -0.00015 0.00278
O21 0.00271 -0.00104 -0.01134
O22 -0.00646 0.00243 -0.01110
O23 -0.00165 0.00170 0.00827
O24 -0.00149 -0.00088 0.00412
O25 0.00098 0.00228 -0.00143
O26 0.00065 0.00025 0.00227
O27 0.00422 0.00968 0.00420
O28 0.00453 0.00191 -0.00751
O29 0.00203 -0.00596 -0.00149
O30 -0.00112 -0.01107 -0.01202
O31 0.00152 0.00023 0.00400
O32 0.00223 0.00235 -0.00168
O33 0.00128 0.00106 0.00577
O34 0.00180 -0.00121 0.00251
O35 0.00173 -0.00139 0.00161
O36 0.00169 0.00037 0.00414
Mn1 0.00097 0.00177 -0.00470
Sr1 -0.00052 -0.00175 -0.00252
Sr2 -0.02247 0.02619 0.10719
Mo1 0.01116 0.01842 -0.00014
Mo2 -0.00099 0.00381 -0.00778
Mo3 0.02089 -0.02878 -0.01100
Mo4 0.00053 0.00217 -0.00754
Mo5 0.01178 0.01923 -0.00496
Mo6 -0.01909 -0.01119 -0.00140
Mo7 0.02520 -0.02139 -0.01212
Mo8 -0.00928 0.01377 0.00770
Mo9 -0.00194 -0.00121 -0.00721
Mo10 -0.01862 -0.01323 -0.00515
Mo11 0.00159 0.00309 -0.00598
Mo12 -0.01171 0.00572 0.00786
Eu1 -0.00181 0.00084 -0.01337
Eu2 -0.00143 -0.00739 0.01023
Pb1 0.00050 -0.00067 -0.00678
Pb2 0.00037 -0.00003 -0.00296
Pb3 0.00850 0.00311 0.01161
Pb4 0.00304 -0.00306 0.00495
Pb5 -0.00005 -0.00101 -0.00321
Pb6 -0.00007 0.00039 -0.00426
Pb7 -0.00062 0.00105 -0.01455

Sr2 moved by -0.00450 0.00458 0.01356; energy -448.148422
O1 0.00116 -0.00001 -0.00348
O2 0.00360 -0.00070 0.00044
O3 -0.00060 -0.00072 -0.00172
O4 -0.00008 -0.00220 -0.00250
O5 0.00289 0.00253 0.00086
O6 0.00049 0.00050 -0.00169
O7 -0.00894 -0.00265 0.01804
O8 -0.00871 0.00266 -0.00065
O9 0.00125 0.00137 -0.00378
O10 0.00151 -0.00189 -0.00706
O11 0.00338 -0.00349 0.01081
O12 0.00115 0.00125 0.00915
O13 0.00155 0.00603 0.01250
O14 0.00910 0.00378 -0.00350
O15 -0.00003 -0.00202 -0.00129
O16 0.00083 0.00061 -0.00029
O17 -0.00003 -0.00192 -0.00191
O18 0.00020 -0.00119 0.00037
O19 0.00228 -0.00088 -0.00050
O20 -0.00039 -0.00009 -0.00315
O21 -0.00212 0.00133 0.00773
O22 0.00649 -0.00239 0.01063
O23 0.00103 -0.00114 -0.00702
O24 0.00044 0.00166 -0.00474
O25 -0.00170 -0.00395 0.00048
O26 -0.00004 0.00087 -0.00363
O27 -0.00527 -0.00901 -0.00284
O28 -0.00367 -0.00149 0.00747
O29 0.00004 0.00587 0.00146
O30 -0.00118 0.00989 0.01077
O31 -0.00060 -0.00127 -0.00342
O32 -0.00176 -0.00101 0.00125
O33 -0.00086 -0.00105 -0.00472
O34 -0.00065 0.00057 -0.00317
O35 -0.00046 0.00107 -0.00180
O36 -0.00039 -0.00183 -0.00622
Mn1 -0.00039 0.00060 0.00271
Sr1 0.00034 0.00071 0.00486
Sr2 0.02342 -0.02598 -0.10685
Mo1 -0.01253 -0.01590 0.00181
Mo2 -0.00206 0.00119 0.00730
Mo3 -0.02001 0.02497 0.01322
Mo4 -0.00052 0.00433 0.00922
Mo5 -0.01126 -0.01937 0.00375
Mo6 0.01942 0.01072 0.00394
Mo7 -0.02306 0.01726 0.01290
Mo8 0.00637 -0.01168 -0.00641
Mo9 -0.00149 0.00164 0.00857
Mo10 0.02093 0.01360 0.00500
Mo11 0.00160 0.00106 0.00396
Mo12 0.00908 -0.00823 -0.00626
Eu1 0.00118 -0.00107 0.01448
Eu2 0.00134 0.00752 -0.01056
Pb1 -0.00091 -0.00146 0.00649
Pb2 0.00034 0.00058 0.00424
Pb3 -0.00949 -0.00290 -0.01105
Pb4 -0.00233 0.00259 -0.00492
Pb5 -0.00128 -0.00021 0.00362
Pb6 0.00043 0.00232 0.00442
Pb7 0.00098 -0.00136 0.01262

Mo1 moved by -0.01500 -0.00001 0.00000; energy -448.146619
O1 -0.00220 -0.00267 0.00032
O2 -0.03051 -0.00303 -0.00201
O3 0.00076 0.00170 -0.00089
O4 0.00010 -0.00156 0.00197
O5 0.00125 0.00030 0.00156
O6 0.00251 -0.00036 0.00259
O7 -0.03429 -0.00294 -0.00061
O8 -0.00338 -0.00083 0.00197
O9 -0.01746 -0.00433 -0.00992
O10 -0.00317 0.00153 -0.00102
O11 -0.00429 0.00062 -0.00165
O12 -0.01718 -0.00016 -0.01866
O13 0.01395 0.00508 0.00127
O14 0.00295 -0.00073 0.00162
O15 0.00125 0.00101 -0.00799
O16 -0.05677 0.01958 0.01234
O17 -0.00149 -0.00238 -0.00256
O18 0.00016 -0.00821 0.00433
O19 0.00371 -0.00039 -0.00181
O20 -0.00157 0.00082 0.00134
O21 0.00572 -0.00151 -0.00248
O22 0.01111 0.00170 -0.00306
O23 -0.00028 0.00030 0.00034
O24 -0.00141 -0.00039 0.00514
O25 -0.00295 0.00098 -0.00114
O26 0.00184 0.00095 0.00013
O27 0.00111 -0.00613 0.00131
O28 -0.00007 -0.00104 -0.00310
O29 -0.08089 0.02562 0.00937
O30 -0.00213 0.00039 -0.00416
O31 0.00267 -0.00099 -0.00101
O32 0.01178 0.00048 0.00071
O33 -0.00042 0.00072 0.00391
O34 0.00107 -0.00047 -0.00019
O35 0.01502 0.00238 0.00363
O36 0.00457 -0.00101 -0.00037
Mn1 -0.00167 0.02202 0.01974
Sr1 -0.00713 0.02052 -0.01835
Sr2 -0.00487 -0.01737 0.01767
Mo1 0.35138 -0.00331 0.01503
Mo2 0.00386 0.00400 -0.00884
Mo3 0.00411 -0.01297 0.00279
Mo4 0.00404 0.00388 0.00120
Mo5 -0.00401 0.00200 -0.00258
Mo6 -0.00993 0.00075 0.00232
Mo7 -0.00347 -0.00297 0.00291
Mo8 -0.11418 -0.02696 -0.00496
Mo9 -0.00468 -0.00049 -0.00072
Mo10 0.00613 -0.00404 -0.00511
Mo11 -0.00664 0.00130 -0.00195
Mo12 0.00276 0.00025 0.00045
Eu1 -0.00893 -0.01762 -0.01523
Eu2 -0.00232 0.01908 0.02268
Pb1 -0.00081 -0.00040 -0.00209
Pb2 -0.00035 -0.00026 -0.00071
Pb3 -0.01012 0.02288 -0.02299
Pb4 -0.00944 -0.01587 -0.01222
Pb5 -0.00692 -0.02067 0.01880
Pb6 0.00094 0.00079 0.00147
Pb7 0.00116 0.00040 -0.00054

Mo1 moved by 0.01500 0.00001 0.00000; energy -448.146573
O1 0.00215 0.00194 -0.00022
O2 0.03232 0.00378 0.00160
O3 -0.00218 0.00112 -0.00140
O4 0.00045 -0.00036 -0.00086
O5 0.00061 0.00082 -0.00101
O6 -0.00141 -0.00086 -0.00080
O7 0.03404 0.00131 -0.00079
O8 0.00210 0.00097 -0.00265
O9 0.01871 0.00404 0.00827
O10 0.00301 -0.00101 -0.00101
O11 0.00386 0.00091 0.00047
O12 0.01882 0.00057 0.01949
O13 -0.01386 -0.00452 -0.00184
O14 -0.00367 0.00013 -0.00213
O15 -0.00158 -0.00498 0.00899
O16 0.04535 -0.01870 -0.01153
O17 0.00090 -0.00181 0.00335
O18 -0.00204 0.00782 -0.00236
O19 -0.00145 -0.00015 0.00051
O20 0.00043 -0.00114 -0.00170
O21 -0.00529 0.00172 -0.00112
O22 -0.01118 -0.00155 0.00280
O23 -0.00034 0.00024 0.00088
O24 0.00047 0.00117 -0.00573
O25 0.00225 -0.00271 0.00017
O26 -0.00122 0.00016 -0.00149
O27 -0.00204 0.00680 -0.00014
O28 0.00092 0.00120 0.00335
O29 0.09796 -0.02908 -0.01166
O30 -0.00008 -0.00021 0.00408
O31 -0.00175 -0.00004 0.00152
O32 -0.01134 0.00089 -0.00113
O33 0.00078 -0.00070 -0.00301
O34 0.00008 -0.00017 -0.00051
O35 -0.01378 -0.00272 -0.00393
O36 -0.00325 -0.00045 -0.00175
Mn1 0.00228 -0.01929 -0.02141
Sr1 0.00693 -0.02187 0.02100
Sr2 0.00486 0.01664 -0.01684
Mo1 -0.35797 0.00684 -0.01343
Mo2 -0.00735 0.00106 0.00853
Mo3 -0.00283 0.00873 -0.00073
Mo4 -0.00400 0.00260 0.00049
Mo5 0.00463 -0.00230 0.00129
Mo6 0.01009 -0.00119 0.00030
Mo7 0.00526 -0.00077 -0.00207
Mo8 0.11141 0.02894 0.00645
Mo9 0.00123 0.00091 0.00216
Mo10 -0.00331 0.00428 0.00498
Mo11 0.00974 0.00283 0.00005
Mo12 -0.00560 -0.00265 0.00099
Eu1 0.00820 0.01759 0.01629
Eu2 0.00221 -0.01916 -0.02334
Pb1 0.00039 -0.00176 0.00183
Pb2 0.00107 0.00081 0.00200
Pb3 0.00930 -0.02253 0.02317
Pb4 0.01033 0.01542 0.01213
Pb5 0.00572 0.01918 -0.01817
Pb6 -0.00059 0.00196 -0.00128
Pb7 -0.00077 -0.00077 -0.00117

Mo1 moved by 0.00001 0.01500 0.00000; energy -448.146407
O1 -0.00019 0.00012 0.00130
O2 -0.00208 0.04625 0.00371
O3 -0.00067 0.00261 -0.00144
O4 -0.00022 -0.00180 0.00067
O5 0.00112 -0.00099 -0.00021
O6 0.00085 0.00025 0.00136
O7 0.01414 0.06891 -0.00571
O8 -0.00084 0.00101 0.00060
O9 0.00477 0.03877 -0.00452
O10 0.00017 -0.01251 -0.00262
O11 0.00161 -0.01113 0.00054
O12 0.00400 0.03034 -0.00172
O13 -0.00239 0.00232 -0.00035
O14 0.00057 -0.00087 0.00239
O15 -0.00031 -0.00048 -0.00128
O16 0.00244 0.04014 0.00888
O17 -0.00003 -0.00324 -0.00043
O18 0.00329 -0.00784 0.00209
O19 0.00088 -0.00086 -0.00286
O20 0.00096 0.00151 -0.00143
O21 0.00027 -0.00305 -0.00108
O22 0.00150 0.00340 -0.00034
O23 -0.00040 0.00048 0.00008
O24 -0.00048 0.00272 0.00077
O25 -0.00045 -0.00072 -0.00122
O26 -0.00107 0.00015 -0.00276
O27 0.00022 -0.00786 0.00051
O28 0.00021 -0.00172 0.00058
O29 -0.00540 0.04173 0.00397
O30 -0.00109 0.00184 -0.00019
O31 -0.00232 -0.00134 0.00479
O32 -0.00206 0.00152 -0.00067
O33 -0.00020 -0.00179 0.00013
O34 0.00071 -0.00003 0.00031
O35 0.00277 0.00275 0.00035
O36 0.00068 -0.00319 -0.00165
Mn1 -0.01019 0.00721 0.01151
Sr1 -0.01353 0.00932 -0.01343
Sr2 0.01431 0.00355 -0.01527
Mo1 0.00405 -0.38138 0.00582
Mo2 -0.00189 -0.00584 -0.00022
Mo3 -0.01109 0.10088 0.00101
Mo4 0.00052 0.00351 0.00176
Mo5 0.00059 0.00377 -0.00098
Mo6 -0.00114 0.00506 0.00094
Mo7 0.00139 -0.00423 0.00076
Mo8 -0.02888 -0.00953 -0.00519
Mo9 -0.00135 0.00383 0.00098
Mo10 0.00304 0.00579 0.00181
Mo11 0.00096 -0.00066 -0.00122
Mo12 -0.00178 -0.00017 -0.00024
Eu1 0.01510 0.00408 0.01780
Eu2 -0.01039 0.00799 0.01337
Pb1 -0.00029 -0.00079 -0.00125
Pb2 0.00053 0.00042 0.00178
Pb3 -0.01870 0.00959 -0.01958
Pb4 0.01804 0.00577 0.02021
Pb5 0.01910 0.00401 -0.02165
Pb6 0.00087 0.00093 0.00070
Pb7 -0.00027 -0.00056 -0.00204

Mo1 moved by -0.00001 -0.01500 0.00000; energy -448.146374
O1 0.00006 -0.00107 -0.00121
O2 0.00220 -0.05600 -0.00434
O3 -0.00069 0.00020 -0.00088
O4 0.00079 -0.00012 0.00044
O5 0.00074 0.00212 0.00080
O6 0.00027 -0.00147 0.00051
O7 -0.01241 -0.05854 0.00367
O8 -0.00044 -0.00091 -0.00124
O9 -0.00382 -0.03905 0.00284
O10 -0.00035 0.01300 0.00061
O11 -0.00201 0.01266 -0.00183
O12 -0.00248 -0.03006 0.00224
O13 0.00244 -0.00167 -0.00025
O14 -0.00127 0.00027 -0.00283
O15 -0.00008 -0.00353 0.00243
O16 -0.00289 -0.04201 -0.01029
O17 -0.00058 -0.00093 0.00122
O18 -0.00516 0.00737 -0.00018
O19 0.00141 0.00032 0.00161
O20 -0.00200 -0.00163 0.00104
O21 0.00024 0.00326 -0.00256
O22 -0.00151 -0.00327 -0.00002
O23 -0.00021 0.00006 0.00118
O24 -0.00056 -0.00194 -0.00115
O25 -0.00026 -0.00100 0.00030
O26 0.00166 0.00098 0.00136
O27 -0.00114 0.00856 0.00065
O28 0.00063 0.00185 -0.00033
O29 0.00697 -0.04119 -0.00410
O30 -0.00115 -0.00164 0.00010
O31 0.00329 0.00029 -0.00435
O32 0.00260 -0.00018 0.00023
O33 0.00061 0.00180 0.00077
O34 0.00043 -0.00061 -0.00092
O35 -0.00148 -0.00308 -0.00055
O36 0.00063 0.00174 -0.00048
Mn1 0.01066 -0.00491 -0.01330
Sr1 0.01357 -0.01043 0.01607
Sr2 -0.01403 -0.00447 0.01603
Mo1 -0.00574 0.38265 -0.00316
Mo2 -0.00123 0.01088 -0.00029
Mo3 0.01240 -0.10487 0.00102
Mo4 -0.00048 0.00298 -0.00007
Mo5 -0.00003 -0.00407 -0.00041
Mo6 0.00131 -0.00553 0.00174
Mo7 0.00038 0.00048 0.00010
Mo8 0.02601 0.01130 0.00674
Mo9 -0.00209 -0.00342 0.00046
Mo10 -0.00058 -0.00549 -0.00168
Mo11 0.00223 0.00481 -0.00081
Mo12 -0.00103 -0.00222 0.00164
Eu1 -0.01558 -0.00432 -0.01665
Eu2 0.01049 -0.00785 -0.01393
Pb1 -0.00017 -0.00135 0.00092
Pb2 0.00016 0.00013 -0.00054
Pb3 0.01741 -0.00937 0.01983
Pb4 -0.01766 -0.00626 -0.02051
Pb5 -0.02072 -0.00529 0.02254
Pb6 -0.00047 0.00178 -0.00058
Pb7 0.00071 0.00021 0.00028

Mo1 moved by 0.00450 -0.00458 -0.01356; energy -448.146170
O1 -0.00317 -0.00785 0.00810
O2 0.00883 -0.01950 -0.03783
O3 0.00496 0.00216 0.00595
O4 0.00155 -0.00022 0.00294
O5 0.00115 0.00139 0.00355
O6 0.00609 -0.00265 0.00917
O7 0.00664 -0.01211 -0.03574
O8 0.00137 -0.00830 0.00632
O9 -0.00690 -0.00716 -0.06994
O10 -0.00079 0.00382 -0.00466
O11 -0.00232 0.00453 -0.00633
O12 -0.00187 -0.01204 -0.12010
O13 -0.00420 -0.00115 -0.00680
O14 -0.00115 -0.00171 0.00230
O15 -0.00908 -0.00301 0.01144
O16 0.02140 -0.02457 -0.02861
O17 -0.00097 -0.00137 0.00434
O18 -0.00313 0.00513 -0.00636
O19 0.00060 0.00178 0.00435
O20 0.00156 0.00714 0.01010
O21 0.00755 0.00177 -0.00479
O22 -0.00196 -0.00142 -0.00537
O23 0.00003 -0.00002 0.01041
O24 -0.00110 -0.00049 0.02156
O25 -0.00099 0.00575 0.00803
O26 0.00049 0.00315 0.00310
O27 0.00011 0.00536 -0.00422
O28 -0.00021 0.00112 0.00417
O29 0.03233 -0.02529 -0.02534
O30 -0.00815 -0.00116 0.00911
O31 0.00052 -0.00262 0.00287
O32 -0.00373 -0.00056 -0.00853
O33 -0.00080 -0.00002 0.01845
O34 0.00039 -0.00011 0.00849
O35 -0.00097 -0.00223 -0.00735
O36 0.00271 -0.00037 -0.00114
Mn1 0.01553 -0.02095 -0.01336
Sr1 -0.01115 0.01035 0.01055
Sr2 0.01019 0.01873 -0.00170
Mo1 -0.09548 0.11587 0.38331
Mo2 -0.00047 0.00584 -0.07301
Mo3 0.00438 -0.03143 0.01360
Mo4 -0.00208 0.00264 -0.00547
Mo5 0.00001 -0.00207 -0.01075
Mo6 0.00254 -0.00246 0.01393
Mo7 0.00297 -0.00088 -0.00710
Mo8 0.05323 0.01602 0.02086
Mo9 -0.00208 -0.00047 -0.00853
Mo10 0.00118 0.00113 -0.05549
Mo11 0.00563 0.00364 -0.00753
Mo12 -0.00215 -0.00210 -0.00518
Eu1 -0.02001 -0.01537 -0.00129
Eu2 0.01694 -0.02314 -0.01505
Pb1 -0.00203 0.00272 -0.00906
Pb2 -0.00242 -0.00278 -0.00910
Pb3 -0.01728 0.01838 0.01570
Pb4 -0.02391 -0.02465 -0.00122
Pb5 0.01277 0.02301 0.00110
Pb6 0.00296 -0.00295 -0.00840
Pb7 0.00394 0.00367 -0.00849

Mo1 moved by -0.00450 0.00458 0.01356; energy -448.146228
O1 0.00304 0.00664 -0.00797
O2 -0.00747 0.02040 0.03735
O3 -0.00631 0.00066 -0.00823
O4 -0.00098 -0.00170 -0.00183
O5 0.00072 -0.00027 -0.00295
O6 -0.00492 0.00142 -0.00737
O7 -0.00670 0.01005 0.03394
O8 -0.00261 0.00836 -0.00692
O9 0.01001 0.00608 0.07916
O10 0.00063 -0.00333 0.00240
O11 0.00187 -0.00296 0.00525
O12 0.00057 0.01229 0.10751
O13 0.00437 0.00179 0.00624
O14 0.00045 0.00110 -0.00275
O15 0.00871 -0.00095 -0.01046
O16 -0.02403 0.02338 0.02717
O17 0.00036 -0.00284 -0.00358
O18 0.00131 -0.00549 0.00828
O19 0.00167 -0.00229 -0.00560
O20 -0.00260 -0.00703 -0.01049
O21 -0.00701 -0.00155 0.00117
O22 0.00190 0.00154 0.00506
O23 -0.00066 0.00055 -0.00908
O24 -0.00001 0.00129 -0.02183
O25 0.00029 -0.00743 -0.00887
O26 0.00013 -0.00202 -0.00449
O27 -0.00108 -0.00474 0.00538
O28 0.00103 -0.00097 -0.00391
O29 -0.02809 0.02521 0.02557
O30 0.00583 0.00134 -0.00912
O31 0.00040 0.00155 -0.00237
O32 0.00423 0.00189 0.00805
O33 0.00121 0.00003 -0.01745
O34 0.00075 -0.00053 -0.00908
O35 0.00222 0.00193 0.00707
O36 -0.00142 -0.00110 -0.00099
Mn1 -0.01511 0.02363 0.01161
Sr1 0.01100 -0.01148 -0.00825
Sr2 -0.00999 -0.01953 0.00275
Mo1 0.09422 -0.11208 -0.37850
Mo2 -0.00237 -0.00093 0.07282
Mo3 -0.00312 0.02728 -0.01146
Mo4 0.00211 0.00386 0.00724
Mo5 0.00056 0.00175 0.00930
Mo6 -0.00240 0.00199 -0.01126
Mo7 -0.00117 -0.00286 0.00791
Mo8 -0.05619 -0.01397 -0.01966
Mo9 -0.00136 0.00091 0.00999
Mo10 0.00121 -0.00079 0.05474
Mo11 -0.00250 0.00049 0.00560
Mo12 -0.00066 -0.00031 0.00650
Eu1 0.01954 0.01531 0.00225
Eu2 -0.01662 0.02287 0.01441
Pb1 0.00156 -0.00485 0.00871
Pb2 0.00307 0.00331 0.01031
Pb3 0.01626 -0.01811 -0.01514
Pb4 0.02432 0.02399 0.00117
Pb5 -0.01421 -0.02445 -0.00053
Pb6 -0.00253 0.00564 0.00851
Pb7 -0.00346 -0.00399 0.00669

Mo2 moved by -0.01500 -0.00001 0.00000; energy -448.146484
O1 -0.03253 -0.00226 -0.00101
O2 -0.00121 -0.00095 0.00031
O3 -0.00090 0.00072 0.00308
O4 -0.00123 -0.00424 -0.00083
O5 0.00053 0.00066 0.00203
O6 -0.05249 0.01638 -0.00014
O7 -0.00102 0.00085 -0.00185
O8 0.00145 0.00041 0.00034
O9 -0.03717 0.00359 0.01841
O10 -0.00250 0.00204 -0.00123
O11 -0.00035 0.00088 -0.00096
O12 -0.00131 0.00007 -0.00570
O13 0.00140 0.00020 -0.00113
O14 -0.00267 0.00110 0.00001
O15 -0.05895 0.02492 -0.01446
O16 -0.00135 0.00052 0.00416
O17 -0.00227 -0.00801 -0.00217
O18 -0.00099 0.00014 0.00281
O19 -0.00064 -0.00104 -0.00198
O20 -0.03722 -0.00643 -0.00060
O21 -0.00047 0.00029 -0.00603
O22 0.00013 -0.00019 0.00039
O23 -0.00354 0.00134 0.00136
O24 -0.03401 0.00350 0.01003
O25 0.00218 -0.00155 -0.00141
O26 0.00910 0.00227 -0.00130
O27 0.00033 -0.00008 -0.00032
O28 0.00005 0.00035 0.00063
O29 0.00027 0.00079 0.00136
O30 -0.00064 0.00002 -0.00048
O31 0.00824 0.00106 -0.00008
O32 0.00192 0.00018 0.00108
O33 0.00415 -0.00043 0.00014
O34 0.01012 0.00084 0.00110
O35 0.01269 0.00112 -0.00377
O36 0.00302 -0.00044 -0.00155
Mn1 -0.00081 0.01443 -0.01506
Sr1 -0.00649 0.01300 0.01440
Sr2 -0.00054 -0.00051 0.00096
Mo1 0.00491 0.00166 0.00374
Mo2 0.37098 -0.00596 -0.01162
Mo3 0.00269 -0.00320 0.00147
Mo4 0.00422 -0.00873 0.00053
Mo5 0.00210 -0.00121 0.00221
Mo6 -0.00302 -0.00061 0.00251
Mo7 0.00510 -0.00084 -0.00069
Mo8 -0.00548 0.00148 0.00176
Mo9 -0.00586 -0.00072 0.00060
Mo10 -0.00367 0.00138 0.00068
Mo11 -0.09766 -0.02388 0.01174
Mo12 -0.00328 -0.00174 -0.00025
Eu1 -0.01045 -0.01441 0.01486
Eu2 -0.00055 0.00010 0.00029
Pb1 -0.00216 0.01934 -0.02138
Pb2 -0.00935 -0.01790 -0.01882
Pb3 0.00052 -0.00050 -0.00099
Pb4 0.00154 0.00048 -0.00070
Pb5 -0.00658 -0.01370 -0.01685
Pb6 -0.00708 0.01876 0.01683
Pb7 -0.01122 -0.01540 0.01347

Mo2 moved by 0.01500 0.00001 0.00000; energy -448.146433
O1 0.03286 0.00205 0.00114
O2 0.00261 0.00171 -0.00080
O3 -0.00043 0.00210 -0.00550
O4 0.00181 0.00240 0.00195
O5 0.00128 0.00045 -0.00151
O6 0.06369 -0.01958 0.00319
O7 0.00097 -0.00231 0.00037
O8 -0.00276 -0.00037 -0.00103
O9 0.03767 -0.00374 -0.01734
O10 0.00233 -0.00153 -0.00090
O11 -0.00011 0.00067 -0.00015
O12 0.00249 0.00015 0.00496
O13 -0.00124 0.00045 0.00054
O14 0.00199 -0.00174 -0.00051
O15 0.04950 -0.02622 0.01358
O16 0.00058 -0.00224 -0.00550
O17 0.00165 0.00373 0.00296
O18 -0.00085 -0.00040 -0.00088
O19 0.00290 0.00055 0.00065
O20 0.03581 0.00578 0.00021
O21 0.00096 -0.00010 0.00245
O22 -0.00015 0.00032 -0.00084
O23 0.00292 -0.00083 -0.00006
O24 0.03333 -0.00275 -0.01191
O25 -0.00288 -0.00011 0.00046
O26 -0.00853 -0.00115 -0.00006
O27 -0.00130 0.00068 0.00151
O28 0.00080 -0.00019 -0.00043
O29 0.00186 -0.00089 -0.00151
O30 -0.00163 0.00015 0.00038
O31 -0.00735 -0.00217 0.00059
O32 -0.00141 0.00114 -0.00152
O33 -0.00377 0.00039 0.00091
O34 -0.00889 -0.00144 -0.00116
O35 -0.01173 -0.00151 0.00303
O36 -0.00172 -0.00101 -0.00052
Mn1 0.00132 -0.01183 0.01284
Sr1 0.00636 -0.01427 -0.01231
Sr2 0.00059 -0.00045 0.00013
Mo1 -0.00631 0.00100 -0.00184
Mo2 -0.37503 0.01004 0.01176
Mo3 -0.00138 -0.00105 0.00062
Mo4 -0.00414 0.01513 0.00115
Mo5 -0.00147 0.00090 -0.00338
Mo6 0.00317 0.00013 0.00012
Mo7 -0.00337 -0.00290 0.00164
Mo8 0.00269 0.00052 -0.00015
Mo9 0.00241 0.00119 0.00075
Mo10 0.00622 -0.00096 -0.00083
Mo11 0.10098 0.02815 -0.01369
Mo12 0.00055 -0.00066 0.00148
Eu1 0.00984 0.01440 -0.01422
Eu2 0.00047 0.00005 -0.00062
Pb1 0.00180 -0.02184 0.02147
Pb2 0.01007 0.01876 0.02039
Pb3 -0.00152 0.00073 0.00155
Pb4 -0.00085 -0.00096 0.00074
Pb5 0.00527 0.01228 0.01705
Pb6 0.00740 -0.01582 -0.01640
Pb7 0.01165 0.01498 -0.01509

Mo2 moved by 0.00001 0.01500 0.00000; energy -448.146671
O1 -0.00312 0.05942 0.00313
O2 0.00246 -0.00015 -0.00261
O3 -0.00045 -0.00293 -0.00336
O4 0.00210 -0.01238 0.00110
O5 0.00123 0.00444 -0.00161
O6 0.00171 0.03528 0.00090
O7 0.00108 -0.00107 0.00141
O8 -0.00236 -0.00143 0.00382
O9 -0.00089 0.02352 0.00525
O10 0.00114 -0.01180 -0.00046
O11 -0.00037 0.00083 -0.00064
O12 0.00042 0.00074 -0.00101
O13 -0.00238 0.00116 0.00255
O14 0.00065 0.00059 0.00093
O15 -0.00242 0.03852 -0.00517
O16 0.00010 0.00153 -0.00003
O17 0.00339 -0.01169 0.00056
O18 -0.00075 -0.00267 0.00109
O19 0.00111 0.00082 -0.00262
O20 0.00752 0.08123 -0.00957
O21 0.00039 0.00001 -0.00260
O22 0.00002 0.00083 -0.00100
O23 0.00138 -0.01168 -0.00069
O24 -0.00194 0.01966 -0.00331
O25 -0.00057 -0.00187 -0.00500
O26 -0.00534 -0.00148 0.00037
O27 -0.00058 -0.00080 0.00027
O28 0.00042 0.00220 0.00098
O29 0.00029 0.00094 0.00043
O30 -0.00101 -0.00256 0.00085
O31 -0.00484 -0.00132 0.00031
O32 -0.00489 0.00223 -0.00765
O33 -0.00114 -0.00689 0.00011
O34 0.00015 0.00629 0.00059
O35 0.00208 0.00318 0.00001
O36 -0.00026 -0.00438 -0.00057
Mn1 -0.01088 0.00529 -0.01217
Sr1 -0.01372 0.00532 0.01521
Sr2 -0.00013 -0.00039 -0.00096
Mo1 -0.00225 -0.00699 -0.00071
Mo2 0.00597 -0.34737 -0.00132
Mo3 -0.00028 0.00130 0.00074
Mo4 -0.01028 0.10276 0.00086
Mo5 -0.00219 -0.00486 -0.00028
Mo6 0.00088 0.00348 0.00155
Mo7 -0.00119 -0.00020 0.00168
Mo8 -0.00072 -0.00525 0.00058
Mo9 -0.00083 0.01112 0.00071
Mo10 0.00341 0.00882 0.00045
Mo11 -0.02350 -0.01084 -0.00024
Mo12 0.00131 -0.00656 0.00050
Eu1 0.01707 0.00501 -0.02104
Eu2 0.00033 -0.00006 0.00109
Pb1 -0.01663 0.00722 -0.01732
Pb2 0.02989 0.00602 0.03289
Pb3 -0.00013 0.00013 -0.00037
Pb4 -0.00027 -0.00025 0.00273
Pb5 0.02157 0.00397 0.02884
Pb6 -0.01745 0.00815 0.01796
Pb7 0.02564 0.00584 -0.02823

Mo2 moved by -0.00001 -0.01500 0.00000; energy -448.146601
O1 0.00133 -0.07302 -0.00300
O2 -0.00108 0.00068 0.00219
O3 -0.00092 0.00573 0.00096
O4 -0.00157 0.01058 -0.00003
O5 0.00065 -0.00331 0.00212
O6 -0.00079 -0.03600 0.00083
O7 -0.00109 -0.00009 -0.00282
O8 0.00108 0.00153 -0.00455
O9 0.00195 -0.02363 -0.00238
O10 -0.00130 0.01231 -0.00146
O11 -0.00008 0.00072 -0.00053
O12 0.00063 -0.00055 -0.00008
O13 0.00250 -0.00053 -0.00308
O14 -0.00136 -0.00117 -0.00148
O15 0.00195 -0.04277 0.00625
O16 -0.00098 -0.00326 -0.00142
O17 -0.00394 0.00735 0.00025
O18 -0.00110 0.00241 0.00085
O19 0.00115 -0.00137 0.00127
O20 -0.00625 -0.06794 0.00934
O21 0.00007 0.00018 -0.00107
O22 -0.00004 -0.00069 0.00060
O23 -0.00196 0.01223 0.00180
O24 0.00109 -0.01892 0.00058
O25 -0.00016 0.00015 0.00402
O26 0.00586 0.00268 -0.00173
O27 -0.00037 0.00138 0.00091
O28 0.00042 -0.00207 -0.00080
O29 0.00194 -0.00104 -0.00058
O30 -0.00124 0.00275 -0.00098
O31 0.00580 0.00021 0.00026
O32 0.00543 -0.00089 0.00731
O33 0.00151 0.00690 0.00088
O34 0.00100 -0.00695 -0.00134
O35 -0.00074 -0.00346 -0.00008
O36 0.00158 0.00292 -0.00150
Mn1 0.01140 -0.00303 0.00999
Sr1 0.01370 -0.00629 -0.01315
Sr2 0.00013 -0.00060 0.00209
Mo1 0.00067 0.00971 0.00209
Mo2 -0.00964 0.35143 0.00039
Mo3 0.00156 -0.00558 0.00118
Mo4 0.01030 -0.09624 0.00092
Mo5 0.00288 0.00460 -0.00085
Mo6 -0.00074 -0.00397 0.00110
Mo7 0.00296 -0.00355 -0.00062
Mo8 -0.00214 0.00723 0.00088
Mo9 -0.00259 -0.01066 0.00066
Mo10 -0.00088 -0.00840 -0.00057
Mo11 0.02659 0.01482 -0.00180
Mo12 -0.00412 0.00416 0.00103
Eu1 -0.01747 -0.00527 0.02149
Eu2 -0.00044 0.00025 -0.00139
Pb1 0.01640 -0.00932 0.01732
Pb2 -0.02871 -0.00546 -0.03106
Pb3 -0.00077 0.00001 0.00098
Pb4 0.00107 -0.00014 -0.00266
Pb5 -0.02315 -0.00512 -0.02897
Pb6 0.01764 -0.00550 -0.01761
Pb7 -0.02565 -0.00618 0.02699

Mo2 moved by 0.00450 -0.00458 -0.01356; energy -448.146013
O1 0.01089 -0.01582 -0.02429
O2 0.00465 0.01134 0.00683
O3 -0.00037 0.00317 0.00226
O4 -0.00192 0.00191 -0.00542
O5 0.00611 0.00041 0.00498
O6 0.01434 -0.01320 -0.03594
O7 0.00015 -0.01341 0.00530
O8 -0.00153 -0.00125 0.00315
O9 0.03215 -0.00964 -0.12094
O10 0.00187 0.00352 -0.00563
O11 -0.00094 0.00055 0.00901
O12 0.00498 0.00105 0.02776
O13 -0.00032 -0.00158 0.00200
O14 0.00246 -0.00665 0.00583
O15 0.01265 -0.01521 -0.03201
O16 0.01275 -0.00464 0.00555
O17 -0.00005 0.00249 -0.00432
O18 0.00125 0.00006 0.00350
O19 0.00109 0.00611 0.00736
O20 0.00567 -0.02634 -0.02110
O21 0.00209 0.00020 0.01768
O22 0.00038 -0.00014 0.00770
O23 0.00267 0.00369 -0.00316
O24 0.01246 -0.00814 -0.09956
O25 -0.00264 0.00098 0.00558
O26 0.00070 0.00002 -0.00841
O27 -0.00330 0.00156 0.00331
O28 -0.00419 -0.00097 0.00420
O29 -0.00838 0.00240 0.01100
O30 -0.00158 0.00039 0.00381
O31 0.00034 -0.00055 -0.00797
O32 0.00112 0.00137 0.00508
O33 -0.00818 0.00217 -0.00183
O34 -0.00615 -0.00320 -0.00878
O35 -0.00922 -0.00169 -0.00373
O36 -0.00291 0.00036 -0.00378
Mn1 -0.00807 0.00876 0.00760
Sr1 0.02368 -0.02663 -0.00735
Sr2 0.00275 0.00242 -0.00677
Mo1 -0.00970 0.00383 -0.07522
Mo2 -0.12704 0.11233 0.39767
Mo3 0.00015 -0.00087 -0.00437
Mo4 0.00184 -0.02300 0.01215
Mo5 -0.00309 0.00260 -0.04668
Mo6 0.00218 -0.00083 -0.00881
Mo7 -0.00044 -0.00332 -0.00628
Mo8 0.00099 0.00235 -0.00531
Mo9 -0.00056 -0.00270 0.01596
Mo10 0.00302 -0.00269 -0.01191
Mo11 0.03267 0.00976 0.01535
Mo12 -0.00025 0.00053 -0.00530
Eu1 0.01648 0.02297 0.00251
Eu2 0.00213 -0.00322 -0.00916
Pb1 -0.01017 0.00658 0.01036
Pb2 -0.02218 -0.01330 -0.00259
Pb3 -0.00520 0.00507 -0.00812
Pb4 -0.00449 -0.00448 -0.00895
Pb5 -0.02422 -0.01531 -0.00338
Pb6 0.03157 -0.03076 -0.01110
Pb7 0.01883 0.02855 0.00459

Mo2 moved by -0.00450 0.00458 0.01356; energy -448.146054
O1 -0.01076 0.01624 0.02458
O2 -0.00323 -0.01073 -0.00724
O3 -0.00098 -0.00034 -0.00465
O4 0.00244 -0.00384 0.00655
O5 -0.00425 0.00070 -0.00445
O6 -0.01382 0.01219 0.03794
O7 -0.00017 0.01216 -0.00670
O8 0.00025 0.00133 -0.00386
O9 -0.02892 0.00961 0.10631
O10 -0.00201 -0.00298 0.00362
O11 0.00050 0.00100 -0.01019
O12 -0.00396 -0.00087 -0.02895
O13 0.00048 0.00221 -0.00257
O14 -0.00318 0.00609 -0.00637
O15 -0.01246 0.01106 0.03297
O16 -0.01380 0.00300 -0.00686
O17 -0.00051 -0.00668 0.00520
O18 -0.00311 -0.00032 -0.00157
O19 0.00118 -0.00669 -0.00876
O20 -0.00677 0.02503 0.02025
O21 -0.00161 0.00000 -0.02141
O22 -0.00041 0.00028 -0.00809
O23 -0.00333 -0.00319 0.00432
O24 -0.01466 0.00841 0.11266
O25 0.00196 -0.00269 -0.00658
O26 -0.00011 0.00118 0.00708
O27 0.00234 -0.00097 -0.00213
O28 0.00501 0.00113 -0.00399
O29 0.01093 -0.00258 -0.01123
O30 -0.00068 -0.00022 -0.00395
O31 0.00055 -0.00058 0.00857
O32 -0.00065 -0.00002 -0.00551
O33 0.00869 -0.00222 0.00285
O34 0.00731 0.00255 0.00800
O35 0.01042 0.00139 0.00369
O36 0.00417 -0.00181 0.00173
Mn1 0.00866 -0.00636 -0.00965
Sr1 -0.02347 0.02511 0.00936
Sr2 -0.00276 -0.00342 0.00792
Mo1 0.00844 -0.00104 0.07663
Mo2 0.12279 -0.10705 -0.39611
Mo3 0.00113 -0.00341 0.00639
Mo4 -0.00186 0.02945 -0.01053
Mo5 0.00355 -0.00302 0.04555
Mo6 -0.00200 0.00036 0.01145
Mo7 0.00223 -0.00041 0.00734
Mo8 -0.00383 -0.00037 0.00664
Mo9 -0.00288 0.00316 -0.01466
Mo10 -0.00056 0.00313 0.01189
Mo11 -0.02938 -0.00573 -0.01742
Mo12 -0.00258 -0.00296 0.00689
Eu1 -0.01693 -0.02288 -0.00175
Eu2 -0.00224 0.00342 0.00890
Pb1 0.00979 -0.00885 -0.01068
Pb2 0.02315 0.01399 0.00385
Pb3 0.00430 -0.00494 0.00876
Pb4 0.00527 0.00409 0.00905
Pb5 0.02273 0.01402 0.00368
Pb6 -0.03174 0.03413 0.01146
Pb7 -0.01870 -0.02927 -0.00633

Mo3 moved by -0.01500 -0.00001 0.00000; energy -448.146364
O1 -0.00161 -0.00003 -0.00074
O2 -0.03228 0.00038 0.00018
O3 -0.00037 0.00151 -0.00034
O4 -0.00099 -0.00127 -0.00105
O5 -0.00027 0.00072 -0.00198
O6 0.00096 -0.00046 0.00176
O7 -0.04139 0.00894 0.00197
O8 -0.00226 0.00103 0.00081
O9 -0.00206 -0.00184 0.00011
O10 -0.03750 -0.00296 -0.01614
O11 -0.03192 0.00093 -0.00889
O12 -0.00202 -0.00131 -0.00162
O13 0.01001 -0.00332 0.00061
O14 0.00154 -0.00083 0.00060
O15 0.00030 -0.00192 -0.00142
O16 -0.00158 0.00475 0.00153
O17 -0.00119 -0.00308 -0.00445
O18 -0.05365 -0.02273 0.01830
O19 0.00268 -0.00036 -0.00109
O20 -0.00178 -0.00072 0.00120
O21 0.01291 -0.00157 -0.00164
O22 0.00294 0.00034 0.00017
O23 -0.00126 -0.00001 0.00681
O24 -0.00047 0.00021 -0.00030
O25 -0.00179 -0.00149 -0.00088
O26 0.00171 0.00049 0.00020
O27 -0.05817 -0.02602 0.01043
O28 0.00017 0.00015 -0.00242
O29 -0.00055 0.00411 0.00043
O30 -0.00121 0.00040 -0.00210
O31 0.00224 0.00015 -0.00114
O32 0.00879 0.00026 0.00038
O33 0.00050 0.00019 0.00059
O34 -0.00104 -0.00021 0.00222
O35 0.00316 -0.00052 0.00040
O36 0.01534 -0.00260 0.00311
Mn1 -0.00141 -0.01483 0.01482
Sr1 -0.00685 -0.01669 -0.01394
Sr2 -0.00680 0.01322 0.01610
Mo1 0.00279 0.01307 0.00222
Mo2 0.00052 0.00342 -0.00042
Mo3 0.38443 0.00391 0.00223
Mo4 0.00317 0.00313 -0.00171
Mo5 -0.00236 0.00082 0.00044
Mo6 -0.11219 0.02720 -0.01257
Mo7 -0.00222 -0.00255 -0.00164
Mo8 -0.00587 0.00237 0.00121
Mo9 -0.00567 -0.00046 -0.00086
Mo10 0.00386 -0.00086 0.00022
Mo11 -0.00167 0.00250 -0.00159
Mo12 0.00303 -0.00174 0.00055
Eu1 -0.01141 0.01637 -0.01614
Eu2 -0.00204 -0.01354 0.01527
Pb1 -0.00065 -0.00070 -0.00032
Pb2 -0.00013 -0.00014 0.00048
Pb3 -0.00767 -0.01736 -0.01710
Pb4 -0.01048 0.01322 -0.01400
Pb5 -0.01002 0.01736 0.01977
Pb6 0.00075 0.00147 0.00145
Pb7 0.00098 -0.00058 -0.00013

Mo3 moved by 0.01500 0.00001 0.00000; energy -448.146370
O1 0.00150 -0.00076 0.00087
O2 0.03408 -0.00003 -0.00073
O3 -0.00098 0.00134 -0.00198
O4 0.00164 -0.00062 0.00221
O5 0.00208 0.00044 0.00258
O6 0.00013 -0.00078 0.00005
O7 0.04090 -0.00992 -0.00348
O8 0.00099 -0.00101 -0.00147
O9 0.00308 0.00168 -0.00012
O10 0.03687 0.00341 0.01314
O11 0.03209 0.00072 0.00892
O12 0.00315 0.00153 0.00091
O13 -0.00990 0.00398 -0.00121
O14 -0.00224 0.00022 -0.00108
O15 -0.00064 -0.00206 0.00250
O16 0.00080 -0.00640 -0.00293
O17 0.00048 -0.00114 0.00515
O18 0.04314 0.02013 -0.01413
O19 -0.00044 -0.00018 -0.00021
O20 0.00068 0.00043 -0.00155
O21 -0.01228 0.00169 -0.00233
O22 -0.00297 -0.00017 -0.00050
O23 0.00067 0.00054 -0.00538
O24 -0.00057 0.00058 -0.00030
O25 0.00108 -0.00014 -0.00003
O26 -0.00109 0.00061 -0.00155
O27 0.06833 0.02932 -0.01071
O28 0.00070 -0.00005 0.00271
O29 0.00272 -0.00428 -0.00059
O30 -0.00104 -0.00022 0.00207
O31 -0.00130 -0.00117 0.00165
O32 -0.00834 0.00109 -0.00080
O33 -0.00010 -0.00019 0.00048
O34 0.00218 -0.00043 -0.00301
O35 -0.00190 0.00018 -0.00065
O36 -0.01425 0.00121 -0.00499
Mn1 0.00193 0.01689 -0.01645
Sr1 0.00669 0.01590 0.01660
Sr2 0.00684 -0.01445 -0.01524
Mo1 -0.00413 -0.01030 -0.00043
Mo2 -0.00355 0.00159 -0.00006
Mo3 -0.38576 -0.00850 -0.00131
Mo4 -0.00317 0.00346 0.00321
Mo5 0.00297 -0.00110 -0.00172
Mo6 0.11242 -0.02777 0.01532
Mo7 0.00402 -0.00121 0.00245
Mo8 0.00303 -0.00042 0.00026
Mo9 0.00227 0.00086 0.00223
Mo10 -0.00140 0.00124 -0.00043
Mo11 0.00484 0.00164 -0.00035
Mo12 -0.00585 -0.00069 0.00093
Eu1 0.01074 -0.01681 0.01726
Eu2 0.00200 0.01395 -0.01592
Pb1 0.00022 -0.00146 0.00001
Pb2 0.00083 0.00071 0.00076
Pb3 0.00671 0.01731 0.01735
Pb4 0.01127 -0.01361 0.01393
Pb5 0.00874 -0.01830 -0.01904
Pb6 -0.00038 0.00126 -0.00130
Pb7 -0.00057 0.00021 -0.00163

Mo3 moved by 0.00001 0.01500 0.00000; energy -448.146386
O1 -0.00178 -0.00164 -0.00186
O2 0.00847 0.06349 -0.00258
O3 -0.00087 -0.00112 -0.00002
O4 0.00081 0.00003 0.00091
O5 0.00078 0.00206 0.00163
O6 0.00087 -0.00171 0.00082
O7 -0.01514 0.09254 -0.00111
O8 -0.00070 -0.00012 -0.00264
O9 -0.00050 -0.01239 0.00158
O10 0.00153 0.02716 0.00687
O11 -0.00048 0.02307 -0.00441
O12 -0.00216 -0.01396 -0.00330
O13 0.00599 -0.00140 -0.00027
O14 -0.00125 0.00065 -0.00403
O15 -0.00051 -0.00407 0.00097
O16 -0.00527 -0.01091 -0.00076
O17 -0.00083 0.00044 0.00139
O18 -0.00345 0.03793 -0.00638
O19 0.00281 0.00055 0.00283
O20 -0.00143 0.00052 0.00256
O21 -0.00088 0.00560 -0.00306
O22 0.00063 -0.00532 -0.00084
O23 -0.00014 0.00087 -0.00021
O24 -0.00068 0.00028 0.00062
O25 -0.00071 -0.00164 0.00074
O26 0.00283 0.00157 0.00268
O27 0.00138 0.03792 -0.00195
O28 0.00046 0.00275 -0.00101
O29 0.00047 -0.01229 0.00013
O30 -0.00089 -0.00249 -0.00140
O31 0.00535 0.00056 -0.00704
O32 0.00561 -0.00113 0.00069
O33 0.00012 0.00061 -0.00015
O34 0.00071 -0.00008 -0.00056
O35 0.00185 -0.00403 0.00045
O36 -0.00115 0.00340 -0.00003
Mn1 0.01372 0.00686 -0.01471
Sr1 0.01546 0.00732 0.01625
Sr2 -0.01855 0.00396 0.02238
Mo1 0.01009 0.10424 0.00218
Mo2 -0.00046 0.00594 -0.00236
Mo3 -0.00594 -0.37968 0.00034
Mo4 0.00134 -0.00310 -0.00124
Mo5 -0.00100 -0.00573 -0.00100
Mo6 0.02781 -0.01034 0.00506
Mo7 -0.00071 0.00229 0.00093
Mo8 -0.00281 0.01220 0.00102
Mo9 -0.00220 -0.00597 0.00043
Mo10 0.00276 0.00432 0.00175
Mo11 0.00070 0.00610 -0.00110
Mo12 -0.00032 -0.00514 0.00116
Eu1 -0.02160 0.00507 -0.02380
Eu2 0.01164 0.00628 -0.01361
Pb1 -0.00067 -0.00106 0.00105
Pb2 0.00038 0.00034 -0.00150
Pb3 0.02099 0.00682 0.02023
Pb4 -0.02437 0.00543 -0.02685
Pb5 -0.02885 0.00490 0.03179
Pb6 -0.00004 0.00127 -0.00097
Pb7 0.00080 -0.00007 0.00125

Mo3 moved by -0.00001 -0.01500 0.00000; energy -448.146425
O1 0.00170 0.00099 0.00192
O2 -0.00865 -0.05091 0.00202
O3 -0.00047 0.00393 -0.00228
O4 -0.00017 -0.00191 0.00021
O5 0.00110 -0.00096 -0.00102
O6 0.00022 0.00049 0.00101
O7 0.01808 -0.11030 -0.00078
O8 -0.00058 0.00012 0.00203
O9 0.00156 0.01223 -0.00175
O10 -0.00176 -0.02667 -0.01126
O11 0.00020 -0.02160 0.00532
O12 0.00338 0.01416 0.00273
O13 -0.00596 0.00196 -0.00030
O14 0.00053 -0.00126 0.00356
O15 0.00016 0.00006 0.00014
O16 0.00455 0.00932 -0.00065
O17 0.00015 -0.00468 -0.00057
O18 0.00158 -0.03782 0.00839
O19 -0.00053 -0.00109 -0.00408
O20 0.00035 -0.00095 -0.00295
O21 0.00137 -0.00534 -0.00057
O22 -0.00068 0.00542 0.00050
O23 -0.00049 -0.00028 0.00176
O24 -0.00035 0.00052 -0.00124
O25 0.00000 0.00003 -0.00161
O26 -0.00224 -0.00046 -0.00408
O27 -0.00256 -0.03802 0.00311
O28 0.00034 -0.00260 0.00125
O29 0.00162 0.01209 -0.00028
O30 -0.00137 0.00269 0.00136
O31 -0.00437 -0.00159 0.00747
O32 -0.00510 0.00251 -0.00114
O33 0.00030 -0.00061 0.00122
O34 0.00043 -0.00054 -0.00019
O35 -0.00057 0.00371 -0.00071
O36 0.00246 -0.00490 -0.00208
Mn1 -0.01324 -0.00442 0.01296
Sr1 -0.01543 -0.00848 -0.01362
Sr2 0.01888 -0.00493 -0.02166
Mo1 -0.01148 -0.10148 -0.00043
Mo2 -0.00261 -0.00094 0.00205
Mo3 0.00606 0.38043 0.00232
Mo4 -0.00151 0.00936 0.00316
Mo5 0.00161 0.00542 -0.00030
Mo6 -0.02760 0.00999 -0.00246
Mo7 0.00247 -0.00602 -0.00017
Mo8 0.00002 -0.01023 0.00045
Mo9 -0.00125 0.00637 0.00094
Mo10 -0.00026 -0.00393 -0.00206
Mo11 0.00248 -0.00194 -0.00084
Mo12 -0.00239 0.00267 -0.00020
Eu1 0.02127 -0.00526 0.02510
Eu2 -0.01156 -0.00616 0.01302
Pb1 0.00022 -0.00112 -0.00138
Pb2 0.00030 0.00024 0.00273
Pb3 -0.02208 -0.00646 -0.01987
Pb4 0.02467 -0.00592 0.02637
Pb5 0.02711 -0.00618 -0.03073
Pb6 0.00042 0.00149 0.00109
Pb7 -0.00036 -0.00032 -0.00300

Mo3 moved by 0.00450 -0.00458 -0.01356; energy -448.146321
O1 -0.00240 0.01086 0.00803
O2 0.00857 -0.01419 -0.02197
O3 0.00066 0.00221 0.00206
O4 0.01009 0.00263 0.01381
O5 0.00515 -0.00150 0.01038
O6 0.00195 -0.00007 0.00347
O7 0.01944 -0.03975 -0.02502
O8 0.00081 0.00783 0.00695
O9 0.00009 0.00450 -0.00373
O10 -0.00469 -0.00843 -0.09136
O11 0.01300 -0.00499 -0.07427
O12 -0.00054 0.00518 -0.00534
O13 -0.00489 0.00147 -0.00615
O14 -0.00040 0.00217 0.00458
O15 -0.00203 -0.00216 0.00365
O16 0.00083 0.00071 -0.00701
O17 -0.01176 -0.00646 0.00888
O18 0.02081 0.00212 -0.03494
O19 0.00091 -0.00318 0.00250
O20 0.00170 -0.01181 0.00625
O21 0.00110 -0.00099 -0.00682
O22 0.00496 0.00160 -0.00109
O23 -0.00091 0.00122 0.02273
O24 -0.00073 0.00048 0.00777
O25 -0.00079 -0.00759 0.00591
O26 -0.00081 -0.00150 0.00125
O27 0.01854 0.00186 -0.03653
O28 -0.00577 0.00003 0.00923
O29 0.00225 0.00167 -0.00515
O30 -0.00194 0.00067 0.00431
O31 -0.00135 0.00030 0.00603
O32 -0.00471 0.00173 -0.00910
O33 0.00082 -0.00033 0.00670
O34 -0.00057 -0.00092 0.02019
O35 0.00228 0.00110 -0.00252
O36 0.00276 -0.00235 -0.00794
Mn1 0.00822 0.01722 -0.00179
Sr1 -0.02001 -0.01684 0.00164
Sr2 0.02190 -0.02113 -0.01349
Mo1 -0.00343 -0.03358 0.01319
Mo2 -0.00208 0.00138 -0.00479
Mo3 -0.11155 0.11310 0.35723
Mo4 0.00468 0.00568 -0.07108
Mo5 0.00281 0.00159 -0.00716
Mo6 0.03014 -0.01086 0.02132
Mo7 0.00113 -0.00291 -0.01300
Mo8 0.00002 -0.00269 0.01279
Mo9 -0.00138 0.00233 -0.00439
Mo10 -0.00028 -0.00134 -0.00425
Mo11 0.00264 0.00106 -0.01043
Mo12 -0.00021 0.00197 -0.06082
Eu1 -0.00976 0.01281 0.01159
Eu2 0.00997 0.01606 -0.00333
Pb1 -0.00199 -0.00580 -0.01147
Pb2 -0.00269 0.00417 -0.00953
Pb3 -0.02794 -0.01983 0.00018
Pb4 -0.00992 0.01704 0.01415
Pb5 0.03013 -0.02582 -0.01359
Pb6 0.00347 0.00556 -0.00877
Pb7 0.00368 -0.00330 -0.01002

Mo3 moved by -0.00450 0.00458 0.01356; energy -448.146314
O1 0.00237 -0.01161 -0.00802
O2 -0.00696 0.01483 0.02113
O3 -0.00200 0.00061 -0.00435
O4 -0.00934 -0.00454 -0.01269
O5 -0.00361 0.00266 -0.00986
O6 -0.00089 -0.00116 -0.00167
O7 -0.01959 0.03783 0.02404
O8 -0.00206 -0.00784 -0.00752
O9 0.00095 -0.00471 0.00362
O10 0.00707 0.00896 0.10026
O11 -0.01463 0.00688 0.06384
O12 0.00167 -0.00491 0.00474
O13 0.00500 -0.00092 0.00557
O14 -0.00029 -0.00281 -0.00503
O15 0.00170 -0.00182 -0.00255
O16 -0.00158 -0.00246 0.00555
O17 0.01096 0.00227 -0.00827
O18 -0.02356 -0.00291 0.03674
O19 0.00135 0.00267 -0.00377
O20 -0.00278 0.01151 -0.00668
O21 -0.00066 0.00128 0.00325
O22 -0.00493 -0.00145 0.00076
O23 0.00024 -0.00067 -0.02112
O24 -0.00031 0.00030 -0.00838
O25 0.00008 0.00601 -0.00678
O26 0.00142 0.00264 -0.00263
O27 -0.01935 -0.00099 0.03830
O28 0.00685 0.00007 -0.00882
O29 -0.00017 -0.00173 0.00500
O30 -0.00033 -0.00049 -0.00433
O31 0.00225 -0.00137 -0.00550
O32 0.00518 -0.00031 0.00862
O33 -0.00041 0.00033 -0.00566
O34 0.00178 0.00027 -0.02111
O35 -0.00106 -0.00142 0.00225
O36 -0.00150 0.00084 0.00581
Mn1 -0.00768 -0.01503 -0.00011
Sr1 0.02009 0.01602 0.00081
Sr2 -0.02139 0.01978 0.01427
Mo1 0.00204 0.03627 -0.01132
Mo2 -0.00098 0.00364 0.00439
Mo3 0.11211 -0.11687 -0.35773
Mo4 -0.00445 0.00067 0.07338
Mo5 -0.00214 -0.00188 0.00576
Mo6 -0.02977 0.01045 -0.01877
Mo7 0.00063 -0.00083 0.01370
Mo8 -0.00284 0.00466 -0.01129
Mo9 -0.00209 -0.00188 0.00584
Mo10 0.00275 0.00171 0.00400
Mo11 0.00056 0.00307 0.00858
Mo12 -0.00283 -0.00428 0.06190
Eu1 0.00921 -0.01315 -0.01068
Eu2 -0.00993 -0.01570 0.00290
Pb1 0.00156 0.00366 0.01117
Pb2 0.00339 -0.00363 0.01081
Pb3 0.02663 0.01974 0.00030
Pb4 0.01051 -0.01734 -0.01418
Pb5 -0.03188 0.02493 0.01427
Pb6 -0.00310 -0.00284 0.00892
Pb7 -0.00327 0.00296 0.00828

Mo4 moved by -0.01500 -0.00001 0.00000; energy -448.146552
O1 -0.02941 0.00249 -0.00076
O2 -0.00207 0.00268 0.00032
O3 -0.00231 0.00111 0.00111
O4 -0.06564 -0.01602 0.00276
O5 0.00061 0.00234 0.00699
O6 0.00229 0.00489 -0.00225
O7 -0.00138 -0.00147 -0.00161
O8 0.00262 -0.00158 0.00146
O9 -0.00243 -0.00142 -0.00014
O10 -0.01909 0.00358 0.01483
O11 -0.00009 0.00148 -0.00454
O12 0.00040 0.00009 -0.00044
O13 0.00190 0.00016 -0.00070
O14 -0.00312 -0.00109 0.00169
O15 0.00208 0.00713 -0.00297
O16 -0.00144 -0.00056 0.00319
O17 -0.08844 -0.02969 -0.01475
O18 -0.00033 -0.00339 0.01117
O19 -0.00220 0.00121 -0.00247
O20 -0.03355 0.00589 -0.00041
O21 0.00080 0.00018 -0.00041
O22 -0.00084 -0.00029 -0.00163
O23 -0.02092 0.00068 0.00459
O24 -0.00589 0.00084 -0.00001
O25 0.00331 -0.00075 -0.00224
O26 0.01265 -0.00134 -0.00250
O27 0.00199 -0.00011 -0.00022
O28 0.00065 0.00042 -0.00075
O29 0.00106 0.00067 -0.00120
O30 -0.00104 -0.00018 -0.00130
O31 0.01088 -0.00229 -0.00063
O32 0.00275 0.00089 0.00183
O33 0.01075 -0.00171 -0.00152
O34 0.00672 0.00088 -0.00214
O35 0.00444 0.00023 -0.00090
O36 0.01339 -0.00276 -0.00241
Mn1 -0.00204 -0.02158 -0.02505
Sr1 -0.00652 -0.01715 0.01790
Sr2 -0.00035 0.00002 0.00082
Mo1 0.00335 0.00085 0.00009
Mo2 0.00266 0.01277 -0.00028
Mo3 0.00359 -0.00359 0.00765
Mo4 0.36059 0.01179 0.00299
Mo5 0.00675 -0.00276 -0.00150
Mo6 -0.00828 0.00024 0.00003
Mo7 0.00731 -0.00001 0.00579
Mo8 -0.00481 0.00196 0.00108
Mo9 -0.10036 0.02550 0.00700
Mo10 -0.00234 0.00276 -0.00070
Mo11 -0.01005 0.00041 0.00094
Mo12 -0.00843 -0.00257 0.00199
Eu1 -0.00849 0.01491 0.01418
Eu2 -0.00038 -0.00039 0.00067
Pb1 -0.00399 -0.03170 -0.03008
Pb2 -0.00828 0.02368 -0.01967
Pb3 0.00011 0.00066 -0.00248
Pb4 0.00122 -0.00097 -0.00139
Pb5 -0.00529 0.01748 -0.02008
Pb6 -0.00708 -0.02089 0.02581
Pb7 -0.00802 0.01533 0.01318

Mo4 moved by 0.01500 0.00001 0.00000; energy -448.146552
O1 0.02980 -0.00364 0.00077
O2 0.00350 -0.00195 -0.00078
O3 0.00100 0.00171 -0.00342
O4 0.07905 0.01666 0.00004
O5 0.00126 -0.00123 -0.00646
O6 -0.00119 -0.00617 0.00407
O7 0.00132 0.00003 0.00012
O8 -0.00392 0.00165 -0.00215
O9 0.00347 0.00127 0.00006
O10 0.01881 -0.00296 -0.01563
O11 -0.00027 0.00009 0.00338
O12 0.00075 0.00012 -0.00021
O13 -0.00174 0.00045 0.00013
O14 0.00244 0.00050 -0.00218
O15 -0.00245 -0.01107 0.00411
O16 0.00069 -0.00118 -0.00462
O17 0.07463 0.02183 0.01277
O18 -0.00148 0.00312 -0.00930
O19 0.00447 -0.00176 0.00115
O20 0.03223 -0.00592 -0.00006
O21 -0.00030 0.00001 -0.00323
O22 0.00082 0.00042 0.00127
O23 0.02054 -0.00016 -0.00442
O24 0.00489 -0.00004 -0.00057
O25 -0.00405 -0.00094 0.00132
O26 -0.01210 0.00249 0.00112
O27 -0.00297 0.00072 0.00143
O28 0.00018 -0.00029 0.00098
O29 0.00106 -0.00075 0.00106
O30 -0.00121 0.00037 0.00123
O31 -0.01000 0.00124 0.00116
O32 -0.00226 0.00046 -0.00225
O33 -0.01033 0.00169 0.00254
O34 -0.00564 -0.00155 0.00148
O35 -0.00317 -0.00055 0.00070
O36 -0.01214 0.00132 0.00037
Mn1 0.00262 0.02365 0.02273
Sr1 0.00632 0.01631 -0.01582
Sr2 0.00039 -0.00098 0.00025
Mo1 -0.00469 0.00186 0.00172
Mo2 -0.00567 -0.00770 -0.00018
Mo3 -0.00274 -0.00074 -0.00551
Mo4 -0.36056 -0.00400 -0.00034
Mo5 -0.00623 0.00247 0.00017
Mo6 0.00844 -0.00071 0.00257
Mo7 -0.00554 -0.00370 -0.00504
Mo8 0.00198 0.00003 0.00038
Mo9 0.09709 -0.02516 -0.00551
Mo10 0.00483 -0.00238 0.00056
Mo11 0.01325 0.00371 -0.00294
Mo12 0.00568 0.00018 -0.00059
Eu1 0.00778 -0.01530 -0.01350
Eu2 0.00030 0.00055 -0.00102
Pb1 0.00357 0.02998 0.03026
Pb2 0.00895 -0.02339 0.02124
Pb3 -0.00109 -0.00045 0.00303
Pb4 -0.00051 0.00051 0.00142
Pb5 0.00404 -0.01857 0.02033
Pb6 0.00753 0.02347 -0.02539
Pb7 0.00856 -0.01568 -0.01483

Mo4 moved by 0.00001 0.01500 0.00000; energy -448.146354
O1 -0.00064 0.06739 -0.00141
O2 0.00021 0.00184 0.00092
O3 -0.00105 0.00424 -0.00030
O4 -0.00048 0.03784 0.00424
O5 0.00094 -0.00189 0.00112
O6 -0.00068 -0.00849 0.00107
O7 -0.00145 -0.00014 -0.00161
O8 0.00007 0.00096 -0.00307
O9 -0.00019 -0.01258 -0.00032
O10 -0.00313 0.04006 -0.00331
O11 -0.00004 0.00220 0.00058
O12 0.00064 0.00051 -0.00059
O13 0.00161 -0.00021 -0.00218
O14 -0.00082 -0.00060 -0.00054
O15 -0.00332 -0.00839 0.00116
O16 -0.00050 -0.00224 -0.00149
O17 0.00580 0.04374 0.01280
O18 -0.00080 0.00143 -0.00079
O19 0.00153 -0.00045 -0.00015
O20 -0.00769 0.05790 0.00369
O21 0.00002 0.00026 -0.00185
O22 -0.00010 -0.00041 -0.00008
O23 -0.00399 0.03377 -0.00250
O24 -0.00202 -0.01238 -0.00048
O25 -0.00083 -0.00007 0.00262
O26 0.00290 0.00209 -0.00082
O27 -0.00117 0.00126 0.00110
O28 0.00018 -0.00186 -0.00050
O29 0.00145 -0.00099 0.00019
O30 -0.00099 0.00180 -0.00032
O31 0.00318 0.00082 0.00024
O32 0.00330 -0.00038 0.00443
O33 -0.00106 0.00409 0.00097
O34 0.00118 -0.00455 0.00071
O35 0.00056 -0.00245 -0.00055
O36 -0.00116 0.00223 -0.00138
Mn1 0.00997 0.00879 0.01222
Sr1 0.01242 0.00770 -0.01287
Sr2 -0.00002 -0.00043 0.00172
Mo1 -0.00132 0.00162 0.00123
Mo2 0.01036 0.10184 -0.00091
Mo3 0.00072 -0.00837 0.00059
Mo4 -0.00792 -0.39016 0.00004
Mo5 0.00118 0.00231 -0.00090
Mo6 0.00062 -0.00306 0.00176
Mo7 0.00171 -0.00120 0.00088
Mo8 -0.00182 0.00506 0.00111
Mo9 0.02457 -0.01241 -0.00368
Mo10 0.00046 -0.00488 -0.00025
Mo11 0.00287 0.00778 -0.00132
Mo12 -0.00244 0.00281 0.00011
Eu1 -0.01337 0.00351 0.01626
Eu2 -0.00025 0.00033 -0.00112
Pb1 0.01464 0.00978 0.01709
Pb2 -0.02192 0.00452 -0.02369
Pb3 -0.00100 -0.00029 0.00084
Pb4 0.00104 -0.00031 -0.00126
Pb5 -0.01782 0.00269 -0.02076
Pb6 0.01518 0.01061 -0.01895
Pb7 -0.01934 0.00533 0.02021

Mo4 moved by -0.00001 -0.01500 0.00000; energy -448.146260
O1 -0.00055 -0.05727 0.00133
O2 0.00113 -0.00091 -0.00135
O3 -0.00015 -0.00143 -0.00201
O4 0.00046 -0.04015 -0.00308
O5 0.00089 0.00310 -0.00060
O6 0.00172 0.00717 0.00067
O7 0.00147 -0.00151 0.00016
O8 -0.00132 -0.00088 0.00234
O9 0.00120 0.01244 0.00029
O10 0.00299 -0.03917 0.00165
O11 -0.00037 -0.00063 -0.00209
O12 0.00053 -0.00030 0.00000
O13 -0.00149 0.00081 0.00167
O14 0.00008 0.00003 -0.00001
O15 0.00303 0.00458 0.00001
O16 -0.00023 0.00046 0.00009
O17 -0.00614 -0.04738 -0.01235
O18 -0.00112 -0.00164 0.00259
O19 0.00074 -0.00010 -0.00124
O20 0.00826 -0.06876 -0.00351
O21 0.00048 -0.00007 -0.00184
O22 0.00009 0.00055 -0.00008
O23 0.00344 -0.03340 0.00416
O24 0.00102 0.01317 -0.00012
O25 0.00012 -0.00165 -0.00364
O26 -0.00239 -0.00098 -0.00049
O27 0.00031 -0.00065 0.00003
O28 0.00070 0.00199 0.00068
O29 0.00066 0.00091 -0.00031
O30 -0.00137 -0.00158 0.00032
O31 -0.00219 -0.00187 0.00029
O32 -0.00274 0.00173 -0.00473
O33 0.00144 -0.00413 0.00009
O34 -0.00005 0.00391 -0.00146
O35 0.00072 0.00213 0.00043
O36 0.00255 -0.00368 -0.00070
Mn1 -0.00948 -0.00630 -0.01447
Sr1 -0.01240 -0.00879 0.01481
Sr2 0.00005 -0.00052 -0.00062
Mo1 -0.00003 0.00109 0.00048
Mo2 -0.01337 -0.09717 0.00041
Mo3 0.00038 0.00411 0.00181
Mo4 0.00745 0.39611 0.00058
Mo5 -0.00059 -0.00263 -0.00033
Mo6 -0.00045 0.00256 0.00090
Mo7 -0.00001 -0.00258 -0.00052
Mo8 -0.00101 -0.00304 0.00023
Mo9 -0.02797 0.01294 0.00511
Mo10 0.00202 0.00530 0.00011
Mo11 0.00032 -0.00367 -0.00069
Mo12 -0.00040 -0.00522 0.00151
Eu1 0.01283 -0.00355 -0.01570
Eu2 0.00015 -0.00019 0.00080
Pb1 -0.01489 -0.01214 -0.01702
Pb2 0.02309 -0.00405 0.02571
Pb3 0.00006 0.00053 -0.00025
Pb4 -0.00029 -0.00017 0.00130
Pb5 0.01622 -0.00391 0.02055
Pb6 -0.01504 -0.00775 0.01954
Pb7 0.01943 -0.00584 -0.02152

Mo4 moved by 0.00450 -0.00458 -0.01356; energy -448.146434
O1 0.01050 -0.02478 -0.03173
O2 0.00568 -0.00767 0.00757
O3 0.00758 -0.00065 0.00382
O4 0.01896 -0.01381 -0.01966
O5 0.00321 0.00105 0.00287
O6 -0.00021 0.00182 -0.00407
O7 0.00022 0.00622 0.00907
O8 -0.00219 0.00401 0.00376
O9 0.00304 0.00397 -0.00326
O10 0.02220 -0.00760 -0.09303
O11 -0.00050 -0.00072 0.02171
O12 0.00066 -0.00015 0.00701
O13 -0.00194 0.00424 0.00361
O14 0.00169 0.00519 0.00315
O15 0.00105 -0.00148 -0.00354
O16 0.00137 -0.00011 0.00126
O17 0.01238 -0.01696 -0.02302
O18 0.00795 0.00099 0.00683
O19 0.00183 -0.00614 0.00340
O20 0.00963 -0.01573 -0.03429
O21 -0.00105 0.00028 0.00437
O22 0.00236 0.00031 0.01715
O23 0.01081 -0.00779 -0.06054
O24 0.00432 0.00422 -0.00592
O25 -0.00175 -0.00511 0.00216
O26 -0.00237 0.00194 -0.00686
O27 -0.00866 -0.00077 0.00790
O28 -0.00245 0.00097 0.00329
O29 -0.00057 -0.00025 0.00268
O30 -0.00596 0.00047 0.01115
O31 -0.00206 -0.00152 -0.00676
O32 -0.00075 -0.00217 0.00216
O33 -0.00485 -0.00075 -0.00658
O34 -0.00680 0.00053 0.00066
O35 -0.00346 0.00006 0.00115
O36 -0.00647 -0.00127 -0.00592
Mn1 -0.01397 -0.00937 -0.00094
Sr1 0.01419 0.02109 -0.00075
Sr2 0.00193 -0.00382 -0.00657
Mo1 -0.00137 0.00060 -0.00492
Mo2 -0.00670 -0.03096 0.01122
Mo3 -0.00243 0.00235 -0.07458
Mo4 -0.10478 0.12065 0.33916
Mo5 -0.00131 -0.00042 -0.00365
Mo6 0.00340 0.00023 -0.00530
Mo7 -0.00848 -0.00296 -0.06434
Mo8 0.00029 -0.00063 -0.00930
Mo9 0.00847 -0.00285 0.02056
Mo10 0.00302 0.00137 -0.00244
Mo11 0.00279 0.00041 0.00829
Mo12 0.00253 -0.00209 -0.01355
Eu1 0.02328 -0.02453 -0.00923
Eu2 0.00127 0.00352 -0.00699
Pb1 -0.01673 -0.01362 0.00136
Pb2 -0.00440 0.01048 0.01532
Pb3 -0.00290 -0.00418 -0.00683
Pb4 -0.00321 0.00391 -0.00689
Pb5 -0.01235 0.01102 0.00980
Pb6 0.01804 0.02805 -0.00109
Pb7 0.02599 -0.02914 -0.00998

Mo4 moved by -0.00450 0.00458 0.01356; energy -448.146494
O1 -0.01055 0.02519 0.03186
O2 -0.00430 0.00874 -0.00808
O3 -0.00897 0.00347 -0.00625
O4 -0.02004 0.01161 0.02037
O5 -0.00140 -0.00001 -0.00234
O6 0.00139 -0.00304 0.00598
O7 -0.00019 -0.00810 -0.01050
O8 0.00093 -0.00397 -0.00451
O9 -0.00199 -0.00409 0.00328
O10 -0.02079 0.00860 0.07918
O11 -0.00002 0.00224 -0.02304
O12 0.00047 0.00037 -0.00783
O13 0.00208 -0.00363 -0.00417
O14 -0.00240 -0.00580 -0.00368
O15 -0.00145 -0.00250 0.00463
O16 -0.00215 -0.00160 -0.00273
O17 -0.01129 0.01276 0.02421
O18 -0.00975 -0.00132 -0.00482
O19 0.00048 0.00559 -0.00470
O20 -0.01060 0.01467 0.03417
O21 0.00157 -0.00010 -0.00807
O22 -0.00242 -0.00015 -0.01754
O23 -0.01218 0.00844 0.07159
O24 -0.00538 -0.00344 0.00536
O25 0.00102 0.00348 -0.00309
O26 0.00294 -0.00093 0.00552
O27 0.00770 0.00137 -0.00667
O28 0.00335 -0.00085 -0.00308
O29 0.00273 0.00017 -0.00284
O30 0.00362 -0.00029 -0.01137
O31 0.00300 0.00059 0.00740
O32 0.00121 0.00352 -0.00262
O33 0.00541 0.00079 0.00783
O34 0.00807 -0.00121 -0.00124
O35 0.00464 -0.00036 -0.00142
O36 0.00761 -0.00022 0.00374
Mn1 0.01434 0.01161 -0.00096
Sr1 -0.01417 -0.02183 0.00319
Sr2 -0.00192 0.00289 0.00772
Mo1 0.00000 0.00211 0.00676
Mo2 0.00361 0.03590 -0.01171
Mo3 0.00401 -0.00633 0.07628
Mo4 0.10380 -0.11514 -0.33569
Mo5 0.00187 0.00017 0.00235
Mo6 -0.00324 -0.00069 0.00801
Mo7 0.01038 -0.00079 0.06621
Mo8 -0.00308 0.00258 0.01075
Mo9 -0.01204 0.00339 -0.01934
Mo10 -0.00054 -0.00104 0.00224
Mo11 0.00038 0.00374 -0.01037
Mo12 -0.00537 -0.00027 0.01514
Eu1 -0.02348 0.02376 0.00986
Eu2 -0.00138 -0.00339 0.00670
Pb1 0.01657 0.01176 -0.00181
Pb2 0.00517 -0.00981 -0.01443
Pb3 0.00196 0.00441 0.00746
Pb4 0.00397 -0.00439 0.00699
Pb5 0.01098 -0.01235 -0.00914
Pb6 -0.01801 -0.02572 0.00092
Pb7 -0.02621 0.02943 0.00829

Mo5 moved by -0.01500 -0.00001 0.00000; energy -448.146797
O1 -0.00254 0.00064 0.00230
O2 0.00323 -0.00022 0.00150
O3 -0.00113 0.00169 0.00102
O4 -0.00158 -0.00353 -0.00663
O5 -0.05207 -0.00030 0.00215
O6 0.00134 0.00023 -0.00163
O7 0.00173 -0.00123 -0.00185
O8 0.00970 -0.00037 0.00065
O9 0.00012 -0.00049 0.00361
O10 -0.00034 0.00005 -0.00207
O11 0.01522 0.00029 0.00002
O12 0.00504 0.00056 0.00042
O13 -0.00170 0.00029 -0.00107
O14 -0.01749 -0.00105 -0.00228
O15 0.00018 -0.00172 0.00080
O16 0.00030 -0.00165 0.00057
O17 -0.00094 -0.00297 0.00121
O18 -0.00170 0.00041 -0.00092
O19 -0.01544 0.00969 -0.00163
O20 -0.00446 -0.00297 -0.00244
O21 -0.02826 0.00241 -0.01130
O22 -0.00311 0.00013 -0.00106
O23 -0.00414 0.00049 0.00086
O24 -0.02881 0.00097 -0.00916
O25 0.01009 -0.00273 0.00055
O26 0.00418 0.00054 -0.00316
O27 -0.00136 0.00130 -0.00270
O28 -0.04646 -0.00206 0.01159
O29 0.00170 -0.00161 -0.00345
O30 -0.00114 0.00065 0.00164
O31 0.00358 -0.00016 0.00212
O32 -0.00214 0.00137 0.00202
O33 0.00547 0.00003 0.00179
O34 0.01349 -0.00038 0.00248
O35 0.00065 0.00007 -0.00028
O36 -0.00025 0.00041 0.00142
Mn1 0.00011 0.00098 -0.00093
Sr1 0.00016 -0.00097 0.00251
Sr2 -0.00376 -0.01763 0.01795
Mo1 -0.00501 0.00103 -0.00070
Mo2 0.00030 0.00503 -0.00426
Mo3 -0.00202 -0.00081 0.00241
Mo4 0.00647 0.00236 0.00151
Mo5 0.32733 -0.01205 0.01301
Mo6 0.00467 -0.00180 -0.00102
Mo7 0.00976 0.00326 -0.00048
Mo8 0.00124 -0.00047 0.00110
Mo9 -0.00663 -0.00193 -0.00047
Mo10 -0.00545 0.00074 -0.00032
Mo11 -0.00196 0.00283 -0.00143
Mo12 -0.14462 0.00046 -0.00882
Eu1 0.00012 0.00047 0.00208
Eu2 -0.00612 0.01869 0.01839
Pb1 -0.00479 0.01783 0.02070
Pb2 -0.00212 -0.01664 0.02372
Pb3 -0.00807 0.01526 -0.01627
Pb4 -0.00558 -0.01676 -0.01813
Pb5 -0.00117 -0.00049 -0.00085
Pb6 -0.00797 0.01797 -0.01773
Pb7 -0.00586 -0.01623 -0.01914

Mo5 moved by 0.01500 0.00001 0.00000; energy -448.146797
O1 0.00248 -0.00147 -0.00214
O2 -0.00181 0.00102 -0.00199
O3 -0.00020 0.00115 -0.00340
O4 0.00214 0.00161 0.00781
O5 0.06812 0.00227 -0.00282
O6 -0.00032 -0.00143 0.00348
O7 -0.00174 -0.00025 0.00038
O8 -0.01097 0.00035 -0.00130
O9 0.00089 0.00034 -0.00372
O10 0.00016 0.00046 0.00001
O11 -0.01582 0.00126 -0.00059
O12 -0.00391 -0.00037 -0.00109
O13 0.00183 0.00029 0.00047
O14 0.01675 0.00265 0.00185
O15 -0.00050 -0.00227 0.00034
O16 -0.00104 -0.00011 -0.00201
O17 0.00035 -0.00121 -0.00039
O18 -0.00014 -0.00067 0.00285
O19 0.01790 -0.01225 0.00042
O20 0.00340 0.00273 0.00212
O21 0.02834 -0.00229 0.00681
O22 0.00310 0.00000 0.00065
O23 0.00352 0.00004 0.00042
O24 0.02796 -0.00017 0.00933
O25 -0.01075 0.00114 -0.00146
O26 -0.00360 0.00061 0.00184
O27 0.00037 -0.00071 0.00379
O28 0.03476 0.00163 -0.00983
O29 0.00042 0.00152 0.00323
O30 -0.00115 -0.00049 -0.00170
O31 -0.00267 -0.00091 -0.00158
O32 0.00261 0.00000 -0.00248
O33 -0.00506 -0.00004 -0.00073
O34 -0.01219 -0.00026 -0.00368
O35 0.00060 -0.00039 0.00002
O36 0.00156 -0.00188 -0.00338
Mn1 0.00047 0.00139 -0.00105
Sr1 -0.00036 -0.00010 -0.00017
Sr2 0.00376 0.01633 -0.01655
Mo1 0.00362 0.00166 0.00255
Mo2 -0.00327 -0.00005 0.00363
Mo3 0.00331 -0.00343 -0.00042
Mo4 -0.00650 0.00413 0.00013
Mo5 -0.32856 0.01134 -0.01462
Mo6 -0.00452 0.00138 0.00376
Mo7 -0.00779 -0.00703 0.00131
Mo8 -0.00405 0.00245 0.00043
Mo9 0.00322 0.00239 0.00179
Mo10 0.00794 -0.00035 0.00012
Mo11 0.00522 0.00130 -0.00042
Mo12 0.14180 -0.00287 0.01008
Eu1 -0.00078 -0.00067 -0.00121
Eu2 0.00598 -0.01821 -0.01843
Pb1 0.00437 -0.02026 -0.02123
Pb2 0.00286 0.01749 -0.02282
Pb3 0.00708 -0.01522 0.01695
Pb4 0.00632 0.01654 0.01839
Pb5 -0.00015 -0.00075 0.00126
Pb6 0.00832 -0.01508 0.01773
Pb7 0.00626 0.01566 0.01719

Mo5 moved by 0.00001 0.01500 0.00000; energy -448.146304
O1 0.00108 0.00160 -0.00076
O2 -0.00130 0.00132 -0.00465
O3 -0.00092 -0.01007 -0.00197
O4 -0.00139 -0.00566 -0.00186
O5 0.00355 0.02399 -0.00062
O6 0.00018 0.00426 -0.00192
O7 0.00017 0.00040 0.00231
O8 0.00108 -0.00061 0.00005
O9 0.00083 0.00091 -0.00002
O10 -0.00054 0.00073 -0.00098
O11 -0.00029 0.00522 -0.00078
O12 0.00122 -0.00562 -0.00033
O13 0.00036 -0.00027 0.00128
O14 0.00163 0.08450 -0.00517
O15 0.00022 0.00042 0.00218
O16 -0.00002 -0.00334 0.00137
O17 -0.00100 -0.00451 0.00239
O18 -0.00227 0.00275 0.00271
O19 -0.00418 0.08926 0.00381
O20 0.00013 0.00060 0.00098
O21 -0.00250 0.02565 -0.00050
O22 -0.00060 -0.00922 0.00047
O23 -0.00076 -0.00823 0.00059
O24 -0.00119 0.03282 0.00127
O25 0.00185 -0.00199 -0.00019
O26 -0.00174 -0.00088 0.00480
O27 -0.00052 0.00206 -0.00097
O28 0.00046 0.02446 -0.00108
O29 0.00118 -0.00264 -0.00153
O30 -0.00213 -0.01408 -0.00069
O31 -0.00128 -0.00194 -0.00470
O32 0.00116 0.00014 -0.00144
O33 0.00150 -0.00694 0.00017
O34 0.00077 0.00517 -0.00078
O35 0.00103 -0.00007 0.00009
O36 -0.00013 -0.00344 -0.00165
Mn1 0.00035 0.00106 -0.00276
Sr1 0.00045 -0.00051 0.00252
Sr2 0.01633 0.00569 -0.01731
Mo1 -0.00282 0.00526 0.00100
Mo2 -0.00044 -0.00223 -0.00141
Mo3 -0.00031 -0.00770 0.00068
Mo4 0.00264 0.00572 0.00120
Mo5 0.01252 -0.39340 -0.00039
Mo6 0.00415 0.00514 0.00380
Mo7 0.00242 0.10504 0.00296
Mo8 -0.00030 0.00512 0.00011
Mo9 -0.00295 0.00874 0.00065
Mo10 0.00065 0.00846 0.00011
Mo11 -0.00103 -0.00300 -0.00064
Mo12 0.00392 -0.01142 0.00146
Eu1 -0.00061 -0.00036 -0.00035
Eu2 -0.01799 0.00647 0.02048
Pb1 -0.01655 0.00383 0.02502
Pb2 0.01555 0.00607 -0.01975
Pb3 -0.02359 0.00592 -0.02508
Pb4 0.01881 0.00661 0.02021
Pb5 -0.00134 -0.00029 0.00204
Pb6 -0.02268 0.00719 -0.02573
Pb7 0.01716 0.00581 0.01926

Mo5 moved by -0.00001 -0.01500 0.00000; energy -448.146303
O1 -0.00113 -0.00239 0.00093
O2 0.00272 -0.00054 0.00412
O3 -0.00051 0.01286 -0.00035
O4 0.00194 0.00373 0.00292
O5 -0.00336 -0.02280 0.00124
O6 0.00093 -0.00550 0.00378
O7 -0.00021 -0.00187 -0.00380
O8 -0.00236 0.00044 -0.00075
O9 0.00019 -0.00106 -0.00012
O10 0.00036 -0.00022 -0.00112
O11 -0.00014 -0.00363 -0.00034
O12 -0.00010 0.00585 -0.00034
O13 -0.00021 0.00086 -0.00189
O14 -0.00159 -0.10156 0.00544
O15 -0.00058 -0.00439 -0.00103
O16 -0.00073 0.00159 -0.00282
O17 0.00041 0.00030 -0.00155
O18 0.00047 -0.00303 -0.00080
O19 0.00490 -0.07425 -0.00499
O20 -0.00128 -0.00088 -0.00134
O21 0.00281 -0.02577 -0.00379
O22 0.00055 0.00934 -0.00075
O23 0.00014 0.00878 0.00057
O24 0.00017 -0.03190 -0.00115
O25 -0.00255 0.00054 -0.00071
O26 0.00237 0.00198 -0.00614
O27 -0.00047 -0.00146 0.00213
O28 0.00242 -0.02434 0.00134
O29 0.00093 0.00256 0.00137
O30 -0.00005 0.01432 0.00065
O31 0.00221 0.00090 0.00528
O32 -0.00070 0.00123 0.00100
O33 -0.00105 0.00692 0.00090
O34 0.00041 -0.00584 0.00011
O35 0.00024 -0.00025 -0.00031
O36 0.00146 0.00195 -0.00030
Mn1 0.00024 0.00132 0.00077
Sr1 -0.00064 -0.00057 -0.00018
Sr2 -0.01661 -0.00663 0.01866
Mo1 0.00148 -0.00258 0.00085
Mo2 -0.00255 0.00724 0.00088
Mo3 0.00159 0.00345 0.00138
Mo4 -0.00258 0.00078 0.00048
Mo5 -0.01112 0.39418 -0.00206
Mo6 -0.00406 -0.00548 -0.00135
Mo7 -0.00068 -0.10879 -0.00203
Mo8 -0.00252 -0.00314 0.00141
Mo9 -0.00051 -0.00831 0.00070
Mo10 0.00181 -0.00806 -0.00032
Mo11 0.00420 0.00713 -0.00139
Mo12 -0.00678 0.00892 -0.00006
Eu1 -0.00006 0.00016 0.00123
Eu2 0.01760 -0.00632 -0.02049
Pb1 0.01634 -0.00587 -0.02554
Pb2 -0.01466 -0.00562 0.02096
Pb3 0.02302 -0.00568 0.02593
Pb4 -0.01778 -0.00712 -0.02004
Pb5 0.00002 -0.00095 -0.00163
Pb6 0.02266 -0.00448 0.02558
Pb7 -0.01700 -0.00611 -0.02116

Mo5 moved by 0.00450 -0.00458 -0.01356; energy -448.146289
O1 0.00256 0.00612 0.00627
O2 0.00077 0.00115 0.00327
O3 -0.00004 0.00472 -0.00589
O4 0.00102 0.00157 0.00605
O5 0.01972 -0.00559 -0.03740
O6 -0.00467 -0.00123 0.00511
O7 -0.00075 -0.00235 0.00082
O8 -0.00446 -0.00029 -0.00544
O9 0.00016 0.00001 0.01404
O10 -0.00025 0.00001 0.00439
O11 -0.00167 -0.00044 -0.00211
O12 0.00463 0.00201 0.00322
O13 -0.00009 -0.00673 0.00426
O14 0.00254 -0.02681 -0.03245
O15 0.00299 -0.00325 0.00230
O16 0.00153 -0.00113 0.00051
O17 0.00106 -0.00175 0.00216
O18 0.00474 -0.00273 0.00768
O19 0.00532 -0.03120 -0.03674
O20 -0.00168 -0.00607 0.00527
O21 0.00371 -0.01093 -0.05909
O22 -0.00061 0.00325 -0.00337
O23 -0.00062 0.00321 -0.00245
O24 0.00140 -0.00876 -0.08303
O25 -0.00371 0.00078 -0.00540
O26 -0.00124 -0.00088 0.00168
O27 -0.00758 0.00046 0.00857
O28 0.01703 -0.00594 -0.03946
O29 -0.00121 0.00216 0.00436
O30 -0.00142 0.00413 -0.00347
O31 0.00032 0.00149 0.00425
O32 0.00247 0.00680 0.00454
O33 0.00276 0.00160 0.00343
O34 -0.00037 -0.00219 -0.00689
O35 0.00065 -0.00028 0.00528
O36 0.00064 -0.00074 0.01274
Mn1 -0.00091 0.00351 -0.00496
Sr1 0.00152 -0.00282 -0.00346
Sr2 0.00823 0.01560 -0.00384
Mo1 -0.00047 0.00050 -0.00926
Mo2 0.00000 0.00297 -0.04400
Mo3 0.00268 -0.00051 -0.00554
Mo4 -0.00349 0.00301 -0.00283
Mo5 -0.08865 0.12223 0.36766
Mo6 0.00251 0.00096 -0.05437
Mo7 -0.00243 -0.03449 0.00295
Mo8 -0.00287 0.00175 -0.00261
Mo9 -0.00061 -0.00127 -0.01061
Mo10 0.00361 -0.00241 0.00620
Mo11 0.00399 0.00321 -0.00355
Mo12 0.04167 0.00146 0.01698
Eu1 0.00182 0.00140 -0.00388
Eu2 0.01956 -0.02220 -0.01549
Pb1 0.01882 -0.02378 -0.01822
Pb2 0.00992 0.01678 -0.00543
Pb3 -0.00876 0.01316 0.01004
Pb4 -0.02104 -0.01543 -0.00369
Pb5 -0.00317 -0.00263 -0.00704
Pb6 -0.00713 0.01357 0.01153
Pb7 -0.02047 -0.01477 -0.00363

Mo5 moved by -0.00450 0.00458 0.01356; energy -448.146265
O1 -0.00260 -0.00699 -0.00606
O2 0.00064 -0.00034 -0.00380
O3 -0.00129 -0.00188 0.00353
O4 -0.00048 -0.00351 -0.00492
O5 -0.01704 0.00689 0.03831
O6 0.00568 0.00002 -0.00318
O7 0.00071 0.00087 -0.00231
O8 0.00316 0.00026 0.00477
O9 0.00089 -0.00018 -0.01423
O10 0.00008 0.00050 -0.00649
O11 0.00119 0.00199 0.00125
O12 -0.00355 -0.00182 -0.00387
O13 0.00024 0.00740 -0.00491
O14 -0.00344 0.02615 0.03255
O15 -0.00335 -0.00073 -0.00120
O16 -0.00228 -0.00061 -0.00197
O17 -0.00163 -0.00244 -0.00133
O18 -0.00648 0.00245 -0.00576
O19 -0.00314 0.03114 0.03516
O20 0.00059 0.00588 -0.00559
O21 -0.00160 0.01085 0.06351
O22 0.00062 -0.00317 0.00298
O23 0.00001 -0.00261 0.00374
O24 -0.00408 0.01010 0.07372
O25 0.00301 -0.00237 0.00449
O26 0.00185 0.00198 -0.00301
O27 0.00656 0.00015 -0.00759
O28 -0.01705 0.00599 0.03937
O29 0.00334 -0.00224 -0.00455
O30 -0.00089 -0.00395 0.00340
O31 0.00061 -0.00251 -0.00367
O32 -0.00201 -0.00550 -0.00503
O33 -0.00229 -0.00160 -0.00232
O34 0.00155 0.00155 0.00597
O35 0.00061 -0.00004 -0.00552
O36 0.00066 -0.00070 -0.01475
Mn1 0.00150 -0.00113 0.00299
Sr1 -0.00171 0.00175 0.00581
Sr2 -0.00832 -0.01676 0.00491
Mo1 -0.00087 0.00219 0.01120
Mo2 -0.00334 0.00211 0.04333
Mo3 -0.00145 -0.00377 0.00759
Mo4 0.00350 0.00347 0.00448
Mo5 0.08983 -0.12349 -0.36888
Mo6 -0.00217 -0.00150 0.05756
Mo7 0.00422 0.03078 -0.00210
Mo8 0.00004 0.00024 0.00414
Mo9 -0.00287 0.00170 0.01186
Mo10 -0.00109 0.00280 -0.00641
Mo11 -0.00074 0.00095 0.00160
Mo12 -0.04456 -0.00387 -0.01560
Eu1 -0.00248 -0.00159 0.00477
Eu2 -0.02011 0.02282 0.01537
Pb1 -0.01890 0.02130 0.01777
Pb2 -0.00907 -0.01603 0.00670
Pb3 0.00793 -0.01309 -0.00955
Pb4 0.02208 0.01519 0.00375
Pb5 0.00185 0.00140 0.00748
Pb6 0.00733 -0.01072 -0.01137
Pb7 0.02058 0.01422 0.00184

Mo6 moved by -0.01500 -0.00001 0.00000; energy -448.146573
O1 0.00225 -0.00082 0.00150
O2 0.01229 -0.00006 -0.00113
O3 -0.00038 0.00117 -0.00248
O4 0.00230 -0.00078 -0.00125
O5 0.00250 0.00083 0.00004
O6 0.00046 -0.00117 -0.00055
O7 0.01390 0.00392 -0.00224
O8 0.00257 -0.00036 -0.00212
O9 0.00448 -0.00036 -0.00079
O10 0.01438 0.00264 -0.00481
O11 0.01098 0.00230 0.00252
O12 0.00615 -0.00138 0.00031
O13 -0.03434 -0.00128 -0.00062
O14 -0.00317 -0.00130 -0.00259
O15 -0.00147 -0.00248 0.00374
O16 0.00088 -0.00873 -0.00380
O17 0.00095 0.00091 0.00925
O18 -0.04600 0.01882 -0.00887
O19 -0.00147 0.00159 -0.00004
O20 0.00113 0.00011 -0.00106
O21 -0.01793 -0.00140 0.01837
O22 -0.00418 0.00001 0.00083
O23 0.00021 0.00021 0.00020
O24 -0.00108 0.00109 -0.00404
O25 0.00223 -0.00101 0.00069
O26 -0.00086 0.00162 -0.00224
O27 -0.09762 0.03000 -0.01172
O28 -0.00062 0.00041 0.00443
O29 0.00247 -0.00655 -0.00082
O30 -0.00166 -0.00108 0.00330
O31 -0.00180 -0.00299 0.00006
O32 -0.03170 -0.00259 0.00182
O33 -0.00077 -0.00075 -0.00501
O34 0.00063 -0.00030 -0.00015
O35 -0.00248 0.00124 -0.00012
O36 -0.01764 -0.00479 0.00645
Mn1 -0.00202 0.02199 -0.02219
Sr1 -0.00716 0.02083 0.02113
Sr2 -0.00486 -0.01759 -0.01678
Mo1 -0.01069 0.00256 -0.00013
Mo2 -0.00461 0.00169 0.00136
Mo3 -0.11163 -0.02975 0.00631
Mo4 -0.00831 0.00272 0.00198
Mo5 0.00472 -0.00419 0.00489
Mo6 0.35855 -0.00626 -0.01196
Mo7 0.00520 -0.00041 0.00078
Mo8 0.00222 -0.01017 -0.00096
Mo9 0.00399 0.00165 0.00959
Mo10 -0.00312 0.00230 0.00183
Mo11 0.00558 0.00275 -0.00137
Mo12 -0.00591 -0.00221 -0.00181
Eu1 -0.00872 -0.01789 0.01635
Eu2 -0.00224 0.01942 -0.02329
Pb1 -0.00083 -0.00035 0.00182
Pb2 -0.00043 -0.00025 0.00199
Pb3 -0.01020 0.02281 0.02282
Pb4 -0.00993 -0.01628 0.01243
Pb5 -0.00749 -0.02134 -0.01931
Pb6 0.00101 0.00076 -0.00134
Pb7 0.00124 0.00047 -0.00123

Mo6 moved by 0.01500 0.00001 0.00000; energy -448.146602
O1 -0.00232 -0.00001 -0.00140
O2 -0.01084 0.00080 0.00066
O3 -0.00096 0.00165 0.00014
O4 -0.00177 -0.00114 0.00232
O5 -0.00057 0.00030 0.00056
O6 0.00062 -0.00006 0.00238
O7 -0.01389 -0.00532 0.00076
O8 -0.00383 0.00042 0.00144
O9 -0.00347 0.00021 0.00073
O10 -0.01453 -0.00212 0.00261
O11 -0.01137 -0.00075 -0.00355
O12 -0.00494 0.00158 -0.00092
O13 0.03468 0.00209 0.00013
O14 0.00246 0.00062 0.00208
O15 0.00113 -0.00149 -0.00264
O16 -0.00158 0.00708 0.00241
O17 -0.00157 -0.00512 -0.00853
O18 0.05478 -0.02171 0.01300
O19 0.00372 -0.00209 -0.00131
O20 -0.00225 -0.00034 0.00069
O21 0.01791 0.00144 -0.02059
O22 0.00415 0.00015 -0.00125
O23 -0.00083 0.00032 0.00100
O24 0.00009 -0.00032 0.00328
O25 -0.00293 -0.00067 -0.00162
O26 0.00151 -0.00043 0.00089
O27 0.08167 -0.02601 0.01068
O28 0.00142 -0.00026 -0.00421
O29 -0.00040 0.00641 0.00068
O30 -0.00062 0.00126 -0.00337
O31 0.00270 0.00186 0.00044
O32 0.03182 0.00399 -0.00220
O33 0.00108 0.00076 0.00608
O34 0.00052 -0.00034 -0.00052
O35 0.00373 -0.00157 0.00000
O36 0.01870 0.00344 -0.01017
Mn1 0.00260 -0.01999 0.02058
Sr1 0.00696 -0.02163 -0.01848
Sr2 0.00495 0.01640 0.01762
Mo1 0.00933 0.00010 0.00187
Mo2 0.00157 0.00331 -0.00176
Mo3 0.11292 0.02551 -0.00418
Mo4 0.00841 0.00378 -0.00018
Mo5 -0.00446 0.00404 -0.00612
Mo6 -0.35309 0.00490 0.01443
Mo7 -0.00340 -0.00333 0.00017
Mo8 -0.00502 0.01214 0.00241
Mo9 -0.00699 -0.00127 -0.00809
Mo10 0.00558 -0.00190 -0.00202
Mo11 -0.00243 0.00140 -0.00065
Mo12 0.00308 -0.00019 0.00316
Eu1 0.00812 0.01751 -0.01526
Eu2 0.00220 -0.01904 0.02265
Pb1 0.00038 -0.00178 -0.00208
Pb2 0.00113 0.00080 -0.00069
Pb3 0.00905 -0.02274 -0.02261
Pb4 0.01045 0.01584 -0.01252
Pb5 0.00606 0.02038 0.01994
Pb6 -0.00061 0.00194 0.00154
Pb7 -0.00081 -0.00083 -0.00048

Mo6 moved by 0.00001 0.01500 0.00000; energy -448.146374
O1 -0.00289 -0.00135 -0.00451
O2 -0.00166 0.00111 0.00022
O3 -0.00048 -0.00017 -0.00066
O4 0.00056 -0.00011 0.00014
O5 0.00090 0.00173 0.00063
O6 0.00004 -0.00149 0.00086
O7 -0.00260 0.00137 -0.00076
O8 0.00023 -0.00050 -0.00290
O9 0.00050 -0.00253 0.00054
O10 0.00184 0.00326 -0.00159
O11 0.00124 0.00409 -0.00040
O12 0.00058 -0.00294 -0.00104
O13 0.01170 0.05855 0.00367
O14 -0.00057 0.00073 -0.00121
O15 0.00011 -0.00314 0.00149
O16 0.00356 -0.00784 -0.00146
O17 -0.00013 -0.00052 0.00202
O18 0.00224 0.04103 -0.00792
O19 0.00107 -0.00026 0.00012
O20 -0.00198 -0.00057 0.00192
O21 0.00385 0.03048 -0.00014
O22 0.00180 -0.01193 -0.00137
O23 -0.00016 0.00058 -0.00004
O24 -0.00088 -0.00136 0.00033
O25 -0.00061 -0.00151 0.00181
O26 0.00172 0.00208 0.00061
O27 -0.00656 0.04185 -0.00364
O28 0.00054 0.00181 0.00032
O29 0.00160 -0.00834 -0.00004
O30 -0.00134 -0.00169 -0.00048
O31 0.00037 0.00013 -0.00095
O32 -0.00133 0.05744 -0.00426
O33 0.00025 0.00234 -0.00034
O34 0.00052 -0.00009 0.00037
O35 0.00112 -0.01299 0.00163
O36 0.00520 0.03842 0.00250
Mn1 -0.01015 0.00826 -0.01403
Sr1 -0.01378 0.00946 0.01610
Sr2 0.01401 0.00333 0.01591
Mo1 -0.00165 0.00663 0.00126
Mo2 -0.00116 0.00624 -0.00068
Mo3 -0.02674 -0.01215 0.00717
Mo4 -0.00046 0.00043 0.00112
Mo5 0.00189 0.00522 -0.00311
Mo6 0.00562 -0.38379 -0.00169
Mo7 0.00051 -0.00082 0.00141
Mo8 -0.01320 0.10389 0.00015
Mo9 -0.00211 -0.00824 0.00033
Mo10 0.00157 0.00414 0.00020
Mo11 0.00205 0.00234 -0.00191
Mo12 -0.00092 -0.00350 0.00032
Eu1 0.01429 0.00386 -0.01611
Eu2 -0.01070 0.00819 -0.01406
Pb1 -0.00025 -0.00078 0.00088
Pb2 0.00055 0.00043 -0.00061
Pb3 -0.01848 0.00940 0.01991
Pb4 0.01834 0.00585 -0.02066
Pb5 0.01991 0.00347 0.02289
Pb6 0.00084 0.00093 -0.00061
Pb7 -0.00032 -0.00053 0.00025

Mo6 moved by -0.00001 -0.01500 0.00000; energy -448.146373
O1 0.00278 0.00054 0.00454
O2 0.00302 -0.00034 -0.00071
O3 -0.00086 0.00298 -0.00166
O4 -0.00005 -0.00181 0.00099
O5 0.00098 -0.00061 -0.00006
O6 0.00102 0.00026 0.00098
O7 0.00266 -0.00287 -0.00074
O8 -0.00151 0.00057 0.00228
O9 0.00053 0.00238 -0.00061
O10 -0.00205 -0.00275 -0.00050
O11 -0.00170 -0.00254 -0.00074
O12 0.00057 0.00314 0.00040
O13 -0.01327 -0.06978 -0.00480
O14 -0.00014 -0.00138 0.00075
O15 -0.00043 -0.00086 -0.00038
O16 -0.00426 0.00628 0.00004
O17 -0.00044 -0.00365 -0.00118
O18 -0.00435 -0.04122 0.00985
O19 0.00120 -0.00025 -0.00142
O20 0.00090 0.00031 -0.00233
O21 -0.00372 -0.03040 -0.00236
O22 -0.00187 0.01209 0.00085
O23 -0.00046 -0.00004 0.00132
O24 -0.00016 0.00213 -0.00110
O25 -0.00012 -0.00018 -0.00269
O26 -0.00117 -0.00108 -0.00200
O27 0.00608 -0.04184 0.00484
O28 0.00027 -0.00168 -0.00010
O29 0.00046 0.00816 -0.00012
O30 -0.00093 0.00190 0.00042
O31 0.00060 -0.00105 0.00144
O32 0.00312 -0.04551 0.00371
O33 0.00016 -0.00233 0.00163
O34 0.00063 -0.00056 -0.00100
O35 0.00014 0.01269 -0.00174
O36 -0.00382 -0.03980 -0.00622
Mn1 0.01089 -0.00587 0.01225
Sr1 0.01334 -0.01049 -0.01347
Sr2 -0.01420 -0.00432 -0.01514
Mo1 0.00028 -0.00396 0.00055
Mo2 -0.00189 -0.00122 0.00028
Mo3 0.02808 0.00812 -0.00502
Mo4 0.00048 0.00605 0.00056
Mo5 -0.00128 -0.00540 0.00214
Mo6 -0.00519 0.38486 0.00513
Mo7 0.00127 -0.00293 -0.00051
Mo8 0.01036 -0.10217 0.00128
Mo9 -0.00125 0.00864 0.00101
Mo10 0.00093 -0.00373 -0.00049
Mo11 0.00111 0.00181 -0.00011
Mo12 -0.00188 0.00111 0.00106
Eu1 -0.01513 -0.00402 0.01725
Eu2 0.01044 -0.00804 0.01350
Pb1 -0.00016 -0.00138 -0.00121
Pb2 0.00019 0.00013 0.00185
Pb3 0.01782 -0.00918 -0.01965
Pb4 -0.01731 -0.00629 0.02036
Pb5 -0.02094 -0.00467 -0.02201
Pb6 -0.00050 0.00182 0.00074
Pb7 0.00069 0.00017 -0.00200

Mo6 moved by 0.00450 -0.00458 -0.01356; energy -448.146046
O1 0.00035 0.00246 0.00475
O2 -0.00080 0.00130 -0.00848
O3 -0.00118 0.00167 0.00262
O4 -0.00638 0.00051 0.01027
O5 -0.00562 -0.00106 0.00751
O6 -0.00032 -0.00049 0.00422
O7 -0.00242 -0.00331 -0.00631
O8 -0.00234 0.00202 0.00482
O9 -0.00384 0.00124 -0.00001
O10 -0.00828 -0.00101 -0.00577
O11 -0.00609 -0.00071 -0.00762
O12 -0.00999 0.00138 -0.00341
O13 0.00562 -0.02714 -0.03766
O14 -0.00058 0.00794 0.00815
O15 0.00105 -0.00191 0.00223
O16 -0.00138 0.00293 -0.00554
O17 0.00730 -0.00396 0.00528
O18 0.00458 -0.01237 -0.01421
O19 0.00349 -0.00797 0.00710
O20 -0.00087 -0.00260 0.00283
O21 0.01147 -0.00374 -0.13282
O22 0.00352 0.00353 -0.00590
O23 -0.00057 -0.00006 0.01004
O24 0.00108 0.00126 0.01952
O25 -0.00127 -0.00247 0.00249
O26 -0.00206 -0.00845 0.00987
O27 0.02683 -0.01657 -0.01560
O28 0.00781 0.00008 0.00653
O29 -0.00087 0.00375 -0.00446
O30 -0.00006 0.00074 0.00234
O31 0.00486 0.00785 0.00909
O32 0.01242 -0.00915 -0.03677
O33 0.00136 -0.00022 0.02606
O34 0.00025 -0.00019 0.00903
O35 0.00284 0.00318 -0.00481
O36 0.01670 -0.01516 -0.07735
Mn1 -0.00739 0.00756 0.00636
Sr1 0.02301 -0.02978 -0.01012
Sr2 -0.01557 -0.01157 -0.00082
Mo1 0.00354 -0.00028 0.01389
Mo2 0.00035 0.00140 -0.01023
Mo3 0.03008 0.00572 0.01442
Mo4 0.00148 0.00387 -0.00644
Mo5 -0.00373 -0.00288 -0.05765
Mo6 -0.12007 0.12137 0.39172
Mo7 -0.00075 -0.00245 -0.00622
Mo8 -0.00012 -0.02571 0.01448
Mo9 -0.00590 0.00122 -0.07720
Mo10 0.00396 -0.00151 -0.01144
Mo11 0.00110 0.00222 -0.00655
Mo12 -0.00103 -0.00017 -0.00532
Eu1 0.01490 0.02296 -0.00010
Eu2 -0.00908 0.00687 0.00721
Pb1 0.00193 -0.00545 -0.01086
Pb2 0.00348 0.00358 -0.00924
Pb3 0.03335 -0.03793 -0.01004
Pb4 0.02035 0.03077 0.00381
Pb5 -0.02329 -0.01529 -0.00164
Pb6 -0.00348 0.00625 -0.00716
Pb7 -0.00375 -0.00411 -0.00894

Mo6 moved by -0.00450 0.00458 0.01356; energy -448.146088
O1 -0.00040 -0.00327 -0.00466
O2 0.00222 -0.00048 0.00795
O3 -0.00017 0.00115 -0.00491
O4 0.00688 -0.00241 -0.00922
O5 0.00743 0.00216 -0.00688
O6 0.00137 -0.00075 -0.00238
O7 0.00236 0.00184 0.00483
O8 0.00106 -0.00193 -0.00544
O9 0.00492 -0.00139 -0.00006
O10 0.00824 0.00152 0.00363
O11 0.00558 0.00224 0.00650
O12 0.01105 -0.00115 0.00277
O13 -0.00576 0.02767 0.03757
O14 -0.00016 -0.00851 -0.00854
O15 -0.00137 -0.00207 -0.00110
O16 0.00065 -0.00463 0.00407
O17 -0.00785 -0.00025 -0.00452
O18 -0.00788 0.01228 0.01626
O19 -0.00120 0.00740 -0.00832
O20 -0.00023 0.00234 -0.00322
O21 -0.00933 0.00544 0.11460
O22 -0.00351 -0.00336 0.00558
O23 -0.00004 0.00060 -0.00871
O24 -0.00210 -0.00045 -0.02014
O25 0.00053 0.00075 -0.00337
O26 0.00259 0.00910 -0.01120
O27 -0.02640 0.01674 0.01662
O28 -0.00688 0.00006 -0.00627
O29 0.00296 -0.00384 0.00432
O30 -0.00218 -0.00055 -0.00240
O31 -0.00391 -0.00845 -0.00857
O32 -0.01198 0.01024 0.03599
O33 -0.00087 0.00023 -0.02463
O34 0.00090 -0.00046 -0.00955
O35 -0.00161 -0.00356 0.00445
O36 -0.01699 0.01384 0.08771
Mn1 0.00804 -0.00523 -0.00833
Sr1 -0.02372 0.02933 0.01271
Sr2 0.01539 0.01052 0.00196
Mo1 -0.00488 0.00297 -0.01205
Mo2 -0.00344 0.00360 0.00982
Mo3 -0.02880 -0.01025 -0.01271
Mo4 -0.00152 0.00261 0.00819
Mo5 0.00430 0.00254 0.05583
Mo6 0.12065 -0.12251 -0.38695
Mo7 0.00250 -0.00131 0.00702
Mo8 -0.00271 0.02776 -0.01292
Mo9 0.00226 -0.00085 0.07871
Mo10 -0.00144 0.00190 0.01108
Mo11 0.00212 0.00193 0.00459
Mo12 -0.00176 -0.00221 0.00662
Eu1 -0.01582 -0.02352 0.00112
Eu2 0.00890 -0.00665 -0.00751
Pb1 -0.00232 0.00328 0.01049
Pb2 -0.00268 -0.00300 0.01042
Pb3 -0.03372 0.03755 0.01048
Pb4 -0.01932 -0.03088 -0.00382
Pb5 0.02220 0.01407 0.00209
Pb6 0.00378 -0.00348 0.00724
Pb7 0.00406 0.00372 0.00713

Mo7 moved by -0.01500 -0.00001 0.00000; energy -448.146478
O1 -0.00239 -0.00182 0.00224
O2 0.00338 -0.00010 0.00192
O3 -0.06313 0.00106 0.00012
O4 -0.00314 -0.00184 -0.00118
O5 0.00004 -0.00080 0.00236
O6 0.00171 0.00119 -0.00582
O7 0.00201 -0.00070 -0.00181
O8 0.01508 -0.00072 0.00055
O9 0.00056 -0.00035 -0.00021
O10 -0.00088 0.00019 0.00059
O11 0.00433 0.00055 -0.00081
O12 0.01118 0.00058 0.00012
O13 -0.00198 0.00202 -0.00113
O14 -0.03483 -0.00279 -0.00002
O15 0.00105 -0.00091 0.00195
O16 0.00105 -0.00099 -0.00044
O17 -0.00015 -0.00166 0.00235
O18 -0.00125 0.00063 0.00238
O19 -0.03256 -0.00408 0.00079
O20 -0.00442 0.00168 -0.00225
O21 -0.00371 -0.00071 -0.00230
O22 -0.01955 -0.00071 -0.00899
O23 -0.02013 0.00022 -0.00224
O24 -0.00527 -0.00042 0.00003
O25 0.01485 0.00300 0.00065
O26 0.00388 0.00284 -0.00279
O27 -0.00170 0.00179 -0.00315
O28 -0.00179 -0.00166 0.00170
O29 0.00059 -0.00069 -0.00446
O30 -0.06824 0.00326 0.00694
O31 0.00354 -0.00097 0.00288
O32 -0.00141 0.00011 0.00204
O33 0.01005 0.00037 0.00333
O34 0.00630 -0.00111 0.00055
O35 0.00032 -0.00026 0.00315
O36 0.00039 -0.00029 -0.00031
Mn1 0.00007 0.00062 -0.00186
Sr1 0.00021 0.00034 0.00181
Sr2 -0.00370 0.01874 0.01973
Mo1 -0.00507 0.00084 0.00191
Mo2 0.00269 0.00456 -0.00104
Mo3 -0.00250 -0.00054 -0.00030
Mo4 0.00647 0.00238 -0.00723
Mo5 0.00908 -0.00174 -0.00091
Mo6 0.00440 0.00014 0.00083
Mo7 0.36937 0.00580 -0.00043
Mo8 0.00298 -0.00004 -0.00222
Mo9 -0.00359 -0.00251 -0.00080
Mo10 -0.14183 -0.00505 -0.00203
Mo11 -0.00543 0.00302 -0.00273
Mo12 -0.00540 -0.00097 0.00244
Eu1 0.00012 -0.00075 0.00168
Eu2 -0.00525 -0.02080 0.01954
Pb1 -0.00442 -0.02010 0.01951
Pb2 -0.00220 0.01814 0.02403
Pb3 -0.00783 -0.01654 -0.01392
Pb4 -0.00647 0.01791 -0.01772
Pb5 -0.00116 -0.00004 -0.00211
Pb6 -0.00793 -0.01782 -0.01692
Pb7 -0.00645 0.01846 -0.02002

Mo7 moved by 0.01500 0.00001 0.00000; energy -448.146500
O1 0.00232 0.00100 -0.00206
O2 -0.00196 0.00086 -0.00242
O3 0.07662 0.00092 -0.00395
O4 0.00373 -0.00006 0.00227
O5 0.00167 0.00189 -0.00185
O6 -0.00067 -0.00246 0.00777
O7 -0.00202 -0.00074 0.00033
O8 -0.01640 0.00137 -0.00120
O9 0.00047 0.00020 0.00024
O10 0.00071 0.00032 -0.00263
O11 -0.00472 0.00103 -0.00028
O12 -0.01002 -0.00036 -0.00073
O13 0.00212 -0.00142 0.00053
O14 0.03380 0.00096 -0.00045
O15 -0.00137 -0.00308 -0.00080
O16 -0.00170 -0.00076 -0.00102
O17 -0.00041 -0.00253 -0.00149
O18 -0.00059 -0.00089 -0.00046
O19 0.03504 0.00464 -0.00199
O20 0.00335 -0.00190 0.00195
O21 0.00420 0.00091 -0.00133
O22 0.01957 0.00083 0.00665
O23 0.01987 0.00034 0.00495
O24 0.00424 0.00120 -0.00065
O25 -0.01542 -0.00522 -0.00156
O26 -0.00332 -0.00172 0.00149
O27 0.00072 -0.00117 0.00426
O28 0.00278 0.00179 -0.00146
O29 0.00148 0.00062 0.00421
O30 0.05191 -0.00204 -0.00529
O31 -0.00262 -0.00008 -0.00230
O32 0.00189 0.00123 -0.00250
O33 -0.00959 -0.00037 -0.00243
O34 -0.00517 0.00045 -0.00122
O35 0.00096 -0.00005 -0.00317
O36 0.00091 -0.00118 -0.00178
Mn1 0.00051 0.00174 -0.00015
Sr1 -0.00039 -0.00140 0.00052
Sr2 0.00366 -0.01937 -0.01831
Mo1 0.00366 0.00185 -0.00011
Mo2 -0.00578 0.00042 0.00051
Mo3 0.00374 -0.00371 0.00230
Mo4 -0.00638 0.00411 0.00880
Mo5 -0.00849 0.00150 -0.00041
Mo6 -0.00420 -0.00061 0.00184
Mo7 -0.36856 -0.00952 0.00082
Mo8 -0.00605 0.00204 0.00414
Mo9 0.00017 0.00296 0.00217
Mo10 0.14420 0.00538 0.00205
Mo11 0.00868 0.00109 0.00063
Mo12 0.00262 -0.00144 -0.00097
Eu1 -0.00076 0.00053 -0.00083
Eu2 0.00513 0.02063 -0.01959
Pb1 0.00402 0.01819 -0.02007
Pb2 0.00299 -0.01786 -0.02312
Pb3 0.00683 0.01682 0.01466
Pb4 0.00718 -0.01854 0.01802
Pb5 -0.00018 -0.00117 0.00250
Pb6 0.00826 0.02040 0.01691
Pb7 0.00678 -0.01858 0.01806

Mo7 moved by 0.00001 0.01500 0.00000; energy -448.146109
O1 -0.00073 0.00025 0.00084
O2 0.00209 -0.00034 0.00287
O3 -0.00409 0.04138 -0.00060
O4 0.00129 0.00207 0.00173
O5 0.00230 -0.01052 0.00086
O6 0.00093 -0.00371 0.00267
O7 -0.00006 -0.00152 -0.00278
O8 -0.00244 0.00272 -0.00060
O9 0.00044 0.00001 -0.00020
O10 0.00026 -0.00033 -0.00099
O11 -0.00070 -0.00258 -0.00032
O12 0.00084 0.00375 -0.00038
O13 -0.00001 0.00125 -0.00123
O14 0.00057 0.07830 0.00569
O15 -0.00040 -0.00385 -0.00087
O16 -0.00075 0.00050 -0.00190
O17 0.00020 -0.00054 -0.00047
O18 -0.00067 -0.00158 -0.00022
O19 0.00840 0.06329 -0.00282
O20 -0.00067 -0.00057 -0.00112
O21 0.00039 -0.00622 -0.00185
O22 -0.00046 0.03837 -0.00227
O23 0.00064 0.03545 -0.00038
O24 -0.00041 -0.00479 -0.00071
O25 -0.00180 0.00271 -0.00088
O26 0.00160 0.00140 -0.00435
O27 0.00011 -0.00142 0.00163
O28 0.00112 -0.01313 0.00055
O29 0.00134 0.00154 0.00058
O30 -0.00337 0.04100 0.00080
O31 0.00176 0.00046 0.00358
O32 -0.00051 0.00272 -0.00007
O33 -0.00010 0.00426 0.00096
O34 -0.00002 -0.00450 0.00012
O35 0.00007 0.00076 -0.00023
O36 0.00083 -0.00007 -0.00118
Mn1 0.00025 0.00122 0.00030
Sr1 -0.00050 -0.00061 0.00045
Sr2 -0.01374 0.00649 0.01515
Mo1 0.00044 -0.00102 0.00095
Mo2 -0.00257 0.00417 0.00048
Mo3 0.00132 0.00203 0.00105
Mo4 -0.00185 0.00393 0.00126
Mo5 -0.00495 0.10676 -0.00236
Mo6 -0.00138 0.00082 0.00113
Mo7 -0.00638 -0.41772 -0.00336
Mo8 -0.00076 -0.00288 0.00283
Mo9 -0.00115 -0.00514 0.00068
Mo10 -0.00045 -0.01009 -0.00034
Mo11 0.00299 0.00614 -0.00117
Mo12 -0.00165 -0.00117 0.00028
Eu1 -0.00012 -0.00014 0.00118
Eu2 0.01533 0.00634 -0.01639
Pb1 0.01308 0.00420 -0.01837
Pb2 -0.01262 0.00617 0.01634
Pb3 0.01697 0.00516 0.01844
Pb4 -0.01480 0.00646 -0.01657
Pb5 -0.00004 -0.00056 -0.00074
Pb6 0.01863 0.00696 0.01935
Pb7 -0.01403 0.00601 -0.01708

Mo7 moved by -0.00001 -0.01500 0.00000; energy -448.146166
O1 0.00067 -0.00110 -0.00063
O2 -0.00070 0.00112 -0.00342
O3 0.00144 -0.03830 -0.00152
O4 -0.00067 -0.00394 -0.00059
O5 -0.00031 0.01167 -0.00027
O6 0.00016 0.00243 -0.00078
O7 0.00002 0.00006 0.00127
O8 0.00112 -0.00250 -0.00010
O9 0.00059 -0.00016 0.00015
O10 -0.00042 0.00084 -0.00127
O11 0.00023 0.00410 -0.00080
O12 0.00025 -0.00353 -0.00017
O13 0.00013 -0.00060 0.00061
O14 -0.00054 -0.06585 -0.00578
O15 0.00006 -0.00010 0.00205
O16 0.00005 -0.00222 0.00047
O17 -0.00084 -0.00369 0.00127
O18 -0.00116 0.00129 0.00209
O19 -0.00740 -0.07666 0.00145
O20 -0.00043 0.00034 0.00081
O21 0.00009 0.00643 -0.00170
O22 0.00022 -0.03812 0.00099
O23 -0.00121 -0.03502 0.00226
O24 -0.00063 0.00558 0.00001
O25 0.00112 -0.00454 -0.00003
O26 -0.00101 -0.00029 0.00306
O27 -0.00109 0.00203 -0.00048
O28 -0.00038 0.01323 -0.00032
O29 0.00072 -0.00163 -0.00073
O30 0.00244 -0.04110 -0.00098
O31 -0.00083 -0.00149 -0.00297
O32 0.00102 -0.00139 -0.00042
O33 0.00055 -0.00427 0.00001
O34 0.00118 0.00387 -0.00077
O35 0.00119 -0.00110 0.00024
O36 0.00047 -0.00139 -0.00092
Mn1 0.00033 0.00115 -0.00229
Sr1 0.00031 -0.00045 0.00188
Sr2 0.01353 -0.00744 -0.01383
Mo1 -0.00178 0.00369 0.00082
Mo2 -0.00051 0.00082 -0.00093
Mo3 -0.00001 -0.00628 0.00111
Mo4 0.00185 0.00254 0.00053
Mo5 0.00547 -0.10709 0.00111
Mo6 0.00154 -0.00129 0.00155
Mo7 0.00907 0.41389 0.00394
Mo8 -0.00206 0.00484 -0.00150
Mo9 -0.00228 0.00558 0.00068
Mo10 0.00294 0.01050 0.00016
Mo11 0.00020 -0.00197 -0.00095
Mo12 -0.00117 -0.00123 0.00113
Eu1 -0.00054 -0.00006 -0.00031
Eu2 -0.01568 -0.00622 0.01634
Pb1 -0.01331 -0.00635 0.01776
Pb2 0.01349 -0.00557 -0.01530
Pb3 -0.01758 -0.00495 -0.01755
Pb4 0.01575 -0.00684 0.01679
Pb5 -0.00128 -0.00068 0.00116
Pb6 -0.01863 -0.00424 -0.01956
Pb7 0.01423 -0.00644 0.01514

Mo7 moved by 0.00450 -0.00458 -0.01356; energy -448.146653
O1 0.00325 -0.00900 0.00335
O2 0.00008 -0.00195 0.00268
O3 0.02610 -0.01161 -0.02042
O4 -0.00961 -0.00587 0.00803
O5 0.00195 0.00489 -0.00684
O6 -0.00228 -0.00165 0.00772
O7 -0.00090 0.00291 0.00381
O8 -0.00512 -0.00042 -0.00716
O9 0.00085 -0.00001 0.00723
O10 -0.00095 0.00145 0.01467
O11 0.00533 0.00213 0.00000
O12 -0.00002 -0.00118 -0.00319
O13 -0.00162 0.00664 0.00791
O14 0.01039 -0.01944 -0.03135
O15 0.00210 0.00055 0.00427
O16 0.00607 -0.00045 0.00470
O17 0.00613 0.00117 0.00962
O18 0.00001 0.00130 0.00510
O19 0.00942 -0.02124 -0.03025
O20 -0.00077 0.00919 0.00510
O21 -0.00129 0.00189 -0.00213
O22 0.01043 -0.01189 -0.06349
O23 0.00018 -0.01157 -0.05476
O24 -0.00144 0.00214 -0.00128
O25 -0.00454 -0.00356 -0.00708
O26 -0.00221 0.00164 0.00530
O27 -0.00136 -0.00032 0.00461
O28 0.00148 0.00456 -0.00557
O29 -0.00902 -0.00081 0.00750
O30 0.02130 -0.01291 -0.02414
O31 -0.00086 -0.00275 0.00289
O32 0.00452 -0.00737 0.00778
O33 -0.00067 -0.00153 -0.00306
O34 0.00503 0.00104 -0.00059
O35 0.00135 -0.00128 0.02256
O36 0.00048 -0.00096 0.00630
Mn1 -0.00085 -0.00255 -0.00861
Sr1 0.00182 0.00319 -0.00500
Sr2 0.01924 -0.02320 -0.01217
Mo1 0.00252 0.00191 -0.00608
Mo2 -0.00353 0.00031 -0.00707
Mo3 -0.00048 -0.00435 -0.01230
Mo4 0.00349 0.00270 -0.06050
Mo5 -0.00153 -0.03456 0.00296
Mo6 -0.00049 -0.00155 -0.00467
Mo7 -0.10757 0.12585 0.30599
Mo8 -0.00283 0.00291 -0.05960
Mo9 -0.00040 0.00244 -0.00549
Mo10 0.05310 0.00543 0.01431
Mo11 0.00208 0.00000 -0.01489
Mo12 -0.00166 -0.00161 0.01360
Eu1 0.00183 -0.00236 -0.00652
Eu2 0.01119 0.02168 -0.00287
Pb1 0.00902 0.02139 -0.00144
Pb2 0.01970 -0.02378 -0.01500
Pb3 -0.02450 -0.02044 -0.00227
Pb4 -0.01500 0.01507 0.00926
Pb5 -0.00400 0.00274 -0.00968
Pb6 -0.02245 -0.01860 -0.00010
Pb7 -0.01247 0.01360 0.00825

Mo7 moved by -0.00450 0.00458 0.01356; energy -448.146632
O1 -0.00326 0.00804 -0.00322
O2 0.00133 0.00274 -0.00319
O3 -0.02636 0.01448 0.01821
O4 0.01013 0.00388 -0.00680
O5 -0.00008 -0.00375 0.00739
O6 0.00332 0.00040 -0.00584
O7 0.00087 -0.00439 -0.00532
O8 0.00386 0.00060 0.00648
O9 0.00018 -0.00014 -0.00725
O10 0.00080 -0.00092 -0.01694
O11 -0.00580 -0.00059 -0.00119
O12 0.00121 0.00141 0.00258
O13 0.00169 -0.00567 -0.00855
O14 -0.01108 0.01896 0.03064
O15 -0.00239 -0.00450 -0.00309
O16 -0.00671 -0.00128 -0.00616
O17 -0.00675 -0.00532 -0.00884
O18 -0.00185 -0.00157 -0.00321
O19 -0.00739 0.02079 0.02927
O20 -0.00037 -0.00923 -0.00539
O21 0.00177 -0.00175 -0.00163
O22 -0.00927 0.01188 0.07253
O23 -0.00216 0.01220 0.04755
O24 0.00040 -0.00131 0.00076
O25 0.00385 0.00176 0.00615
O26 0.00282 -0.00052 -0.00659
O27 0.00039 0.00092 -0.00346
O28 -0.00064 -0.00444 0.00579
O29 0.01111 0.00074 -0.00776
O30 -0.02466 0.01308 0.02413
O31 0.00178 0.00171 -0.00230
O32 -0.00401 0.00844 -0.00819
O33 0.00107 0.00150 0.00399
O34 -0.00382 -0.00167 -0.00003
O35 -0.00010 0.00097 -0.02240
O36 0.00084 -0.00050 -0.00835
Mn1 0.00142 0.00491 0.00657
Sr1 -0.00200 -0.00424 0.00730
Sr2 -0.01962 0.02266 0.01354
Mo1 -0.00392 0.00077 0.00789
Mo2 0.00047 0.00465 0.00651
Mo3 0.00175 0.00013 0.01449
Mo4 -0.00360 0.00384 0.06177
Mo5 0.00217 0.03432 -0.00429
Mo6 0.00064 0.00105 0.00739
Mo7 0.10981 -0.12982 -0.30651
Mo8 0.00022 -0.00107 0.06134
Mo9 -0.00299 -0.00202 0.00682
Mo10 -0.05066 -0.00501 -0.01427
Mo11 0.00104 0.00412 0.01261
Mo12 -0.00114 -0.00080 -0.01214
Eu1 -0.00246 0.00216 0.00733
Eu2 -0.01148 -0.02176 0.00260
Pb1 -0.00930 -0.02341 0.00116
Pb2 -0.01861 0.02401 0.01615
Pb3 0.02385 0.02082 0.00290
Pb4 0.01583 -0.01559 -0.00925
Pb5 0.00263 -0.00394 0.00998
Pb6 0.02247 0.02109 0.00026
Pb7 0.01271 -0.01384 -0.00995

Mo8 moved by -0.01500 -0.00001 0.00000; energy -448.146381
O1 0.00171 0.00025 0.00135
O2 0.00937 -0.00012 -0.00092
O3 -0.00171 0.00152 0.00110
O4 0.00074 -0.00078 -0.00033
O5 0.00121 0.00066 -0.00050
O6 -0.00080 -0.00109 0.00266
O7 0.01002 -0.00444 -0.00181
O8 0.00120 -0.00043 -0.00112
O9 0.01535 -0.00194 -0.00411
O10 0.00254 -0.00006 -0.00158
O11 0.00273 0.00107 -0.00092
O12 0.01313 -0.00159 -0.00062
O13 -0.04062 0.00921 -0.00313
O14 -0.00204 0.00078 -0.00135
O15 -0.00080 -0.00320 0.00549
O16 -0.04546 -0.02237 -0.01725
O17 0.00013 -0.00208 0.00228
O18 -0.00210 0.00553 -0.00164
O19 -0.00033 -0.00101 -0.00030
O20 0.00086 -0.00017 -0.00106
O21 -0.00232 -0.00124 -0.00058
O22 -0.03219 0.00011 0.00916
O23 -0.00194 0.00040 -0.00194
O24 -0.00020 0.00060 -0.00027
O25 0.00126 -0.00100 0.00007
O26 -0.00080 0.00006 -0.00200
O27 -0.00212 0.00458 0.00007
O28 0.00034 0.00040 0.00224
O29 -0.06826 -0.02864 -0.01078
O30 -0.00149 0.00014 0.00257
O31 -0.00108 -0.00019 0.00096
O32 -0.03281 0.00129 -0.00086
O33 0.00025 -0.00017 0.00051
O34 -0.00048 -0.00058 -0.00642
O35 -0.03674 -0.00364 0.01459
O36 -0.00202 -0.00255 -0.00122
Mn1 -0.00149 -0.01250 -0.01496
Sr1 -0.00700 -0.01716 0.01675
Sr2 -0.00687 0.01338 -0.01513
Mo1 -0.11355 0.02890 0.01477
Mo2 -0.00564 0.00181 0.00132
Mo3 -0.00380 -0.00069 0.00067
Mo4 -0.00338 0.00365 0.00147
Mo5 0.00295 -0.00126 -0.00101
Mo6 0.00369 0.01144 -0.00001
Mo7 0.00541 -0.00252 0.00050
Mo8 0.38517 0.00788 -0.00287
Mo9 0.00032 0.00105 0.00100
Mo10 -0.00142 0.00119 -0.00128
Mo11 0.00499 0.00198 0.00124
Mo12 -0.00453 -0.00185 0.00273
Eu1 -0.01106 0.01644 0.01707
Eu2 -0.00192 -0.01344 -0.01581
Pb1 -0.00067 -0.00068 0.00001
Pb2 -0.00015 -0.00014 0.00077
Pb3 -0.00742 -0.01720 0.01756
Pb4 -0.01030 0.01298 0.01371
Pb5 -0.00967 0.01649 -0.01793
Pb6 0.00079 0.00146 -0.00134
Pb7 0.00101 -0.00055 -0.00164

Mo8 moved by 0.01500 0.00001 0.00000; energy -448.146351
O1 -0.00179 -0.00109 -0.00124
O2 -0.00792 0.00087 0.00045
O3 0.00041 0.00127 -0.00339
O4 -0.00020 -0.00113 0.00141
O5 0.00066 0.00044 0.00107
O6 0.00178 -0.00016 -0.00078
O7 -0.01001 0.00295 0.00031
O8 -0.00248 0.00050 0.00047
O9 -0.01410 0.00172 0.00428
O10 -0.00271 0.00058 -0.00058
O11 -0.00316 0.00045 -0.00018
O12 -0.01210 0.00187 -0.00033
O13 0.04121 -0.00907 0.00252
O14 0.00132 -0.00134 0.00087
O15 0.00058 -0.00076 -0.00448
O16 0.05357 0.02306 0.01812
O17 -0.00072 -0.00209 -0.00150
O18 0.00031 -0.00592 0.00359
O19 0.00259 0.00043 -0.00100
O20 -0.00197 -0.00006 0.00070
O21 0.00283 0.00142 -0.00313
O22 0.03162 -0.00004 -0.00837
O23 0.00133 0.00013 0.00304
O24 -0.00083 0.00019 -0.00032
O25 -0.00194 -0.00068 -0.00098
O26 0.00141 0.00110 0.00066
O27 0.00110 -0.00388 0.00109
O28 0.00048 -0.00024 -0.00196
O29 0.05913 0.02588 0.00926
O30 -0.00080 0.00008 -0.00260
O31 0.00203 -0.00088 -0.00043
O32 0.03292 0.00049 0.00036
O33 0.00016 0.00017 0.00056
O34 0.00160 -0.00006 0.00595
O35 0.03844 0.00338 -0.01572
O36 0.00332 0.00110 -0.00085
Mn1 0.00214 0.01513 0.01325
Sr1 0.00677 0.01581 -0.01409
Sr2 0.00692 -0.01406 0.01600
Mo1 0.11212 -0.02614 -0.01290
Mo2 0.00254 0.00322 -0.00178
Mo3 0.00510 -0.00351 0.00141
Mo4 0.00341 0.00284 0.00028
Mo5 -0.00234 0.00097 -0.00030
Mo6 -0.00353 -0.01199 0.00268
Mo7 -0.00364 -0.00122 0.00047
Mo8 -0.38549 -0.00568 0.00322
Mo9 -0.00378 -0.00063 0.00036
Mo10 0.00389 -0.00081 0.00108
Mo11 -0.00180 0.00207 -0.00344
Mo12 0.00169 -0.00054 -0.00140
Eu1 0.01042 -0.01641 -0.01594
Eu2 0.00179 0.01333 0.01516
Pb1 0.00023 -0.00144 -0.00033
Pb2 0.00088 0.00067 0.00047
Pb3 0.00641 0.01768 -0.01731
Pb4 0.01091 -0.01352 -0.01378
Pb5 0.00830 -0.01799 0.01862
Pb6 -0.00042 0.00127 0.00148
Pb7 -0.00062 0.00021 -0.00013

Mo8 moved by 0.00001 0.01500 0.00000; energy -448.146434
O1 0.00483 0.00084 0.00727
O2 0.00604 -0.00129 -0.00113
O3 -0.00080 0.00294 -0.00255
O4 0.00058 -0.00207 0.00063
O5 0.00075 -0.00193 -0.00083
O6 0.00116 0.00037 0.00048
O7 0.00587 -0.00256 -0.00078
O8 -0.00151 0.00096 0.00342
O9 -0.00158 0.00409 -0.00105
O10 0.00117 -0.00372 -0.00162
O11 0.00037 -0.00461 0.00009
O12 -0.00077 0.00559 0.00078
O13 -0.01891 0.10841 -0.00141
O14 -0.00036 -0.00038 0.00218
O15 -0.00043 0.00013 -0.00024
O16 -0.00176 0.03787 0.00744
O17 -0.00066 -0.00430 -0.00002
O18 -0.00592 -0.01065 0.00104
O19 0.00083 -0.00108 -0.00179
O20 0.00188 0.00084 -0.00356
O21 -0.00253 -0.01395 0.00086
O22 -0.00007 0.02239 0.00590
O23 -0.00018 0.00044 0.00066
O24 -0.00059 0.00102 0.00031
O25 0.00126 0.00004 -0.00396
O26 -0.00064 0.00110 -0.00340
O27 -0.00122 -0.01187 0.00044
O28 0.00060 -0.00252 0.00147
O29 0.00292 0.03810 0.00244
O30 -0.00106 0.00276 0.00107
O31 -0.00133 -0.00180 0.00210
O32 0.00936 0.05176 0.00197
O33 0.00003 -0.00012 -0.00045
O34 0.00073 0.00022 0.00066
O35 0.00200 0.02619 -0.00956
O36 -0.00050 -0.01328 -0.00296
Mn1 0.01325 0.00519 0.01155
Sr1 0.01538 0.00735 -0.01378
Sr2 -0.01867 0.00381 -0.02131
Mo1 0.02733 -0.00917 -0.00294
Mo2 -0.00199 -0.00373 0.00021
Mo3 -0.00077 0.00910 0.00085
Mo4 -0.00095 0.00729 0.00097
Mo5 0.00174 0.00398 -0.00245
Mo6 0.01118 0.10273 -0.00023
Mo7 0.00188 -0.00568 -0.00031
Mo8 -0.00741 -0.37804 0.00315
Mo9 -0.00055 0.00363 0.00305
Mo10 -0.00004 -0.00542 0.00025
Mo11 0.00320 -0.00393 0.00142
Mo12 -0.00293 0.00295 0.00013
Eu1 -0.02158 0.00540 0.02484
Eu2 0.01149 0.00596 0.01306
Pb1 -0.00068 -0.00106 -0.00132
Pb2 0.00040 0.00033 0.00280
Pb3 0.02121 0.00680 -0.02010
Pb4 -0.02382 0.00566 0.02641
Pb5 -0.02807 0.00564 -0.03041
Pb6 -0.00001 0.00125 0.00115
Pb7 0.00080 -0.00006 -0.00295

Mo8 moved by -0.00001 -0.01500 0.00000; energy -448.146428
O1 -0.00496 -0.00168 -0.00724
O2 -0.00465 0.00203 0.00062
O3 -0.00058 -0.00010 0.00026
O4 -0.00005 0.00014 0.00046
O5 0.00111 0.00306 0.00143
O6 -0.00017 -0.00164 0.00137
O7 -0.00579 0.00115 -0.00069
O8 0.00025 -0.00090 -0.00406
O9 0.00259 -0.00421 0.00098
O10 -0.00136 0.00423 -0.00053
O11 -0.00079 0.00619 -0.00119
O12 0.00192 -0.00543 -0.00142
O13 0.01608 -0.09163 0.00028
O14 -0.00034 -0.00018 -0.00262
O15 0.00019 -0.00408 0.00141
O16 0.00107 -0.03999 -0.00877
O17 0.00007 0.00013 0.00080
O18 0.00405 0.01024 0.00088
O19 0.00144 0.00047 0.00054
O20 -0.00296 -0.00107 0.00316
O21 0.00296 0.01417 -0.00443
O22 -0.00011 -0.02219 -0.00423
O23 -0.00044 0.00007 0.00049
O24 -0.00045 -0.00023 -0.00089
O25 -0.00199 -0.00172 0.00309
O26 0.00123 0.00019 0.00202
O27 0.00027 0.01258 0.00072
O28 0.00023 0.00265 -0.00119
O29 -0.00056 -0.03748 -0.00261
O30 -0.00117 -0.00258 -0.00115
O31 0.00226 0.00058 -0.00163
O32 -0.00729 -0.06221 -0.00246
O33 0.00038 0.00011 0.00151
O34 0.00043 -0.00092 -0.00100
O35 -0.00070 -0.02651 0.00708
O36 0.00178 0.01184 0.00073
Mn1 -0.01260 -0.00292 -0.01334
Sr1 -0.01580 -0.00832 0.01641
Sr2 0.01842 -0.00475 0.02203
Mo1 -0.02871 0.01172 0.00468
Mo2 -0.00105 0.00875 -0.00069
Mo3 0.00203 -0.01333 0.00122
Mo4 0.00097 -0.00082 0.00080
Mo5 -0.00117 -0.00427 0.00104
Mo6 -0.01099 -0.10329 0.00286
Mo7 -0.00020 0.00203 0.00076
Mo8 0.00574 0.37526 -0.00089
Mo9 -0.00288 -0.00320 -0.00152
Mo10 0.00250 0.00583 -0.00046
Mo11 0.00018 0.00831 -0.00322
Mo12 0.00013 -0.00536 0.00114
Eu1 0.02060 -0.00563 -0.02354
Eu2 -0.01174 -0.00577 -0.01366
Pb1 0.00025 -0.00105 0.00099
Pb2 0.00034 0.00019 -0.00158
Pb3 -0.02207 -0.00672 0.02046
Pb4 0.02493 -0.00609 -0.02690
Pb5 0.02717 -0.00684 0.03147
Pb6 0.00038 0.00144 -0.00102
Pb7 -0.00042 -0.00027 0.00120

Mo8 moved by 0.00450 -0.00458 -0.01356; energy -448.146309
O1 -0.00232 -0.00235 0.00049
O2 -0.00285 0.00058 -0.00811
O3 -0.00401 0.00252 0.00824
O4 -0.00157 -0.00092 0.00358
O5 -0.00047 0.00124 0.00468
O6 -0.00900 -0.00459 0.01332
O7 -0.00475 0.00149 -0.00589
O8 -0.00112 -0.00270 0.00261
O9 -0.00910 0.00015 -0.00381
O10 -0.00413 0.00161 -0.00279
O11 -0.00736 0.00231 -0.00162
O12 -0.00688 -0.00113 -0.00607
O13 0.01578 -0.02765 -0.02272
O14 -0.00083 -0.00869 0.00617
O15 0.01224 0.00167 0.00660
O16 0.00709 -0.01411 -0.03134
O17 0.00146 -0.00067 0.00255
O18 0.00145 0.00097 -0.00395
O19 0.00253 0.00733 0.00635
O20 -0.00179 0.00127 0.00436
O21 0.00462 0.00465 -0.00921
O22 0.00561 -0.00759 -0.08183
O23 0.00176 0.00071 0.02248
O24 -0.00121 0.00021 0.00550
O25 -0.00204 0.00150 0.00459
O26 -0.00065 0.01224 0.00804
O27 -0.00031 0.00353 -0.00408
O28 0.00115 0.00090 0.00235
O29 0.01979 -0.00800 -0.03257
O30 0.00505 -0.00159 0.00680
O31 0.00489 -0.01151 0.00665
O32 0.00685 -0.02007 -0.02274
O33 0.00050 0.00004 0.00906
O34 0.00169 -0.00141 0.02490
O35 0.02775 -0.00530 -0.09414
O36 0.00330 0.00332 -0.00377
Mn1 -0.01453 -0.00772 0.00027
Sr1 0.01461 0.02088 0.00156
Sr2 -0.00611 0.00876 0.00935
Mo1 0.01939 0.00165 0.01463
Mo2 0.00070 0.00474 -0.00649
Mo3 0.00284 -0.00623 0.01350
Mo4 0.00163 0.00149 -0.00905
Mo5 -0.00064 -0.00049 -0.00352
Mo6 -0.00590 -0.03475 0.01526
Mo7 -0.00359 -0.00238 -0.06028
Mo8 -0.11694 0.11250 0.35584
Mo9 -0.00298 -0.00123 -0.00531
Mo10 0.00106 0.00144 -0.00609
Mo11 -0.00615 0.00316 -0.07575
Mo12 0.00116 -0.00233 -0.01364
Eu1 0.02815 -0.02591 -0.01270
Eu2 -0.01607 -0.01118 -0.00224
Pb1 0.00210 0.00339 -0.01084
Pb2 0.00367 -0.00337 -0.01097
Pb3 0.01790 0.02626 0.00206
Pb4 0.03211 -0.02914 -0.01043
Pb5 -0.00807 0.01013 0.01695
Pb6 -0.00338 -0.00282 -0.00863
Pb7 -0.00408 0.00310 -0.00825

Mo8 moved by -0.00450 0.00458 0.01356; energy -448.146337
O1 0.00227 0.00154 -0.00040
O2 0.00427 0.00017 0.00756
O3 0.00305 0.00027 -0.01065
O4 0.00211 -0.00100 -0.00252
O5 0.00232 -0.00011 -0.00406
O6 0.00972 0.00329 -0.01142
O7 0.00473 -0.00294 0.00443
O8 -0.00017 0.00282 -0.00323
O9 0.01026 -0.00027 0.00367
O10 0.00401 -0.00111 0.00059
O11 0.00684 -0.00075 0.00056
O12 0.00803 0.00132 0.00549
O13 -0.01557 0.02789 0.02175
O14 0.00011 0.00816 -0.00657
O15 -0.01223 -0.00552 -0.00561
O16 -0.00893 0.01203 0.02982
O17 -0.00204 -0.00352 -0.00179
O18 -0.00331 -0.00125 0.00582
O19 -0.00025 -0.00796 -0.00754
O20 0.00069 -0.00151 -0.00477
O21 -0.00408 -0.00441 0.00561
O22 -0.00513 0.00769 0.07027
O23 -0.00241 -0.00021 -0.02147
O24 0.00018 0.00058 -0.00610
O25 0.00134 -0.00323 -0.00545
O26 0.00123 -0.01098 -0.00952
O27 -0.00062 -0.00295 0.00525
O28 -0.00031 -0.00074 -0.00205
O29 -0.01639 0.00817 0.03246
O30 -0.00764 0.00181 -0.00675
O31 -0.00398 0.01029 -0.00618
O32 -0.00657 0.02196 0.02260
O33 -0.00009 -0.00005 -0.00801
O34 -0.00049 0.00076 -0.02515
O35 -0.02845 0.00404 0.10775
O36 -0.00203 -0.00480 0.00158
Mn1 0.01519 0.01017 -0.00215
Sr1 -0.01498 -0.02222 0.00090
Sr2 0.00604 -0.00965 -0.00830
Mo1 -0.02085 0.00098 -0.01286
Mo2 -0.00377 0.00024 0.00617
Mo3 -0.00155 0.00199 -0.01138
Mo4 -0.00163 0.00500 0.01093
Mo5 0.00123 0.00019 0.00215
Mo6 0.00609 0.03418 -0.01252
Mo7 0.00549 -0.00123 0.06094
Mo8 0.11572 -0.10964 -0.35721
Mo9 -0.00045 0.00169 0.00678
Mo10 0.00139 -0.00103 0.00577
Mo11 0.00919 0.00082 0.07415
Mo12 -0.00394 -0.00007 0.01477
Eu1 -0.02944 0.02631 0.01400
Eu2 0.01573 0.01114 0.00170
Pb1 -0.00252 -0.00552 0.01051
Pb2 -0.00293 0.00391 0.01222
Pb3 -0.01866 -0.02566 -0.00155
Pb4 -0.03082 0.02815 0.01013
Pb5 0.00678 -0.01134 -0.01641
Pb6 0.00373 0.00555 0.00875
Pb7 0.00446 -0.00345 0.00649

Mo9 moved by -0.01500 -0.00001 0.00000; energy -448.146467
O1 0.00775 0.00110 0.00037
O2 0.00238 -0.00009 -0.00164
O3 -0.00109 0.00149 -0.00294
O4 -0.06438 0.01851 0.00257
O5 0.00067 -0.00015 -0.00406
O6 -0.00100 -0.00399 0.00236
O7 0.00132 -0.00089 0.00010
O8 -0.00302 0.00150 -0.00059
O9 0.00279 0.00022 0.00053
O10 0.01240 0.00169 0.00208
O11 -0.00011 0.00053 -0.00115
O12 -0.00012 0.00033 0.00410
O13 -0.00102 0.00195 0.00091
O14 0.00175 0.00008 -0.00096
O15 -0.00222 -0.00783 0.00270
O16 -0.00040 -0.00071 -0.00261
O17 -0.04901 0.02147 0.01190
O18 -0.00213 0.00106 -0.00371
O19 0.00371 -0.00100 0.00030
O20 0.00825 0.00156 0.00033
O21 -0.00170 0.00004 0.00343
O22 -0.00013 0.00021 0.00019
O23 0.00917 0.00139 -0.00035
O24 0.00349 0.00005 0.00005
O25 -0.00206 -0.00168 0.00083
O26 -0.03651 -0.00576 -0.00022
O27 -0.00135 0.00098 -0.00074
O28 0.00093 0.00001 0.00054
O29 0.00184 -0.00042 0.00087
O30 -0.00145 0.00036 -0.00058
O31 -0.03265 -0.00261 0.00134
O32 -0.00167 -0.00065 -0.00086
O33 -0.03391 0.00312 -0.01107
O34 -0.00266 0.00088 -0.00091
O35 -0.00173 0.00154 -0.00010
O36 -0.03656 0.00293 -0.01839
Mn1 -0.00082 0.01587 0.01432
Sr1 -0.00647 0.01312 -0.01228
Sr2 -0.00056 -0.00051 0.00012
Mo1 -0.00363 0.00098 -0.00037
Mo2 -0.00566 0.00159 -0.00003
Mo3 -0.00334 -0.00165 0.00003
Mo4 -0.09875 -0.02303 -0.01166
Mo5 -0.00467 0.00106 -0.00142
Mo6 0.00561 0.00020 -0.00146
Mo7 -0.00104 -0.00243 0.00136
Mo8 0.00063 -0.00017 0.00042
Mo9 0.37370 -0.00764 0.01251
Mo10 0.00298 -0.00087 -0.00301
Mo11 0.00584 -0.00971 -0.00057
Mo12 0.00290 -0.00018 0.00179
Eu1 -0.01091 -0.01484 -0.01453
Eu2 -0.00055 0.00010 -0.00062
Pb1 -0.00220 0.01978 0.02149
Pb2 -0.00927 -0.01821 0.02047
Pb3 0.00053 -0.00053 0.00154
Pb4 0.00156 0.00054 0.00074
Pb5 -0.00686 -0.01389 0.01788
Pb6 -0.00727 0.01855 -0.01632
Pb7 -0.01137 -0.01543 -0.01510

Mo9 moved by 0.01500 0.00001 0.00000; energy -448.146422
O1 -0.00780 -0.00185 -0.00027
O2 -0.00099 0.00090 0.00115
O3 -0.00021 0.00133 0.00057
O4 0.05480 -0.01841 -0.00025
O5 0.00118 0.00127 0.00454
O6 0.00205 0.00268 -0.00051
O7 -0.00136 -0.00060 -0.00159
O8 0.00172 -0.00140 -0.00010
O9 -0.00176 -0.00039 -0.00054
O10 -0.01229 -0.00112 -0.00473
O11 -0.00032 0.00103 -0.00008
O12 0.00128 -0.00011 -0.00468
O13 0.00118 -0.00133 -0.00149
O14 -0.00242 -0.00066 0.00045
O15 0.00191 0.00392 -0.00157
O16 -0.00035 -0.00104 0.00121
O17 0.05741 -0.02828 -0.01301
O18 0.00030 -0.00136 0.00569
O19 -0.00145 0.00044 -0.00163
O20 -0.00931 -0.00181 -0.00070
O21 0.00217 0.00015 -0.00718
O22 0.00012 -0.00007 -0.00054
O23 -0.00987 -0.00089 0.00220
O24 -0.00451 0.00078 -0.00066
O25 0.00136 -0.00005 -0.00178
O26 0.03744 0.00730 -0.00116
O27 0.00036 -0.00036 0.00191
O28 -0.00008 0.00015 -0.00033
O29 0.00027 0.00034 -0.00101
O30 -0.00083 -0.00018 0.00046
O31 0.03316 0.00095 -0.00081
O32 0.00218 0.00200 0.00043
O33 0.03396 -0.00308 0.01083
O34 0.00381 -0.00151 0.00031
O35 0.00300 -0.00186 -0.00013
O36 0.03836 -0.00439 0.01740
Mn1 0.00148 -0.01378 -0.01662
Sr1 0.00620 -0.01399 0.01436
Sr2 0.00059 -0.00044 0.00097
Mo1 0.00229 0.00172 0.00213
Mo2 0.00261 0.00337 -0.00046
Mo3 0.00459 -0.00261 0.00220
Mo4 0.09862 0.02939 0.01341
Mo5 0.00519 -0.00137 0.00018
Mo6 -0.00539 -0.00065 0.00423
Mo7 0.00273 -0.00131 -0.00064
Mo8 -0.00347 0.00216 0.00106
Mo9 -0.37595 0.00893 -0.01048
Mo10 -0.00056 0.00128 0.00295
Mo11 -0.00271 0.01393 -0.00147
Mo12 -0.00567 -0.00223 -0.00034
Eu1 0.01018 0.01443 0.01516
Eu2 0.00046 0.00005 0.00030
Pb1 0.00169 -0.02156 -0.02141
Pb2 0.00997 0.01846 -0.01890
Pb3 -0.00150 0.00073 -0.00098
Pb4 -0.00084 -0.00099 -0.00070
Pb5 0.00554 0.01286 -0.01770
Pb6 0.00770 -0.01604 0.01676
Pb7 0.01176 0.01514 0.01349

Mo9 moved by 0.00001 0.01500 0.00000; energy -448.146628
O1 -0.00532 -0.00138 0.00003
O2 -0.00439 0.00178 0.00725
O3 -0.00041 0.00529 0.00071
O4 0.00153 0.03432 0.00037
O5 0.00116 -0.00378 0.00244
O6 0.00220 -0.01224 0.00029
O7 -0.00253 0.00024 -0.00352
O8 0.00039 0.00091 -0.00158
O9 -0.00039 -0.00362 -0.00043
O10 0.00122 0.00358 -0.00117
O11 -0.00017 0.00153 0.00026
O12 0.00075 0.00007 0.00046
O13 0.00109 -0.00010 -0.00242
O14 -0.00206 -0.00178 -0.00437
O15 0.00339 -0.01118 0.00019
O16 -0.00022 -0.00317 -0.00084
O17 -0.00131 0.03799 0.00537
O18 -0.00014 0.00263 0.00019
O19 0.00089 -0.00129 0.00390
O20 -0.00623 -0.00208 -0.00124
O21 0.00023 0.00082 -0.00137
O22 -0.00016 0.00013 -0.00010
O23 -0.00077 0.00685 -0.00025
O24 -0.00184 -0.00654 0.00012
O25 -0.00036 0.00024 0.00145
O26 0.00518 0.06851 0.00990
O27 -0.00119 0.00132 0.00015
O28 0.00052 -0.00259 -0.00080
O29 0.00094 -0.00113 0.00027
O30 -0.00112 0.00225 -0.00097
O31 -0.00106 0.07167 -0.00272
O32 0.00196 0.00030 0.00224
O33 -0.00131 0.01933 0.00088
O34 0.00223 -0.01228 0.00117
O35 0.00174 -0.01197 -0.00039
O36 -0.00121 0.02345 -0.00404
Mn1 -0.01120 0.00685 0.01126
Sr1 -0.01382 0.00528 -0.01307
Sr2 -0.00009 -0.00036 0.00207
Mo1 0.00003 0.00498 0.00067
Mo2 -0.00058 0.01337 -0.00036
Mo3 0.00133 -0.00830 0.00101
Mo4 -0.02522 -0.00932 0.00017
Mo5 0.00243 0.00837 -0.00113
Mo6 -0.00127 -0.00868 0.00237
Mo7 0.00362 -0.00723 0.00076
Mo8 -0.00225 0.00443 0.00084
Mo9 0.00666 -0.35043 0.00060
Mo10 -0.00138 -0.00460 -0.00036
Mo11 -0.00862 0.10196 -0.00072
Mo12 -0.00348 0.00048 -0.00053
Eu1 0.01716 0.00475 0.02171
Eu2 0.00036 -0.00007 -0.00141
Pb1 -0.01674 0.00723 0.01725
Pb2 0.02959 0.00603 -0.03124
Pb3 -0.00016 0.00017 0.00094
Pb4 -0.00036 -0.00032 -0.00268
Pb5 0.02206 0.00318 -0.02916
Pb6 -0.01728 0.00819 -0.01744
Pb7 0.02595 0.00592 0.02698

Mo9 moved by -0.00001 -0.01500 0.00000; energy -448.146616
O1 0.00522 0.00063 0.00014
O2 0.00575 -0.00102 -0.00765
O3 -0.00096 -0.00248 -0.00310
O4 -0.00085 -0.03674 0.00063
O5 0.00072 0.00492 -0.00194
O6 -0.00110 0.01090 0.00151
O7 0.00252 -0.00170 0.00209
O8 -0.00166 -0.00087 0.00086
O9 0.00140 0.00347 0.00042
O10 -0.00146 -0.00312 -0.00081
O11 -0.00028 0.00002 -0.00142
O12 0.00044 0.00015 -0.00113
O13 -0.00096 0.00041 0.00190
O14 0.00135 0.00115 0.00382
O15 -0.00376 0.00736 0.00092
O16 -0.00051 0.00140 -0.00057
O17 0.00085 -0.04191 -0.00462
O18 -0.00157 -0.00294 0.00173
O19 0.00140 0.00079 -0.00526
O20 0.00523 0.00176 0.00088
O21 0.00038 -0.00060 -0.00269
O22 0.00014 0.00000 -0.00031
O23 0.00015 -0.00628 0.00140
O24 0.00084 0.00733 -0.00079
O25 -0.00034 -0.00190 -0.00241
O26 -0.00690 -0.08104 -0.01120
O27 0.00010 -0.00069 0.00101
O28 0.00030 0.00273 0.00099
O29 0.00115 0.00107 -0.00040
O30 -0.00113 -0.00205 0.00084
O31 0.00370 -0.05994 0.00327
O32 -0.00144 0.00128 -0.00261
O33 0.00151 -0.01927 -0.00194
O34 -0.00113 0.01162 -0.00195
O35 -0.00050 0.01166 0.00036
O36 0.00249 -0.02497 0.00482
Mn1 0.01189 -0.00441 -0.01348
Sr1 0.01344 -0.00645 0.01513
Sr2 0.00017 -0.00056 -0.00094
Mo1 -0.00137 -0.00228 0.00112
Mo2 -0.00248 -0.00840 -0.00011
Mo3 0.00000 0.00405 0.00105
Mo4 0.02531 0.01595 0.00150
Mo5 -0.00189 -0.00868 -0.00009
Mo6 0.00165 0.00818 -0.00011
Mo7 -0.00185 0.00349 0.00026
Mo8 -0.00056 -0.00240 0.00048
Mo9 -0.00951 0.35201 0.00046
Mo10 0.00375 0.00496 0.00031
Mo11 0.01179 -0.09785 -0.00120
Mo12 0.00068 -0.00287 0.00210
Eu1 -0.01810 -0.00489 -0.02125
Eu2 -0.00042 0.00018 0.00111
Pb1 0.01611 -0.00942 -0.01726
Pb2 -0.02934 -0.00548 0.03307
Pb3 -0.00088 0.00012 -0.00033
Pb4 0.00097 -0.00021 0.00275
Pb5 -0.02313 -0.00451 0.02903
Pb6 0.01781 -0.00538 0.01778
Pb7 -0.02514 -0.00629 -0.02823

Mo9 moved by 0.00450 -0.00458 -0.01356; energy -448.146104
O1 -0.00146 -0.00051 -0.00831
O2 0.00186 -0.00088 0.00136
O3 -0.00580 -0.00087 0.00351
O4 0.01991 -0.02092 -0.03739
O5 0.00062 0.00183 0.00498
O6 0.00262 0.00555 -0.00553
O7 0.00112 0.00071 0.00275
O8 -0.00264 0.00508 0.00655
O9 0.00316 0.00078 -0.00271
O10 0.00169 -0.00112 -0.00680
O11 -0.00076 0.00071 0.00716
O12 -0.00088 -0.00005 0.01611
O13 -0.00011 0.01250 0.00651
O14 0.00038 0.00162 0.00611
O15 -0.00148 0.00296 -0.00552
O16 -0.00272 0.00040 0.00303
O17 0.02107 -0.02868 -0.04289
O18 -0.01379 0.00114 0.01060
O19 0.00210 -0.00105 0.00214
O20 -0.00279 0.00031 -0.00776
O21 -0.00317 -0.00155 0.02252
O22 0.00084 0.00027 0.00928
O23 0.00110 -0.00144 -0.00637
O24 0.00630 0.00270 -0.00318
O25 0.00073 -0.00746 0.00571
O26 0.01263 -0.01506 -0.02813
O27 0.01000 -0.00330 0.01283
O28 0.00047 0.00140 0.00430
O29 0.00356 -0.00043 0.00186
O30 0.00370 -0.00036 0.00499
O31 0.01076 -0.02360 -0.02303
O32 -0.00360 -0.00911 0.00577
O33 0.00836 -0.00572 -0.09603
O34 -0.00151 0.00276 -0.00462
O35 -0.00062 0.00288 -0.00444
O36 -0.00742 -0.00834 -0.10465
Mn1 0.01646 -0.01901 -0.00956
Sr1 -0.01140 0.01358 0.00957
Sr2 -0.00232 -0.00341 -0.00752
Mo1 -0.00130 0.00011 -0.00828
Mo2 -0.00065 -0.00059 0.01500
Mo3 0.00027 -0.00013 -0.00429
Mo4 0.04299 0.01901 0.02531
Mo5 0.00009 -0.00309 -0.01176
Mo6 0.00678 0.00260 -0.07387
Mo7 -0.00075 -0.00007 -0.00651
Mo8 -0.00148 -0.00177 -0.00449
Mo9 -0.10607 0.10961 0.39140
Mo10 0.00495 0.00084 -0.04436
Mo11 0.00352 -0.02586 0.01001
Mo12 -0.00133 -0.00134 -0.00592
Eu1 -0.02190 -0.01760 -0.00195
Eu2 -0.00217 0.00348 -0.00820
Pb1 0.02067 -0.02591 -0.01294
Pb2 0.01084 0.02150 0.00523
Pb3 0.00333 -0.00445 -0.00929
Pb4 0.00491 0.00364 -0.00781
Pb5 0.01369 0.01982 0.00380
Pb6 -0.01642 0.01931 0.00945
Pb7 -0.02697 -0.02347 -0.00378

Mo9 moved by -0.00450 0.00458 0.01356; energy -448.146142
O1 0.00139 -0.00013 0.00852
O2 -0.00043 0.00165 -0.00187
O3 0.00454 0.00372 -0.00594
O4 -0.02108 0.01905 0.03810
O5 0.00124 -0.00075 -0.00449
O6 -0.00150 -0.00682 0.00743
O7 -0.00116 -0.00218 -0.00422
O8 0.00136 -0.00505 -0.00728
O9 -0.00211 -0.00092 0.00270
O10 -0.00182 0.00156 0.00459
O11 0.00031 0.00083 -0.00834
O12 0.00201 0.00028 -0.01679
O13 0.00026 -0.01201 -0.00701
O14 -0.00106 -0.00224 -0.00666
O15 0.00110 -0.00690 0.00664
O16 0.00197 -0.00213 -0.00443
O17 -0.01961 0.02398 0.04385
O18 0.01209 -0.00152 -0.00843
O19 0.00016 0.00052 -0.00348
O20 0.00172 -0.00074 0.00740
O21 0.00378 0.00174 -0.02661
O22 -0.00086 -0.00013 -0.00968
O23 -0.00172 0.00203 0.00775
O24 -0.00740 -0.00192 0.00257
O25 -0.00146 0.00581 -0.00668
O26 -0.01185 0.01734 0.02683
O27 -0.01124 0.00393 -0.01168
O28 0.00038 -0.00126 -0.00411
O29 -0.00144 0.00035 -0.00200
O30 -0.00599 0.00055 -0.00510
O31 -0.00990 0.02158 0.02336
O32 0.00409 0.01057 -0.00615
O33 -0.00604 0.00532 0.10805
O34 0.00268 -0.00344 0.00392
O35 0.00186 -0.00317 0.00430
O36 0.00622 0.00748 0.09197
Mn1 -0.01564 0.02107 0.00733
Sr1 0.01113 -0.01457 -0.00725
Sr2 0.00239 0.00248 0.00865
Mo1 -0.00004 0.00257 0.01005
Mo2 -0.00240 0.00558 -0.01554
Mo3 0.00109 -0.00407 0.00637
Mo4 -0.04291 -0.01238 -0.02358
Mo5 0.00049 0.00280 0.01060
Mo6 -0.00680 -0.00293 0.07601
Mo7 0.00247 -0.00369 0.00745
Mo8 -0.00135 0.00375 0.00592
Mo9 0.10265 -0.10937 -0.38955
Mo10 -0.00231 -0.00054 0.04455
Mo11 -0.00030 0.03008 -0.01210
Mo12 -0.00146 -0.00105 0.00745
Eu1 0.02095 0.01721 0.00273
Eu2 0.00211 -0.00335 0.00792
Pb1 -0.02146 0.02422 0.01283
Pb2 -0.01029 -0.02112 -0.00402
Pb3 -0.00436 0.00472 0.00989
Pb4 -0.00425 -0.00415 0.00789
Pb5 -0.01493 -0.02093 -0.00342
Pb6 0.01697 -0.01678 -0.00933
Pb7 0.02775 0.02342 0.00207

Mo10 moved by -0.01500 -0.00001 0.00000; energy -448.146767
O1 0.00306 0.00002 -0.00174
O2 -0.00168 0.00103 -0.00250
O3 -0.06804 -0.00035 -0.00448
O4 0.00119 -0.00011 0.00316
O5 0.00051 0.00080 -0.00199
O6 -0.00131 -0.00322 0.00818
O7 -0.00177 -0.00069 0.00002
O8 -0.01781 -0.00319 0.00161
O9 -0.00043 0.00115 -0.00213
O10 -0.00006 0.00048 -0.00091
O11 -0.00334 0.00082 0.00026
O12 -0.02763 0.00304 0.00797
O13 0.00179 -0.00017 0.00081
O14 0.00996 -0.00061 -0.00123
O15 -0.00081 -0.00286 -0.00025
O16 -0.00120 -0.00014 0.00124
O17 0.00001 -0.00189 0.00020
O18 -0.00023 -0.00086 -0.00030
O19 0.01159 -0.00235 -0.00174
O20 0.00338 -0.00023 0.00231
O21 0.00480 0.00062 -0.00257
O22 0.01556 -0.00044 -0.00015
O23 0.01248 0.00020 -0.00279
O24 0.00476 0.00042 -0.00152
O25 -0.01729 0.01112 0.00035
O26 -0.00360 -0.00231 0.00161
O27 0.00018 -0.00130 0.00394
O28 0.00043 0.00069 -0.00152
O29 0.00034 0.00091 0.00301
O30 -0.03616 -0.00145 -0.00960
O31 -0.00207 0.00052 -0.00192
O32 0.00275 0.00007 -0.00192
O33 -0.02845 0.00068 0.01046
O34 -0.00327 -0.00012 -0.00059
O35 0.00039 -0.00035 0.00098
O36 0.00026 -0.00113 -0.00470
Mn1 0.00010 0.00085 -0.00119
Sr1 0.00017 -0.00097 -0.00018
Sr2 -0.00358 -0.01731 -0.01664
Mo1 0.00405 -0.00049 0.00309
Mo2 -0.00648 0.00034 0.00080
Mo3 0.00327 -0.00364 0.00077
Mo4 -0.00362 0.00404 0.00145
Mo5 -0.00641 0.00044 -0.00047
Mo6 -0.00425 -0.00056 0.00301
Mo7 -0.14213 -0.00007 0.00974
Mo8 -0.00406 0.00227 -0.00080
Mo9 0.00001 0.00279 0.00434
Mo10 0.33095 -0.01124 -0.01300
Mo11 0.00810 0.00124 -0.00168
Mo12 0.00730 0.00417 0.00155
Eu1 0.00006 0.00044 -0.00123
Eu2 -0.00612 0.01826 -0.01852
Pb1 -0.00495 0.01810 -0.02120
Pb2 -0.00222 -0.01691 -0.02276
Pb3 -0.00800 0.01525 0.01680
Pb4 -0.00558 -0.01699 0.01827
Pb5 -0.00117 -0.00049 0.00126
Pb6 -0.00796 0.01773 0.01772
Pb7 -0.00579 -0.01608 0.01723

Mo10 moved by 0.01500 0.00001 0.00000; energy -448.146814
O1 -0.00312 -0.00080 0.00187
O2 0.00310 -0.00030 0.00199
O3 0.05246 0.00231 0.00089
O4 -0.00057 -0.00183 -0.00204
O5 0.00134 0.00030 0.00251
O6 0.00238 0.00199 -0.00627
O7 0.00175 -0.00074 -0.00152
O8 0.01655 0.00107 -0.00220
O9 0.00145 -0.00129 0.00223
O10 -0.00011 0.00003 -0.00125
O11 0.00288 0.00073 -0.00142
O12 0.02919 -0.00277 -0.00951
O13 -0.00167 0.00082 -0.00139
O14 -0.01068 0.00009 0.00075
O15 0.00047 -0.00113 0.00140
O16 0.00045 -0.00162 -0.00266
O17 -0.00061 -0.00230 0.00062
O18 -0.00161 0.00059 0.00220
O19 -0.00937 0.00172 0.00045
O20 -0.00445 -0.00004 -0.00264
O21 -0.00428 -0.00040 -0.00109
O22 -0.01543 0.00057 0.00034
O23 -0.01324 0.00033 0.00349
O24 -0.00580 0.00038 0.00092
O25 0.01639 -0.01078 -0.00117
O26 0.00418 0.00341 -0.00292
O27 -0.00116 0.00191 -0.00284
O28 0.00043 -0.00052 0.00176
O29 0.00178 -0.00098 -0.00324
O30 0.04647 0.00222 0.01102
O31 0.00299 -0.00156 0.00249
O32 -0.00227 0.00125 0.00148
O33 0.02869 -0.00069 -0.00865
O34 0.00442 -0.00052 -0.00002
O35 0.00088 0.00003 -0.00113
O36 0.00106 -0.00032 0.00253
Mn1 0.00048 0.00152 -0.00080
Sr1 -0.00036 -0.00010 0.00252
Sr2 0.00366 0.01669 0.01804
Mo1 -0.00539 0.00313 -0.00121
Mo2 0.00340 0.00463 -0.00133
Mo3 -0.00199 -0.00061 0.00137
Mo4 0.00356 0.00246 0.00041
Mo5 0.00698 -0.00073 -0.00083
Mo6 0.00445 0.00007 -0.00029
Mo7 0.14391 -0.00365 -0.00898
Mo8 0.00125 -0.00029 0.00218
Mo9 -0.00353 -0.00234 -0.00311
Mo10 -0.32664 0.01206 0.01253
Mo11 -0.00487 0.00290 -0.00038
Mo12 -0.01031 -0.00655 -0.00020
Eu1 -0.00072 -0.00064 0.00210
Eu2 0.00611 -0.01846 0.01849
Pb1 0.00450 -0.01995 0.02066
Pb2 0.00290 0.01716 0.02367
Pb3 0.00702 -0.01485 -0.01613
Pb4 0.00626 0.01629 -0.01801
Pb5 -0.00016 -0.00074 -0.00084
Pb6 0.00834 -0.01516 -0.01773
Pb7 0.00620 0.01593 -0.01918

Mo10 moved by 0.00001 0.01500 0.00000; energy -448.146311
O1 -0.00182 -0.00186 0.00516
O2 0.00167 -0.00012 0.00107
O3 0.00372 0.02475 -0.00025
O4 -0.00015 0.00393 0.00344
O5 0.00082 -0.01090 0.00103
O6 -0.00115 -0.00532 0.00329
O7 0.00025 -0.00135 -0.00220
O8 0.00040 0.10080 0.00529
O9 -0.00031 -0.00286 0.00042
O10 0.00029 0.00034 -0.00124
O11 -0.00081 -0.00850 -0.00117
O12 -0.00224 0.02534 -0.00194
O13 0.00026 0.00143 -0.00336
O14 0.00131 -0.00070 -0.00067
O15 -0.00087 -0.00442 -0.00130
O16 -0.00151 0.00202 -0.00251
O17 0.00011 0.00024 -0.00120
O18 -0.00054 -0.00252 -0.00110
O19 0.00338 -0.00159 -0.00101
O20 -0.00255 -0.00155 -0.00561
O21 0.00082 -0.00573 -0.00189
O22 -0.00011 0.00456 0.00003
O23 -0.00018 0.00577 0.00098
O24 0.00069 -0.00658 0.00005
O25 -0.00439 0.07266 -0.00446
O26 0.00104 0.00127 -0.00182
O27 -0.00041 -0.00233 0.00204
O28 -0.00066 -0.01415 0.00073
O29 0.00075 0.00176 0.00147
O30 -0.00275 0.02481 0.00114
O31 0.00158 0.00150 0.00123
O32 -0.00172 0.00162 0.00421
O33 -0.00058 0.03245 0.00002
O34 0.00008 -0.00883 -0.00035
O35 0.00015 0.00032 -0.00010
O36 0.00092 0.00026 -0.00123
Mn1 0.00036 0.00114 0.00075
Sr1 0.00048 -0.00056 -0.00020
Sr2 0.01667 0.00580 0.01887
Mo1 0.00352 0.00693 -0.00080
Mo2 -0.00269 0.01111 -0.00033
Mo3 0.00169 0.00201 0.00170
Mo4 -0.00255 -0.00184 0.00037
Mo5 -0.00025 0.00811 -0.00075
Mo6 -0.00203 0.00369 0.00122
Mo7 0.00624 -0.01209 -0.00013
Mo8 -0.00240 -0.00463 0.00093
Mo9 -0.00067 -0.00457 0.00188
Mo10 0.01260 -0.39315 -0.00251
Mo11 0.00422 0.00454 -0.00144
Mo12 0.00020 0.10595 -0.00134
Eu1 -0.00058 -0.00031 0.00121
Eu2 -0.01768 0.00602 -0.02069
Pb1 -0.01695 0.00366 -0.02568
Pb2 0.01522 0.00626 0.02079
Pb3 -0.02363 0.00592 0.02544
Pb4 0.01855 0.00674 -0.01985
Pb5 -0.00135 -0.00032 -0.00171
Pb6 -0.02212 0.00726 0.02540
Pb7 0.01767 0.00572 -0.02137

Mo10 moved by -0.00001 -0.01500 0.00000; energy -448.146310
O1 0.00174 0.00104 -0.00499
O2 -0.00023 0.00087 -0.00157
O3 -0.00340 -0.02199 -0.00200
O4 0.00067 -0.00583 -0.00232
O5 0.00113 0.01205 -0.00045
O6 0.00223 0.00409 -0.00150
O7 -0.00029 -0.00008 0.00070
O8 -0.00242 -0.08427 -0.00531
O9 0.00131 0.00273 -0.00030
O10 -0.00046 0.00017 -0.00088
O11 0.00040 0.01006 0.00013
O12 0.00356 -0.02488 0.00063
O13 -0.00011 -0.00081 0.00276
O14 -0.00201 0.00033 0.00016
O15 0.00054 0.00044 0.00246
O16 0.00072 -0.00376 0.00108
O17 -0.00068 -0.00445 0.00203
O18 -0.00130 0.00224 0.00299
O19 -0.00112 0.00081 -0.00028
O20 0.00142 0.00131 0.00525
O21 -0.00029 0.00591 -0.00177
O22 0.00007 -0.00446 -0.00039
O23 -0.00047 -0.00520 0.00024
O24 -0.00177 0.00739 -0.00065
O25 0.00525 -0.08985 0.00370
O26 -0.00038 -0.00012 0.00046
O27 -0.00055 0.00293 -0.00089
O28 0.00141 0.01425 -0.00047
O29 0.00139 -0.00184 -0.00164
O30 -0.00155 -0.02462 -0.00117
O31 -0.00068 -0.00257 -0.00065
O32 0.00221 -0.00028 -0.00468
O33 0.00098 -0.03255 0.00176
O34 0.00107 0.00818 -0.00037
O35 0.00111 -0.00064 -0.00010
O36 0.00039 -0.00171 -0.00097
Mn1 0.00023 0.00124 -0.00274
Sr1 -0.00067 -0.00050 0.00254
Sr2 -0.01631 -0.00677 -0.01753
Mo1 -0.00479 -0.00435 0.00237
Mo2 -0.00034 -0.00611 -0.00016
Mo3 -0.00040 -0.00625 0.00041
Mo4 0.00258 0.00833 0.00130
Mo5 0.00085 -0.00841 -0.00056
Mo6 0.00218 -0.00418 0.00151
Mo7 -0.00440 0.00847 0.00102
Mo8 -0.00041 0.00662 0.00052
Mo9 -0.00283 0.00500 -0.00056
Mo10 -0.01097 0.39244 0.00124
Mo11 -0.00107 -0.00041 -0.00058
Mo12 -0.00298 -0.10835 0.00277
Eu1 -0.00008 0.00011 -0.00032
Eu2 0.01791 -0.00588 0.02069
Pb1 0.01630 -0.00591 0.02516
Pb2 -0.01469 -0.00562 -0.01957
Pb3 0.02225 -0.00573 -0.02460
Pb4 -0.01816 -0.00715 0.02002
Pb5 0.00003 -0.00091 0.00212
Pb6 0.02287 -0.00451 -0.02555
Pb7 -0.01701 -0.00613 0.01947

Mo10 moved by 0.00450 -0.00458 -0.01356; energy -448.146160
O1 -0.00068 -0.00190 0.00202
O2 -0.00071 -0.00574 0.00498
O3 0.01553 -0.00600 -0.03810
O4 0.00513 -0.00382 0.00144
O5 0.00070 0.00412 -0.00356
O6 0.00199 0.00128 0.00061
O7 0.00104 0.00678 0.00426
O8 0.00562 -0.02810 -0.03756
O9 0.00159 0.00073 0.01497
O10 -0.00031 0.00023 0.00435
O11 0.00257 0.00323 -0.00387
O12 0.01533 -0.00773 -0.06112
O13 -0.00032 0.00150 0.00253
O14 -0.00380 0.00054 -0.00446
O15 -0.00080 -0.00037 0.00392
O16 -0.00495 -0.00029 0.00573
O17 -0.00371 -0.00233 0.00335
O18 -0.00336 0.00207 0.00419
O19 -0.00313 0.00007 -0.00489
O20 -0.00009 0.00231 0.00411
O21 -0.00688 0.00130 0.00202
O22 -0.00767 -0.00100 -0.00169
O23 -0.00713 -0.00123 -0.00432
O24 -0.00701 0.00299 0.00318
O25 0.00791 -0.02599 -0.03397
O26 0.00342 0.00790 0.00413
O27 0.00128 0.00064 0.00209
O28 0.00129 0.00431 -0.00267
O29 0.00878 -0.00202 0.00494
O30 0.00652 -0.00783 -0.03379
O31 -0.00129 -0.00894 0.00719
O32 -0.00009 -0.00024 0.00159
O33 0.01558 -0.01074 -0.08840
O34 0.00349 0.00200 -0.00328
O35 0.00132 -0.00009 0.00474
O36 0.00110 -0.00124 0.01545
Mn1 0.00153 -0.00094 -0.00601
Sr1 -0.00221 0.00201 -0.00181
Sr2 -0.01610 -0.01034 -0.00453
Mo1 -0.00795 -0.00136 -0.05519
Mo2 0.00102 0.00004 -0.01215
Mo3 -0.00016 -0.00464 -0.00248
Mo4 0.00129 0.00473 -0.00176
Mo5 0.00226 -0.00304 0.00562
Mo6 0.00374 -0.00165 -0.00961
Mo7 0.04028 0.00097 0.01142
Mo8 -0.00136 0.00200 -0.00505
Mo9 -0.00514 0.00122 -0.04624
Mo10 -0.11261 0.12495 0.37772
Mo11 -0.00045 0.00125 -0.00404
Mo12 -0.00430 -0.03693 0.00407
Eu1 -0.00271 -0.00182 -0.00347
Eu2 -0.00517 0.00753 0.00788
Pb1 -0.00616 0.00700 0.00994
Pb2 -0.01694 -0.00956 -0.00381
Pb3 0.02612 -0.02520 -0.01490
Pb4 0.01386 0.02029 -0.00240
Pb5 0.00258 0.00110 -0.00647
Pb6 0.02643 -0.02448 -0.01471
Pb7 0.01393 0.02038 -0.00218

Mo10 moved by -0.00450 0.00458 0.01356; energy -448.146151
O1 0.00059 0.00104 -0.00184
O2 0.00214 0.00653 -0.00556
O3 -0.01577 0.00890 0.03567
O4 -0.00459 0.00188 -0.00030
O5 0.00113 -0.00300 0.00411
O6 -0.00089 -0.00250 0.00125
O7 -0.00108 -0.00826 -0.00582
O8 -0.00676 0.02900 0.03659
O9 -0.00058 -0.00089 -0.01490
O10 0.00014 0.00027 -0.00650
O11 -0.00305 -0.00172 0.00272
O12 -0.01524 0.00751 0.07064
O13 0.00048 -0.00086 -0.00313
O14 0.00312 -0.00108 0.00400
O15 0.00044 -0.00360 -0.00274
O16 0.00401 -0.00140 -0.00709
O17 0.00319 -0.00187 -0.00258
O18 0.00152 -0.00236 -0.00234
O19 0.00539 -0.00067 0.00355
O20 -0.00100 -0.00251 -0.00442
O21 0.00750 -0.00114 -0.00568
O22 0.00772 0.00118 0.00145
O23 0.00646 0.00172 0.00547
O24 0.00586 -0.00217 -0.00371
O25 -0.00860 0.02375 0.03345
O26 -0.00281 -0.00684 -0.00541
O27 -0.00225 -0.00006 -0.00095
O28 -0.00041 -0.00417 0.00291
O29 -0.00650 0.00190 -0.00520
O30 -0.00997 0.00799 0.03362
O31 0.00221 0.00798 -0.00660
O32 0.00058 0.00156 -0.00206
O33 -0.01407 0.01109 0.07832
O34 -0.00232 -0.00259 0.00268
O35 -0.00006 -0.00023 -0.00496
O36 0.00020 -0.00022 -0.01768
Mn1 -0.00094 0.00329 0.00402
Sr1 0.00201 -0.00307 0.00415
Sr2 0.01637 0.00954 0.00563
Mo1 0.00652 0.00413 0.05733
Mo2 -0.00403 0.00494 0.01148
Mo3 0.00147 0.00042 0.00463
Mo4 -0.00130 0.00177 0.00344
Mo5 -0.00170 0.00274 -0.00693
Mo6 -0.00364 0.00119 0.01244
Mo7 -0.03856 -0.00470 -0.01052
Mo8 -0.00143 -0.00003 0.00653
Mo9 0.00195 -0.00079 0.04763
Mo10 0.11484 -0.12502 -0.37713
Mo11 0.00363 0.00289 0.00197
Mo12 0.00150 0.03455 -0.00271
Eu1 0.00204 0.00161 0.00436
Eu2 0.00516 -0.00741 -0.00832
Pb1 0.00566 -0.00911 -0.01015
Pb2 0.01745 0.00998 0.00508
Pb3 -0.02764 0.02591 0.01570
Pb4 -0.01338 -0.02105 0.00243
Pb5 -0.00389 -0.00231 0.00690
Pb6 -0.02555 0.02673 0.01464
Pb7 -0.01329 -0.02046 0.00039

Mo11 moved by -0.01500 -0.00001 0.00000; energy -448.146540
O1 0.01038 -0.00221 0.00104
O2 0.00311 0.00054 -0.00220
O3 -0.00112 0.00326 -0.00785
O4 0.00202 0.00455 0.00376
O5 -0.00067 0.00024 -0.00200
O6 -0.07785 -0.01783 0.00035
O7 0.00169 -0.00091 -0.00038
O8 -0.00348 -0.00075 -0.00223
O9 0.01342 -0.00221 0.00121
O10 0.00371 0.00055 -0.00020
O11 -0.00107 0.00040 0.00085
O12 0.00111 0.00027 -0.00179
O13 -0.00105 -0.00060 0.00061
O14 0.00290 -0.00197 -0.00209
O15 -0.07505 -0.02428 0.01402
O16 -0.00005 -0.00399 -0.01101
O17 0.00185 0.00722 0.00443
O18 -0.00193 -0.00017 -0.00269
O19 0.00492 -0.00019 0.00122
O20 0.01195 -0.00240 0.00173
O21 0.00011 0.00008 -0.00180
O22 -0.00004 0.00077 0.00387
O23 0.00590 0.00166 0.00230
O24 0.01002 -0.00137 0.00190
O25 -0.00366 0.00064 0.00137
O26 -0.03230 0.00755 -0.00087
O27 -0.00054 0.00103 0.00163
O28 0.00047 -0.00017 0.00138
O29 0.00367 -0.00053 0.00065
O30 -0.00082 0.00047 0.00087
O31 -0.02902 0.00192 0.00133
O32 -0.00253 0.00307 -0.00062
O33 -0.00510 0.00045 0.00030
O34 -0.02013 -0.00044 -0.00673
O35 -0.01782 0.00370 -0.01423
O36 -0.00232 -0.00195 -0.00112
Mn1 -0.00173 -0.02110 0.02196
Sr1 -0.00661 -0.01746 -0.01561
Sr2 -0.00036 0.00004 0.00023
Mo1 -0.00886 0.00199 0.00242
Mo2 -0.10099 0.02767 -0.00725
Mo3 -0.00261 -0.00124 0.00080
Mo4 -0.01164 0.00199 -0.00125
Mo5 -0.00330 0.00248 -0.00008
Mo6 0.00408 -0.00072 0.00226
Mo7 -0.00620 -0.00327 -0.00084
Mo8 0.00221 -0.00047 -0.00609
Mo9 0.00251 0.01031 0.00077
Mo10 0.00776 -0.00245 0.00068
Mo11 0.36056 0.00778 -0.00052
Mo12 0.00500 0.00062 -0.00439
Eu1 -0.00882 0.01522 -0.01337
Eu2 -0.00042 -0.00042 -0.00107
Pb1 -0.00407 -0.03224 0.03011
Pb2 -0.00821 0.02392 0.02085
Pb3 0.00014 0.00068 0.00297
Pb4 0.00122 -0.00095 0.00137
Pb5 -0.00502 0.01664 0.01963
Pb6 -0.00727 -0.02061 -0.02573
Pb7 -0.00806 0.01514 -0.01493

Mo11 moved by 0.01500 0.00001 0.00000; energy -448.146588
O1 -0.01041 0.00140 -0.00092
O2 -0.00170 0.00022 0.00173
O3 -0.00023 -0.00044 0.00548
O4 -0.00148 -0.00642 -0.00267
O5 0.00248 0.00088 0.00259
O6 0.06603 0.01407 0.00318
O7 -0.00173 -0.00054 -0.00109
O8 0.00218 0.00080 0.00156
O9 -0.01234 0.00204 -0.00118
O10 -0.00390 -0.00005 -0.00189
O11 0.00062 0.00116 -0.00197
O12 0.00004 -0.00005 0.00115
O13 0.00124 0.00120 -0.00120
O14 -0.00358 0.00135 0.00157
O15 0.08800 0.02393 -0.01576
O16 -0.00071 0.00225 0.00961
O17 -0.00242 -0.01150 -0.00364
O18 0.00010 -0.00010 0.00460
O19 -0.00263 -0.00034 -0.00253
O20 -0.01299 0.00212 -0.00211
O21 0.00040 0.00011 -0.00184
O22 -0.00006 -0.00065 -0.00429
O23 -0.00646 -0.00110 -0.00109
O24 -0.01107 0.00217 -0.00256
O25 0.00294 -0.00232 -0.00231
O26 0.03313 -0.00665 -0.00058
O27 -0.00043 -0.00043 -0.00046
O28 0.00036 0.00031 -0.00113
O29 -0.00155 0.00045 -0.00076
O30 -0.00144 -0.00027 -0.00095
O31 0.02947 -0.00256 -0.00093
O32 0.00300 -0.00170 0.00020
O33 0.00548 -0.00045 0.00079
O34 0.02104 -0.00017 0.00514
O35 0.01920 -0.00417 0.01521
O36 0.00361 0.00051 -0.00102
Mn1 0.00230 0.02372 -0.02421
Sr1 0.00643 0.01617 0.01770
Sr2 0.00041 -0.00099 0.00085
Mo1 0.00752 0.00070 -0.00071
Mo2 0.09772 -0.02255 0.00697
Mo3 0.00390 -0.00301 0.00126
Mo4 0.01167 0.00453 0.00296
Mo5 0.00388 -0.00276 -0.00115
Mo6 -0.00393 0.00023 0.00041
Mo7 0.00791 -0.00048 0.00176
Mo8 -0.00459 0.00255 0.00764
Mo9 -0.00602 -0.00999 0.00061
Mo10 -0.00522 0.00285 -0.00090
Mo11 -0.35740 -0.00493 -0.00066
Mo12 -0.00780 -0.00305 0.00559
Eu1 0.00822 -0.01526 0.01407
Eu2 0.00034 0.00057 0.00071
Pb1 0.00363 0.02967 -0.02992
Pb2 0.00896 -0.02312 -0.01927
Pb3 -0.00111 -0.00045 -0.00242
Pb4 -0.00052 0.00049 -0.00134
Pb5 0.00361 -0.01801 -0.01940
Pb6 0.00755 0.02348 0.02618
Pb7 0.00833 -0.01548 0.01329

Mo11 moved by 0.00001 0.01500 0.00000; energy -448.146358
O1 0.00264 0.00099 0.00006
O2 0.00365 -0.00054 -0.00476
O3 -0.00064 -0.00113 -0.00201
O4 -0.00107 -0.00870 0.00029
O5 0.00034 0.00339 -0.00052
O6 0.00029 0.03871 -0.00262
O7 0.00150 -0.00130 0.00123
O8 -0.00108 -0.00036 -0.00005
O9 -0.00160 0.00282 0.00050
O10 -0.00020 -0.00208 -0.00046
O11 -0.00035 0.00030 -0.00047
O12 0.00036 0.00026 -0.00027
O13 -0.00145 0.00111 0.00054
O14 0.00031 0.00060 0.00239
O15 0.00624 0.04303 -0.01321
O16 0.00011 0.00067 0.00154
O17 -0.00391 -0.00941 -0.00077
O18 -0.00104 -0.00153 0.00168
O19 0.00063 0.00057 -0.00385
O20 0.00196 0.00147 0.00002
O21 0.00032 0.00047 -0.00152
O22 0.00010 0.00144 -0.00172
O23 0.00024 -0.00402 -0.00054
O24 -0.00172 0.00454 -0.00096
O25 0.00007 -0.00093 -0.00103
O26 -0.00940 0.06870 -0.00329
O27 -0.00009 -0.00062 0.00034
O28 0.00069 0.00175 0.00049
O29 0.00026 0.00096 -0.00059
O30 -0.00138 -0.00183 0.00052
O31 0.00113 0.05576 0.00146
O32 -0.00012 0.00192 -0.00136
O33 -0.00131 -0.01280 0.00054
O34 -0.00325 0.03351 0.00450
O35 -0.00277 0.03889 0.00138
O36 0.00017 -0.01318 -0.00061
Mn1 0.00986 0.00724 -0.01344
Sr1 0.01230 0.00769 0.01479
Sr2 0.00000 -0.00042 -0.00060
Mo1 0.00010 -0.00138 0.00034
Mo2 0.02453 -0.01042 0.00416
Mo3 0.00021 0.00188 0.00058
Mo4 0.00168 0.00899 0.00131
Mo5 -0.00046 -0.00523 -0.00040
Mo6 -0.00060 0.00001 0.00081
Mo7 -0.00006 0.00219 0.00116
Mo8 -0.00127 -0.00512 0.00173
Mo9 0.01001 0.10029 0.00178
Mo10 0.00206 0.00269 0.00029
Mo11 -0.00420 -0.38831 -0.00157
Mo12 -0.00046 -0.00051 -0.00057
Eu1 -0.01420 0.00362 -0.01635
Eu2 -0.00023 0.00030 0.00082
Pb1 0.01448 0.00997 -0.01686
Pb2 -0.02229 0.00462 0.02579
Pb3 -0.00105 -0.00023 -0.00030
Pb4 0.00098 -0.00037 0.00128
Pb5 -0.01717 0.00308 0.02013
Pb6 0.01523 0.01038 0.01964
Pb7 -0.01912 0.00552 -0.02146

Mo11 moved by -0.00001 -0.01500 0.00000; energy -448.146292
O1 -0.00277 -0.00180 0.00006
O2 -0.00232 0.00130 0.00441
O3 -0.00067 0.00385 -0.00037
O4 0.00166 0.00687 0.00072
O5 0.00136 -0.00225 0.00111
O6 0.00138 -0.03956 0.00450
O7 -0.00151 -0.00015 -0.00264
O8 -0.00017 0.00039 -0.00068
O9 0.00253 -0.00298 -0.00050
O10 0.00001 0.00258 -0.00155
O11 -0.00011 0.00125 -0.00043
O12 0.00078 -0.00004 -0.00043
O13 0.00154 -0.00029 -0.00108
O14 -0.00105 -0.00123 -0.00294
O15 -0.00684 -0.04761 0.01399
O16 -0.00074 -0.00245 -0.00303
O17 0.00324 0.00500 0.00162
O18 -0.00080 0.00130 0.00027
O19 0.00163 -0.00107 0.00244
O20 -0.00296 -0.00171 -0.00035
O21 0.00016 -0.00028 -0.00207
O22 -0.00015 -0.00131 0.00095
O23 -0.00084 0.00456 0.00166
O24 0.00071 -0.00372 0.00034
O25 -0.00077 -0.00074 0.00002
O26 0.00829 -0.05705 0.00254
O27 -0.00088 0.00121 0.00086
O28 0.00024 -0.00164 -0.00018
O29 0.00174 -0.00104 0.00041
O30 -0.00093 0.00203 -0.00065
O31 0.00087 -0.06764 -0.00113
O32 0.00069 -0.00076 0.00098
O33 0.00170 0.01280 0.00052
O34 0.00433 -0.03399 -0.00457
O35 0.00389 -0.03968 -0.00130
O36 0.00116 0.01172 -0.00146
Mn1 -0.00922 -0.00510 0.01121
Sr1 -0.01271 -0.00873 -0.01286
Sr2 0.00006 -0.00054 0.00170
Mo1 -0.00144 0.00409 0.00146
Mo2 -0.02763 0.01533 -0.00462
Mo3 0.00108 -0.00617 0.00136
Mo4 -0.00163 -0.00246 0.00039
Mo5 0.00105 0.00490 -0.00083
Mo6 0.00075 -0.00052 0.00176
Mo7 0.00186 -0.00592 -0.00002
Mo8 -0.00137 0.00714 0.00011
Mo9 -0.01350 -0.09952 -0.00043
Mo10 0.00042 -0.00227 -0.00040
Mo11 0.00808 0.39323 -0.00166
Mo12 -0.00226 -0.00185 0.00137
Eu1 0.01341 -0.00399 0.01687
Eu2 0.00017 -0.00014 -0.00114
Pb1 -0.01509 -0.01190 0.01695
Pb2 0.02254 -0.00400 -0.02374
Pb3 0.00003 0.00042 0.00089
Pb4 -0.00032 -0.00009 -0.00124
Pb5 0.01611 -0.00433 -0.02036
Pb6 -0.01465 -0.00779 -0.01903
Pb7 0.01983 -0.00571 0.02017

Mo11 moved by 0.00450 -0.00458 -0.01356; energy -448.146467
O1 -0.00533 0.00091 -0.00744
O2 -0.00153 0.00371 0.00598
O3 -0.00277 0.00137 0.00591
O4 0.00071 -0.00183 -0.00617
O5 -0.00605 0.00111 0.00712
O6 0.02464 -0.00191 -0.01660
O7 -0.00001 -0.00427 0.00174
O8 -0.00070 -0.00481 0.00406
O9 0.00114 -0.00004 -0.00576
O10 0.00178 0.00132 -0.00071
O11 -0.00209 0.00099 0.01578
O12 0.00160 -0.00032 0.00666
O13 0.00145 -0.00657 0.00831
O14 -0.00112 -0.00393 0.00326
O15 0.03348 0.00021 -0.02361
O16 -0.00979 -0.00107 0.00955
O17 -0.00072 -0.00365 -0.00534
O18 -0.00194 0.00001 0.00469
O19 0.00061 0.00346 0.00281
O20 -0.00685 -0.00118 -0.00759
O21 0.00021 0.00014 0.00537
O22 0.00032 0.00045 0.02049
O23 0.00307 0.00119 0.00141
O24 -0.00106 -0.00035 -0.00846
O25 0.00064 0.00409 0.00278
O26 0.01449 -0.02542 -0.03289
O27 0.00095 0.00064 0.00288
O28 0.00502 -0.00121 0.01028
O29 0.00837 0.00064 0.00703
O30 0.00175 0.00012 0.00224
O31 0.00749 -0.01500 -0.03249
O32 -0.00293 0.00674 0.00868
O33 -0.00051 0.00381 -0.00490
O34 0.00440 -0.01329 -0.06168
O35 -0.00884 -0.01881 -0.08386
O36 0.00018 0.00367 -0.00463
Mn1 0.00961 0.02007 -0.00627
Sr1 -0.01829 -0.01720 0.00074
Sr2 -0.00164 0.00254 -0.00564
Mo1 0.00065 0.00219 -0.00632
Mo2 0.03183 -0.00185 0.02092
Mo3 0.00119 -0.00350 -0.00851
Mo4 0.00473 0.00216 0.01113
Mo5 0.00113 0.00027 -0.00348
Mo6 -0.00125 0.00062 -0.00472
Mo7 0.00177 -0.00261 -0.01355
Mo8 -0.00048 0.00123 -0.07124
Mo9 -0.00619 -0.03368 0.01158
Mo10 -0.00152 0.00062 -0.00378
Mo11 -0.10360 0.11891 0.33776
Mo12 0.00371 -0.00158 -0.06029
Eu1 -0.01086 0.01301 0.00891
Eu2 -0.00106 -0.00322 -0.00704
Pb1 0.00956 0.02310 -0.00616
Pb2 0.02383 -0.02641 -0.01169
Pb3 0.00188 0.00429 -0.00810
Pb4 0.00306 -0.00387 -0.00850
Pb5 0.02323 -0.02466 -0.01438
Pb6 -0.02243 -0.01762 0.00256
Pb7 -0.00894 0.01621 0.01111

Mo11 moved by -0.00450 0.00458 0.01356; energy -448.146448
O1 0.00523 -0.00180 0.00763
O2 0.00295 -0.00294 -0.00645
O3 0.00149 0.00152 -0.00831
O4 -0.00029 -0.00008 0.00736
O5 0.00796 0.00004 -0.00665
O6 -0.02364 0.00044 0.01778
O7 -0.00004 0.00281 -0.00322
O8 -0.00057 0.00487 -0.00474
O9 -0.00005 -0.00009 0.00569
O10 -0.00191 -0.00080 -0.00148
O11 0.00167 0.00057 -0.01694
O12 -0.00046 0.00053 -0.00735
O13 -0.00133 0.00746 -0.00887
O14 0.00043 0.00335 -0.00380
O15 -0.03328 -0.00339 0.02521
O16 0.00904 -0.00065 -0.01091
O17 0.00026 -0.00049 0.00616
O18 0.00014 -0.00031 -0.00278
O19 0.00169 -0.00403 -0.00413
O20 0.00581 0.00101 0.00727
O21 0.00032 0.00005 -0.00915
O22 -0.00026 -0.00030 -0.02101
O23 -0.00375 -0.00066 -0.00010
O24 -0.00004 0.00112 0.00798
O25 -0.00140 -0.00578 -0.00374
O26 -0.01395 0.02852 0.03095
O27 -0.00195 -0.00004 -0.00173
O28 -0.00411 0.00137 -0.01015
O29 -0.00629 -0.00073 -0.00714
O30 -0.00409 0.00007 -0.00233
O31 -0.00665 0.01291 0.03379
O32 0.00344 -0.00559 -0.00907
O33 0.00097 -0.00380 0.00605
O34 -0.00195 0.01216 0.06922
O35 0.00797 0.01871 0.07421
O36 0.00109 -0.00507 0.00254
Mn1 -0.00891 -0.01749 0.00435
Sr1 0.01785 0.01588 0.00166
Sr2 0.00171 -0.00352 0.00678
Mo1 -0.00198 0.00052 0.00814
Mo2 -0.03478 0.00680 -0.02149
Mo3 0.00009 -0.00075 0.01059
Mo4 -0.00475 0.00433 -0.00949
Mo5 -0.00058 -0.00057 0.00220
Mo6 0.00139 -0.00112 0.00744
Mo7 -0.00001 -0.00117 0.01461
Mo8 -0.00266 0.00077 0.07222
Mo9 0.00273 0.03388 -0.01024
Mo10 0.00405 -0.00023 0.00356
Mo11 0.10740 -0.11577 -0.33844
Mo12 -0.00656 -0.00091 0.06257
Eu1 0.01011 -0.01303 -0.00796
Eu2 0.00101 0.00339 0.00674
Pb1 -0.01017 -0.02562 0.00573
Pb2 -0.02351 0.02727 0.01283
Pb3 -0.00289 -0.00409 0.00871
Pb4 -0.00240 0.00342 0.00857
Pb5 -0.02425 0.02321 0.01476
Pb6 0.02315 0.02067 -0.00267
Pb7 0.00955 -0.01687 -0.01299

Mo12 moved by -0.01500 -0.00001 0.00000; energy -448.146513
O1 0.00303 -0.00083 -0.00250
O2 -0.00092 -0.00019 -0.00251
O3 -0.00139 0.00006 -0.00328
O4 0.00150 0.00089 0.00742
O5 -0.07595 0.00095 -0.00243
O6 -0.00295 -0.00150 0.00263
O7 -0.00208 0.00103 0.00005
O8 -0.03469 -0.00128 -0.00047
O9 0.00025 0.00036 -0.00083
O10 -0.00041 0.00014 -0.00423
O11 -0.01946 0.00006 0.00619
O12 -0.00326 -0.00065 0.00020
O13 0.00210 0.00037 0.00075
O14 0.01547 -0.00192 -0.00113
O15 0.00002 -0.00156 -0.00141
O16 -0.00065 -0.00012 -0.00219
O17 0.00092 -0.00098 -0.00095
O18 0.00048 -0.00023 0.00063
O19 0.01618 0.00426 -0.00164
O20 0.00311 0.00216 0.00197
O21 0.01081 0.00061 -0.00233
O22 0.00447 -0.00019 0.00012
O23 0.00543 -0.00049 -0.00028
O24 0.00929 0.00075 -0.00345
O25 -0.03451 -0.00605 -0.00170
O26 -0.00361 0.00240 0.00145
O27 -0.00089 -0.00034 0.00502
O28 -0.05218 0.00158 -0.00520
O29 -0.00010 0.00136 0.00351
O30 -0.00349 -0.00159 -0.00162
O31 -0.00188 -0.00194 -0.00187
O32 0.00286 0.00019 -0.00234
O33 -0.00455 -0.00079 0.00017
O34 -0.01960 -0.00021 0.00386
O35 -0.00009 -0.00019 -0.00164
O36 0.00072 -0.00101 -0.00078
Mn1 0.00006 0.00061 -0.00004
Sr1 0.00021 0.00032 0.00055
Sr2 -0.00338 0.01849 -0.01839
Mo1 0.00349 0.00171 0.00133
Mo2 -0.00345 -0.00022 0.00133
Mo3 0.00521 -0.00316 0.00452
Mo4 -0.00709 0.00428 0.00248
Mo5 -0.14285 -0.00537 0.00145
Mo6 -0.00438 -0.00072 0.00041
Mo7 -0.00314 -0.00162 -0.00121
Mo8 -0.00450 0.00252 0.00196
Mo9 0.00258 0.00230 0.00144
Mo10 0.01006 -0.00150 0.00014
Mo11 0.00796 0.00117 0.00703
Mo12 0.36739 0.00724 0.00144
Eu1 0.00009 -0.00072 -0.00079
Eu2 -0.00537 -0.02043 -0.01969
Pb1 -0.00452 -0.02038 -0.02009
Pb2 -0.00236 0.01848 -0.02324
Pb3 -0.00795 -0.01661 0.01458
Pb4 -0.00662 0.01803 0.01797
Pb5 -0.00116 -0.00006 0.00252
Pb6 -0.00795 -0.01770 0.01691
Pb7 -0.00634 0.01819 0.01809

Mo12 moved by 0.01500 0.00001 0.00000; energy -448.146475
O1 -0.00310 0.00002 0.00267
O2 0.00235 0.00097 0.00200
O3 0.00019 0.00279 0.00088
O4 -0.00091 -0.00277 -0.00621
O5 0.06303 0.00102 0.00150
O6 0.00399 0.00025 -0.00082
O7 0.00205 -0.00247 -0.00155
O8 0.03374 0.00258 -0.00017
O9 0.00077 -0.00050 0.00079
O10 0.00021 0.00036 0.00230
O11 0.01897 0.00149 -0.00927
O12 0.00442 0.00086 -0.00084
O13 -0.00198 0.00024 -0.00134
O14 -0.01614 0.00073 0.00066
O15 -0.00040 -0.00243 0.00259
O16 -0.00009 -0.00163 0.00077
O17 -0.00153 -0.00321 0.00178
O18 -0.00240 -0.00004 0.00125
O19 -0.01405 -0.00426 0.00033
O20 -0.00416 -0.00241 -0.00228
O21 -0.01033 -0.00043 -0.00127
O22 -0.00454 0.00030 -0.00045
O23 -0.00603 0.00105 0.00151
O24 -0.01038 0.00004 0.00269
O25 0.03356 0.00332 0.00087
O26 0.00418 -0.00130 -0.00274
O27 -0.00005 0.00094 -0.00395
O28 0.06706 -0.00243 0.00720
O29 0.00223 -0.00146 -0.00371
O30 0.00108 0.00179 0.00155
O31 0.00281 0.00090 0.00246
O32 -0.00238 0.00117 0.00190
O33 0.00495 0.00080 0.00086
O34 0.02040 -0.00048 -0.00303
O35 0.00135 -0.00013 0.00149
O36 0.00059 -0.00045 -0.00125
Mn1 0.00054 0.00179 -0.00197
Sr1 -0.00043 -0.00140 0.00178
Sr2 0.00350 -0.01977 0.01980
Mo1 -0.00488 0.00097 0.00046
Mo2 0.00038 0.00520 -0.00181
Mo3 -0.00365 -0.00109 -0.00202
Mo4 0.00703 0.00224 -0.00087
Mo5 0.14356 0.00514 -0.00256
Mo6 0.00461 0.00023 0.00226
Mo7 0.00488 -0.00211 0.00218
Mo8 0.00172 -0.00054 -0.00057
Mo9 -0.00598 -0.00185 -0.00013
Mo10 -0.00757 0.00182 -0.00036
Mo11 -0.00484 0.00297 -0.00916
Mo12 -0.36927 -0.00969 -0.00058
Eu1 -0.00077 0.00054 0.00164
Eu2 0.00533 0.02089 0.01965
Pb1 0.00406 0.01801 0.01952
Pb2 0.00299 -0.01765 0.02414
Pb3 0.00700 0.01675 -0.01384
Pb4 0.00731 -0.01831 -0.01768
Pb5 -0.00014 -0.00119 -0.00213
Pb6 0.00835 0.02058 -0.01692
Pb7 0.00681 -0.01878 -0.02005

Mo12 moved by 0.00001 0.01500 0.00000; energy -448.146118
O1 0.00128 0.00056 -0.00321
O2 -0.00015 0.00230 -0.00050
O3 0.00053 -0.00971 -0.00167
O4 0.00066 -0.00397 -0.00114
O5 -0.00115 0.04009 -0.00005
O6 0.00153 0.00237 -0.00020
O7 -0.00006 0.00033 0.00009
O8 -0.00015 0.06555 -0.00548
O9 0.00071 0.00059 0.00010
O10 -0.00058 0.00123 -0.00065
O11 -0.00058 0.03937 0.00042
O12 0.00070 -0.00621 -0.00011
O13 0.00004 -0.00049 0.00173
O14 -0.00216 0.00230 0.00007
O15 0.00035 -0.00040 0.00146
O16 -0.00013 -0.00230 0.00042
O17 -0.00053 -0.00400 0.00192
O18 -0.00139 0.00119 0.00213
O19 -0.00032 0.00331 -0.00033
O20 0.00074 0.00074 0.00357
O21 0.00065 0.00372 -0.00171
O22 -0.00039 -0.00323 -0.00039
O23 -0.00091 -0.00393 0.00015
O24 -0.00084 0.00471 -0.00082
O25 0.00891 0.07511 0.00258
O26 0.00020 0.00010 0.00029
O27 -0.00016 0.00180 -0.00004
O28 -0.00279 0.04148 -0.00108
O29 0.00164 -0.00173 -0.00108
O30 -0.00027 -0.01304 -0.00055
O31 -0.00027 0.00016 -0.00048
O32 0.00167 -0.00006 -0.00337
O33 0.00034 -0.00519 0.00094
O34 0.00138 0.03500 0.00124
O35 0.00093 -0.00074 -0.00031
O36 0.00057 -0.00067 -0.00088
Mn1 0.00024 0.00118 -0.00228
Sr1 -0.00051 -0.00064 0.00186
Sr2 -0.01357 0.00659 -0.01399
Mo1 -0.00213 0.00237 0.00107
Mo2 -0.00098 -0.00287 -0.00018
Mo3 0.00116 -0.00602 -0.00099
Mo4 0.00139 0.00724 0.00090
Mo5 -0.00128 -0.01033 -0.00071
Mo6 0.00109 -0.00253 0.00131
Mo7 0.00066 -0.00184 0.00082
Mo8 -0.00076 0.00515 0.00084
Mo9 -0.00274 0.00189 -0.00005
Mo10 -0.00415 0.10738 0.00148
Mo11 -0.00024 0.00275 -0.00142
Mo12 -0.01041 -0.41719 0.00299
Eu1 -0.00008 -0.00016 -0.00027
Eu2 0.01584 0.00657 0.01655
Pb1 0.01301 0.00411 0.01784
Pb2 -0.01272 0.00610 -0.01520
Pb3 0.01639 0.00517 -0.01733
Pb4 -0.01506 0.00614 0.01670
Pb5 -0.00008 -0.00055 0.00118
Pb6 0.01895 0.00704 -0.01948
Pb7 -0.01401 0.00605 0.01527

Mo12 moved by -0.00001 -0.01500 0.00000; energy -448.146153
O1 -0.00135 -0.00140 0.00342
O2 0.00153 -0.00152 -0.00004
O3 -0.00200 0.01251 -0.00064
O4 -0.00013 0.00210 0.00230
O5 0.00432 -0.03926 0.00081
O6 -0.00053 -0.00366 0.00206
O7 0.00006 -0.00183 -0.00161
O8 -0.00188 -0.07855 0.00511
O9 0.00031 -0.00074 -0.00014
O10 0.00042 -0.00070 -0.00125
O11 0.00035 -0.03789 -0.00244
O12 0.00048 0.00642 -0.00045
O13 0.00012 0.00111 -0.00235
O14 0.00149 -0.00306 -0.00057
O15 -0.00064 -0.00354 -0.00034
O16 -0.00062 0.00057 -0.00189
O17 -0.00006 -0.00023 -0.00107
O18 -0.00048 -0.00149 -0.00021
O19 0.00255 -0.00371 -0.00098
O20 -0.00182 -0.00097 -0.00386
O21 -0.00009 -0.00353 -0.00183
O22 0.00040 0.00339 0.00003
O23 0.00028 0.00446 0.00109
O24 -0.00023 -0.00391 0.00012
O25 -0.00829 -0.06397 -0.00345
O26 0.00041 0.00100 -0.00159
O27 -0.00074 -0.00119 0.00120
O28 0.00232 -0.04106 0.00119
O29 0.00048 0.00164 0.00090
O30 -0.00190 0.01327 0.00047
O31 0.00118 -0.00118 0.00109
O32 -0.00116 0.00139 0.00287
O33 0.00007 0.00518 0.00003
O34 -0.00030 -0.03556 -0.00125
O35 0.00032 0.00042 -0.00005
O36 0.00073 -0.00080 -0.00123
Mn1 0.00035 0.00120 0.00030
Sr1 0.00031 -0.00044 0.00047
Sr2 0.01385 -0.00755 0.01531
Mo1 0.00078 0.00032 0.00075
Mo2 -0.00208 0.00786 -0.00030
Mo3 0.00011 0.00180 0.00293
Mo4 -0.00137 -0.00078 0.00069
Mo5 0.00185 0.01003 -0.00058
Mo6 -0.00095 0.00207 0.00133
Mo7 0.00112 -0.00190 0.00009
Mo8 -0.00207 -0.00316 0.00071
Mo9 -0.00068 -0.00146 0.00144
Mo10 0.00670 -0.10693 -0.00162
Mo11 0.00344 0.00140 -0.00051
Mo12 0.00665 0.41491 -0.00188
Eu1 -0.00057 -0.00004 0.00115
Eu2 -0.01564 -0.00639 -0.01660
Pb1 -0.01365 -0.00625 -0.01846
Pb2 0.01329 -0.00561 0.01626
Pb3 -0.01772 -0.00495 0.01821
Pb4 0.01552 -0.00668 -0.01647
Pb5 -0.00125 -0.00068 -0.00076
Pb6 -0.01822 -0.00431 0.01928
Pb7 0.01464 -0.00633 -0.01722

Mo12 moved by 0.00450 -0.00458 -0.01356; energy -448.146672
O1 -0.00136 0.00134 0.00620
O2 -0.00202 0.00768 0.00918
O3 -0.00198 0.00468 -0.00668
O4 0.00208 0.00074 0.00425
O5 0.01873 -0.01056 -0.01777
O6 0.01213 0.00301 0.00791
O7 0.00290 -0.00871 0.00652
O8 0.00877 -0.02388 -0.02761
O9 0.00072 -0.00052 0.00752
O10 -0.00020 0.00088 0.02335
O11 0.00159 -0.01104 -0.06741
O12 0.00430 0.00242 -0.00094
O13 -0.00027 -0.00294 0.00253
O14 -0.00428 -0.00070 -0.00677
O15 -0.00737 -0.00678 0.01042
O16 -0.00127 -0.00179 0.00367
O17 -0.00321 -0.00433 0.00388
O18 -0.00764 -0.00140 0.00595
O19 -0.00290 -0.00207 -0.00681
O20 -0.00091 -0.00297 0.00232
O21 -0.00583 -0.00116 -0.00440
O22 -0.00795 0.00091 0.00032
O23 -0.00781 0.00190 0.00122
O24 -0.00542 -0.00092 -0.00186
O25 0.00677 -0.01986 -0.03114
O26 0.00307 -0.01000 0.00270
O27 0.00947 0.00063 0.00593
O28 0.01365 -0.01321 -0.01945
O29 0.00227 0.00069 0.00237
O30 -0.00130 0.00471 -0.00449
O31 -0.00111 0.00863 0.00519
O32 -0.00154 0.00383 0.00583
O33 0.00387 0.00185 -0.00062
O34 0.01139 -0.00996 -0.05953
O35 0.00141 -0.00115 0.01628
O36 0.00034 -0.00073 0.00610
Mn1 0.00163 0.00558 -0.00852
Sr1 -0.00196 -0.00469 -0.00508
Sr2 -0.00890 0.00693 0.00791
Mo1 -0.00171 0.00178 -0.00546
Mo2 -0.00190 0.00522 -0.00717
Mo3 -0.00109 -0.00124 -0.06051
Mo4 0.00292 0.00235 -0.01400
Mo5 0.03515 0.00383 0.01255
Mo6 -0.00112 0.00094 -0.00523
Mo7 0.00371 -0.00157 0.01414
Mo8 0.00119 -0.00027 -0.01334
Mo9 -0.00174 0.00027 -0.00613
Mo10 0.00102 -0.03018 0.00235
Mo11 -0.00423 0.00309 -0.06677
Mo12 -0.10831 0.12095 0.30339
Eu1 -0.00306 0.00258 -0.00546
Eu2 -0.01755 -0.01297 -0.00135
Pb1 -0.01499 -0.01504 -0.00046
Pb2 -0.00946 0.00977 0.00913
Pb3 0.01759 0.02754 0.00015
Pb4 0.02898 -0.03017 -0.01147
Pb5 0.00263 -0.00432 -0.01167
Pb6 0.01639 0.02928 0.00189
Pb7 0.02571 -0.02891 -0.01310

Mo12 moved by -0.00450 0.00458 0.01356; energy -448.146687
O1 0.00128 -0.00217 -0.00600
O2 0.00339 -0.00659 -0.00968
O3 0.00061 -0.00188 0.00434
O4 -0.00150 -0.00265 -0.00313
O5 -0.01552 0.01164 0.01784
O6 -0.01099 -0.00418 -0.00595
O7 -0.00287 0.00686 -0.00801
O8 -0.01013 0.02405 0.02734
O9 0.00028 0.00036 -0.00750
O10 0.00001 -0.00036 -0.02508
O11 -0.00280 0.01218 0.07765
O12 -0.00314 -0.00222 0.00017
O13 0.00043 0.00359 -0.00312
O14 0.00356 0.00006 0.00621
O15 0.00705 0.00273 -0.00927
O16 0.00054 0.00004 -0.00511
O17 0.00256 0.00009 -0.00302
O18 0.00573 0.00113 -0.00405
O19 0.00517 0.00157 0.00551
O20 -0.00020 0.00272 -0.00265
O21 0.00637 0.00138 0.00084
O22 0.00797 -0.00078 -0.00077
O23 0.00708 -0.00135 0.00006
O24 0.00430 0.00169 0.00107
O25 -0.00729 0.01806 0.02986
O26 -0.00238 0.01089 -0.00404
O27 -0.01044 -0.00004 -0.00481
O28 -0.01445 0.01342 0.02019
O29 -0.00017 -0.00077 -0.00252
O30 -0.00094 -0.00450 0.00437
O31 0.00197 -0.00949 -0.00464
O32 0.00205 -0.00251 -0.00631
O33 -0.00344 -0.00182 0.00178
O34 -0.00933 0.00971 0.04876
O35 -0.00020 0.00075 -0.01672
O36 0.00096 -0.00073 -0.00818
Mn1 -0.00103 -0.00319 0.00646
Sr1 0.00174 0.00360 0.00736
Sr2 0.00903 -0.00787 -0.00687
Mo1 0.00040 0.00094 0.00732
Mo2 -0.00116 -0.00016 0.00667
Mo3 0.00223 -0.00303 0.06267
Mo4 -0.00281 0.00415 0.01541
Mo5 -0.03458 -0.00416 -0.01363
Mo6 0.00129 -0.00143 0.00787
Mo7 -0.00192 -0.00218 -0.01317
Mo8 -0.00401 0.00227 0.01494
Mo9 -0.00173 0.00017 0.00741
Mo10 0.00140 0.03058 -0.00259
Mo11 0.00750 0.00118 0.06425
Mo12 0.10558 -0.12339 -0.30315
Eu1 0.00237 -0.00279 0.00627
Eu2 0.01773 0.01323 0.00101
Pb1 0.01436 0.01287 0.00028
Pb2 0.01003 -0.00921 -0.00764
Pb3 -0.01885 -0.02757 0.00046
Pb4 -0.02879 0.03012 0.01170
Pb5 -0.00390 0.00306 0.01196
Pb6 -0.01569 -0.02621 -0.00170
Pb7 -0.02476 0.02807 0.01121

Eu1 moved by -0.01500 -0.00001 0.00000; energy -448.148333
O1 0.00194 -0.00023 -0.00181
O2 0.00307 0.00018 0.00130
O3 -0.00007 0.00140 -0.00135
O4 -0.00535 -0.00171 -0.00052
O5 0.00153 0.00057 0.00054
O6 -0.00531 -0.00150 0.00206
O7 -0.00841 -0.00294 -0.00464
O8 -0.00041 0.00028 -0.00032
O9 -0.00280 0.00000 0.00044
O10 -0.00393 0.00034 -0.00316
O11 0.00102 -0.00027 0.00405
O12 0.00174 0.00103 0.00446
O13 -0.00728 -0.00184 0.00270
O14 -0.00017 -0.00004 -0.00019
O15 0.00680 -0.00103 0.00028
O16 0.00722 -0.00138 -0.00091
O17 0.00662 -0.00126 0.00059
O18 0.00682 -0.00062 0.00122
O19 0.00105 -0.00069 -0.00037
O20 -0.01030 0.00031 0.00182
O21 0.00139 0.00101 -0.00627
O22 0.00105 -0.00109 -0.00467
O23 0.00012 -0.00027 -0.00374
O24 0.00042 0.00127 -0.00530
O25 -0.00045 -0.00124 -0.00069
O26 -0.00903 0.00101 -0.00183
O27 -0.00730 0.00109 -0.00059
O28 -0.00009 0.00005 0.00016
O29 -0.00595 0.00077 0.00096
O30 -0.00164 0.00013 -0.00006
O31 0.00254 -0.00033 0.00215
O32 0.00254 0.00039 -0.00178
O33 0.00126 0.00083 0.00567
O34 0.00106 -0.00090 0.00433
O35 -0.00244 -0.00086 0.00141
O36 -0.00262 -0.00076 -0.00204
Mn1 -0.01945 0.00101 -0.00076
Sr1 0.00797 -0.00073 0.00120
Sr2 0.00487 -0.00033 0.00048
Mo1 -0.00919 -0.01408 -0.01872
Mo2 -0.01165 -0.01484 0.02080
Mo3 -0.01041 0.01941 -0.02045
Mo4 -0.00808 0.01640 0.01962
Mo5 0.00074 0.00013 0.00178
Mo6 -0.00841 -0.01488 0.02045
Mo7 0.00133 -0.00209 0.00304
Mo8 -0.01218 0.02199 0.02180
Mo9 -0.01227 -0.01733 -0.02049
Mo10 0.00163 0.00045 -0.00269
Mo11 -0.00697 0.01581 -0.02002
Mo12 -0.00098 -0.00145 -0.00207
Eu1 0.12331 -0.00098 0.00231
Eu2 0.00127 -0.00018 -0.00021
Pb1 0.00105 -0.00066 -0.00024
Pb2 0.00887 0.00016 0.00046
Pb3 -0.00627 0.00049 0.00025
Pb4 -0.00294 -0.00053 0.00002
Pb5 -0.01003 -0.00055 0.00030
Pb6 -0.00415 0.00141 0.00006
Pb7 -0.00267 -0.00037 -0.00087

Eu1 moved by 0.01500 0.00001 0.00000; energy -448.148323
O1 -0.00200 -0.00062 0.00195
O2 -0.00165 0.00061 -0.00179
O3 -0.00128 0.00142 -0.00098
O4 0.00589 -0.00016 0.00170
O5 0.00034 0.00055 0.00002
O6 0.00641 0.00022 -0.00016
O7 0.00779 0.00153 0.00248
O8 -0.00085 -0.00021 -0.00034
O9 0.00337 -0.00061 -0.00045
O10 0.00329 0.00065 0.00101
O11 -0.00146 0.00183 -0.00520
O12 -0.00060 -0.00080 -0.00510
O13 0.00798 0.00242 -0.00394
O14 -0.00055 -0.00056 -0.00030
O15 -0.00712 -0.00293 0.00081
O16 -0.00796 -0.00033 -0.00049
O17 -0.00722 -0.00295 0.00019
O18 -0.00864 0.00032 0.00073
O19 0.00123 0.00016 -0.00094
O20 0.00867 -0.00059 -0.00154
O21 -0.00087 -0.00083 0.00263
O22 -0.00107 0.00123 0.00428
O23 -0.00075 0.00081 0.00501
O24 -0.00146 -0.00048 0.00471
O25 -0.00027 -0.00045 -0.00024
O26 0.01018 0.00016 0.00112
O27 0.00636 -0.00044 0.00169
O28 0.00093 0.00009 0.00006
O29 0.00803 -0.00090 -0.00117
O30 -0.00062 0.00006 -0.00003
O31 -0.00162 -0.00069 -0.00160
O32 -0.00204 0.00093 0.00133
O33 -0.00085 -0.00083 -0.00461
O34 0.00010 0.00026 -0.00496
O35 0.00415 0.00007 -0.00165
O36 0.00440 -0.00020 0.00000
Mn1 0.02003 0.00136 -0.00122
Sr1 -0.00817 -0.00034 0.00114
Sr2 -0.00482 -0.00062 0.00067
Mo1 0.00795 0.01660 0.02038
Mo2 0.00864 0.01969 -0.02112
Mo3 0.01174 -0.02347 0.02235
Mo4 0.00819 -0.00979 -0.01782
Mo5 -0.00016 -0.00042 -0.00309
Mo6 0.00845 0.01454 -0.01792
Mo7 0.00045 -0.00166 -0.00213
Mo8 0.00930 -0.02019 -0.02050
Mo9 0.00881 0.01791 0.02202
Mo10 0.00085 -0.00005 0.00248
Mo11 0.01006 -0.01182 0.01813
Mo12 -0.00183 -0.00095 0.00349
Eu1 -0.12398 0.00075 -0.00130
Eu2 -0.00135 0.00033 -0.00011
Pb1 -0.00148 -0.00148 -0.00011
Pb2 -0.00816 0.00040 0.00074
Pb3 0.00530 -0.00028 0.00030
Pb4 0.00365 0.00006 0.00001
Pb5 0.00870 -0.00068 0.00012
Pb6 0.00452 0.00133 0.00009
Pb7 0.00307 0.00002 -0.00088

Eu1 moved by 0.00001 0.01500 0.00000; energy -448.148579
O1 -0.00038 -0.00653 0.00032
O2 0.00112 -0.00465 0.00012
O3 -0.00025 0.00125 -0.00118
O4 0.00036 -0.00638 -0.00822
O5 0.00139 0.00039 0.00030
O6 0.00062 -0.00607 0.00955
O7 -0.00063 0.00898 0.00047
O8 -0.00064 0.00045 -0.00038
O9 -0.00011 0.00625 0.00038
O10 -0.00064 0.00819 -0.00193
O11 0.00074 0.00117 0.00231
O12 -0.00099 0.00011 -0.00466
O13 -0.00065 0.00987 -0.00123
O14 -0.00035 0.00013 -0.00024
O15 0.00129 -0.00047 0.00207
O16 -0.00167 0.00035 -0.00174
O17 0.00123 -0.00058 -0.00117
O18 -0.00216 0.00107 0.00199
O19 0.00117 -0.00060 -0.00064
O20 0.00010 0.00961 0.00089
O21 -0.00134 0.00003 0.00231
O22 0.00078 0.00032 -0.00311
O23 0.00032 0.00010 -0.00310
O24 -0.00127 0.00071 0.00362
O25 -0.00031 -0.00116 -0.00048
O26 0.00083 0.01061 -0.00200
O27 -0.00113 -0.00510 0.00853
O28 0.00005 -0.00003 0.00049
O29 0.00047 -0.00554 -0.00796
O30 -0.00147 -0.00001 -0.00040
O31 0.00005 -0.00664 -0.00005
O32 0.00060 -0.00436 -0.00049
O33 -0.00069 0.00039 -0.00339
O34 0.00119 -0.00048 0.00347
O35 0.00118 0.00643 0.00074
O36 0.00132 0.00731 -0.00131
Mn1 0.00041 -0.00602 -0.00099
Sr1 -0.00031 0.02460 0.00116
Sr2 0.00021 -0.00349 0.00061
Mo1 0.01682 0.00557 0.02220
Mo2 0.01280 0.00769 -0.02248
Mo3 -0.01603 0.00298 -0.02064
Mo4 -0.01520 0.00674 0.02142
Mo5 -0.00028 -0.00041 -0.00241
Mo6 0.01790 0.00367 -0.01994
Mo7 0.00152 -0.00192 0.00317
Mo8 -0.01773 0.00656 0.02221
Mo9 0.01301 0.00498 0.02327
Mo10 0.00070 -0.00001 0.00170
Mo11 -0.01354 0.00591 -0.02167
Mo12 -0.00078 -0.00126 -0.00204
Eu1 0.00051 -0.09003 0.00051
Eu2 -0.00009 0.00350 -0.00022
Pb1 -0.00042 0.00406 -0.00009
Pb2 -0.00011 -0.00354 0.00057
Pb3 -0.00033 -0.00246 0.00029
Pb4 0.00040 0.00122 0.00005
Pb5 -0.00071 0.00645 0.00022
Pb6 0.00048 -0.00066 0.00007
Pb7 0.00062 0.00065 -0.00089

Eu1 moved by -0.00001 -0.01500 0.00000; energy -448.148582
O1 0.00035 0.00568 -0.00019
O2 0.00032 0.00542 -0.00061
O3 -0.00110 0.00159 -0.00115
O4 0.00020 0.00446 0.00922
O5 0.00048 0.00071 0.00027
O6 0.00045 0.00483 -0.00781
O7 0.00064 -0.01042 -0.00185
O8 -0.00063 -0.00039 -0.00030
O9 0.00044 -0.00730 -0.00038
O10 -0.00025 -0.00675 -0.00022
O11 -0.00118 0.00040 -0.00345
O12 0.00215 0.00011 0.00401
O13 0.00075 -0.00928 0.00075
O14 -0.00036 -0.00073 -0.00027
O15 -0.00165 -0.00355 -0.00094
O16 0.00095 -0.00212 0.00031
O17 -0.00180 -0.00358 0.00198
O18 0.00031 -0.00132 -0.00009
O19 0.00110 0.00006 -0.00066
O20 -0.00114 -0.00986 -0.00134
O21 0.00183 0.00015 -0.00596
O22 -0.00081 -0.00020 0.00273
O23 -0.00093 0.00044 0.00439
O24 0.00024 0.00007 -0.00423
O25 -0.00040 -0.00052 -0.00045
O26 -0.00029 -0.00949 0.00056
O27 0.00015 0.00572 -0.00726
O28 0.00078 0.00018 -0.00026
O29 0.00165 0.00544 0.00790
O30 -0.00079 0.00019 0.00031
O31 0.00084 0.00561 0.00059
O32 -0.00015 0.00570 0.00006
O33 0.00108 -0.00038 0.00444
O34 -0.00005 -0.00016 -0.00409
O35 0.00078 -0.00766 -0.00098
O36 0.00072 -0.00783 -0.00074
Mn1 0.00018 0.00839 -0.00100
Sr1 0.00011 -0.02566 0.00116
Sr2 -0.00017 0.00254 0.00056
Mo1 -0.01841 -0.00283 -0.02060
Mo2 -0.01603 -0.00259 0.02218
Mo3 0.01713 -0.00735 0.02256
Mo4 0.01502 -0.00032 -0.01956
Mo5 0.00086 0.00012 0.00111
Mo6 -0.01751 -0.00421 0.02241
Mo7 0.00025 -0.00183 -0.00228
Mo8 0.01511 -0.00446 -0.02091
Mo9 -0.01627 -0.00466 -0.02172
Mo10 0.00178 0.00040 -0.00190
Mo11 0.01693 -0.00171 0.01982
Mo12 -0.00204 -0.00113 0.00344
Eu1 -0.00119 0.08983 0.00042
Eu2 0.00001 -0.00335 -0.00014
Pb1 -0.00001 -0.00620 -0.00017
Pb2 0.00082 0.00409 0.00060
Pb3 -0.00065 0.00267 0.00030
Pb4 0.00030 -0.00169 -0.00001
Pb5 -0.00062 -0.00768 0.00019
Pb6 -0.00012 0.00339 0.00006
Pb7 -0.00022 -0.00100 -0.00085

Eu1 moved by 0.00450 -0.00458 -0.01356; energy -448.148406
O1 -0.00216 0.00172 -0.00105
O2 0.00190 0.00227 -0.00210
O3 -0.00121 0.00236 0.00207
O4 0.00062 0.00734 0.00700
O5 0.00082 -0.00028 0.00339
O6 0.00348 -0.00532 0.00149
O7 -0.00113 -0.00691 -0.01161
O8 -0.00024 0.00004 0.00220
O9 0.00141 -0.00318 -0.01032
O10 0.00099 -0.00335 -0.01106
O11 0.00005 -0.00051 0.00079
O12 0.00152 0.00076 0.00193
O13 0.00614 0.00179 -0.01283
O14 -0.00086 -0.00076 0.00225
O15 -0.00257 -0.00422 -0.00177
O16 -0.00266 0.00039 -0.00232
O17 -0.00286 -0.00131 -0.00118
O18 -0.00228 -0.00188 -0.00151
O19 0.00079 -0.00001 0.00175
O20 0.00678 -0.00558 -0.00926
O21 -0.00039 -0.00102 0.00042
O22 -0.00142 0.00186 0.00556
O23 -0.00124 0.00135 0.00660
O24 -0.00158 -0.00144 0.00205
O25 -0.00001 -0.00066 0.00210
O26 -0.00235 -0.00041 -0.00848
O27 -0.00022 -0.00467 0.00089
O28 0.00026 -0.00041 0.00240
O29 0.00517 0.00808 0.00448
O30 -0.00046 0.00060 0.00249
O31 0.00165 0.00104 -0.00181
O32 -0.00252 0.00201 -0.00095
O33 0.00127 0.00110 0.00234
O34 0.00084 -0.00100 0.00099
O35 0.00128 -0.00106 -0.01196
O36 0.00151 -0.00169 -0.01081
Mn1 0.00608 0.00338 0.00705
Sr1 -0.00244 -0.00816 0.00733
Sr2 -0.00150 0.00042 -0.01348
Mo1 -0.01782 -0.01093 -0.00092
Mo2 0.01022 0.02522 0.00022
Mo3 -0.00601 0.01192 0.01282
Mo4 0.01938 -0.01603 -0.01150
Mo5 0.00182 0.00057 -0.00492
Mo6 0.01147 0.01813 0.00119
Mo7 0.00170 -0.00247 -0.00747
Mo8 0.02201 -0.02915 -0.01328
Mo9 -0.01637 -0.01536 -0.00013
Mo10 -0.00021 -0.00050 -0.00406
Mo11 -0.00365 0.01181 0.01019
Mo12 -0.00282 -0.00046 -0.00407
Eu1 -0.03617 0.02769 0.10338
Eu2 -0.00040 -0.00092 -0.00436
Pb1 -0.00049 -0.00273 -0.00570
Pb2 -0.00200 0.00146 -0.01873
Pb3 0.00122 0.00080 -0.00473
Pb4 0.00132 -0.00065 -0.00229
Pb5 0.00210 -0.00278 0.00570
Pb6 0.00136 0.00195 -0.00393
Pb7 0.00091 -0.00031 -0.00254

Eu1 moved by -0.00450 0.00458 0.01356; energy -448.148422
O1 0.00212 -0.00260 0.00122
O2 -0.00047 -0.00148 0.00158
O3 -0.00014 0.00046 -0.00441
O4 -0.00009 -0.00938 -0.00593
O5 0.00104 0.00140 -0.00284
O6 -0.00242 0.00410 0.00043
O7 0.00070 0.00545 0.00965
O8 -0.00102 0.00002 -0.00288
O9 -0.00039 0.00308 0.01025
O10 -0.00138 0.00413 0.00900
O11 -0.00051 0.00206 -0.00197
O12 -0.00036 -0.00055 -0.00259
O13 -0.00473 -0.00119 0.01069
O14 0.00014 0.00015 -0.00275
O15 0.00224 0.00023 0.00291
O16 0.00188 -0.00213 0.00086
O17 0.00231 -0.00288 0.00203
O18 0.00043 0.00159 0.00340
O19 0.00149 -0.00052 -0.00306
O20 -0.00911 0.00532 0.01036
O21 0.00089 0.00121 -0.00410
O22 0.00138 -0.00173 -0.00597
O23 0.00064 -0.00081 -0.00534
O24 0.00055 0.00223 -0.00261
O25 -0.00071 -0.00102 -0.00303
O26 0.00337 0.00147 0.00762
O27 -0.00072 0.00526 0.00020
O28 0.00058 0.00055 -0.00217
O29 -0.00299 -0.00804 -0.00464
O30 -0.00180 -0.00040 -0.00257
O31 -0.00075 -0.00207 0.00239
O32 0.00299 -0.00067 0.00047
O33 -0.00087 -0.00110 -0.00124
O34 0.00031 0.00035 -0.00159
O35 0.00021 0.00055 0.01170
O36 -0.00016 0.00023 0.00868
Mn1 -0.00549 -0.00101 -0.00904
Sr1 0.00225 0.00708 -0.00499
Sr2 0.00151 -0.00134 0.01433
Mo1 0.01627 0.01356 0.00289
Mo2 -0.01332 -0.02042 -0.00085
Mo3 0.00743 -0.01628 -0.01053
Mo4 -0.01977 0.02289 0.01326
Mo5 -0.00124 -0.00086 0.00361
Mo6 -0.01131 -0.01842 0.00167
Mo7 0.00007 -0.00128 0.00839
Mo8 -0.02433 0.03062 0.01460
Mo9 0.01307 0.01583 0.00132
Mo10 0.00270 0.00090 0.00385
Mo11 0.00675 -0.00761 -0.01241
Mo12 0.00002 -0.00193 0.00548
Eu1 0.03531 -0.02767 -0.10234
Eu2 0.00032 0.00104 0.00402
Pb1 0.00007 0.00064 0.00542
Pb2 0.00277 -0.00096 0.02028
Pb3 -0.00218 -0.00057 0.00531
Pb4 -0.00061 0.00017 0.00234
Pb5 -0.00343 0.00155 -0.00528
Pb6 -0.00102 0.00078 0.00407
Pb7 -0.00052 -0.00004 0.00078

Eu2 moved by -0.01500 -0.00001 0.00000; energy -448.148779
O1 0.00058 -0.00024 0.00037
O2 0.00755 0.00094 -0.00729
O3 0.00234 0.00153 -0.00141
O4 -0.00008 -0.00101 0.00038
O5 0.00398 0.00064 0.00060
O6 0.00017 -0.00066 0.00111
O7 -0.00051 -0.00039 -0.00203
O8 -0.00029 0.00013 0.00078
O9 0.00028 -0.00047 -0.00150
O10 -0.00033 0.00058 -0.00350
O11 0.00511 0.00718 -0.00046
O12 0.00740 -0.00669 -0.00330
O13 -0.00038 0.00074 0.00096
O14 0.00001 -0.00010 -0.00132
O15 0.00033 -0.00195 0.00051
O16 0.00189 -0.00137 -0.00125
O17 0.00018 -0.00204 0.00049
O18 0.00127 -0.00054 0.00148
O19 -0.00891 -0.00162 0.00522
O20 -0.00066 -0.00016 -0.00013
O21 0.00735 -0.00687 0.00098
O22 0.00526 0.00613 -0.00047
O23 -0.00067 0.00096 -0.00171
O24 -0.00065 -0.00003 -0.00302
O25 -0.01134 -0.00268 -0.00762
O26 0.00024 0.00055 -0.00074
O27 -0.00716 0.00097 0.00019
O28 -0.00630 -0.00104 -0.00006
O29 -0.00554 0.00082 0.00009
O30 -0.00768 -0.00135 -0.00004
O31 0.00107 -0.00042 -0.00002
O32 0.00711 0.00124 0.00691
O33 0.00010 -0.00048 0.00332
O34 0.00022 0.00029 0.00207
O35 0.00045 0.00022 0.00236
O36 0.00044 -0.00106 0.00054
Mn1 -0.00025 0.00141 -0.00097
Sr1 0.00227 -0.00060 0.00114
Sr2 0.00466 -0.00037 0.00052
Mo1 -0.00283 0.01182 0.01524
Mo2 -0.00204 0.00212 0.00213
Mo3 -0.00131 -0.01380 0.01538
Mo4 -0.00033 0.00345 0.00213
Mo5 -0.00578 0.01758 0.01318
Mo6 -0.00224 0.01028 -0.01285
Mo7 -0.00434 -0.01731 0.01644
Mo8 -0.00333 -0.01056 -0.01349
Mo9 -0.00223 -0.00017 -0.00172
Mo10 -0.00484 0.01806 -0.01392
Mo11 0.00121 0.00227 -0.00236
Mo12 -0.00673 -0.01702 -0.01536
Eu1 0.00098 -0.00005 0.00044
Eu2 0.06346 0.00146 0.00133
Pb1 -0.00060 -0.00098 -0.00016
Pb2 -0.00191 0.00035 0.00069
Pb3 -0.00878 0.00088 0.00026
Pb4 -0.02887 -0.00078 0.00005
Pb5 -0.00529 -0.00082 0.00023
Pb6 0.00528 0.00110 0.00007
Pb7 0.00101 -0.00015 -0.00090

Eu2 moved by 0.01500 0.00001 0.00000; energy -448.148778
O1 -0.00064 -0.00057 -0.00023
O2 -0.00620 -0.00017 0.00673
O3 -0.00369 0.00129 -0.00090
O4 0.00063 -0.00092 0.00073
O5 -0.00212 0.00048 -0.00002
O6 0.00092 -0.00057 0.00074
O7 0.00044 -0.00105 0.00053
O8 -0.00098 -0.00006 -0.00144
O9 0.00072 0.00031 0.00150
O10 0.00014 -0.00007 0.00139
O11 -0.00575 -0.00568 -0.00069
O12 -0.00642 0.00692 0.00258
O13 0.00057 -0.00014 -0.00155
O14 -0.00071 -0.00051 0.00084
O15 -0.00067 -0.00204 0.00063
O16 -0.00264 -0.00038 -0.00019
O17 -0.00076 -0.00215 0.00033
O18 -0.00310 0.00027 0.00043
O19 0.01195 0.00106 -0.00739
O20 -0.00046 -0.00009 -0.00022
O21 -0.00669 0.00705 -0.00468
O22 -0.00507 -0.00591 0.00009
O23 0.00007 -0.00042 0.00297
O24 -0.00037 0.00082 0.00243
O25 0.00984 0.00099 0.00580
O26 0.00038 0.00057 -0.00061
O27 0.00624 -0.00037 0.00084
O28 0.00712 0.00129 0.00031
O29 0.00760 -0.00089 -0.00036
O30 0.00543 0.00143 -0.00003
O31 -0.00016 -0.00063 0.00057
O32 -0.00656 0.00011 -0.00742
O33 0.00031 0.00047 -0.00225
O34 0.00092 -0.00093 -0.00269
O35 0.00083 -0.00055 -0.00258
O36 0.00089 -0.00040 -0.00260
Mn1 0.00083 0.00096 -0.00102
Sr1 -0.00247 -0.00047 0.00111
Sr2 -0.00462 -0.00059 0.00059
Mo1 0.00169 -0.00904 -0.01331
Mo2 -0.00102 0.00288 -0.00262
Mo3 0.00273 0.00941 -0.01316
Mo4 0.00035 0.00305 -0.00045
Mo5 0.00631 -0.01801 -0.01465
Mo6 0.00220 -0.01086 0.01565
Mo7 0.00604 0.01370 -0.01569
Mo8 0.00037 0.01268 0.01510
Mo9 -0.00121 0.00061 0.00308
Mo10 0.00738 -0.01754 0.01357
Mo11 0.00197 0.00187 0.00033
Mo12 0.00397 0.01447 0.01660
Eu1 -0.00164 -0.00015 0.00041
Eu2 -0.06354 -0.00126 0.00057
Pb1 0.00017 -0.00117 -0.00017
Pb2 0.00262 0.00020 0.00058
Pb3 0.00781 -0.00067 0.00031
Pb4 0.02959 0.00031 0.00002
Pb5 0.00397 -0.00041 0.00022
Pb6 -0.00492 0.00163 0.00010
Pb7 -0.00062 -0.00020 -0.00084

Eu2 moved by 0.00001 0.01500 0.00000; energy -448.148423
O1 0.00008 0.00048 -0.00021
O2 0.00040 0.00675 0.00037
O3 -0.00161 0.00191 0.00106
O4 0.00008 -0.00090 0.00106
O5 0.00018 0.00110 -0.00180
O6 0.00033 -0.00053 0.00038
O7 0.00017 -0.00721 -0.00051
O8 -0.00006 -0.00538 -0.00044
O9 0.00117 -0.00024 -0.00496
O10 -0.00099 0.00022 0.00275
O11 -0.01022 -0.00295 0.00046
O12 0.01200 -0.00427 -0.00113
O13 0.00025 -0.00616 -0.00062
O14 0.00010 -0.00578 -0.00006
O15 -0.00010 -0.00199 -0.00003
O16 0.00065 -0.00292 -0.00289
O17 -0.00024 -0.00211 0.00102
O18 0.00018 -0.00211 0.00319
O19 0.00129 0.00978 -0.00094
O20 -0.00060 -0.00107 -0.00040
O21 0.01160 -0.00431 -0.00106
O22 -0.00991 -0.00312 -0.00131
O23 -0.00082 0.00018 0.00600
O24 -0.00038 0.00038 -0.00479
O25 -0.00018 0.00950 -0.00020
O26 0.00027 -0.00034 -0.00044
O27 0.00227 0.01794 -0.01271
O28 -0.00011 0.00382 -0.00298
O29 0.00355 0.01849 0.01484
O30 -0.00148 0.00525 0.00201
O31 0.00052 0.00035 0.00057
O32 0.00018 0.00719 -0.00070
O33 0.00041 0.00002 0.00497
O34 0.00010 -0.00039 -0.00562
O35 -0.00030 -0.00020 -0.00393
O36 0.00131 -0.00091 0.00393
Mn1 0.00021 0.00336 -0.00089
Sr1 0.00022 -0.00600 0.00113
Sr2 -0.00002 0.02390 0.00054
Mo1 -0.01986 0.00926 0.01740
Mo2 -0.00156 0.00234 0.00348
Mo3 0.01432 0.00413 -0.01401
Mo4 0.00047 0.00351 -0.00290
Mo5 -0.01807 0.00635 0.01586
Mo6 -0.01908 0.00789 -0.01518
Mo7 0.02171 0.00436 -0.01895
Mo8 0.01202 0.00682 0.01561
Mo9 -0.00174 0.00009 -0.00305
Mo10 -0.01720 0.00604 -0.01655
Mo11 0.00209 0.00229 0.00275
Mo12 0.01914 0.00532 0.01976
Eu1 -0.00008 0.00332 0.00046
Eu2 -0.00137 -0.11096 -0.00061
Pb1 -0.00017 -0.00009 -0.00009
Pb2 0.00052 -0.00102 0.00067
Pb3 -0.00131 0.01138 0.00027
Pb4 0.00000 -0.01091 0.00001
Pb5 -0.00067 -0.00261 0.00013
Pb6 0.00030 -0.00268 0.00014
Pb7 -0.00001 0.00338 -0.00089

Eu2 moved by -0.00001 -0.01500 0.00000; energy -448.148421
O1 -0.00012 -0.00130 0.00035
O2 0.00100 -0.00601 -0.00082
O3 0.00024 0.00094 -0.00337
O4 0.00047 -0.00102 0.00005
O5 0.00171 -0.00002 0.00238
O6 0.00075 -0.00070 0.00146
O7 -0.00019 0.00575 -0.00100
O8 -0.00119 0.00546 -0.00020
O9 -0.00016 0.00009 0.00493
O10 0.00082 0.00028 -0.00489
O11 0.00978 0.00433 -0.00158
O12 -0.01081 0.00460 0.00049
O13 -0.00012 0.00677 0.00001
O14 -0.00084 0.00516 -0.00041
O15 -0.00025 -0.00201 0.00116
O16 -0.00140 0.00118 0.00144
O17 -0.00034 -0.00207 -0.00022
O18 -0.00201 0.00183 -0.00129
O19 0.00112 -0.01040 -0.00046
O20 -0.00051 0.00082 0.00003
O21 -0.01114 0.00438 -0.00257
O22 0.00990 0.00344 0.00094
O23 0.00019 0.00037 -0.00473
O24 -0.00066 0.00040 0.00418
O25 -0.00067 -0.01110 -0.00081
O26 0.00035 0.00146 -0.00092
O27 -0.00319 -0.01829 0.01512
O28 0.00093 -0.00440 0.00272
O29 -0.00150 -0.01764 -0.01375
O30 -0.00076 -0.00432 -0.00261
O31 0.00038 -0.00140 -0.00002
O32 0.00032 -0.00582 0.00030
O33 0.00000 0.00000 -0.00392
O34 0.00105 -0.00027 0.00500
O35 0.00156 -0.00011 0.00369
O36 0.00001 -0.00055 -0.00602
Mn1 0.00038 -0.00098 -0.00107
Sr1 -0.00042 0.00493 0.00119
Sr2 0.00006 -0.02485 0.00054
Mo1 0.01839 -0.00659 -0.01544
Mo2 -0.00150 0.00265 -0.00395
Mo3 -0.01316 -0.00831 0.01623
Mo4 -0.00047 0.00299 0.00460
Mo5 0.01884 -0.00643 -0.01736
Mo6 0.01937 -0.00836 0.01801
Mo7 -0.01971 -0.00820 0.01963
Mo8 -0.01473 -0.00491 -0.01401
Mo9 -0.00169 0.00034 0.00443
Mo10 0.01951 -0.00586 0.01617
Mo11 0.00110 0.00185 -0.00476
Mo12 -0.02218 -0.00763 -0.01858
Eu1 -0.00058 -0.00353 0.00043
Eu2 0.00129 0.11114 -0.00099
Pb1 -0.00026 -0.00206 -0.00022
Pb2 0.00019 0.00158 0.00066
Pb3 0.00033 -0.01116 0.00029
Pb4 0.00071 0.01044 -0.00001
Pb5 -0.00066 0.00139 0.00027
Pb6 0.00007 0.00542 0.00011
Pb7 0.00040 -0.00374 -0.00087

Eu2 moved by 0.00450 -0.00458 -0.01356; energy -448.148330
O1 -0.00021 -0.00090 0.00383
O2 -0.01055 -0.00349 0.00447
O3 -0.00016 0.00013 -0.00194
O4 0.00040 -0.00103 0.00318
O5 -0.00091 0.00141 0.00054
O6 0.00078 -0.00053 0.00375
O7 -0.00127 0.00219 -0.00159
O8 0.00167 0.00071 -0.00171
O9 -0.00091 0.00097 0.00761
O10 -0.00133 -0.00086 0.00210
O11 0.00208 -0.00040 -0.01134
O12 -0.00805 0.00446 -0.00931
O13 0.00152 0.00110 -0.00172
O14 -0.00320 0.00229 -0.00107
O15 -0.00018 -0.00092 0.00356
O16 -0.00219 0.00151 0.00072
O17 -0.00064 -0.00326 0.00306
O18 -0.00109 -0.00094 0.00078
O19 0.00662 -0.00187 -0.01080
O20 -0.00014 0.00077 0.00303
O21 -0.00240 0.00255 -0.01311
O22 0.00053 -0.00026 -0.01022
O23 -0.00139 -0.00125 0.00513
O24 -0.00165 0.00178 0.00721
O25 0.00091 -0.00485 -0.00664
O26 -0.00003 0.00026 0.00241
O27 0.00366 0.00645 -0.01458
O28 0.00453 0.00265 -0.00077
O29 -0.00063 -0.01735 -0.02356
O30 -0.00104 -0.00425 -0.00252
O31 0.00021 -0.00066 0.00404
O32 0.00756 0.00041 0.00070
O33 0.00136 -0.00114 0.00365
O34 0.00216 0.00082 0.00604
O35 0.00260 0.00083 0.00386
O36 0.00181 -0.00147 0.00267
Mn1 0.00048 0.00045 -0.00382
Sr1 -0.00089 0.00114 -0.01170
Sr2 -0.00141 -0.00796 0.01093
Mo1 0.02644 -0.01637 -0.01198
Mo2 -0.00095 0.00154 -0.01060
Mo3 0.01114 0.01141 -0.00120
Mo4 0.00073 0.00398 -0.00528
Mo5 0.02460 -0.02619 -0.01366
Mo6 -0.01420 0.00661 0.00685
Mo7 0.01377 0.01572 -0.00026
Mo8 -0.01883 -0.00936 -0.00208
Mo9 -0.00198 0.00151 -0.00604
Mo10 -0.00799 0.01167 0.00533
Mo11 0.00075 0.00105 -0.00861
Mo12 -0.02397 -0.01343 -0.00229
Eu1 -0.00084 -0.00112 -0.00379
Eu2 -0.01894 0.03307 0.11906
Pb1 -0.00011 -0.00144 -0.00399
Pb2 0.00102 0.00066 -0.00591
Pb3 0.00226 -0.00358 0.00575
Pb4 0.00916 0.00319 0.01218
Pb5 0.00069 0.00012 -0.00738
Pb6 -0.00141 0.00267 -0.01661
Pb7 0.00003 -0.00125 -0.00641

Eu2 moved by -0.00450 0.00458 0.01356; energy -448.148325
O1 0.00016 0.00009 -0.00370
O2 0.01206 0.00432 -0.00491
O3 -0.00120 0.00270 -0.00042
O4 0.00015 -0.00089 -0.00207
O5 0.00277 -0.00030 0.00001
O6 0.00029 -0.00069 -0.00192
O7 0.00124 -0.00369 0.00013
O8 -0.00293 -0.00062 0.00102
O9 0.00193 -0.00113 -0.00767
O10 0.00116 0.00138 -0.00420
O11 -0.00261 0.00186 0.01022
O12 0.00918 -0.00416 0.00880
O13 -0.00137 -0.00052 0.00117
O14 0.00249 -0.00289 0.00055
O15 -0.00016 -0.00306 -0.00242
O16 0.00145 -0.00329 -0.00215
O17 0.00005 -0.00093 -0.00223
O18 -0.00072 0.00066 0.00115
O19 -0.00319 0.00124 0.00828
O20 -0.00098 -0.00102 -0.00340
O21 0.00300 -0.00246 0.00940
O22 -0.00047 0.00047 0.00987
O23 0.00077 0.00177 -0.00390
O24 0.00061 -0.00097 -0.00781
O25 -0.00195 0.00318 0.00537
O26 0.00066 0.00086 -0.00376
O27 -0.00455 -0.00637 0.01618
O28 -0.00361 -0.00308 0.00042
O29 0.00278 0.01924 0.02546
O30 -0.00118 0.00447 0.00230
O31 0.00070 -0.00037 -0.00350
O32 -0.00710 0.00097 -0.00105
O33 -0.00094 0.00114 -0.00261
O34 -0.00100 -0.00146 -0.00669
O35 -0.00135 -0.00116 -0.00407
O36 -0.00051 0.00002 -0.00473
Mn1 0.00010 0.00194 0.00183
Sr1 0.00072 -0.00226 0.01426
Sr2 0.00145 0.00704 -0.00986
Mo1 -0.02822 0.01943 0.01393
Mo2 -0.00210 0.00345 0.01013
Mo3 -0.00986 -0.01579 0.00312
Mo4 -0.00071 0.00252 0.00697
Mo5 -0.02361 0.02544 0.01215
Mo6 0.01427 -0.00702 -0.00436
Mo7 -0.01204 -0.01930 0.00132
Mo8 0.01621 0.01139 0.00345
Mo9 -0.00146 -0.00108 0.00740
Mo10 0.01061 -0.01143 -0.00536
Mo11 0.00243 0.00308 0.00660
Mo12 0.02098 0.01103 0.00386
Eu1 0.00019 0.00094 0.00466
Eu2 0.01770 -0.03365 -0.11988
Pb1 -0.00031 -0.00071 0.00370
Pb2 -0.00029 -0.00010 0.00720
Pb3 -0.00323 0.00381 -0.00519
Pb4 -0.00846 -0.00368 -0.01216
Pb5 -0.00205 -0.00136 0.00783
Pb6 0.00171 0.00011 0.01653
Pb7 0.00036 0.00088 0.00468

Pb1 moved by -0.01500 -0.00001 0.00000; energy -448.148898
O1 0.00767 -0.00168 0.00778
O2 0.00145 0.00048 -0.00077
O3 -0.00483 0.00070 -0.00151
O4 -0.00738 -0.00195 -0.00001
O5 -0.00319 -0.00018 0.00063
O6 -0.00711 -0.00161 0.00159
O7 -0.00015 -0.00117 -0.00060
O8 -0.00382 -0.00155 -0.00040
O9 0.00012 -0.00091 0.00270
O10 -0.00030 0.00082 0.00051
O11 -0.00036 0.00153 0.00129
O12 0.00062 -0.00049 0.00312
O13 -0.00004 -0.00014 -0.00044
O14 -0.00383 -0.00192 0.00012
O15 0.00198 -0.00131 0.00040
O16 0.00000 -0.00082 -0.00074
O17 0.00172 -0.00146 0.00055
O18 -0.00060 -0.00008 0.00095
O19 0.00185 -0.00042 -0.00142
O20 -0.00162 -0.00044 0.00044
O21 0.00027 -0.00048 -0.00522
O22 -0.00013 0.00080 -0.00202
O23 0.00493 0.00600 0.00069
O24 0.00465 -0.00630 0.00082
O25 0.00039 -0.00102 0.00030
O26 -0.00070 0.00027 -0.00127
O27 -0.00067 0.00026 0.00035
O28 0.00324 0.00009 0.00019
O29 0.00083 -0.00008 0.00018
O30 0.00167 0.00006 -0.00014
O31 0.00828 -0.00183 -0.00735
O32 0.00099 0.00074 0.00031
O33 0.00551 -0.00671 -0.00058
O34 0.00607 0.00546 -0.00038
O35 0.00048 0.00042 -0.00174
O36 0.00029 -0.00151 -0.00380
Mn1 -0.00016 0.00109 -0.00096
Sr1 0.00258 -0.00069 0.00124
Sr2 -0.00232 -0.00036 0.00051
Mo1 -0.00127 0.00141 -0.00129
Mo2 -0.00338 0.01912 -0.01762
Mo3 0.00021 -0.00168 -0.00120
Mo4 -0.00359 -0.01160 -0.01392
Mo5 -0.00425 0.01636 0.01320
Mo6 -0.00053 -0.00019 0.00348
Mo7 -0.00328 -0.01513 0.01373
Mo8 -0.00186 0.00146 0.00302
Mo9 -0.00378 0.01652 0.01768
Mo10 -0.00351 0.01676 -0.01375
Mo11 -0.00246 -0.01264 0.01356
Mo12 -0.00574 -0.01447 -0.01239
Eu1 0.00093 0.00010 0.00050
Eu2 -0.00043 0.00003 -0.00016
Pb1 0.04780 0.00061 -0.00049
Pb2 0.00642 -0.00039 0.00059
Pb3 0.00388 -0.00008 0.00026
Pb4 0.00129 -0.00030 0.00000
Pb5 -0.00566 -0.00050 0.00018
Pb6 -0.00875 0.00212 0.00004
Pb7 -0.03040 -0.00114 -0.00084

Pb1 moved by 0.01500 0.00001 0.00000; energy -448.148892
O1 -0.00783 0.00086 -0.00756
O2 -0.00003 0.00028 0.00028
O3 0.00346 0.00221 -0.00083
O4 0.00784 -0.00015 0.00105
O5 0.00508 0.00121 -0.00007
O6 0.00827 0.00056 0.00018
O7 0.00010 -0.00028 -0.00089
O8 0.00292 0.00162 0.00011
O9 0.00086 0.00074 -0.00274
O10 0.00008 -0.00031 -0.00270
O11 -0.00007 0.00002 -0.00245
O12 0.00054 0.00071 -0.00380
O13 0.00021 0.00075 -0.00015
O14 0.00276 0.00130 -0.00025
O15 -0.00229 -0.00269 0.00074
O16 -0.00073 -0.00093 -0.00071
O17 -0.00235 -0.00272 0.00027
O18 -0.00124 -0.00019 0.00094
O19 0.00042 -0.00012 0.00010
O20 0.00047 0.00016 -0.00077
O21 0.00023 0.00067 0.00154
O22 0.00010 -0.00067 0.00162
O23 -0.00572 -0.00548 0.00062
O24 -0.00586 0.00711 -0.00138
O25 -0.00110 -0.00066 -0.00123
O26 0.00137 0.00089 -0.00006
O27 -0.00029 0.00033 0.00081
O28 -0.00240 0.00004 0.00002
O29 0.00127 0.00001 -0.00035
O30 -0.00394 0.00013 0.00004
O31 -0.00726 0.00078 0.00798
O32 -0.00050 0.00061 -0.00075
O33 -0.00493 0.00670 0.00169
O34 -0.00476 -0.00609 -0.00020
O35 0.00083 -0.00074 0.00145
O36 0.00105 0.00007 0.00170
Mn1 0.00075 0.00128 -0.00102
Sr1 -0.00278 -0.00038 0.00123
Sr2 0.00236 -0.00060 0.00059
Mo1 -0.00007 0.00128 0.00312
Mo2 0.00058 -0.01390 0.01692
Mo3 0.00108 -0.00257 0.00333
Mo4 0.00399 0.01794 0.01547
Mo5 0.00490 -0.01652 -0.01435
Mo6 0.00068 -0.00029 -0.00078
Mo7 0.00516 0.01127 -0.01269
Mo8 -0.00096 0.00053 -0.00149
Mo9 0.00010 -0.01631 -0.01652
Mo10 0.00593 -0.01650 0.01369
Mo11 0.00526 0.01693 -0.01573
Mo12 0.00283 0.01219 0.01393
Eu1 -0.00159 -0.00031 0.00043
Eu2 0.00034 0.00012 -0.00015
Pb1 -0.04820 -0.00272 -0.00052
Pb2 -0.00571 0.00094 0.00056
Pb3 -0.00485 0.00030 0.00029
Pb4 -0.00058 -0.00017 0.00003
Pb5 0.00433 -0.00073 0.00018
Pb6 0.00911 0.00062 0.00007
Pb7 0.03079 0.00079 -0.00091

Pb1 moved by 0.00001 0.01500 0.00000; energy -448.148508
O1 -0.00023 0.00873 0.00097
O2 0.00073 0.00112 -0.00071
O3 -0.00116 -0.00117 0.00371
O4 -0.00455 0.01531 0.01230
O5 0.00038 -0.00172 -0.00450
O6 -0.00417 0.01732 -0.01261
O7 -0.00010 -0.00159 -0.00122
O8 -0.00039 0.00857 0.00024
O9 0.00206 -0.00026 0.00446
O10 -0.00165 -0.00062 -0.00887
O11 -0.00029 0.00059 -0.00654
O12 0.00099 -0.00010 0.00443
O13 0.00000 -0.00060 0.00018
O14 -0.00035 0.00830 -0.00055
O15 -0.00273 -0.00547 0.00332
O16 -0.00006 -0.00078 0.00008
O17 -0.00287 -0.00555 -0.00230
O18 -0.00063 -0.00007 0.00018
O19 0.00207 -0.00606 -0.00065
O20 -0.00051 -0.00946 -0.00004
O21 0.00068 -0.00011 -0.00661
O22 -0.00009 -0.00018 0.00572
O23 -0.01164 -0.00457 0.00190
O24 0.01031 -0.00492 0.00098
O25 0.00055 -0.00657 -0.00046
O26 0.00037 -0.00893 -0.00074
O27 -0.00067 0.00042 -0.00014
O28 -0.00006 0.00058 -0.00220
O29 0.00084 0.00011 0.00065
O30 -0.00159 0.00052 0.00227
O31 0.00033 0.00861 -0.00075
O32 0.00024 0.00142 0.00019
O33 0.01087 -0.00550 -0.00074
O34 -0.01080 -0.00506 -0.00143
O35 -0.00104 -0.00105 0.00758
O36 0.00221 -0.00091 -0.00556
Mn1 0.00035 0.00413 -0.00115
Sr1 -0.00062 -0.00805 0.00119
Sr2 0.00002 -0.00176 0.00051
Mo1 -0.00136 0.00162 -0.00361
Mo2 -0.02218 0.01071 -0.01850
Mo3 0.00026 -0.00209 0.00615
Mo4 0.03077 0.01422 0.02131
Mo5 -0.01888 0.00453 0.01643
Mo6 -0.00063 0.00006 0.00582
Mo7 0.01990 0.00350 -0.01965
Mo8 -0.00179 0.00098 -0.00431
Mo9 -0.02233 0.00861 0.01862
Mo10 -0.01766 0.00516 -0.01683
Mo11 0.03262 0.01297 -0.02150
Mo12 0.01793 0.00388 0.02088
Eu1 -0.00074 0.00503 0.00043
Eu2 -0.00013 0.00106 -0.00013
Pb1 -0.00184 -0.09854 0.00135
Pb2 -0.00040 0.03357 0.00056
Pb3 -0.00034 -0.00355 0.00024
Pb4 0.00031 0.00401 0.00006
Pb5 -0.00044 -0.00330 0.00030
Pb6 0.00017 0.01535 0.00007
Pb7 -0.00002 -0.01245 -0.00087

Pb1 moved by -0.00001 -0.01500 0.00000; energy -448.148540
O1 0.00009 -0.00952 -0.00095
O2 0.00070 -0.00036 0.00019
O3 -0.00018 0.00368 -0.00598
O4 0.00505 -0.01872 -0.01280
O5 0.00148 0.00314 0.00513
O6 0.00530 -0.01705 0.01282
O7 0.00005 0.00015 -0.00025
O8 -0.00062 -0.00861 -0.00064
O9 -0.00104 0.00013 -0.00447
O10 0.00147 0.00113 0.00672
O11 -0.00017 0.00098 0.00538
O12 0.00014 0.00029 -0.00509
O13 0.00016 0.00121 -0.00075
O14 -0.00061 -0.00880 0.00033
O15 0.00239 0.00148 -0.00216
O16 -0.00068 -0.00097 -0.00151
O17 0.00227 0.00136 0.00313
O18 -0.00121 -0.00020 0.00173
O19 0.00023 0.00555 -0.00069
O20 -0.00058 0.00924 -0.00027
O21 -0.00017 0.00033 0.00294
O22 0.00008 0.00030 -0.00612
O23 0.01108 0.00499 -0.00062
O24 -0.01130 0.00584 -0.00159
O25 -0.00129 0.00486 -0.00049
O26 0.00024 0.01003 -0.00056
O27 -0.00030 0.00017 0.00131
O28 0.00086 -0.00038 0.00240
O29 0.00128 -0.00018 -0.00080
O30 -0.00063 -0.00039 -0.00238
O31 0.00067 -0.00968 0.00118
O32 0.00022 -0.00006 -0.00066
O33 -0.01052 0.00537 0.00180
O34 0.01189 0.00453 0.00082
O35 0.00231 0.00074 -0.00783
O36 -0.00091 -0.00056 0.00348
Mn1 0.00024 -0.00176 -0.00086
Sr1 0.00043 0.00698 0.00120
Sr2 0.00002 0.00081 0.00051
Mo1 0.00000 0.00106 0.00540
Mo2 0.01899 -0.00584 0.01781
Mo3 0.00102 -0.00215 -0.00405
Mo4 -0.03090 -0.00768 -0.01984
Mo5 0.01922 -0.00517 -0.01752
Mo6 0.00080 -0.00054 -0.00316
Mo7 -0.01840 -0.00704 0.02079
Mo8 -0.00103 0.00100 0.00580
Mo9 0.01903 -0.00805 -0.01747
Mo10 0.02038 -0.00441 0.01683
Mo11 -0.02929 -0.00888 0.01927
Mo12 -0.02046 -0.00648 -0.01925
Eu1 0.00008 -0.00523 0.00044
Eu2 0.00005 -0.00091 -0.00020
Pb1 0.00143 0.09642 0.00123
Pb2 0.00111 -0.03301 0.00060
Pb3 -0.00063 0.00376 0.00022
Pb4 0.00040 -0.00448 0.00003
Pb5 -0.00088 0.00207 0.00019
Pb6 0.00019 -0.01262 0.00008
Pb7 0.00041 0.01209 -0.00087

Pb1 moved by 0.00450 -0.00458 -0.01356; energy -448.148545
O1 0.00888 -0.00477 -0.00048
O2 0.00040 0.00043 0.00513
O3 -0.00085 -0.00611 -0.00123
O4 0.00802 -0.01490 -0.02753
O5 0.00384 0.01007 0.00296
O6 0.00017 0.00271 -0.01908
O7 0.00034 -0.00029 0.00293
O8 0.00860 -0.00495 0.00378
O9 0.00238 -0.00106 0.00231
O10 0.00212 0.00129 0.00981
O11 0.00052 0.00235 0.00805
O12 0.00238 -0.00119 0.00457
O13 -0.00017 0.00067 0.00323
O14 -0.00760 0.00045 0.00415
O15 -0.00144 -0.00319 0.00037
O16 -0.00012 -0.00212 0.00273
O17 0.00128 0.00088 0.00186
O18 -0.00155 0.00105 0.00500
O19 -0.00191 0.00332 -0.00175
O20 0.00067 0.00337 -0.00344
O21 -0.00185 0.00178 0.00789
O22 -0.00065 -0.00175 0.00590
O23 0.00187 -0.00060 -0.01590
O24 -0.00543 0.00489 -0.01181
O25 0.00171 -0.00086 -0.00191
O26 -0.00033 0.00312 -0.00354
O27 -0.00035 0.00066 0.00401
O28 -0.00193 0.00175 0.00028
O29 0.00117 -0.00048 0.00277
O30 -0.00011 -0.00192 -0.00123
O31 -0.01304 -0.00106 0.00491
O32 0.00008 0.00016 0.00457
O33 -0.00461 0.00283 -0.00962
O34 0.00218 0.00006 -0.01626
O35 -0.00033 -0.00089 0.00712
O36 -0.00192 0.00084 0.00577
Mn1 0.00043 0.00041 -0.00438
Sr1 -0.00077 0.00183 -0.01444
Sr2 0.00069 -0.00010 -0.00608
Mo1 -0.00206 0.00222 -0.00684
Mo2 -0.01393 0.01063 0.00937
Mo3 0.00075 -0.00336 -0.01082
Mo4 -0.03564 -0.01110 -0.00323
Mo5 0.02617 -0.02913 -0.01385
Mo6 0.00224 -0.00128 -0.01042
Mo7 0.01418 0.01666 0.00171
Mo8 -0.00101 0.00189 -0.00934
Mo9 0.02475 -0.02309 -0.01118
Mo10 -0.01050 0.01678 0.00505
Mo11 0.02032 0.01850 -0.00118
Mo12 -0.02371 -0.01518 -0.00234
Eu1 -0.00064 -0.00179 -0.00512
Eu2 0.00011 -0.00026 -0.00400
Pb1 -0.01386 0.02892 0.09137
Pb2 -0.00123 -0.00974 0.02026
Pb3 -0.00184 0.00128 -0.01608
Pb4 0.00011 -0.00150 -0.00710
Pb5 0.00078 0.00012 -0.00915
Pb6 0.00286 -0.00313 0.00695
Pb7 0.00935 0.00384 0.01447

Pb1 moved by -0.00450 0.00458 0.01356; energy -448.148546
O1 -0.00896 0.00396 0.00049
O2 0.00101 0.00032 -0.00563
O3 -0.00055 0.00894 -0.00096
O4 -0.00764 0.01068 0.02614
O5 -0.00204 -0.00887 -0.00219
O6 0.00093 -0.00319 0.02013
O7 -0.00039 -0.00116 -0.00442
O8 -0.00983 0.00506 -0.00419
O9 -0.00137 0.00091 -0.00240
O10 -0.00231 -0.00079 -0.01196
O11 -0.00098 -0.00079 -0.00919
O12 -0.00125 0.00141 -0.00522
O13 0.00033 -0.00003 -0.00383
O14 0.00673 -0.00102 -0.00435
O15 0.00112 -0.00079 0.00072
O16 -0.00062 0.00039 -0.00420
O17 -0.00190 -0.00505 -0.00105
O18 -0.00029 -0.00133 -0.00312
O19 0.00423 -0.00393 0.00046
O20 -0.00178 -0.00361 0.00308
O21 0.00236 -0.00162 -0.01161
O22 0.00063 0.00190 -0.00628
O23 -0.00254 0.00107 0.01712
O24 0.00431 -0.00402 0.01132
O25 -0.00244 -0.00086 0.00102
O26 0.00094 -0.00194 0.00218
O27 -0.00062 -0.00007 -0.00284
O28 0.00283 -0.00162 -0.00005
O29 0.00094 0.00040 -0.00293
O30 -0.00214 0.00213 0.00117
O31 0.01386 -0.00002 -0.00445
O32 0.00039 0.00117 -0.00503
O33 0.00517 -0.00298 0.01060
O34 -0.00090 -0.00055 0.01572
O35 0.00161 0.00057 -0.00745
O36 0.00324 -0.00228 -0.00790
Mn1 0.00016 0.00194 0.00243
Sr1 0.00054 -0.00283 0.01659
Sr2 -0.00069 -0.00087 0.00719
Mo1 0.00072 0.00046 0.00869
Mo2 0.01105 -0.00574 -0.00968
Mo3 0.00055 -0.00088 0.01294
Mo4 0.03545 0.01752 0.00504
Mo5 -0.02615 0.02943 0.01274
Mo6 -0.00209 0.00081 0.01315
Mo7 -0.01240 -0.02067 -0.00096
Mo8 -0.00182 0.00008 0.01088
Mo9 -0.02784 0.02307 0.01247
Mo10 0.01291 -0.01630 -0.00547
Mo11 -0.01734 -0.01422 -0.00063
Mo12 0.02123 0.01278 0.00356
Eu1 -0.00002 0.00154 0.00604
Eu2 -0.00020 0.00043 0.00367
Pb1 0.01392 -0.02956 -0.08904
Pb2 0.00195 0.01026 -0.01905
Pb3 0.00095 -0.00113 0.01687
Pb4 0.00061 0.00108 0.00717
Pb5 -0.00206 -0.00133 0.00958
Pb6 -0.00253 0.00587 -0.00686
Pb7 -0.00899 -0.00419 -0.01625

Pb2 moved by -0.01500 -0.00001 0.00000; energy -448.148669
O1 0.00156 0.00126 0.00112
O2 0.00116 0.00067 -0.00019
O3 -0.00635 0.00172 -0.00119
O4 -0.00680 -0.00195 0.00050
O5 -0.00477 0.00056 0.00063
O6 -0.00657 -0.00168 0.00090
O7 -0.00040 -0.00101 -0.00050
O8 -0.00079 -0.00009 0.00067
O9 0.00008 0.00248 0.00446
O10 -0.00022 -0.00105 0.00230
O11 -0.00046 0.00001 0.00184
O12 0.00086 0.00079 0.00387
O13 -0.00028 0.00006 -0.00054
O14 -0.00058 -0.00044 -0.00128
O15 0.00624 -0.00181 -0.00040
O16 0.00071 -0.00113 -0.00065
O17 0.00595 -0.00209 0.00139
O18 0.00015 -0.00043 0.00100
O19 0.00554 0.00175 -0.00603
O20 -0.01401 0.00357 -0.01064
O21 0.00051 0.00079 -0.00591
O22 -0.00029 -0.00072 -0.00259
O23 0.00687 -0.00711 -0.00233
O24 0.00724 0.00923 -0.00160
O25 0.00416 0.00107 0.00487
O26 -0.01191 0.00433 0.00824
O27 -0.00151 0.00054 0.00022
O28 0.00277 0.00025 0.00032
O29 0.00001 0.00020 0.00030
O30 0.00120 0.00023 -0.00025
O31 0.00210 0.00117 -0.00073
O32 0.00069 0.00091 -0.00028
O33 0.00807 0.00867 0.00182
O34 0.00792 -0.00765 0.00279
O35 0.00045 -0.00146 -0.00358
O36 0.00019 0.00184 -0.00568
Mn1 -0.00402 0.00107 -0.00095
Sr1 0.00191 -0.00118 0.00121
Sr2 0.00016 -0.00024 0.00053
Mo1 -0.00139 0.00115 -0.00232
Mo2 -0.01119 -0.02688 -0.01879
Mo3 0.00016 -0.00216 -0.00247
Mo4 -0.00852 0.02585 -0.01502
Mo5 -0.00203 -0.01533 0.01421
Mo6 -0.00070 -0.00041 0.00455
Mo7 -0.00154 0.01124 0.01643
Mo8 -0.00193 0.00096 0.00422
Mo9 -0.01137 -0.02917 0.01900
Mo10 -0.00148 -0.01469 -0.01486
Mo11 -0.00708 0.02439 0.01462
Mo12 -0.00425 0.01174 -0.01528
Eu1 0.00818 0.00036 0.00050
Eu2 -0.00230 -0.00009 -0.00012
Pb1 0.00585 -0.00034 -0.00016
Pb2 0.07782 -0.00025 0.00217
Pb3 0.00003 0.00031 0.00024
Pb4 0.00281 -0.00030 -0.00002
Pb5 -0.00328 -0.00081 0.00022
Pb6 -0.03410 0.00209 0.00005
Pb7 -0.01126 -0.00083 -0.00088

Pb2 moved by 0.01500 0.00001 0.00000; energy -448.148680
O1 -0.00163 -0.00208 -0.00095
O2 0.00027 0.00010 -0.00030
O3 0.00500 0.00137 -0.00089
O4 0.00731 0.00012 0.00051
O5 0.00664 0.00029 0.00019
O6 0.00770 0.00036 0.00084
O7 0.00036 -0.00045 -0.00098
O8 -0.00042 0.00018 -0.00136
O9 0.00093 -0.00263 -0.00449
O10 0.00003 0.00155 -0.00443
O11 0.00004 0.00155 -0.00295
O12 0.00031 -0.00058 -0.00452
O13 0.00043 0.00056 -0.00003
O14 -0.00020 -0.00019 0.00077
O15 -0.00656 -0.00219 0.00157
O16 -0.00144 -0.00062 -0.00078
O17 -0.00657 -0.00209 -0.00054
O18 -0.00200 0.00017 0.00091
O19 -0.00341 -0.00225 0.00469
O20 0.01193 -0.00386 0.00905
O21 -0.00003 -0.00059 0.00226
O22 0.00024 0.00086 0.00224
O23 -0.00763 0.00760 0.00358
O24 -0.00839 -0.00837 0.00102
O25 -0.00474 -0.00279 -0.00583
O26 0.01348 -0.00317 -0.01079
O27 0.00055 0.00005 0.00094
O28 -0.00193 -0.00009 -0.00011
O29 0.00209 -0.00027 -0.00046
O30 -0.00347 -0.00005 0.00015
O31 -0.00118 -0.00222 0.00131
O32 -0.00022 0.00044 -0.00015
O33 -0.00755 -0.00874 -0.00075
O34 -0.00662 0.00705 -0.00344
O35 0.00083 0.00114 0.00335
O36 0.00114 -0.00329 0.00359
Mn1 0.00461 0.00131 -0.00104
Sr1 -0.00211 0.00011 0.00117
Sr2 -0.00012 -0.00072 0.00056
Mo1 0.00004 0.00152 0.00412
Mo2 0.00821 0.03172 0.01801
Mo3 0.00113 -0.00208 0.00455
Mo4 0.00871 -0.01917 0.01647
Mo5 0.00295 0.01489 -0.01537
Mo6 0.00086 -0.00005 -0.00188
Mo7 0.00365 -0.01486 -0.01538
Mo8 -0.00089 0.00101 -0.00275
Mo9 0.00786 0.02975 -0.01794
Mo10 0.00363 0.01523 0.01480
Mo11 0.01009 -0.02043 -0.01688
Mo12 0.00110 -0.01427 0.01683
Eu1 -0.00885 -0.00056 0.00045
Eu2 0.00222 0.00024 -0.00018
Pb1 -0.00628 -0.00181 -0.00015
Pb2 -0.07708 0.00083 0.00169
Pb3 -0.00100 -0.00009 0.00027
Pb4 -0.00210 -0.00017 -0.00002
Pb5 0.00195 -0.00042 0.00018
Pb6 0.03446 0.00064 0.00012
Pb7 0.01165 0.00048 -0.00087

Pb2 moved by 0.00001 0.01500 0.00000; energy -448.148794
O1 -0.00002 -0.00489 -0.00021
O2 0.00074 -0.00005 0.00018
O3 0.00055 0.00588 -0.00085
O4 0.00352 -0.01175 0.00730
O5 0.00221 0.00461 0.00038
O6 0.00373 -0.01165 -0.00575
O7 -0.00002 -0.00024 -0.00033
O8 -0.00080 -0.00577 -0.00059
O9 -0.00044 0.00000 -0.00333
O10 0.00029 0.00031 0.00563
O11 -0.00011 0.00037 0.00499
O12 0.00005 -0.00005 -0.00450
O13 0.00013 0.00083 -0.00069
O14 -0.00052 -0.00606 0.00000
O15 0.00074 -0.00067 -0.00192
O16 -0.00062 -0.00088 -0.00138
O17 0.00060 -0.00077 0.00293
O18 -0.00116 -0.00018 0.00171
O19 -0.00035 0.00641 -0.00013
O20 -0.00036 0.01029 -0.00038
O21 -0.00024 -0.00004 0.00232
O22 0.00011 -0.00029 -0.00576
O23 0.00934 -0.00298 -0.00068
O24 -0.00947 -0.00385 -0.00211
O25 -0.00183 0.00583 -0.00098
O26 0.00075 0.01121 -0.00068
O27 -0.00027 0.00011 0.00112
O28 0.00089 -0.00040 0.00210
O29 0.00128 -0.00024 -0.00060
O30 -0.00066 -0.00036 -0.00207
O31 0.00046 -0.00505 0.00058
O32 0.00027 0.00023 -0.00064
O33 -0.00871 -0.00400 0.00236
O34 0.01018 -0.00363 0.00100
O35 0.00095 -0.00019 -0.00685
O36 -0.00030 -0.00061 0.00231
Mn1 0.00029 -0.00094 -0.00089
Sr1 0.00008 0.00427 0.00115
Sr2 0.00004 0.00057 0.00054
Mo1 -0.00014 0.00149 0.00442
Mo2 0.01669 0.00847 0.01889
Mo3 0.00107 -0.00208 -0.00314
Mo4 -0.02370 0.00738 -0.01977
Mo5 0.01727 0.00574 -0.01505
Mo6 0.00060 -0.00009 -0.00217
Mo7 -0.01720 0.00398 0.01902
Mo8 -0.00101 0.00106 0.00488
Mo9 0.01673 0.00575 -0.01889
Mo10 0.01836 0.00609 0.01444
Mo11 -0.02175 0.00653 0.01928
Mo12 -0.01939 0.00467 -0.01767
Eu1 -0.00021 -0.00391 0.00052
Eu2 -0.00011 -0.00123 -0.00018
Pb1 0.00043 0.03222 -0.00010
Pb2 0.00089 -0.06175 0.00051
Pb3 -0.00041 0.00365 0.00026
Pb4 0.00032 -0.00448 0.00000
Pb5 -0.00058 0.00070 0.00019
Pb6 0.00044 -0.01083 0.00005
Pb7 0.00032 0.01118 -0.00087

Pb2 moved by -0.00001 -0.01500 0.00000; energy -448.148785
O1 0.00000 0.00404 0.00037
O2 0.00068 0.00080 -0.00068
O3 -0.00190 -0.00251 -0.00099
O4 -0.00292 0.01007 -0.00615
O5 -0.00035 -0.00406 0.00068
O6 -0.00270 0.01017 0.00763
O7 -0.00003 -0.00120 -0.00117
O8 -0.00049 0.00585 -0.00012
O9 0.00148 -0.00021 0.00327
O10 -0.00045 0.00023 -0.00773
O11 -0.00034 0.00118 -0.00614
O12 0.00108 0.00028 0.00381
O13 0.00003 -0.00023 0.00008
O14 -0.00018 0.00544 -0.00053
O15 -0.00110 -0.00339 0.00309
O16 -0.00013 -0.00088 -0.00007
O17 -0.00116 -0.00335 -0.00208
O18 -0.00067 -0.00009 0.00018
O19 0.00261 -0.00697 -0.00113
O20 -0.00108 -0.01064 -0.00027
O21 0.00076 0.00022 -0.00601
O22 -0.00013 0.00043 0.00537
O23 -0.00994 0.00366 0.00197
O24 0.00845 0.00450 0.00156
O25 0.00113 -0.00749 0.00011
O26 0.00019 -0.01000 -0.00097
O27 -0.00071 0.00049 0.00004
O28 -0.00006 0.00053 -0.00189
O29 0.00083 0.00017 0.00045
O30 -0.00160 0.00056 0.00196
O31 0.00041 0.00404 -0.00002
O32 0.00021 0.00113 0.00020
O33 0.00910 0.00414 -0.00124
O34 -0.00905 0.00283 -0.00160
O35 0.00029 -0.00017 0.00666
O36 0.00159 -0.00078 -0.00443
Mn1 0.00030 0.00333 -0.00103
Sr1 -0.00028 -0.00534 0.00112
Sr2 0.00000 -0.00152 0.00056
Mo1 -0.00121 0.00120 -0.00258
Mo2 -0.01997 -0.00302 -0.01961
Mo3 0.00023 -0.00217 0.00524
Mo4 0.02336 -0.00119 0.02118
Mo5 -0.01685 -0.00595 0.01390
Mo6 -0.00044 -0.00039 0.00488
Mo7 0.01881 -0.00776 -0.01793
Mo8 -0.00182 0.00092 -0.00339
Mo9 -0.01994 -0.00577 0.02001
Mo10 -0.01571 -0.00579 -0.01449
Mo11 0.02530 -0.00209 -0.02158
Mo12 0.01674 -0.00704 0.01925
Eu1 -0.00045 0.00371 0.00053
Eu2 0.00003 0.00138 -0.00017
Pb1 -0.00086 -0.03436 -0.00016
Pb2 -0.00017 0.06232 0.00030
Pb3 -0.00057 -0.00343 0.00033
Pb4 0.00038 0.00402 0.00003
Pb5 -0.00075 -0.00193 0.00022
Pb6 -0.00008 0.01357 0.00003
Pb7 0.00007 -0.01153 -0.00090

Pb2 moved by 0.00450 -0.00458 -0.01356; energy -448.148582
O1 0.00250 0.00141 -0.00182
O2 0.00183 0.00043 0.00417
O3 -0.00069 0.00742 0.00123
O4 0.00352 -0.00845 -0.00455
O5 0.00366 -0.00798 0.00252
O6 -0.00035 0.01410 -0.00015
O7 0.00129 -0.00147 0.00293
O8 0.00055 0.00434 -0.00153
O9 0.00264 0.00173 0.00449
O10 0.00065 -0.00176 0.00403
O11 0.00075 -0.00028 0.00500
O12 0.00281 0.00117 0.00707
O13 -0.00102 0.00085 0.00382
O14 -0.00132 -0.00113 -0.00090
O15 -0.00246 0.00026 0.00132
O16 -0.00015 -0.00079 0.00262
O17 -0.00233 -0.00511 -0.00067
O18 -0.00161 -0.00016 0.00410
O19 -0.00963 -0.00368 0.00474
O20 0.00138 -0.00126 -0.01446
O21 -0.00185 -0.00136 0.00548
O22 -0.00088 0.00187 0.01030
O23 -0.00741 0.00555 -0.01462
O24 -0.00075 -0.00092 -0.01186
O25 0.00851 -0.00262 0.00209
O26 0.00617 -0.00697 -0.02121
O27 0.00012 -0.00058 0.00378
O28 -0.00129 -0.00213 -0.00050
O29 0.00095 0.00081 0.00322
O30 -0.00119 0.00244 0.00070
O31 -0.00305 -0.00061 -0.00118
O32 -0.00117 0.00083 0.00450
O33 0.00115 -0.00138 -0.01301
O34 -0.00242 0.00076 -0.01868
O35 0.00006 0.00279 0.01145
O36 -0.00058 -0.00420 0.00431
Mn1 0.00161 0.00182 -0.00670
Sr1 -0.00079 -0.00185 -0.00309
Sr2 -0.00003 -0.00085 -0.00305
Mo1 -0.00185 0.00031 -0.00893
Mo2 -0.02201 -0.01928 0.00018
Mo3 0.00053 -0.00021 -0.00745
Mo4 -0.00862 0.01742 0.01308
Mo5 0.01687 0.02084 -0.00604
Mo6 0.00136 0.00088 -0.00834
Mo7 0.02823 -0.02168 -0.01358
Mo8 -0.00124 -0.00100 -0.01244
Mo9 0.01336 0.03647 0.00189
Mo10 -0.02397 -0.01532 -0.00535
Mo11 0.02975 -0.02859 -0.01070
Mo12 -0.01658 0.00737 0.00750
Eu1 -0.00309 0.00097 -0.01925
Eu2 0.00070 0.00051 -0.00669
Pb1 -0.00222 -0.01144 0.01948
Pb2 -0.02351 0.01916 0.08491
Pb3 -0.00067 -0.00100 -0.00663
Pb4 -0.00034 0.00109 -0.01464
Pb5 0.00012 -0.00096 -0.00379
Pb6 0.01041 0.00489 0.01482
Pb7 0.00361 -0.00348 0.00606

Pb2 moved by -0.00450 0.00458 0.01356; energy -448.148612
O1 -0.00256 -0.00227 0.00192
O2 -0.00043 0.00036 -0.00471
O3 -0.00069 -0.00420 -0.00307
O4 -0.00297 0.00662 0.00550
O5 -0.00179 0.00898 -0.00162
O6 0.00149 -0.01541 0.00173
O7 -0.00131 0.00000 -0.00441
O8 -0.00184 -0.00436 0.00088
O9 -0.00161 -0.00191 -0.00460
O10 -0.00081 0.00229 -0.00628
O11 -0.00120 0.00183 -0.00610
O12 -0.00169 -0.00096 -0.00778
O13 0.00117 -0.00024 -0.00440
O14 0.00062 0.00047 0.00042
O15 0.00206 -0.00427 -0.00019
O16 -0.00060 -0.00097 -0.00407
O17 0.00169 0.00094 0.00145
O18 -0.00025 -0.00010 -0.00222
O19 0.01199 0.00326 -0.00603
O20 -0.00312 0.00102 0.01325
O21 0.00237 0.00157 -0.00913
O22 0.00086 -0.00175 -0.01070
O23 0.00676 -0.00496 0.01613
O24 -0.00045 0.00156 0.01127
O25 -0.00929 0.00101 -0.00293
O26 -0.00388 0.00810 0.01776
O27 -0.00108 0.00117 -0.00262
O28 0.00217 0.00231 0.00075
O29 0.00118 -0.00088 -0.00338
O30 -0.00108 -0.00228 -0.00077
O31 0.00393 -0.00034 0.00170
O32 0.00166 0.00052 -0.00498
O33 -0.00067 0.00145 0.01405
O34 0.00372 -0.00157 0.01802
O35 0.00119 -0.00309 -0.01173
O36 0.00191 0.00273 -0.00647
Mn1 -0.00098 0.00058 0.00473
Sr1 0.00057 0.00075 0.00544
Sr2 0.00006 -0.00009 0.00414
Mo1 0.00050 0.00238 0.01080
Mo2 0.01877 0.02444 -0.00044
Mo3 0.00076 -0.00404 0.00960
Mo4 0.00884 -0.01112 -0.01126
Mo5 -0.01625 -0.02142 0.00459
Mo6 -0.00121 -0.00135 0.01105
Mo7 -0.02696 0.01837 0.01460
Mo8 -0.00158 0.00298 0.01395
Mo9 -0.01675 -0.03579 -0.00034
Mo10 0.02685 0.01580 0.00508
Mo11 -0.02607 0.03227 0.00859
Mo12 0.01362 -0.00971 -0.00636
Eu1 0.00234 -0.00112 0.01987
Eu2 -0.00081 -0.00037 0.00640
Pb1 0.00179 0.00931 -0.01981
Pb2 0.02289 -0.01888 -0.08106
Pb3 -0.00028 0.00126 0.00722
Pb4 0.00109 -0.00161 0.01487
Pb5 -0.00143 -0.00028 0.00422
Pb6 -0.01004 -0.00219 -0.01474
Pb7 -0.00320 0.00316 -0.00782

Pb3 moved by -0.01500 -0.00001 0.00000; energy -448.148756
O1 -0.00062 -0.00070 -0.00020
O2 -0.00097 0.00191 0.00271
O3 -0.00736 0.00027 0.00011
O4 0.00154 -0.00095 0.00088
O5 -0.00578 -0.00056 -0.00103
O6 0.00187 -0.00063 0.00062
O7 0.00692 0.00223 0.00994
O8 0.00205 -0.00363 -0.01205
O9 0.00078 -0.00073 0.00345
O10 0.00102 0.00150 0.00374
O11 -0.00088 0.00787 -0.00178
O12 -0.00037 -0.00854 0.00482
O13 0.00684 0.00340 -0.01127
O14 0.00155 -0.00411 0.01109
O15 -0.00133 -0.00216 0.00079
O16 -0.01017 -0.00081 0.00261
O17 -0.00135 -0.00225 0.00021
O18 -0.01066 0.00016 -0.00193
O19 0.00192 -0.00046 0.00157
O20 0.00005 0.00032 0.00016
O21 -0.00127 -0.00826 -0.00694
O22 -0.00110 0.00698 0.00094
O23 0.00020 0.00099 0.00486
O24 -0.00014 -0.00037 0.00504
O25 0.00042 -0.00110 -0.00262
O26 0.00089 0.00090 -0.00096
O27 0.00762 -0.00085 0.00046
O28 0.00758 -0.00029 0.00014
O29 0.00929 -0.00117 0.00005
O30 0.00600 -0.00022 -0.00007
O31 -0.00014 -0.00071 0.00057
O32 -0.00142 0.00215 -0.00327
O33 0.00060 -0.00076 -0.00468
O34 0.00109 0.00042 -0.00447
O35 0.00173 0.00110 -0.00495
O36 0.00079 -0.00137 -0.00447
Mn1 0.00366 0.00037 -0.00120
Sr1 -0.00183 -0.00037 0.00117
Sr2 -0.03018 -0.00073 0.00055
Mo1 -0.01053 0.01930 -0.02685
Mo2 -0.00052 0.00217 -0.00506
Mo3 -0.00663 -0.02351 -0.02415
Mo4 0.00059 0.00377 -0.00184
Mo5 -0.00724 0.02327 -0.02034
Mo6 -0.00939 0.01801 0.02920
Mo7 -0.00639 -0.01924 -0.02297
Mo8 -0.00824 -0.02081 0.02610
Mo9 -0.00069 -0.00014 0.00538
Mo10 -0.00632 0.02303 0.01929
Mo11 0.00223 0.00261 0.00165
Mo12 -0.00894 -0.01816 0.02410
Eu1 -0.00612 -0.00026 0.00048
Eu2 -0.00833 0.00089 -0.00016
Pb1 0.00415 -0.00122 -0.00020
Pb2 0.00087 0.00019 0.00063
Pb3 0.06707 -0.00231 0.00070
Pb4 0.01811 0.00230 0.00007
Pb5 0.00323 -0.00006 0.00018
Pb6 -0.00096 0.00138 0.00003
Pb7 -0.00480 -0.00014 -0.00091

Pb3 moved by 0.01500 0.00001 0.00000; energy -448.148741
O1 0.00057 -0.00013 0.00035
O2 0.00241 -0.00116 -0.00323
O3 0.00603 0.00251 -0.00248
O4 -0.00100 -0.00097 0.00024
O5 0.00763 0.00172 0.00155
O6 -0.00078 -0.00060 0.00122
O7 -0.00685 -0.00374 -0.01156
O8 -0.00291 0.00370 0.01121
O9 0.00030 0.00058 -0.00349
O10 -0.00120 -0.00102 -0.00587
O11 0.00093 -0.00601 0.00060
O12 0.00204 0.00838 -0.00550
O13 -0.00681 -0.00273 0.01055
O14 -0.00269 0.00349 -0.01179
O15 0.00097 -0.00183 0.00038
O16 0.00949 -0.00120 -0.00379
O17 0.00078 -0.00193 0.00064
O18 0.00876 -0.00018 0.00410
O19 0.00035 -0.00006 -0.00287
O20 -0.00116 -0.00056 -0.00052
O21 0.00126 0.00883 0.00326
O22 0.00059 -0.00715 -0.00136
O23 -0.00082 -0.00045 -0.00359
O24 -0.00090 0.00116 -0.00561
O25 -0.00113 -0.00060 0.00170
O26 -0.00028 0.00021 -0.00040
O27 -0.00865 0.00140 0.00069
O28 -0.00672 0.00041 0.00010
O29 -0.00712 0.00113 -0.00022
O30 -0.00829 0.00043 0.00000
O31 0.00104 -0.00033 -0.00001
O32 0.00187 -0.00079 0.00281
O33 -0.00019 0.00076 0.00578
O34 0.00007 -0.00107 0.00384
O35 -0.00047 -0.00139 0.00472
O36 0.00046 -0.00009 0.00239
Mn1 -0.00307 0.00201 -0.00090
Sr1 0.00164 -0.00070 0.00118
Sr2 0.03023 -0.00022 0.00049
Mo1 0.00888 -0.01682 0.02887
Mo2 -0.00256 0.00281 0.00455
Mo3 0.00774 0.01957 0.02645
Mo4 -0.00060 0.00272 0.00351
Mo5 0.00792 -0.02336 0.01888
Mo6 0.00985 -0.01827 -0.02632
Mo7 0.00827 0.01531 0.02375
Mo8 0.00560 0.02248 -0.02441
Mo9 -0.00273 0.00058 -0.00404
Mo10 0.00871 -0.02283 -0.01965
Mo11 0.00098 0.00153 -0.00368
Mo12 0.00602 0.01595 -0.02282
Eu1 0.00546 0.00006 0.00046
Eu2 0.00825 -0.00074 -0.00017
Pb1 -0.00458 -0.00093 -0.00010
Pb2 -0.00016 0.00036 0.00067
Pb3 -0.06804 0.00252 0.00000
Pb4 -0.01740 -0.00276 -0.00001
Pb5 -0.00456 -0.00117 0.00019
Pb6 0.00132 0.00136 0.00009
Pb7 0.00520 -0.00022 -0.00087

Pb3 moved by 0.00001 0.01500 0.00000; energy -448.148706
O1 -0.00021 -0.00189 0.00036
O2 0.00098 -0.00781 -0.00112
O3 0.00024 -0.00314 -0.00972
O4 0.00037 -0.00097 0.00015
O5 0.00182 -0.00393 0.00900
O6 0.00067 -0.00064 0.00135
O7 -0.00015 0.00932 -0.00105
O8 -0.00010 0.01027 -0.00159
O9 0.00260 -0.00065 0.00563
O10 -0.00092 0.00008 -0.00591
O11 -0.00526 -0.00190 0.00012
O12 0.00549 -0.00407 0.00503
O13 -0.00017 0.01021 0.00004
O14 -0.00003 0.01020 0.00073
O15 -0.00039 -0.00230 0.00215
O16 -0.00024 -0.00025 0.01036
O17 -0.00044 -0.00232 -0.00121
O18 -0.00085 0.00056 -0.01018
O19 0.00165 -0.00662 -0.00052
O20 -0.00052 0.00178 0.00022
O21 0.00473 -0.00355 -0.00712
O22 -0.00545 -0.00356 -0.00090
O23 -0.00144 0.00019 -0.00581
O24 0.00014 0.00029 0.00618
O25 0.00011 -0.00722 -0.00051
O26 0.00035 0.00231 -0.00106
O27 0.00213 -0.00224 -0.00239
O28 -0.00182 0.00050 0.00275
O29 0.00367 -0.00264 0.00287
O30 -0.00328 0.00042 -0.00263
O31 0.00029 -0.00192 -0.00009
O32 0.00056 -0.00754 0.00051
O33 0.00083 -0.00017 -0.00582
O34 -0.00058 -0.00039 0.00617
O35 -0.00018 -0.00032 0.00468
O36 0.00275 -0.00124 -0.00671
Mn1 0.00049 -0.00722 -0.00120
Sr1 -0.00023 0.00245 0.00117
Sr2 -0.00048 -0.01088 0.00055
Mo1 -0.02328 0.01086 -0.02983
Mo2 -0.00091 0.00255 -0.00558
Mo3 0.01807 0.00444 0.02657
Mo4 -0.00055 0.00284 0.00555
Mo5 -0.01503 0.00548 -0.02228
Mo6 -0.02280 0.00902 0.03256
Mo7 0.01746 0.00328 0.02699
Mo8 0.01594 0.00784 -0.02438
Mo9 -0.00109 0.00025 0.00597
Mo10 -0.01373 0.00618 0.02109
Mo11 0.00103 0.00174 -0.00572
Mo12 0.01539 0.00377 -0.02610
Eu1 -0.00071 -0.00267 0.00041
Eu2 -0.00082 0.01135 -0.00016
Pb1 -0.00002 -0.00472 -0.00013
Pb2 0.00015 0.00382 0.00060
Pb3 0.00193 -0.07331 0.00031
Pb4 0.00237 0.03728 0.00002
Pb5 -0.00094 0.00629 0.00037
Pb6 0.00013 0.00275 0.00005
Pb7 0.00029 -0.00225 -0.00085

Pb3 moved by -0.00001 -0.01500 0.00000; energy -448.148703
O1 0.00017 0.00107 -0.00024
O2 0.00044 0.00860 0.00058
O3 -0.00160 0.00589 0.00748
O4 0.00018 -0.00098 0.00096
O5 0.00006 0.00512 -0.00834
O6 0.00041 -0.00057 0.00048
O7 0.00018 -0.01074 -0.00034
O8 -0.00089 -0.01030 0.00062
O9 -0.00158 0.00049 -0.00571
O10 0.00074 0.00044 0.00377
O11 0.00513 0.00404 -0.00124
O12 -0.00393 0.00356 -0.00572
O13 0.00024 -0.00964 -0.00051
O14 -0.00097 -0.01070 -0.00153
O15 0.00004 -0.00168 -0.00102
O16 -0.00046 -0.00176 -0.01167
O17 -0.00014 -0.00187 0.00202
O18 -0.00103 -0.00057 0.01220
O19 0.00065 0.00610 -0.00076
O20 -0.00059 -0.00202 -0.00057
O21 -0.00463 0.00447 0.00344
O22 0.00513 0.00313 0.00054
O23 0.00084 0.00032 0.00710
O24 -0.00116 0.00053 -0.00677
O25 -0.00085 0.00553 -0.00039
O26 0.00027 -0.00120 -0.00028
O27 -0.00310 0.00284 0.00352
O28 0.00261 -0.00031 -0.00249
O29 -0.00156 0.00256 -0.00306
O30 0.00107 -0.00028 0.00258
O31 0.00060 0.00087 0.00062
O32 -0.00007 0.00887 -0.00099
O33 -0.00043 0.00014 0.00689
O34 0.00171 -0.00023 -0.00678
O35 0.00145 -0.00001 -0.00493
O36 -0.00144 -0.00021 0.00457
Mn1 0.00010 0.00960 -0.00082
Sr1 0.00004 -0.00351 0.00119
Sr2 0.00052 0.00993 0.00051
Mo1 0.02212 -0.00811 0.03200
Mo2 -0.00214 0.00243 0.00513
Mo3 -0.01660 -0.00885 -0.02425
Mo4 0.00057 0.00366 -0.00386
Mo5 0.01544 -0.00611 0.02076
Mo6 0.02276 -0.00957 -0.02952
Mo7 -0.01590 -0.00682 -0.02634
Mo8 -0.01894 -0.00569 0.02610
Mo9 -0.00235 0.00021 -0.00458
Mo10 0.01638 -0.00546 -0.02151
Mo11 0.00216 0.00239 0.00370
Mo12 -0.01799 -0.00636 0.02725
Eu1 0.00005 0.00246 0.00044
Eu2 0.00074 -0.01119 -0.00019
Pb1 -0.00041 0.00258 -0.00006
Pb2 0.00056 -0.00326 0.00063
Pb3 -0.00291 0.07352 -0.00003
Pb4 -0.00166 -0.03774 0.00004
Pb5 -0.00039 -0.00752 0.00008
Pb6 0.00024 -0.00002 0.00008
Pb7 0.00010 0.00190 -0.00082

Pb3 moved by 0.00450 -0.00458 -0.01356; energy -448.148852
O1 0.00022 -0.00032 0.00418
O2 0.00108 0.00203 -0.00264
O3 0.00250 0.00995 0.00385
O4 0.00056 0.00081 0.00480
O5 0.00124 -0.00453 0.00081
O6 -0.00053 -0.00238 0.00509
O7 0.00398 -0.00178 -0.00286
O8 -0.00762 0.00149 0.00559
O9 0.00201 -0.00126 0.00194
O10 0.00090 0.00107 0.00226
O11 0.00215 -0.00039 -0.01168
O12 -0.00074 0.00415 -0.01634
O13 -0.00789 -0.00642 0.00387
O14 0.00474 -0.00592 -0.00226
O15 -0.00033 -0.00231 0.00401
O16 0.00556 -0.01041 -0.00126
O17 0.00061 -0.00156 0.00504
O18 -0.00102 0.00905 0.00937
O19 0.00230 0.00015 -0.00205
O20 0.00028 -0.00057 0.00324
O21 -0.00037 0.00344 -0.01142
O22 0.00134 -0.00109 -0.01158
O23 0.00069 0.00146 0.00667
O24 -0.00016 -0.00075 0.00122
O25 -0.00229 0.00279 -0.00056
O26 -0.00086 -0.00037 0.00315
O27 -0.00375 0.00363 -0.00060
O28 0.00104 -0.00214 -0.00225
O29 -0.00217 -0.00116 -0.00309
O30 -0.00466 0.00230 -0.00082
O31 0.00064 0.00038 0.00439
O32 0.00068 0.00302 -0.00131
O33 -0.00079 0.00165 0.00904
O34 -0.00001 -0.00188 0.00429
O35 -0.00053 -0.00162 0.00313
O36 -0.00213 0.00110 0.00645
Mn1 -0.00079 0.00402 -0.01541
Sr1 0.00045 -0.00149 -0.00059
Sr2 0.00920 0.00275 0.01185
Mo1 -0.01176 0.01090 0.02107
Mo2 -0.00317 0.00318 -0.00620
Mo3 -0.01793 -0.01579 0.00163
Mo4 -0.00249 0.00273 -0.00760
Mo5 -0.00776 0.01406 0.00891
Mo6 0.03018 -0.02612 -0.01387
Mo7 -0.01503 -0.01448 -0.00191
Mo8 0.01109 0.02361 0.00157
Mo9 -0.00108 -0.00025 -0.01135
Mo10 0.02323 -0.03135 -0.01525
Mo11 0.00402 0.00254 -0.00815
Mo12 0.00857 0.01853 0.00060
Eu1 0.00147 0.00073 -0.00458
Eu2 0.00267 -0.00360 0.00530
Pb1 -0.00162 0.00011 -0.01670
Pb2 0.00024 -0.00077 -0.00630
Pb3 -0.02118 0.02301 0.04417
Pb4 -0.00556 -0.01241 0.00918
Pb5 -0.00175 -0.00297 -0.00680
Pb6 0.00055 0.00094 -0.00326
Pb7 0.00172 0.00046 -0.00803

Pb3 moved by -0.00450 0.00458 0.01356; energy -448.148865
O1 -0.00027 -0.00051 -0.00403
O2 0.00033 -0.00127 0.00219
O3 -0.00377 -0.00704 -0.00620
O4 -0.00001 -0.00273 -0.00367
O5 0.00064 0.00567 -0.00035
O6 0.00161 0.00114 -0.00322
O7 -0.00398 0.00035 0.00152
O8 0.00675 -0.00145 -0.00676
O9 -0.00096 0.00110 -0.00192
O10 -0.00108 -0.00057 -0.00435
O11 -0.00247 0.00204 0.01056
O12 0.00213 -0.00421 0.01563
O13 0.00805 0.00715 -0.00434
O14 -0.00573 0.00531 0.00134
O15 -0.00003 -0.00167 -0.00288
O16 -0.00635 0.00860 0.00017
O17 -0.00120 -0.00264 -0.00426
O18 -0.00083 -0.00920 -0.00712
O19 -0.00002 -0.00066 0.00071
O20 -0.00138 0.00034 -0.00360
O21 0.00061 -0.00293 0.00796
O22 -0.00156 0.00104 0.01119
O23 -0.00129 -0.00093 -0.00542
O24 -0.00088 0.00155 -0.00184
O25 0.00155 -0.00442 -0.00039
O26 0.00148 0.00148 -0.00450
O27 0.00279 -0.00307 0.00183
O28 -0.00020 0.00228 0.00246
O29 0.00433 0.00110 0.00297
O30 0.00231 -0.00210 0.00070
O31 0.00026 -0.00143 -0.00385
O32 -0.00019 -0.00174 0.00091
O33 0.00117 -0.00164 -0.00796
O34 0.00115 0.00123 -0.00495
O35 0.00179 0.00132 -0.00332
O36 0.00347 -0.00260 -0.00858
Mn1 0.00142 -0.00174 0.01364
Sr1 -0.00066 0.00043 0.00292
Sr2 -0.00914 -0.00370 -0.01077
Mo1 0.01029 -0.00810 -0.01949
Mo2 0.00011 0.00181 0.00570
Mo3 0.01946 0.01157 0.00018
Mo4 0.00251 0.00377 0.00929
Mo5 0.00844 -0.01454 -0.01005
Mo6 -0.03060 0.02622 0.01656
Mo7 0.01658 0.01077 0.00311
Mo8 -0.01390 -0.02189 -0.00039
Mo9 -0.00237 0.00070 0.01273
Mo10 -0.02027 0.03121 0.01488
Mo11 -0.00082 0.00159 0.00613
Mo12 -0.01139 -0.02071 0.00102
Eu1 -0.00218 -0.00095 0.00547
Eu2 -0.00274 0.00376 -0.00562
Pb1 0.00114 -0.00220 0.01621
Pb2 0.00046 0.00129 0.00756
Pb3 0.02020 -0.02298 -0.04353
Pb4 0.00627 0.01196 -0.00914
Pb5 0.00044 0.00180 0.00723
Pb6 -0.00017 0.00178 0.00341
Pb7 -0.00127 -0.00080 0.00629

Pb4 moved by -0.01500 -0.00001 0.00000; energy -448.148715
O1 -0.00132 -0.00101 -0.00066
O2 -0.00351 -0.00315 0.00908
O3 -0.00764 0.00188 0.00000
O4 0.00141 -0.00080 0.00095
O5 -0.00602 0.00075 -0.00107
O6 0.00174 -0.00043 0.00049
O7 0.00179 -0.00166 0.00204
O8 -0.00131 -0.00031 -0.00269
O9 0.00069 0.00091 0.00382
O10 0.00117 -0.00142 0.00520
O11 -0.00032 -0.00722 -0.00374
O12 0.00068 0.00896 0.00362
O13 0.00185 -0.00062 -0.00308
O14 -0.00107 -0.00066 0.00209
O15 -0.00157 -0.00230 0.00058
O16 -0.00732 -0.00012 0.00098
O17 -0.00161 -0.00238 0.00036
O18 -0.00777 0.00051 -0.00082
O19 0.00718 0.00253 0.00915
O20 -0.00032 0.00031 0.00012
O21 -0.00102 0.00787 -0.00589
O22 -0.00084 -0.00730 0.00305
O23 -0.00002 0.00001 0.00538
O24 -0.00008 0.00065 0.00479
O25 0.00585 0.00200 -0.01013
O26 0.00056 0.00094 -0.00094
O27 0.00960 -0.00039 0.00019
O28 0.00642 0.00038 0.00014
O29 0.01111 -0.00071 0.00021
O30 0.00484 0.00038 -0.00001
O31 -0.00086 -0.00102 0.00100
O32 -0.00454 -0.00289 -0.00913
O33 0.00066 0.00024 -0.00442
O34 0.00090 -0.00053 -0.00509
O35 0.00188 -0.00186 -0.00641
O36 0.00083 0.00026 -0.00498
Mn1 0.00214 0.00094 -0.00104
Sr1 -0.00625 -0.00077 0.00116
Sr2 -0.00912 -0.00066 0.00054
Mo1 -0.01059 -0.01643 -0.02295
Mo2 -0.00032 0.00317 -0.00548
Mo3 -0.01024 0.02235 -0.02204
Mo4 0.00088 0.00259 -0.00262
Mo5 -0.00554 -0.01855 -0.02038
Mo6 -0.01008 -0.01814 0.02604
Mo7 -0.00582 0.01351 -0.02409
Mo8 -0.01202 0.02542 0.02388
Mo9 -0.00052 0.00088 0.00592
Mo10 -0.00479 -0.01805 0.01914
Mo11 0.00246 0.00141 0.00252
Mo12 -0.00848 0.01399 0.02509
Eu1 -0.00363 -0.00015 0.00043
Eu2 -0.02927 0.00046 -0.00024
Pb1 0.00072 -0.00103 -0.00011
Pb2 0.00281 0.00031 0.00068
Pb3 0.01727 -0.00194 0.00031
Pb4 0.07160 -0.00180 -0.00024
Pb5 0.01258 -0.00067 0.00011
Pb6 -0.00531 0.00137 0.00004
Pb7 -0.00048 -0.00006 -0.00088

Pb4 moved by 0.01500 0.00001 0.00000; energy -448.148726
O1 0.00126 0.00019 0.00080
O2 0.00557 0.00389 -0.00903
O3 0.00630 0.00113 -0.00248
O4 -0.00087 -0.00114 0.00015
O5 0.00788 0.00019 0.00149
O6 -0.00066 -0.00078 0.00134
O7 -0.00183 0.00018 -0.00353
O8 0.00007 0.00039 0.00203
O9 0.00033 -0.00107 -0.00388
O10 -0.00134 0.00191 -0.00731
O11 0.00032 0.00848 0.00262
O12 0.00096 -0.00841 -0.00428
O13 -0.00169 0.00125 0.00249
O14 0.00033 0.00004 -0.00258
O15 0.00122 -0.00169 0.00056
O16 0.00659 -0.00161 -0.00240
O17 0.00103 -0.00180 0.00046
O18 0.00592 -0.00081 0.00275
O19 -0.00506 -0.00304 -0.01039
O20 -0.00080 -0.00055 -0.00047
O21 0.00098 -0.00807 0.00224
O22 0.00035 0.00774 -0.00341
O23 -0.00062 0.00051 -0.00413
O24 -0.00097 0.00016 -0.00536
O25 -0.00641 -0.00372 0.00928
O26 0.00007 0.00017 -0.00040
O27 -0.01059 0.00099 0.00094
O28 -0.00556 -0.00021 0.00009
O29 -0.00898 0.00062 -0.00040
O30 -0.00713 -0.00022 -0.00007
O31 0.00178 -0.00002 -0.00046
O32 0.00439 0.00427 0.00923
O33 -0.00024 -0.00026 0.00552
O34 0.00027 -0.00010 0.00445
O35 -0.00062 0.00156 0.00620
O36 0.00048 -0.00171 0.00286
Mn1 -0.00155 0.00144 -0.00096
Sr1 0.00606 -0.00030 0.00118
Sr2 0.00916 -0.00029 0.00054
Mo1 0.00917 0.01926 0.02495
Mo2 -0.00272 0.00183 0.00499
Mo3 0.01152 -0.02671 0.02433
Mo4 -0.00085 0.00392 0.00430
Mo5 0.00635 0.01804 0.01893
Mo6 0.01031 0.01751 -0.02318
Mo7 0.00783 -0.01706 0.02484
Mo8 0.00921 -0.02332 -0.02220
Mo9 -0.00292 -0.00045 -0.00456
Mo10 0.00705 0.01866 -0.01950
Mo11 0.00071 0.00272 -0.00454
Mo12 0.00544 -0.01658 -0.02384
Eu1 0.00297 -0.00005 0.00046
Eu2 0.02919 -0.00031 -0.00010
Pb1 -0.00115 -0.00112 -0.00015
Pb2 -0.00210 0.00024 0.00065
Pb3 -0.01825 0.00215 0.00025
Pb4 -0.07084 0.00138 -0.00074
Pb5 -0.01391 -0.00056 0.00024
Pb6 0.00567 0.00137 0.00004
Pb7 0.00088 -0.00029 -0.00088

Pb4 moved by 0.00001 0.01500 0.00000; energy -448.148682
O1 0.00005 0.00077 -0.00032
O2 0.00034 0.01289 0.00047
O3 -0.00093 0.00022 0.00635
O4 0.00006 -0.00109 0.00059
O5 0.00082 -0.00076 -0.00734
O6 0.00030 -0.00070 0.00089
O7 0.00059 -0.00808 -0.00034
O8 -0.00051 -0.00778 -0.00016
O9 -0.00015 0.00003 -0.00435
O10 0.00014 0.00086 0.00307
O11 0.00435 -0.00192 -0.00047
O12 -0.00460 -0.00269 -0.00653
O13 0.00071 -0.00706 -0.00059
O14 -0.00024 -0.00821 -0.00041
O15 0.00002 -0.00189 -0.00064
O16 0.00007 -0.00603 -0.00771
O17 -0.00013 -0.00206 0.00163
O18 -0.00044 -0.00541 0.00809
O19 -0.00016 0.00783 -0.00125
O20 -0.00053 -0.00156 -0.00050
O21 -0.00470 -0.00223 0.00429
O22 0.00407 -0.00194 -0.00032
O23 0.00101 0.00031 0.00701
O24 -0.00140 0.00033 -0.00620
O25 -0.00172 0.00726 0.00009
O26 0.00028 -0.00081 -0.00032
O27 -0.00228 0.00153 0.00350
O28 0.00226 -0.00061 -0.00242
O29 -0.00069 0.00123 -0.00290
O30 0.00077 -0.00055 0.00245
O31 0.00052 0.00062 0.00073
O32 -0.00037 0.01333 -0.00074
O33 -0.00064 -0.00006 0.00633
O34 0.00190 -0.00026 -0.00666
O35 0.00086 0.00049 -0.00426
O36 -0.00008 -0.00066 0.00333
Mn1 0.00029 0.00567 -0.00098
Sr1 0.00012 -0.00297 0.00115
Sr2 0.00049 0.00916 0.00057
Mo1 0.01507 0.00725 0.03116
Mo2 -0.00225 0.00244 0.00427
Mo3 -0.01270 0.00375 -0.02420
Mo4 0.00074 0.00318 -0.00351
Mo5 0.01684 0.00679 0.01939
Mo6 0.01605 0.00593 -0.02934
Mo7 -0.01744 0.00475 -0.02493
Mo8 -0.01473 0.00665 0.02616
Mo9 -0.00248 0.00017 -0.00388
Mo10 0.01799 0.00707 -0.01991
Mo11 0.00231 0.00193 0.00328
Mo12 -0.01947 0.00525 0.02571
Eu1 -0.00004 0.00136 0.00050
Eu2 0.00053 -0.01060 -0.00016
Pb1 -0.00016 0.00317 -0.00017
Pb2 0.00042 -0.00397 0.00060
Pb3 -0.00305 0.03762 0.00025
Pb4 0.00198 -0.07610 0.00039
Pb5 -0.00028 -0.00486 -0.00002
Pb6 0.00019 -0.00076 0.00006
Pb7 -0.00001 0.00171 -0.00088

Pb4 moved by -0.00001 -0.01500 0.00000; energy -448.148689
O1 -0.00009 -0.00158 0.00050
O2 0.00140 -0.01224 -0.00062
O3 -0.00042 0.00279 -0.00872
O4 0.00049 -0.00084 0.00054
O5 0.00105 0.00169 0.00787
O6 0.00078 -0.00052 0.00097
O7 -0.00066 0.00657 -0.00116
O8 -0.00079 0.00786 -0.00048
O9 0.00116 -0.00015 0.00429
O10 -0.00031 -0.00042 -0.00517
O11 -0.00447 0.00288 -0.00068
O12 0.00612 0.00361 0.00580
O13 -0.00054 0.00773 -0.00002
O14 -0.00045 0.00759 -0.00006
O15 -0.00037 -0.00209 0.00177
O16 -0.00080 0.00431 0.00616
O17 -0.00045 -0.00213 -0.00082
O18 -0.00141 0.00510 -0.00630
O19 0.00235 -0.00840 -0.00018
O20 -0.00057 0.00132 0.00015
O21 0.00475 0.00163 -0.00801
O22 -0.00442 0.00267 -0.00008
O23 -0.00162 0.00024 -0.00568
O24 0.00038 0.00046 0.00565
O25 0.00109 -0.00892 -0.00114
O26 0.00033 0.00192 -0.00102
O27 0.00134 -0.00100 -0.00239
O28 -0.00143 0.00074 0.00268
O29 0.00278 -0.00124 0.00269
O30 -0.00302 0.00076 -0.00250
O31 0.00037 -0.00166 -0.00015
O32 0.00053 -0.01187 0.00064
O33 0.00104 0.00006 -0.00522
O34 -0.00076 -0.00040 0.00609
O35 0.00039 -0.00074 0.00407
O36 0.00140 -0.00083 -0.00544
Mn1 0.00030 -0.00330 -0.00096
Sr1 -0.00032 0.00190 0.00114
Sr2 -0.00045 -0.01012 0.00053
Mo1 -0.01623 -0.00477 -0.02901
Mo2 -0.00081 0.00254 -0.00477
Mo3 0.01412 -0.00758 0.02654
Mo4 -0.00073 0.00332 0.00514
Mo5 -0.01645 -0.00695 -0.02090
Mo6 -0.01609 -0.00621 0.03235
Mo7 0.01900 -0.00856 0.02555
Mo8 0.01178 -0.00508 -0.02443
Mo9 -0.00095 0.00028 0.00522
Mo10 -0.01531 -0.00682 0.01949
Mo11 0.00088 0.00220 -0.00535
Mo12 0.01688 -0.00757 -0.02458
Eu1 -0.00062 -0.00156 0.00038
Eu2 -0.00061 0.01075 -0.00014
Pb1 -0.00027 -0.00531 -0.00020
Pb2 0.00029 0.00452 0.00067
Pb3 0.00208 -0.03740 0.00033
Pb4 -0.00120 0.07570 -0.00050
Pb5 -0.00104 0.00363 0.00020
Pb6 0.00017 0.00349 0.00011
Pb7 0.00040 -0.00206 -0.00091

Pb4 moved by 0.00450 -0.00458 -0.01356; energy -448.148722
O1 0.00197 -0.00032 0.00508
O2 0.00287 -0.00623 -0.00704
O3 0.00287 -0.00405 -0.00154
O4 0.00051 -0.00054 0.00410
O5 0.00166 0.00669 0.00545
O6 -0.00022 -0.00106 0.00471
O7 0.00036 0.00248 -0.00407
O8 -0.00102 0.00075 -0.00057
O9 0.00126 0.00130 0.00389
O10 0.00053 -0.00181 -0.00060
O11 -0.00245 0.00377 -0.01278
O12 -0.00004 -0.00290 -0.01036
O13 -0.00171 0.00217 -0.00176
O14 0.00034 0.00401 -0.00189
O15 0.00007 -0.00087 0.00437
O16 0.00252 0.00527 0.00248
O17 0.00016 -0.00320 0.00356
O18 -0.00001 -0.00367 0.00105
O19 0.00738 -0.00246 0.00015
O20 0.00084 0.00083 0.00369
O21 0.00439 -0.00017 -0.01355
O22 -0.00008 0.00298 -0.01414
O23 -0.00001 -0.00102 0.00282
O24 0.00019 0.00168 0.00499
O25 -0.00933 -0.00530 0.00563
O26 -0.00120 0.00019 0.00313
O27 -0.00260 -0.00174 -0.00223
O28 -0.00072 0.00240 -0.00071
O29 -0.00173 0.00166 -0.00130
O30 -0.00474 -0.00199 -0.00240
O31 -0.00082 -0.00097 0.00459
O32 0.00044 0.00195 -0.00037
O33 -0.00021 -0.00142 0.00522
O34 -0.00073 0.00110 0.00870
O35 -0.00087 0.00252 0.00667
O36 0.00018 -0.00280 0.00259
Mn1 -0.00027 0.00002 -0.00548
Sr1 0.00168 0.00027 -0.00396
Sr2 0.00262 -0.00337 0.00548
Mo1 -0.01343 -0.01355 0.00012
Mo2 -0.00231 -0.00012 -0.00847
Mo3 -0.00469 0.01296 0.01750
Mo4 -0.00175 0.00463 -0.00457
Mo5 -0.01967 -0.01497 -0.00389
Mo6 0.00949 0.02168 0.00456
Mo7 -0.00761 0.00654 0.01444
Mo8 0.01806 -0.03200 -0.01191
Mo9 -0.00119 0.00249 -0.00798
Mo10 0.01432 0.02173 -0.00286
Mo11 0.00233 0.00116 -0.01115
Mo12 0.02261 -0.02298 -0.01551
Eu1 0.00057 -0.00056 -0.00189
Eu2 0.00856 0.00322 0.01205
Pb1 -0.00053 -0.00241 -0.00731
Pb2 -0.00042 0.00160 -0.01422
Pb3 -0.00499 -0.01075 0.00947
Pb4 -0.02102 0.02299 0.06385
Pb5 -0.00476 0.00086 -0.02438
Pb6 0.00183 0.00204 -0.00707
Pb7 0.00049 -0.00078 -0.00447

Pb4 moved by -0.00450 0.00458 0.01356; energy -448.148710
O1 -0.00205 -0.00051 -0.00496
O2 -0.00099 0.00692 0.00719
O3 -0.00418 0.00692 -0.00098
O4 0.00005 -0.00138 -0.00296
O5 0.00024 -0.00565 -0.00505
O6 0.00131 -0.00015 -0.00286
O7 -0.00041 -0.00395 0.00263
O8 -0.00027 -0.00064 -0.00014
O9 -0.00026 -0.00144 -0.00388
O10 -0.00069 0.00229 -0.00145
O11 0.00220 -0.00244 0.01149
O12 0.00141 0.00334 0.00976
O13 0.00188 -0.00153 0.00124
O14 -0.00103 -0.00456 0.00135
O15 -0.00042 -0.00313 -0.00323
O16 -0.00334 -0.00709 -0.00393
O17 -0.00075 -0.00099 -0.00274
O18 -0.00184 0.00340 0.00092
O19 -0.00512 0.00187 -0.00161
O20 -0.00193 -0.00107 -0.00401
O21 -0.00397 0.00026 0.00990
O22 -0.00025 -0.00257 0.01383
O23 -0.00062 0.00156 -0.00158
O24 -0.00122 -0.00088 -0.00559
O25 0.00864 0.00351 -0.00668
O26 0.00180 0.00091 -0.00445
O27 0.00166 0.00235 0.00342
O28 0.00155 -0.00224 0.00089
O29 0.00393 -0.00175 0.00119
O30 0.00243 0.00215 0.00228
O31 0.00173 -0.00006 -0.00404
O32 -0.00099 -0.00053 0.00117
O33 0.00062 0.00140 -0.00417
O34 0.00185 -0.00173 -0.00929
O35 0.00214 -0.00282 -0.00684
O36 0.00113 0.00135 -0.00465
Mn1 0.00086 0.00239 0.00349
Sr1 -0.00192 -0.00135 0.00629
Sr2 -0.00258 0.00240 -0.00437
Mo1 0.01220 0.01620 0.00139
Mo2 -0.00074 0.00511 0.00795
Mo3 0.00587 -0.01698 -0.01560
Mo4 0.00176 0.00187 0.00622
Mo5 0.01992 0.01462 0.00273
Mo6 -0.00934 -0.02236 -0.00211
Mo7 0.00949 -0.01039 -0.01326
Mo8 -0.02129 0.03440 0.01339
Mo9 -0.00224 -0.00205 0.00932
Mo10 -0.01183 -0.02105 0.00283
Mo11 0.00084 0.00296 0.00909
Mo12 -0.02492 0.02011 0.01687
Eu1 -0.00124 0.00036 0.00274
Eu2 -0.00864 -0.00306 -0.01235
Pb1 0.00009 0.00023 0.00698
Pb2 0.00109 -0.00100 0.01528
Pb3 0.00403 0.01093 -0.00888
Pb4 0.02225 -0.02353 -0.06522
Pb5 0.00354 -0.00214 0.02511
Pb6 -0.00142 0.00072 0.00718
Pb7 -0.00008 0.00041 0.00273

Pb5 moved by -0.01500 -0.00001 0.00000; energy -448.148580
O1 -0.00572 0.00189 0.00368
O2 -0.01006 -0.00315 0.00057
O3 -0.00120 0.00142 -0.00085
O4 0.00671 -0.00055 0.00154
O5 0.00040 0.00057 -0.00005
O6 0.00693 -0.00021 -0.00012
O7 0.00147 -0.00192 -0.00286
O8 -0.00085 -0.00059 -0.00024
O9 0.00495 0.00875 -0.00026
O10 0.00482 -0.00903 0.00061
O11 -0.00084 -0.00117 -0.00722
O12 -0.00056 0.00112 -0.00544
O13 0.00149 -0.00077 0.00187
O14 -0.00057 -0.00093 -0.00035
O15 -0.00748 -0.00288 0.00079
O16 -0.00898 -0.00038 -0.00071
O17 -0.00759 -0.00303 0.00033
O18 -0.00974 0.00025 0.00070
O19 0.00088 0.00023 -0.00081
O20 0.00118 0.00154 0.00244
O21 -0.00095 0.00108 0.00333
O22 -0.00060 -0.00179 0.00639
O23 -0.00085 -0.00030 0.00610
O24 -0.00116 0.00209 0.00632
O25 -0.00062 -0.00034 -0.00029
O26 0.00206 0.00235 -0.00329
O27 0.00798 -0.00034 0.00138
O28 0.00105 0.00004 0.00007
O29 0.00954 -0.00067 -0.00084
O30 -0.00051 0.00005 0.00002
O31 -0.00587 0.00161 -0.00290
O32 -0.01139 -0.00285 -0.00201
O33 -0.00044 0.00173 -0.00619
O34 0.00001 -0.00089 -0.00573
O35 0.00521 -0.00933 -0.00174
O36 0.00512 0.00836 -0.00080
Mn1 0.00587 0.00144 -0.00102
Sr1 -0.03058 -0.00071 0.00117
Sr2 -0.00204 -0.00050 0.00054
Mo1 -0.00711 -0.01849 0.02035
Mo2 -0.00751 -0.01981 -0.02050
Mo3 -0.00880 0.02578 0.02262
Mo4 -0.00478 0.02020 -0.01924
Mo5 -0.00022 0.00053 -0.00383
Mo6 -0.00658 -0.02074 -0.01931
Mo7 0.00040 -0.00249 -0.00317
Mo8 -0.01034 0.02869 -0.01991
Mo9 -0.00785 -0.02244 0.02224
Mo10 0.00074 0.00089 0.00308
Mo11 -0.00261 0.01876 0.01829
Mo12 -0.00191 -0.00178 0.00434
Eu1 -0.00970 -0.00006 0.00037
Eu2 -0.00467 0.00008 -0.00019
Pb1 -0.00521 -0.00129 -0.00017
Pb2 -0.00226 0.00020 0.00066
Pb3 0.00341 0.00037 0.00031
Pb4 0.01360 -0.00062 -0.00001
Pb5 0.09061 -0.00141 0.00076
Pb6 0.00303 0.00074 0.00004
Pb7 0.01067 0.00066 -0.00092

Pb5 moved by 0.01500 0.00001 0.00000; energy -448.148561
O1 0.00622 -0.00268 -0.00305
O2 0.01232 0.00388 -0.00193
O3 -0.00015 0.00140 -0.00149
O4 -0.00613 -0.00138 -0.00046
O5 0.00147 0.00055 0.00061
O6 -0.00588 -0.00101 0.00193
O7 -0.00149 0.00047 0.00141
O8 -0.00041 0.00066 -0.00045
O9 -0.00380 -0.00899 0.00024
O10 -0.00485 0.00963 -0.00275
O11 0.00041 0.00271 0.00609
O12 0.00173 -0.00090 0.00478
O13 -0.00136 0.00138 -0.00242
O14 -0.00016 0.00033 -0.00016
O15 0.00709 -0.00100 0.00048
O16 0.00829 -0.00120 -0.00088
O17 0.00705 -0.00128 0.00063
O18 0.00786 -0.00070 0.00103
O19 0.00141 -0.00077 -0.00049
O20 -0.00227 -0.00180 -0.00282
O21 0.00143 -0.00089 -0.00699
O22 0.00057 0.00193 -0.00676
O23 0.00025 0.00084 -0.00481
O24 0.00013 -0.00130 -0.00696
O25 -0.00011 -0.00134 -0.00063
O26 -0.00146 -0.00121 0.00192
O27 -0.00897 0.00093 -0.00017
O28 -0.00022 0.00010 0.00016
O29 -0.00741 0.00060 0.00073
O30 -0.00175 0.00014 -0.00011
O31 0.00622 -0.00268 0.00394
O32 0.01102 0.00424 0.00070
O33 0.00084 -0.00173 0.00721
O34 0.00112 0.00024 0.00512
O35 -0.00408 0.00891 0.00151
O36 -0.00395 -0.00972 -0.00128
Mn1 -0.00528 0.00094 -0.00099
Sr1 0.03038 -0.00036 0.00117
Sr2 0.00208 -0.00045 0.00054
Mo1 0.00553 0.02133 -0.01879
Mo2 0.00433 0.02492 0.02028
Mo3 0.00997 -0.03017 -0.02083
Mo4 0.00455 -0.01384 0.02115
Mo5 0.00080 -0.00083 0.00253
Mo6 0.00698 0.02010 0.02173
Mo7 0.00137 -0.00126 0.00407
Mo8 0.00764 -0.02656 0.02112
Mo9 0.00454 0.02274 -0.02060
Mo10 0.00175 -0.00049 -0.00328
Mo11 0.00602 -0.01450 -0.02011
Mo12 -0.00089 -0.00062 -0.00293
Eu1 0.00904 -0.00015 0.00050
Eu2 0.00459 0.00007 -0.00015
Pb1 0.00478 -0.00086 -0.00014
Pb2 0.00297 0.00036 0.00062
Pb3 -0.00438 -0.00016 0.00033
Pb4 -0.01290 0.00015 0.00013
Pb5 -0.09190 0.00024 0.00056
Pb6 -0.00267 0.00200 0.00005
Pb7 -0.01028 -0.00102 -0.00088

Pb5 moved by 0.00001 0.01500 0.00000; energy -448.148973
O1 0.00066 0.00632 0.00000
O2 -0.00004 0.00791 -0.00026
O3 -0.00084 0.00154 -0.00080
O4 0.00117 -0.00003 0.00366
O5 0.00077 0.00069 -0.00009
O6 0.00139 0.00025 -0.00217
O7 0.00030 -0.00613 -0.00100
O8 -0.00055 -0.00029 -0.00035
O9 -0.00451 -0.00189 -0.00161
O10 0.00506 -0.00163 -0.00210
O11 -0.00001 0.00085 -0.00421
O12 0.00118 -0.00046 0.00538
O13 0.00039 -0.00509 0.00000
O14 -0.00030 -0.00063 -0.00026
O15 0.00231 -0.00728 -0.00744
O16 -0.00251 -0.00928 0.00897
O17 0.00222 -0.00718 0.00863
O18 -0.00326 -0.00821 -0.00897
O19 0.00109 0.00003 -0.00073
O20 -0.00071 -0.00518 -0.00064
O21 0.00088 -0.00036 -0.00768
O22 0.00019 0.00010 0.00341
O23 -0.00014 0.00012 0.00689
O24 -0.00044 0.00039 -0.00461
O25 -0.00043 -0.00055 -0.00038
O26 0.00016 -0.00448 -0.00022
O27 -0.00088 0.00126 -0.00213
O28 0.00070 0.00010 -0.00043
O29 0.00066 0.00087 0.00262
O30 -0.00087 0.00015 0.00048
O31 0.00133 0.00626 0.00006
O32 -0.00044 0.00812 -0.00001
O33 0.00028 0.00007 0.00480
O34 0.00072 -0.00053 -0.00646
O35 0.00569 -0.00229 0.00092
O36 -0.00443 -0.00232 0.00069
Mn1 0.00026 0.02431 -0.00100
Sr1 -0.00023 -0.00955 0.00118
Sr2 -0.00006 0.00072 0.00055
Mo1 0.01939 0.00591 -0.02045
Mo2 0.01154 0.00694 0.01886
Mo3 -0.01708 0.00354 0.02122
Mo4 -0.01789 0.00661 -0.01907
Mo5 0.00016 0.00018 0.00142
Mo6 0.02080 0.00392 0.02301
Mo7 0.00032 -0.00181 -0.00344
Mo8 -0.01875 0.00710 -0.01906
Mo9 0.01158 0.00418 -0.01864
Mo10 0.00112 0.00049 -0.00213
Mo11 -0.01586 0.00571 0.01856
Mo12 -0.00197 -0.00113 0.00458
Eu1 -0.00039 0.00696 0.00043
Eu2 0.00017 -0.00192 -0.00022
Pb1 -0.00032 -0.00376 -0.00010
Pb2 0.00055 0.00159 0.00064
Pb3 -0.00104 0.00701 0.00037
Pb4 0.00040 -0.00448 -0.00011
Pb5 0.00014 -0.03694 0.00014
Pb6 0.00041 0.00648 0.00002
Pb7 -0.00005 -0.00330 -0.00073

Pb5 moved by -0.00001 -0.01500 0.00000; energy -448.148991
O1 -0.00068 -0.00711 0.00018
O2 0.00147 -0.00720 -0.00026
O3 -0.00051 0.00130 -0.00154
O4 -0.00063 -0.00193 -0.00256
O5 0.00109 0.00042 0.00065
O6 -0.00030 -0.00144 0.00399
O7 -0.00037 0.00466 -0.00046
O8 -0.00072 0.00035 -0.00031
O9 0.00556 0.00190 0.00156
O10 -0.00519 0.00197 0.00000
O11 -0.00044 0.00065 0.00307
O12 -0.00004 0.00070 -0.00600
O13 -0.00021 0.00571 -0.00056
O14 -0.00041 0.00003 -0.00022
O15 -0.00262 0.00352 0.00854
O16 0.00175 0.00784 -0.01040
O17 -0.00284 0.00273 -0.00782
O18 0.00144 0.00755 0.01084
O19 0.00117 -0.00057 -0.00059
O20 -0.00041 0.00494 0.00027
O21 -0.00037 0.00053 0.00406
O22 -0.00020 0.00009 -0.00379
O23 -0.00048 0.00040 -0.00568
O24 -0.00060 0.00044 0.00400
O25 -0.00029 -0.00114 -0.00056
O26 0.00047 0.00560 -0.00114
O27 -0.00008 -0.00071 0.00332
O28 0.00014 0.00004 0.00066
O29 0.00145 -0.00090 -0.00275
O30 -0.00139 0.00003 -0.00056
O31 -0.00045 -0.00734 0.00053
O32 0.00091 -0.00673 -0.00046
O33 0.00013 -0.00011 -0.00374
O34 0.00043 -0.00010 0.00579
O35 -0.00446 0.00213 -0.00111
O36 0.00570 0.00070 -0.00280
Mn1 0.00032 -0.02193 -0.00096
Sr1 0.00004 0.00848 0.00115
Sr2 0.00010 -0.00168 0.00053
Mo1 -0.02046 -0.00338 0.02201
Mo2 -0.01445 -0.00216 -0.01916
Mo3 0.01858 -0.00753 -0.01934
Mo4 0.01815 0.00002 0.02096
Mo5 0.00042 -0.00048 -0.00273
Mo6 -0.02093 -0.00423 -0.02058
Mo7 0.00145 -0.00193 0.00436
Mo8 0.01572 -0.00537 0.02034
Mo9 -0.01517 -0.00353 0.02019
Mo10 0.00137 -0.00009 0.00192
Mo11 0.01880 -0.00170 -0.02038
Mo12 -0.00084 -0.00127 -0.00316
Eu1 -0.00027 -0.00717 0.00045
Eu2 -0.00025 0.00207 -0.00008
Pb1 -0.00011 0.00162 -0.00024
Pb2 0.00016 -0.00104 0.00064
Pb3 0.00007 -0.00680 0.00013
Pb4 0.00030 0.00401 0.00030
Pb5 -0.00144 0.03590 0.00043
Pb6 -0.00005 -0.00374 0.00018
Pb7 0.00045 0.00294 -0.00114

Pb5 moved by 0.00450 -0.00458 -0.01356; energy -448.148637
O1 0.00678 0.00111 0.00106
O2 0.00441 0.00405 -0.00737
O3 -0.00062 0.00017 0.00263
O4 -0.00201 -0.00338 0.00013
O5 0.00126 0.00171 0.00452
O6 -0.00152 0.00108 0.00295
O7 -0.00307 0.00110 -0.00079
O8 -0.00168 0.00015 0.00393
O9 0.00041 -0.00012 -0.01094
O10 -0.00105 0.00430 -0.01625
O11 -0.00185 0.00444 0.00828
O12 -0.00048 -0.00275 0.00330
O13 0.00203 0.00258 -0.00182
O14 0.00078 0.00016 0.00407
O15 -0.00112 0.00699 0.00379
O16 0.00106 -0.00630 -0.00493
O17 0.00354 -0.00797 -0.00135
O18 0.00428 0.01071 0.00247
O19 0.00260 -0.00010 0.00365
O20 0.00147 0.00160 -0.00104
O21 0.00161 0.00277 0.00253
O22 0.00181 -0.00246 0.00239
O23 0.00127 -0.00203 0.00497
O24 0.00080 0.00321 0.00379
O25 -0.00161 -0.00159 0.00369
O26 -0.00270 0.00073 -0.00020
O27 -0.00360 0.00292 0.00073
O28 -0.00041 0.00107 0.00362
O29 -0.00064 -0.00289 -0.00123
O30 -0.00084 -0.00094 0.00312
O31 -0.00348 -0.00708 0.00364
O32 0.00411 -0.00567 -0.00624
O33 -0.00076 -0.00382 0.00601
O34 -0.00080 0.00236 0.01106
O35 -0.00448 0.00230 -0.01470
O36 0.00117 -0.00492 -0.01350
Mn1 -0.00130 -0.00605 0.01353
Sr1 0.00907 0.00229 0.01309
Sr2 0.00066 -0.00086 -0.00287
Mo1 0.01179 0.02597 0.00126
Mo2 -0.01893 -0.01830 0.00018
Mo3 0.02670 -0.04070 -0.01026
Mo4 -0.01144 0.01584 0.00998
Mo5 -0.00047 -0.00211 -0.00735
Mo6 -0.02208 -0.01562 0.00005
Mo7 -0.00088 -0.00085 -0.00808
Mo8 -0.00988 0.01865 0.01476
Mo9 0.01209 0.03193 0.00013
Mo10 0.00238 0.00164 -0.00739
Mo11 0.02562 -0.02213 -0.01521
Mo12 0.00102 -0.00192 -0.01237
Eu1 0.00257 -0.00228 0.00598
Eu2 0.00130 0.00076 -0.00776
Pb1 0.00129 -0.00025 -0.00950
Pb2 0.00109 -0.00008 -0.00337
Pb3 -0.00149 -0.00224 -0.00670
Pb4 -0.00375 0.00131 -0.02484
Pb5 -0.02846 0.01097 0.07802
Pb6 -0.00076 0.00010 -0.00596
Pb7 -0.00282 0.00043 -0.02133

Pb5 moved by -0.00450 0.00458 0.01356; energy -448.148650
O1 -0.00671 -0.00196 -0.00055
O2 -0.00171 -0.00327 0.00526
O3 -0.00072 0.00265 -0.00497
O4 0.00259 0.00147 0.00102
O5 0.00060 -0.00058 -0.00395
O6 0.00266 -0.00231 -0.00110
O7 0.00301 -0.00259 -0.00072
O8 0.00043 -0.00008 -0.00462
O9 0.00070 0.00008 0.01088
O10 0.00098 -0.00391 0.01405
O11 0.00141 -0.00288 -0.00946
O12 0.00163 0.00297 -0.00398
O13 -0.00189 -0.00189 0.00122
O14 -0.00152 -0.00076 -0.00459
O15 0.00074 -0.01100 -0.00254
O16 -0.00175 0.00474 0.00328
O17 -0.00412 0.00373 0.00232
O18 -0.00606 -0.01111 -0.00085
O19 -0.00031 -0.00044 -0.00496
O20 -0.00258 -0.00176 0.00072
O21 -0.00110 -0.00258 -0.00620
O22 -0.00183 0.00262 -0.00284
O23 -0.00189 0.00256 -0.00363
O24 -0.00184 -0.00242 -0.00432
O25 0.00088 -0.00010 -0.00462
O26 0.00334 0.00027 -0.00112
O27 0.00257 -0.00233 0.00041
O28 0.00125 -0.00094 -0.00340
O29 0.00271 0.00282 0.00104
O30 -0.00143 0.00113 -0.00322
O31 0.00379 0.00616 -0.00223
O32 -0.00400 0.00705 0.00518
O33 0.00117 0.00384 -0.00492
O34 0.00195 -0.00303 -0.01172
O35 0.00570 -0.00252 0.01462
O36 0.00008 0.00335 0.01139
Mn1 0.00190 0.00842 -0.01556
Sr1 -0.00927 -0.00336 -0.01077
Sr2 -0.00061 -0.00011 0.00396
Mo1 -0.01322 -0.02306 0.00081
Mo2 0.01607 0.02330 -0.00086
Mo3 -0.02494 0.03600 0.01228
Mo4 0.01130 -0.00930 -0.00857
Mo5 0.00105 0.00182 0.00605
Mo6 0.02205 0.01518 0.00284
Mo7 0.00265 -0.00290 0.00899
Mo8 0.00726 -0.01691 -0.01309
Mo9 -0.01558 -0.03184 0.00100
Mo10 0.00011 -0.00124 0.00719
Mo11 -0.02287 0.02673 0.01328
Mo12 -0.00384 -0.00048 0.01382
Eu1 -0.00325 0.00209 -0.00512
Eu2 -0.00136 -0.00059 0.00743
Pb1 -0.00176 -0.00192 0.00923
Pb2 -0.00039 0.00064 0.00465
Pb3 0.00051 0.00240 0.00731
Pb4 0.00435 -0.00172 0.02459
Pb5 0.02662 -0.01200 -0.07637
Pb6 0.00115 0.00268 0.00610
Pb7 0.00332 -0.00082 0.01987

Pb6 moved by -0.01500 -0.00001 0.00000; energy -448.148730
O1 -0.00081 -0.00229 -0.00259
O2 0.00048 -0.00012 -0.00007
O3 0.00495 0.00141 -0.00132
O4 0.00554 -0.00012 0.00051
O5 0.00656 0.00056 0.00039
O6 0.00584 0.00029 0.00097
O7 0.00030 -0.00021 -0.00099
O8 0.00004 -0.00037 -0.00174
O9 0.00147 -0.00081 -0.00427
O10 0.00016 0.00059 -0.00411
O11 0.00015 0.00180 -0.00391
O12 0.00103 -0.00068 -0.00571
O13 0.00038 0.00084 0.00001
O14 0.00031 -0.00072 0.00117
O15 -0.00815 -0.00285 0.00243
O16 -0.00101 -0.00082 -0.00072
O17 -0.00807 -0.00259 -0.00151
O18 -0.00152 -0.00004 0.00091
O19 0.00382 -0.00329 0.00738
O20 0.00798 -0.00117 -0.00623
O21 0.00071 -0.00070 0.00347
O22 0.00037 0.00111 0.00320
O23 -0.00032 0.00618 0.00053
O24 -0.00144 -0.00644 -0.00433
O25 0.00207 -0.00371 -0.00844
O26 0.00877 -0.00050 0.00549
O27 0.00009 0.00032 0.00092
O28 -0.00539 -0.00080 -0.00099
O29 0.00165 -0.00001 -0.00045
O30 -0.00695 -0.00070 0.00107
O31 -0.00035 -0.00245 0.00292
O32 -0.00002 0.00020 -0.00040
O33 -0.00135 -0.00620 0.00461
O34 0.00001 0.00508 -0.00030
O35 0.00088 0.00015 0.00300
O36 0.00163 -0.00147 0.00336
Mn1 0.00267 0.00179 -0.00106
Sr1 -0.00140 -0.00018 0.00115
Sr2 0.00072 -0.00067 0.00055
Mo1 0.00008 0.00067 0.00443
Mo2 -0.00886 0.01990 0.02634
Mo3 0.00120 -0.00188 0.00480
Mo4 -0.00747 -0.01177 0.02338
Mo5 -0.00791 0.02244 -0.01893
Mo6 0.00090 -0.00091 -0.00218
Mo7 -0.00727 -0.02041 -0.02073
Mo8 -0.00080 0.00118 -0.00305
Mo9 -0.00912 0.01791 -0.02628
Mo10 -0.00687 0.02278 0.01840
Mo11 -0.00566 -0.01296 -0.02375
Mo12 -0.00950 -0.01987 0.02211
Eu1 -0.00466 -0.00040 0.00039
Eu2 0.00506 -0.00004 -0.00018
Pb1 -0.00914 -0.00106 -0.00014
Pb2 -0.03392 0.00004 0.00066
Pb3 -0.00163 0.00016 0.00029
Pb4 -0.00514 -0.00024 0.00000
Pb5 0.00219 -0.00085 0.00020
Pb6 0.06987 0.00434 0.00014
Pb7 0.01680 0.00050 -0.00086

Pb6 moved by 0.01500 0.00001 0.00000; energy -448.148735
O1 0.00077 0.00148 0.00274
O2 0.00095 0.00089 -0.00043
O3 -0.00629 0.00139 -0.00102
O4 -0.00492 -0.00185 0.00061
O5 -0.00471 0.00058 0.00016
O6 -0.00482 -0.00147 0.00089
O7 -0.00033 -0.00125 -0.00048
O8 -0.00132 0.00045 0.00105
O9 -0.00044 0.00068 0.00425
O10 -0.00027 -0.00009 0.00195
O11 -0.00061 -0.00024 0.00277
O12 0.00012 0.00090 0.00503
O13 -0.00023 -0.00022 -0.00058
O14 -0.00101 0.00010 -0.00168
O15 0.00774 -0.00137 -0.00153
O16 0.00028 -0.00093 -0.00075
O17 0.00755 -0.00136 0.00209
O18 -0.00034 -0.00023 0.00096
O19 -0.00109 0.00276 -0.00842
O20 -0.00900 0.00097 0.00601
O21 -0.00021 0.00089 -0.00714
O22 -0.00038 -0.00098 -0.00359
O23 0.00022 -0.00525 0.00078
O24 0.00094 0.00683 0.00374
O25 -0.00322 0.00201 0.00777
O26 -0.00824 0.00158 -0.00670
O27 -0.00105 0.00026 0.00025
O28 0.00623 0.00090 0.00127
O29 0.00046 -0.00006 0.00030
O30 0.00467 0.00093 -0.00111
O31 0.00125 0.00139 -0.00236
O32 0.00049 0.00115 -0.00006
O33 0.00121 0.00661 -0.00353
O34 0.00061 -0.00612 -0.00029
O35 0.00033 -0.00047 -0.00326
O36 -0.00032 -0.00001 -0.00544
Mn1 -0.00209 0.00059 -0.00082
Sr1 0.00120 -0.00089 0.00119
Sr2 -0.00067 -0.00029 0.00052
Mo1 -0.00145 0.00201 -0.00261
Mo2 0.00563 -0.01518 -0.02701
Mo3 0.00007 -0.00235 -0.00269
Mo4 0.00716 0.01845 -0.02189
Mo5 0.00839 -0.02292 0.01778
Mo6 -0.00072 0.00044 0.00486
Mo7 0.00893 0.01684 0.02177
Mo8 -0.00201 0.00079 0.00455
Mo9 0.00585 -0.01720 0.02745
Mo10 0.00945 -0.02220 -0.01845
Mo11 0.00917 0.01692 0.02153
Mo12 0.00680 0.01730 -0.02056
Eu1 0.00400 0.00020 0.00043
Eu2 -0.00514 0.00019 -0.00020
Pb1 0.00871 -0.00108 -0.00017
Pb2 0.03463 0.00051 0.00059
Pb3 0.00066 0.00005 0.00029
Pb4 0.00584 -0.00023 0.00005
Pb5 -0.00352 -0.00038 0.00027
Pb6 -0.06951 -0.00162 -0.00031
Pb7 -0.01640 -0.00086 -0.00091

Pb6 moved by 0.00001 0.01500 0.00000; energy -448.148703
O1 -0.00024 -0.00888 -0.00145
O2 0.00064 -0.00019 0.00027
O3 -0.00149 0.00166 -0.00264
O4 -0.00127 -0.00348 0.00148
O5 0.00012 0.00077 0.00171
O6 -0.00098 -0.00313 0.00000
O7 0.00013 0.00010 -0.00030
O8 -0.00031 -0.00584 -0.00028
O9 0.00134 -0.00009 -0.00491
O10 -0.00223 0.00002 0.00491
O11 -0.00191 0.00069 0.00516
O12 0.00115 0.00022 -0.00635
O13 0.00025 0.00119 -0.00072
O14 -0.00007 -0.00615 -0.00029
O15 -0.00218 -0.00123 -0.00856
O16 -0.00070 -0.00125 -0.00217
O17 -0.00230 -0.00115 0.00955
O18 -0.00121 -0.00049 0.00243
O19 0.00138 0.00985 0.00010
O20 0.00008 0.00874 -0.00093
O21 0.00083 0.00017 0.00415
O22 -0.00169 0.00007 -0.00593
O23 -0.00585 -0.00155 -0.00007
O24 0.00500 -0.00377 -0.00494
O25 -0.00050 0.00927 -0.00090
O26 0.00082 0.00965 0.00003
O27 -0.00007 0.00037 0.00145
O28 -0.00007 -0.00414 0.00804
O29 0.00150 0.00002 -0.00094
O30 -0.00165 -0.00405 -0.00812
O31 0.00028 -0.00905 0.00183
O32 0.00016 0.00012 -0.00066
O33 0.00520 -0.00304 0.00518
O34 -0.00527 -0.00271 0.00021
O35 -0.00145 -0.00037 -0.00600
O36 0.00149 -0.00075 0.00392
Mn1 0.00031 -0.00597 -0.00086
Sr1 -0.00038 0.00179 0.00117
Sr2 0.00010 0.00277 0.00056
Mo1 -0.00009 0.00091 0.00598
Mo2 -0.01874 0.00940 0.02746
Mo3 0.00054 -0.00222 -0.00361
Mo4 0.02227 0.01239 -0.02481
Mo5 -0.01615 0.00586 -0.02142
Mo6 0.00068 -0.00067 -0.00372
Mo7 0.02011 0.00361 0.02700
Mo8 -0.00151 0.00089 0.00536
Mo9 -0.01910 0.00693 -0.02743
Mo10 -0.01528 0.00590 0.02088
Mo11 0.02356 0.01119 0.02428
Mo12 0.01764 0.00459 -0.02544
Eu1 -0.00037 -0.00213 0.00047
Eu2 0.00023 -0.00397 -0.00019
Pb1 -0.00097 0.01291 -0.00014
Pb2 -0.00034 -0.01193 0.00062
Pb3 -0.00050 0.00149 0.00028
Pb4 0.00036 -0.00236 -0.00003
Pb5 -0.00004 0.00449 0.00010
Pb6 -0.00279 -0.07500 0.00010
Pb7 0.00152 0.03743 -0.00089

Pb6 moved by -0.00001 -0.01500 0.00000; energy -448.148662
O1 0.00017 0.00803 0.00161
O2 0.00080 0.00095 -0.00073
O3 0.00010 0.00121 0.00028
O4 0.00183 0.00156 -0.00034
O5 0.00178 0.00029 -0.00117
O6 0.00206 0.00190 0.00186
O7 -0.00017 -0.00156 -0.00117
O8 -0.00094 0.00592 -0.00041
O9 -0.00033 -0.00008 0.00491
O10 0.00206 0.00051 -0.00703
O11 0.00148 0.00083 -0.00630
O12 0.00001 0.00003 0.00569
O13 -0.00009 -0.00057 0.00014
O14 -0.00067 0.00553 -0.00023
O15 0.00181 -0.00300 0.00957
O16 -0.00004 -0.00050 0.00074
O17 0.00174 -0.00279 -0.00885
O18 -0.00064 0.00022 -0.00052
O19 0.00123 -0.01048 -0.00109
O20 -0.00112 -0.00900 0.00050
O21 -0.00033 -0.00002 -0.00781
O22 0.00165 0.00010 0.00555
O23 0.00562 0.00277 0.00134
O24 -0.00563 0.00383 0.00433
O25 -0.00055 -0.01087 0.00028
O26 -0.00026 -0.00853 -0.00144
O27 -0.00090 0.00020 -0.00027
O28 0.00091 0.00420 -0.00791
O29 0.00061 -0.00007 0.00080
O30 -0.00062 0.00432 0.00794
O31 0.00064 0.00803 -0.00126
O32 0.00030 0.00124 0.00024
O33 -0.00521 0.00378 -0.00413
O34 0.00602 0.00137 -0.00083
O35 0.00270 0.00004 0.00578
O36 -0.00017 -0.00069 -0.00598
Mn1 0.00027 0.00834 -0.00110
Sr1 0.00018 -0.00286 0.00114
Sr2 -0.00006 -0.00372 0.00056
Mo1 -0.00126 0.00176 -0.00420
Mo2 0.01585 -0.00426 -0.02821
Mo3 0.00075 -0.00200 0.00568
Mo4 -0.02209 -0.00597 0.02619
Mo5 0.01689 -0.00580 0.02034
Mo6 -0.00051 0.00021 0.00636
Mo7 -0.01812 -0.00758 -0.02583
Mo8 -0.00131 0.00107 -0.00390
Mo9 0.01549 -0.00664 0.02854
Mo10 0.01761 -0.00586 -0.02086
Mo11 -0.02053 -0.00698 -0.02660
Mo12 -0.02066 -0.00676 0.02711
Eu1 -0.00029 0.00193 0.00043
Eu2 -0.00031 0.00412 -0.00027
Pb1 0.00054 -0.01506 -0.00014
Pb2 0.00105 0.01248 0.00069
Pb3 -0.00048 -0.00128 0.00029
Pb4 0.00035 0.00189 -0.00002
Pb5 -0.00129 -0.00572 0.00028
Pb6 0.00316 0.07771 0.00023
Pb7 -0.00112 -0.03779 -0.00088

Pb6 moved by 0.00450 -0.00458 -0.01356; energy -448.148816
O1 0.00019 0.00295 0.00021
O2 0.00090 0.00064 0.00340
O3 -0.00427 0.00263 -0.00277
O4 -0.00151 -0.00267 -0.00261
O5 0.00174 -0.00081 -0.00233
O6 0.00003 0.00212 -0.00168
O7 -0.00021 -0.00137 0.00203
O8 -0.00302 0.00364 -0.00114
O9 -0.00086 0.00113 0.00547
O10 -0.00201 -0.00149 0.00467
O11 -0.00123 -0.00108 0.00383
O12 0.00000 0.00172 0.00842
O13 -0.00002 0.00008 0.00261
O14 0.00146 -0.00015 -0.00175
O15 0.00713 0.00641 0.00584
O16 -0.00030 -0.00026 0.00356
O17 -0.00147 -0.01052 0.00150
O18 -0.00038 -0.00064 0.00453
O19 0.00839 -0.00563 -0.00381
O20 -0.01039 -0.00142 0.00149
O21 0.00021 -0.00121 0.00002
O22 0.00180 0.00139 0.00579
O23 0.00067 -0.00074 -0.01471
O24 -0.00184 0.00371 -0.00772
O25 -0.00949 0.00008 0.00194
O26 0.00465 -0.00293 -0.00315
O27 -0.00036 -0.00084 0.00342
O28 0.00085 -0.00547 0.00006
O29 0.00033 0.00106 0.00351
O30 0.00216 0.00861 0.00412
O31 0.00085 0.00245 -0.00210
O32 0.00025 0.00113 0.00382
O33 -0.00092 0.00275 -0.01209
O34 0.00336 -0.00130 -0.01628
O35 0.00393 0.00163 0.00760
O36 0.00093 -0.00149 -0.00111
Mn1 -0.00044 0.00318 -0.01375
Sr1 0.00038 -0.00138 -0.00008
Sr2 -0.00020 -0.00138 -0.00380
Mo1 0.00016 0.00109 -0.00956
Mo2 0.02119 -0.02118 -0.01763
Mo3 0.00175 -0.00122 -0.00740
Mo4 0.01855 0.02247 0.00276
Mo5 -0.00831 0.01456 0.00943
Mo6 -0.00164 0.00071 -0.00391
Mo7 -0.01769 -0.01560 -0.00069
Mo8 -0.00283 -0.00003 -0.00833
Mo9 -0.00911 0.00875 0.01647
Mo10 0.02451 -0.03112 -0.01351
Mo11 -0.02657 -0.01375 -0.00113
Mo12 0.01047 0.02004 0.00319
Eu1 0.00098 0.00061 -0.00358
Eu2 -0.00163 0.00131 -0.01664
Pb1 0.00267 -0.00535 0.00674
Pb2 0.01082 0.00407 0.01542
Pb3 -0.00018 -0.00031 -0.00307
Pb4 0.00197 0.00042 -0.00711
Pb5 -0.00172 -0.00206 -0.00582
Pb6 -0.01954 0.02390 0.04964
Pb7 -0.00516 -0.01193 0.00767

Pb6 moved by -0.00450 0.00458 0.01356; energy -448.148827
O1 -0.00026 -0.00375 -0.00012
O2 0.00054 0.00014 -0.00389
O3 0.00299 0.00019 0.00046
O4 0.00206 0.00073 0.00368
O5 0.00015 0.00194 0.00292
O6 0.00101 -0.00332 0.00347
O7 0.00016 -0.00011 -0.00351
O8 0.00177 -0.00363 0.00049
O9 0.00185 -0.00126 -0.00552
O10 0.00185 0.00198 -0.00684
O11 0.00078 0.00262 -0.00495
O12 0.00118 -0.00151 -0.00908
O13 0.00017 0.00052 -0.00318
O14 -0.00219 -0.00048 0.00130
O15 -0.00735 -0.01052 -0.00506
O16 -0.00044 -0.00147 -0.00498
O17 0.00093 0.00638 -0.00101
O18 -0.00146 0.00035 -0.00261
O19 -0.00581 0.00511 0.00297
O20 0.00924 0.00116 -0.00193
O21 0.00031 0.00138 -0.00365
O22 -0.00184 -0.00124 -0.00613
O23 -0.00110 0.00148 0.01600
O24 0.00109 -0.00321 0.00699
O25 0.00830 -0.00173 -0.00221
O26 -0.00407 0.00404 0.00168
O27 -0.00061 0.00145 -0.00227
O28 -0.00005 0.00560 0.00027
O29 0.00178 -0.00114 -0.00367
O30 -0.00449 -0.00851 -0.00417
O31 0.00007 -0.00346 0.00261
O32 0.00022 0.00023 -0.00426
O33 0.00105 -0.00246 0.01318
O34 -0.00230 0.00057 0.01555
O35 -0.00263 -0.00192 -0.00781
O36 0.00037 0.00003 -0.00101
Mn1 0.00101 -0.00073 0.01157
Sr1 -0.00057 0.00029 0.00243
Sr2 0.00025 0.00046 0.00490
Mo1 -0.00151 0.00159 0.01136
Mo2 -0.02378 0.02568 0.01712
Mo3 -0.00046 -0.00301 0.00950
Mo4 -0.01854 -0.01575 -0.00081
Mo5 0.00879 -0.01467 -0.01092
Mo6 0.00181 -0.00118 0.00658
Mo7 0.01969 0.01180 0.00131
Mo8 0.00001 0.00199 0.00979
Mo9 0.00575 -0.00843 -0.01485
Mo10 -0.02250 0.03204 0.01345
Mo11 0.02936 0.01776 -0.00063
Mo12 -0.01328 -0.02265 -0.00196
Eu1 -0.00161 -0.00079 0.00444
Eu2 0.00162 -0.00121 0.01654
Pb1 -0.00312 0.00319 -0.00704
Pb2 -0.01009 -0.00350 -0.01412
Pb3 -0.00081 0.00055 0.00362
Pb4 -0.00132 -0.00091 0.00713
Pb5 0.00038 0.00078 0.00623
Pb6 0.02006 -0.02108 -0.04998
Pb7 0.00557 0.01155 -0.00942

Pb7 moved by -0.01500 -0.00001 0.00000; energy -448.148722
O1 -0.00249 0.00233 -0.00733
O2 -0.00051 0.00012 0.00050
O3 0.00377 0.00183 -0.00149
O4 0.00768 -0.00034 0.00074
O5 0.00531 0.00091 0.00060
O6 0.00804 -0.00003 0.00072
O7 0.00026 -0.00013 -0.00115
O8 0.00573 0.00226 -0.00736
O9 0.00194 0.00185 -0.00584
O10 0.00014 -0.00096 -0.00494
O11 -0.00010 0.00036 -0.00379
O12 0.00076 0.00045 -0.00611
O13 0.00036 0.00088 0.00014
O14 0.00611 0.00182 0.00675
O15 -0.00624 -0.00289 0.00157
O16 -0.00150 -0.00064 -0.00079
O17 -0.00607 -0.00289 -0.00061
O18 -0.00201 0.00011 0.00096
O19 0.00037 -0.00019 0.00090
O20 0.00224 0.00128 -0.00160
O21 0.00045 0.00039 0.00379
O22 0.00013 -0.00031 0.00300
O23 0.00054 -0.00661 0.00197
O24 -0.00051 0.00875 -0.00166
O25 -0.00116 -0.00075 -0.00204
O26 0.00312 0.00183 0.00078
O27 0.00046 0.00004 0.00104
O28 -0.00518 0.00043 -0.00084
O29 0.00202 -0.00029 -0.00056
O30 -0.00678 0.00032 0.00104
O31 -0.00283 0.00218 0.00694
O32 -0.00098 0.00049 -0.00097
O33 -0.00012 0.00824 0.00181
O34 0.00094 -0.00692 -0.00157
O35 0.00084 -0.00139 0.00378
O36 0.00209 0.00116 0.00480
Mn1 0.00187 0.00119 -0.00102
Sr1 -0.00567 0.00024 0.00116
Sr2 0.00279 -0.00056 0.00056
Mo1 0.00029 0.00182 0.00517
Mo2 -0.01296 -0.02307 0.02532
Mo3 0.00142 -0.00270 0.00534
Mo4 -0.00833 0.02255 0.02032
Mo5 -0.00587 -0.01713 -0.01954
Mo6 0.00110 0.00027 -0.00281
Mo7 -0.00583 0.01217 -0.02038
Mo8 -0.00060 0.00038 -0.00350
Mo9 -0.01327 -0.02540 -0.02491
Mo10 -0.00466 -0.01724 0.01891
Mo11 -0.00656 0.02162 -0.02061
Mo12 -0.00787 0.01321 0.02164
Eu1 -0.00320 -0.00052 0.00042
Eu2 0.00077 0.00028 -0.00017
Pb1 -0.03081 -0.00083 -0.00025
Pb2 -0.01110 0.00015 0.00065
Pb3 -0.00549 0.00002 0.00033
Pb4 -0.00033 -0.00003 0.00004
Pb5 0.00981 -0.00037 0.00022
Pb6 0.01678 0.00001 0.00010
Pb7 0.07090 0.00021 -0.00019

Pb7 moved by 0.01500 0.00001 0.00000; energy -448.148728
O1 0.00307 -0.00311 0.00690
O2 0.00192 0.00065 -0.00099
O3 -0.00511 0.00102 -0.00084
O4 -0.00711 -0.00156 0.00042
O5 -0.00346 0.00017 -0.00004
O6 -0.00698 -0.00122 0.00116
O7 -0.00031 -0.00134 -0.00033
O8 -0.00716 -0.00217 0.00666
O9 -0.00092 -0.00199 0.00578
O10 -0.00031 0.00147 0.00281
O11 -0.00038 0.00117 0.00266
O12 0.00038 -0.00022 0.00544
O13 -0.00019 -0.00026 -0.00072
O14 -0.00667 -0.00245 -0.00728
O15 0.00589 -0.00108 -0.00046
O16 0.00076 -0.00111 -0.00066
O17 0.00549 -0.00131 0.00140
O18 0.00017 -0.00038 0.00094
O19 0.00194 -0.00034 -0.00222
O20 -0.00335 -0.00150 0.00124
O21 0.00007 -0.00022 -0.00745
O22 -0.00012 0.00046 -0.00336
O23 -0.00067 0.00681 -0.00069
O24 -0.00002 -0.00758 0.00105
O25 0.00041 -0.00095 0.00111
O26 -0.00251 -0.00073 -0.00213
O27 -0.00142 0.00054 0.00014
O28 0.00602 -0.00012 0.00120
O29 0.00008 0.00023 0.00042
O30 0.00451 -0.00030 -0.00099
O31 0.00310 -0.00326 -0.00697
O32 0.00146 0.00085 0.00053
O33 0.00004 -0.00859 -0.00076
O34 -0.00027 0.00661 0.00096
O35 0.00041 0.00106 -0.00400
O36 -0.00078 -0.00263 -0.00692
Mn1 -0.00128 0.00119 -0.00094
Sr1 0.00548 -0.00131 0.00119
Sr2 -0.00275 -0.00040 0.00044
Mo1 -0.00163 0.00086 -0.00334
Mo2 0.00989 0.02821 -0.02599
Mo3 -0.00013 -0.00154 -0.00324
Mo4 0.00826 -0.01620 -0.01880
Mo5 0.00625 0.01703 0.01838
Mo6 -0.00095 -0.00074 0.00550
Mo7 0.00739 -0.01609 0.02139
Mo8 -0.00223 0.00160 0.00499
Mo9 0.00985 0.02569 0.02608
Mo10 0.00735 0.01743 -0.01897
Mo11 0.00984 -0.01734 0.01842
Mo12 0.00528 -0.01543 -0.02012
Eu1 0.00254 0.00032 0.00045
Eu2 -0.00085 -0.00013 -0.00021
Pb1 0.03038 -0.00131 -0.00011
Pb2 0.01181 0.00040 0.00063
Pb3 0.00452 0.00020 0.00028
Pb4 0.00104 -0.00044 0.00000
Pb5 -0.01114 -0.00086 0.00024
Pb6 -0.01642 0.00272 0.00006
Pb7 -0.07050 -0.00055 -0.00038

Pb7 moved by 0.00001 0.01500 0.00000; energy -448.148698
O1 0.00001 0.01279 0.00182
O2 0.00078 0.00062 -0.00076
O3 -0.00018 0.00031 0.00020
O4 0.00135 0.00042 -0.00055
O5 0.00138 -0.00054 -0.00110
O6 0.00164 0.00083 0.00202
O7 -0.00004 -0.00109 -0.00108
O8 -0.00167 0.00756 0.00009
O9 -0.00002 0.00054 0.00417
O10 0.00053 -0.00003 -0.00519
O11 0.00162 0.00083 -0.00573
O12 -0.00012 0.00019 0.00510
O13 0.00002 -0.00010 0.00005
O14 -0.00124 0.00718 -0.00056
O15 0.00018 -0.00689 0.00645
O16 0.00002 -0.00072 0.00034
O17 0.00002 -0.00717 -0.00554
O18 -0.00058 -0.00005 -0.00003
O19 0.00142 -0.00732 -0.00063
O20 -0.00135 -0.00728 0.00056
O21 -0.00044 0.00016 -0.00723
O22 0.00183 0.00008 0.00494
O23 0.00565 -0.00166 -0.00056
O24 -0.00525 -0.00233 0.00452
O25 -0.00003 -0.00788 -0.00051
O26 -0.00041 -0.00689 -0.00147
O27 -0.00097 0.00038 0.00001
O28 0.00143 -0.00163 -0.00653
O29 0.00055 0.00011 0.00053
O30 -0.00015 -0.00178 0.00668
O31 0.00002 0.01264 -0.00190
O32 0.00031 0.00091 0.00024
O33 -0.00518 -0.00386 -0.00425
O34 0.00617 -0.00161 0.00123
O35 0.00106 -0.00046 0.00386
O36 0.00015 -0.00021 -0.00523
Mn1 0.00002 0.00506 -0.00101
Sr1 0.00031 -0.00230 0.00117
Sr2 -0.00012 -0.00450 0.00050
Mo1 -0.00126 0.00095 -0.00338
Mo2 0.01374 0.00831 -0.02937
Mo3 0.00103 -0.00199 0.00461
Mo4 -0.01542 0.00894 0.02607
Mo5 0.01632 0.00573 0.01878
Mo6 -0.00057 -0.00058 0.00559
Mo7 -0.01753 0.00439 -0.02285
Mo8 -0.00102 0.00109 -0.00278
Mo9 0.01350 0.00653 0.02951
Mo10 0.01716 0.00621 -0.01929
Mo11 -0.01379 0.00756 -0.02641
Mo12 -0.02000 0.00495 0.02410
Eu1 -0.00013 0.00073 0.00036
Eu2 -0.00007 0.00364 -0.00018
Pb1 0.00077 -0.01334 -0.00015
Pb2 0.00101 0.01163 0.00068
Pb3 -0.00052 -0.00197 0.00026
Pb4 0.00024 0.00165 0.00002
Pb5 -0.00151 -0.00373 0.00039
Pb6 -0.00053 0.03898 0.00013
Pb7 -0.00019 -0.07404 -0.00078

Pb7 moved by -0.00001 -0.01500 0.00000; energy -448.148704
O1 0.00027 -0.01351 -0.00201
O2 0.00066 0.00013 0.00023
O3 -0.00116 0.00250 -0.00255
O4 -0.00082 -0.00240 0.00171
O5 0.00048 0.00167 0.00164
O6 -0.00054 -0.00199 -0.00014
O7 0.00000 -0.00035 -0.00040
O8 0.00031 -0.00753 -0.00065
O9 0.00104 -0.00062 -0.00423
O10 -0.00071 0.00052 0.00304
O11 -0.00205 0.00073 0.00455
O12 0.00127 0.00001 -0.00581
O13 0.00013 0.00071 -0.00063
O14 0.00061 -0.00775 0.00016
O15 -0.00052 0.00293 -0.00523
O16 -0.00076 -0.00102 -0.00177
O17 -0.00062 0.00295 0.00644
O18 -0.00126 -0.00023 0.00194
O19 0.00082 0.00680 -0.00071
O20 0.00022 0.00713 -0.00090
O21 0.00093 0.00004 0.00353
O22 -0.00187 0.00005 -0.00536
O23 -0.00591 0.00152 0.00190
O24 0.00463 0.00384 -0.00511
O25 -0.00066 0.00618 -0.00045
O26 0.00105 0.00792 0.00014
O27 0.00000 0.00020 0.00115
O28 -0.00058 0.00193 0.00677
O29 0.00156 -0.00017 -0.00069
O30 -0.00213 0.00180 -0.00675
O31 0.00055 -0.01378 0.00211
O32 0.00015 0.00045 -0.00072
O33 0.00520 0.00316 0.00533
O34 -0.00538 0.00164 -0.00177
O35 0.00020 0.00015 -0.00411
O36 0.00116 -0.00132 0.00311
Mn1 0.00056 -0.00269 -0.00102
Sr1 -0.00050 0.00123 0.00122
Sr2 0.00016 0.00354 0.00054
Mo1 -0.00009 0.00172 0.00522
Mo2 -0.01666 -0.00372 0.02862
Mo3 0.00024 -0.00224 -0.00249
Mo4 0.01561 -0.00221 -0.02465
Mo5 -0.01557 -0.00619 -0.01987
Mo6 0.00073 0.00011 -0.00288
Mo7 0.01950 -0.00806 0.02399
Mo8 -0.00179 0.00088 0.00429
Mo9 -0.01708 -0.00569 -0.02842
Mo10 -0.01485 -0.00565 0.01931
Mo11 0.01682 -0.00366 0.02413
Mo12 0.01699 -0.00743 -0.02246
Eu1 -0.00053 -0.00093 0.00050
Eu2 -0.00001 -0.00349 -0.00011
Pb1 -0.00120 0.01120 -0.00020
Pb2 -0.00030 -0.01108 0.00058
Pb3 -0.00045 0.00218 0.00027
Pb4 0.00047 -0.00212 0.00005
Pb5 0.00018 0.00251 0.00022
Pb6 0.00089 -0.03625 0.00003
Pb7 0.00057 0.07370 -0.00067

Pb7 moved by 0.00450 -0.00458 -0.01356; energy -448.148723
O1 0.00029 -0.00835 -0.00447
O2 -0.00053 0.00116 0.00427
O3 -0.00327 -0.00055 -0.00316
O4 -0.00247 -0.00046 -0.00278
O5 0.00058 0.00295 -0.00108
O6 -0.00187 -0.00235 -0.00299
O7 -0.00048 -0.00085 0.00242
O8 -0.01127 -0.00453 0.00433
O9 -0.00079 -0.00312 0.00374
O10 -0.00113 0.00214 0.00626
O11 -0.00245 0.00230 0.00758
O12 0.00060 -0.00126 0.00526
O13 0.00039 0.00031 0.00244
O14 0.00701 -0.00158 0.00055
O15 0.00268 -0.00455 -0.00021
O16 0.00011 -0.00202 0.00235
O17 0.00028 0.00417 0.00401
O18 -0.00090 0.00087 0.00472
O19 0.00227 0.00322 -0.00234
O20 -0.00289 0.00171 -0.00299
O21 0.00051 0.00116 0.00349
O22 0.00104 -0.00121 0.00294
O23 -0.00001 0.00108 -0.01214
O24 0.00328 -0.00034 -0.01414
O25 -0.00121 -0.00017 -0.00112
O26 0.00144 0.00242 -0.00388
O27 -0.00013 0.00025 0.00353
O28 0.00044 0.00761 0.00475
O29 0.00045 0.00008 0.00278
O30 0.00163 -0.00654 -0.00008
O31 0.00211 -0.00245 -0.00716
O32 0.00217 -0.00010 0.00446
O33 -0.00048 -0.00224 -0.01114
O34 -0.00355 0.00385 -0.01316
O35 0.00128 -0.00102 0.00250
O36 0.00142 0.00082 0.00179
Mn1 -0.00011 -0.00005 -0.00490
Sr1 0.00148 -0.00023 -0.00324
Sr2 -0.00073 0.00076 -0.01295
Mo1 -0.00050 0.00236 -0.00689
Mo2 0.01016 0.03341 0.00235
Mo3 0.00097 -0.00390 -0.00960
Mo4 0.02010 -0.02335 -0.01137
Mo5 -0.01902 -0.01508 -0.00295
Mo6 -0.00037 -0.00130 -0.00649
Mo7 -0.00874 0.00660 0.01221
Mo8 -0.00246 0.00302 -0.00512
Mo9 -0.01589 -0.01888 0.00086
Mo10 0.01459 0.02188 -0.00205
Mo11 -0.00398 0.01325 0.01411
Mo12 0.02322 -0.02184 -0.01411
Eu1 0.00048 -0.00022 -0.00120
Eu2 -0.00030 -0.00105 -0.00571
Pb1 0.00869 0.00260 0.01522
Pb2 0.00359 -0.00316 0.00755
Pb3 0.00098 0.00077 -0.00688
Pb4 0.00059 -0.00088 -0.00358
Pb5 -0.00361 0.00010 -0.02048
Pb6 -0.00456 -0.00968 0.00859
Pb7 -0.02110 0.02239 0.06524

Pb7 moved by -0.00450 0.00458 0.01356; energy -448.148703
O1 0.00073 0.00752 0.00329
O2 0.00194 -0.00041 -0.00477
O3 0.00196 0.00340 0.00086
O4 0.00296 -0.00146 0.00386
O5 0.00129 -0.00186 0.00168
O6 0.00291 0.00111 0.00483
O7 0.00044 -0.00060 -0.00392
O8 0.01001 0.00470 -0.00487
O9 0.00181 0.00297 -0.00384
O10 0.00093 -0.00163 -0.00839
O11 0.00205 -0.00077 -0.00875
O12 0.00055 0.00149 -0.00591
O13 -0.00024 0.00031 -0.00305
O14 -0.00771 0.00105 -0.00090
O15 -0.00300 0.00056 0.00129
O16 -0.00084 0.00027 -0.00380
O17 -0.00084 -0.00828 -0.00317
O18 -0.00092 -0.00114 -0.00282
O19 -0.00001 -0.00382 0.00107
O20 0.00176 -0.00189 0.00258
O21 -0.00001 -0.00098 -0.00716
O22 -0.00104 0.00134 -0.00330
O23 -0.00029 -0.00089 0.01338
O24 -0.00423 0.00119 0.01349
O25 0.00051 -0.00156 0.00023
O26 -0.00083 -0.00135 0.00248
O27 -0.00085 0.00034 -0.00238
O28 0.00038 -0.00747 -0.00440
O29 0.00166 -0.00015 -0.00295
O30 -0.00392 0.00671 0.00017
O31 -0.00170 0.00137 0.00703
O32 -0.00167 0.00144 -0.00488
O33 0.00067 0.00203 0.01215
O34 0.00451 -0.00428 0.01270
O35 -0.00003 0.00071 -0.00278
O36 -0.00011 -0.00230 -0.00397
Mn1 0.00069 0.00240 0.00291
Sr1 -0.00163 -0.00083 0.00559
Sr2 0.00081 -0.00177 0.01425
Mo1 -0.00085 0.00032 0.00873
Mo2 -0.01319 -0.02818 -0.00258
Mo3 0.00032 -0.00034 0.01170
Mo4 -0.01970 0.02941 0.01299
Mo5 0.01991 0.01483 0.00150
Mo6 0.00052 0.00083 0.00922
Mo7 0.01041 -0.01026 -0.01156
Mo8 -0.00037 -0.00104 0.00664
Mo9 0.01233 0.01942 0.00082
Mo10 -0.01212 -0.02179 0.00165
Mo11 0.00728 -0.00927 -0.01596
Mo12 -0.02653 0.01992 0.01558
Eu1 -0.00112 0.00000 0.00209
Eu2 0.00023 0.00124 0.00540
Pb1 -0.00911 -0.00475 -0.01556
Pb2 -0.00287 0.00373 -0.00629
Pb3 -0.00201 -0.00058 0.00748
Pb4 0.00010 0.00042 0.00361
Pb5 0.00219 -0.00130 0.02066
Pb6 0.00492 0.01247 -0.00847
Pb7 0.02093 -0.02261 -0.06551
```

The force constants are Φ(iα, jβ) = −ΔF(jβ)/Δu(iα), with the forces at rest taken off. In the first cell the force on O1 changes by -0.06737 eV/Å along its shift, so its spring that way is 0.06737/0.015 = 4.492 eV/Å² from this one sense. The two senses are averaged, and symmetry supplies the other atoms.

An exact Φ is symmetric, and each row sums to zero over the atoms, since moving the whole crystal costs nothing. The raw one is asymmetric by 0.00074 eV/Å² in root mean square and 0.02 at most, and its sums miss zero by up to 0.0025. Both faults were taken out. That repair, weighted by the masses and applied to a mode's eigenvector, measures the mode's noise, which is taken as no less than the root-mean-square asymmetry divided by the mode's mean mass, weighted by the squared displacements. For the lowest mode its size is 3.39e-05 eV/Å²/amu, which is worth 521.47 × √3.39e-05 = 3.0 cm⁻¹. A mode whose frequency is under its own noise can't be told from zero.

Each site's own block of Φ gives the springs that hold it when all other atoms stand still, and the frequencies at which it would rattle alone:

| Site | Atoms | Principal springs (eV/Å²) | Lone frequencies (cm⁻¹) |
| --- | --- | --- | --- |
| O1 | 1 | 4.45 5.01 19.40 | 275 292 574 |
| O2 | 1 | 4.71 5.75 18.39 | 283 313 559 |
| O3 | 1 | 4.73 5.37 20.85 | 283 302 595 |
| O4 | 1 | 3.69 8.45 19.33 | 250 379 573 |
| O5 | 1 | 4.74 5.39 20.79 | 284 303 594 |
| O6 | 1 | 3.70 8.48 19.26 | 251 380 572 |
| O7 | 1 | 6.04 6.46 22.65 | 320 331 620 |
| O8 | 1 | 3.54 4.53 23.41 | 245 277 631 |
| O9 | 1 | 5.54 6.07 25.87 | 307 321 663 |
| O10 | 1 | 5.56 6.32 24.96 | 307 328 651 |
| O11 | 1 | 4.32 5.14 22.17 | 271 295 614 |
| O12 | 1 | 3.28 4.37 23.67 | 236 272 634 |
| O13 | 1 | 5.97 6.47 22.59 | 318 331 620 |
| O14 | 1 | 3.54 4.53 23.42 | 245 278 631 |
| O15 | 1 | 3.98 8.18 19.57 | 260 373 577 |
| O16 | 1 | 3.39 8.30 17.83 | 240 376 550 |
| O17 | 1 | 3.98 7.79 19.51 | 260 364 576 |
| O18 | 1 | 3.34 7.92 17.74 | 238 367 549 |
| O19 | 1 | 3.87 5.42 22.71 | 257 304 621 |
| O20 | 1 | 5.94 6.30 20.52 | 318 327 591 |
| O21 | 1 | 3.47 4.32 23.47 | 243 271 632 |
| O22 | 1 | 4.33 5.16 22.18 | 271 296 614 |
| O23 | 1 | 4.25 4.95 19.60 | 269 290 577 |
| O24 | 1 | 3.86 4.67 23.43 | 256 282 631 |
| O25 | 1 | 3.83 5.47 22.65 | 255 305 620 |
| O26 | 1 | 5.99 6.26 20.55 | 319 326 591 |
| O27 | 1 | 4.13 8.57 21.61 | 265 382 606 |
| O28 | 1 | 5.32 7.11 20.07 | 301 348 584 |
| O29 | 1 | 4.14 8.58 21.71 | 265 382 607 |
| O30 | 1 | 5.40 7.13 20.20 | 303 348 586 |
| O31 | 1 | 4.47 4.97 19.34 | 276 291 573 |
| O32 | 1 | 4.68 5.80 18.42 | 282 314 559 |
| O33 | 1 | 3.87 4.67 23.54 | 256 282 633 |
| O34 | 1 | 4.25 4.96 19.53 | 269 290 576 |
| O35 | 1 | 5.49 6.23 24.97 | 306 325 651 |
| O36 | 1 | 5.64 6.15 25.84 | 310 323 663 |
| Mn1 | 1 | 2.29 7.08 7.21 | 106 187 189 |
| Sr1 | 1 | 3.81 6.01 8.07 | 109 137 158 |
| Sr2 | 1 | 4.89 5.55 7.89 | 123 131 156 |
| Mo1 | 1 | 23.43 25.47 28.73 | 258 269 285 |
| Mo2 | 1 | 23.12 24.89 29.14 | 256 266 287 |
| Mo3 | 1 | 25.08 25.89 26.42 | 267 271 274 |
| Mo4 | 1 | 23.92 24.93 26.32 | 260 266 273 |
| Mo5 | 1 | 21.58 26.36 27.66 | 247 273 280 |
| Mo6 | 1 | 23.50 25.65 28.54 | 258 270 284 |
| Mo7 | 1 | 22.48 24.52 27.81 | 252 264 281 |
| Mo8 | 1 | 24.88 25.79 26.40 | 266 270 274 |
| Mo9 | 1 | 23.23 25.03 29.20 | 257 266 288 |
| Mo10 | 1 | 21.66 26.28 27.68 | 248 273 280 |
| Mo11 | 1 | 23.86 24.94 26.12 | 260 266 272 |
| Mo12 | 1 | 22.44 24.47 27.83 | 252 263 281 |
| Eu1 | 1 | 5.99 7.61 8.27 | 104 117 122 |
| Eu2 | 1 | 4.23 7.41 8.82 | 87 115 126 |
| Pb1 | 1 | 3.20 6.50 6.66 | 65 92 93 |
| Pb2 | 1 | 4.13 5.16 6.13 | 74 82 90 |
| Pb3 | 1 | 3.25 4.44 4.95 | 65 76 81 |
| Pb4 | 1 | 4.71 4.77 5.10 | 79 79 82 |
| Pb5 | 1 | 2.43 5.69 6.08 | 56 86 89 |
| Pb6 | 1 | 3.68 4.57 5.16 | 69 77 82 |
| Pb7 | 1 | 4.71 4.82 4.93 | 79 80 80 |

### The modes

Dividing Φ by the square roots of the two masses gives the dynamical matrix, whose eigenvalues are the squared frequencies. Three are the crystal's rigid translations, which leaves 177 optical modes. The matrix was first split by the point group's representations, so that each mode has a label however close two frequencies lie. By symmetry the optical modes are 177A, allowed in both Raman and infrared spectra.

For the highest mode the eigenvalue is 2.1539 eV/Å²/amu, and 521.47 × √2.1539 = 765.3 cm⁻¹. These are transverse frequencies, without the field of a long polar wave. The number of atoms that take part is the inverse of the sum of the squares of their shares of the kinetic energy.

| Mode | cm⁻¹ | THz | Symmetry | Allowed in | Atoms taking part | Kinetic energy and motion |
| --- | --- | --- | --- | --- | --- | --- |
| 1 | 28.3 | 0.85 | A | Raman and infrared | 1.5 | Pb 89% |
| 2 | 34.8 | 1.04 | A | Raman and infrared | 2.0 | Pb 80% |
| 3 | 40.9 | 1.23 | A | Raman and infrared | 7.2 | Pb 71%, O 16% |
| 4 | 42.7 | 1.28 | A | Raman and infrared | 2.3 | Pb 93% |
| 5 | 45.2 | 1.35 | A | Raman and infrared | 4.4 | Pb 89% |
| 6 | 45.4 | 1.36 | A | Raman and infrared | 6.0 | Pb 71% |
| 7 | 49.3 | 1.48 | A | Raman and infrared | 5.8 | Pb 80% |
| 8 | 49.6 | 1.49 | A | Raman and infrared | 5.7 | Pb 88% |
| 9 | 50.7 | 1.52 | A | Raman and infrared | 4.1 | Pb 86% |
| 10 | 51.3 | 1.54 | A | Raman and infrared | 5.1 | Pb 79% |
| 11 | 52.2 | 1.56 | A | Raman and infrared | 3.8 | Pb 88% |
| 12 | 52.7 | 1.58 | A | Raman and infrared | 8.2 | Pb 69% |
| 13 | 55.4 | 1.66 | A | Raman and infrared | 9.7 | Pb 65% |
| 14 | 59.1 | 1.77 | A | Raman and infrared | 7.9 | Pb 74% |
| 15 | 60.9 | 1.83 | A | Raman and infrared | 4.5 | Pb 84% |
| 16 | 62.4 | 1.87 | A | Raman and infrared | 3.0 | Pb 91% |
| 17 | 63.5 | 1.90 | A | Raman and infrared | 9.8 | Pb 62%, Eu 15% |
| 18 | 68.2 | 2.05 | A | Raman and infrared | 10.2 | Pb 45%, Eu 22%, O 17% |
| 19 | 69.9 | 2.10 | A | Raman and infrared | 3.7 | Pb 78% |
| 20 | 72.1 | 2.16 | A | Raman and infrared | 5.8 | Pb 55%, Mn 20% |
| 21 | 80.2 | 2.40 | A | Raman and infrared | 11.9 | Pb 53%, Eu 15% |
| 22 | 82.6 | 2.48 | A | Raman and infrared | 10.1 | Pb 57%, Eu 17% |
| 23 | 83.6 | 2.51 | A | Raman and infrared | 13.1 | Pb 35%, Eu 26% |
| 24 | 85.5 | 2.56 | A | Raman and infrared | 16.4 | O 34%, Pb 21%, Sr 21% |
| 25 | 88.2 | 2.65 | A | Raman and infrared | 2.7 | Sr 60%, Pb 16% |
| 26 | 93.0 | 2.79 | A | Raman and infrared | 22.8 | O 27%, Mo 26%, Pb 17% |
| 27 | 94.1 | 2.82 | A | Raman and infrared | 6.8 | Eu 36%, Pb 27%, O 16% |
| 28 | 98.0 | 2.94 | A | Raman and infrared | 15.0 | Mo 30%, Eu 28%, O 23% |
| 29 | 100.0 | 3.00 | A | Raman and infrared | 9.6 | Eu 37%, Mo 18%, O 15% |
| 30 | 102.0 | 3.06 | A | Raman and infrared | 16.7 | O 33%, Sr 23%, Pb 17% |
| 31 | 102.4 | 3.07 | A | Raman and infrared | 14.5 | Sr 25%, O 21%, Pb 18% |
| 32 | 104.5 | 3.13 | A | Raman and infrared | 19.1 | O 48%, Pb 31% |
| 33 | 106.1 | 3.18 | A | Raman and infrared | 12.9 | O 30%, Sr 26%, Eu 18% |
| 34 | 109.3 | 3.28 | A | Raman and infrared | 3.5 | Eu 53%, O 25% |
| 35 | 112.6 | 3.38 | A | Raman and infrared | 12.0 | O 28%, Sr 28%, Eu 19% |
| 36 | 115.1 | 3.45 | A | Raman and infrared | 10.8 | O 40%, Sr 25%, Eu 20% |
| 37 | 116.1 | 3.48 | A | Raman and infrared | 17.4 | O 42%, Mo 30%, Sr 22% |
| 38 | 119.7 | 3.59 | A | Raman and infrared | 24.0 | Mo 48%, O 33% |
| 39 | 123.9 | 3.71 | A | Raman and infrared | 19.1 | Mo 37%, O 31% |
| 40 | 127.6 | 3.82 | A | Raman and infrared | 17.4 | Mo 33%, O 31%, Eu 20% |
| 41 | 133.5 | 4.00 | A | Raman and infrared | 8.4 | Mo 78%, O 21% |
| 42 | 137.5 | 4.12 | A | Raman and infrared | 22.4 | O 55% |
| 43 | 140.9 | 4.22 | A | Raman and infrared | 21.4 | O 61% |
| 44 | 144.1 | 4.32 | A | Raman and infrared | 12.9 | Mo 38%, O 33%, Mn 23% |
| 45 | 146.1 | 4.38 | A | Raman and infrared | 15.9 | O 59%, Sr 22% |
| 46 | 146.5 | 4.39 | A | Raman and infrared | 19.3 | Mo 64%, O 27% |
| 47 | 148.6 | 4.45 | A | Raman and infrared | 21.0 | Mo 66%, O 28% |
| 48 | 149.5 | 4.48 | A | Raman and infrared | 17.3 | Mo 57%, O 31% |
| 49 | 154.2 | 4.62 | A | Raman and infrared | 6.2 | O 40%, Mn 38%, Mo 17% |
| 50 | 158.1 | 4.74 | A | Raman and infrared | 17.1 | O 70%, Mo 24% |
| 51 | 160.1 | 4.80 | A | Raman and infrared | 4.9 | Sr 44%, O 27%, Mo 22% |
| 52 | 164.5 | 4.93 | A | Raman and infrared | 18.6 | Mo 77%, O 21% |
| 53 | 168.1 | 5.04 | A | Raman and infrared | 18.1 | O 67% |
| 54 | 171.0 | 5.13 | A | Raman and infrared | 23.0 | O 44%, Mo 44% |
| 55 | 172.3 | 5.17 | A | Raman and infrared | 14.3 | Mo 86% |
| 56 | 174.4 | 5.23 | A | Raman and infrared | 17.7 | Mo 52%, O 35% |
| 57 | 177.6 | 5.32 | A | Raman and infrared | 17.9 | Mo 80%, O 19% |
| 58 | 180.2 | 5.40 | A | Raman and infrared | 17.9 | Mo 63%, O 24% |
| 59 | 184.4 | 5.53 | A | Raman and infrared | 26.9 | O 74%, Mo 24% |
| 60 | 190.4 | 5.71 | A | Raman and infrared | 24.0 | Mo 46%, O 42% |
| 61 | 197.8 | 5.93 | A | Raman and infrared | 32.7 | O 74%, Mo 20% |
| 62 | 200.2 | 6.00 | A | Raman and infrared | 31.7 | O 66%, Mo 28% |
| 63 | 200.5 | 6.01 | A | Raman and infrared | 31.7 | O 67%, Mo 26% |
| 64 | 207.6 | 6.22 | A | Raman and infrared | 22.1 | Mo 54%, O 44% |
| 65 | 208.2 | 6.24 | A | Raman and infrared | 21.2 | O 79%, Mo 17% |
| 66 | 213.9 | 6.41 | A | Raman and infrared | 27.1 | O 72%, Mo 19% |
| 67 | 220.8 | 6.62 | A | Raman and infrared | 18.4 | O 82% |
| 68 | 224.1 | 6.72 | A | Raman and infrared | 28.1 | O 65%, Mo 32% |
| 69 | 225.7 | 6.77 | A | Raman and infrared | 19.3 | O 68%, Mo 28% |
| 70 | 228.9 | 6.86 | A | Raman and infrared | 23.8 | O 84% |
| 71 | 229.6 | 6.88 | A | Raman and infrared | 24.7 | O 63%, Mo 36% |
| 72 | 233.8 | 7.01 | A | Raman and infrared | 23.6 | Mo 46%, O 42% |
| 73 | 234.2 | 7.02 | A | Raman and infrared | 22.6 | O 82% |
| 74 | 238.4 | 7.15 | A | Raman and infrared | 23.1 | O 68%, Mo 28% |
| 75 | 241.1 | 7.23 | A | Raman and infrared | 18.7 | O 82%, Mo 16% |
| 76 | 244.2 | 7.32 | A | Raman and infrared | 17.1 | Mo 62%, O 33% |
| 77 | 244.9 | 7.34 | A | Raman and infrared | 18.7 | O 74%, Mo 23% |
| 78 | 248.6 | 7.45 | A | Raman and infrared | 27.9 | O 52%, Mo 47% |
| 79 | 249.1 | 7.47 | A | Raman and infrared | 33.5 | O 74%, Mo 23% |
| 80 | 251.9 | 7.55 | A | Raman and infrared | 22.5 | O 76%, Mo 22% |
| 81 | 254.4 | 7.63 | A | Raman and infrared | 29.6 | O 70%, Mo 28% |
| 82 | 257.1 | 7.71 | A | Raman and infrared | 29.2 | O 76%, Mo 22% |
| 83 | 260.6 | 7.81 | A | Raman and infrared | 25.5 | O 73%, Mo 25% |
| 84 | 262.3 | 7.86 | A | Raman and infrared | 28.5 | O 80%, Mo 17% |
| 85 | 266.0 | 7.97 | A | Raman and infrared | 19.6 | Mo 54%, O 45% |
| 86 | 266.9 | 8.00 | A | Raman and infrared | 34.6 | O 65%, Mo 32% |
| 87 | 268.2 | 8.04 | A | Raman and infrared | 27.0 | O 58%, Mo 36% |
| 88 | 269.3 | 8.07 | A | Raman and infrared | 22.0 | Mo 50%, O 49% |
| 89 | 274.6 | 8.23 | A | Raman and infrared | 25.8 | O 55%, Mo 41% |
| 90 | 277.9 | 8.33 | A | Raman and infrared | 22.5 | O 72%, Mo 27% |
| 91 | 280.4 | 8.41 | A | Raman and infrared | 30.1 | O 77%, Mo 20% |
| 92 | 281.2 | 8.43 | A | Raman and infrared | 22.3 | O 67%, Mo 31% |
| 93 | 281.6 | 8.44 | A | Raman and infrared | 18.2 | O 86% |
| 94 | 286.2 | 8.58 | A | Raman and infrared | 28.7 | O 69%, Mo 29% |
| 95 | 288.7 | 8.65 | A | Raman and infrared | 27.6 | O 71%, Mo 24% |
| 96 | 291.4 | 8.74 | A | Raman and infrared | 28.4 | O 78%, Mo 20% |
| 97 | 292.8 | 8.78 | A | Raman and infrared | 27.1 | O 68%, Mo 31% |
| 98 | 296.6 | 8.89 | A | Raman and infrared | 22.2 | O 49%, Mo 48% |
| 99 | 298.1 | 8.94 | A | Raman and infrared | 14.5 | O 62%, Mo 37% |
| 100 | 298.7 | 8.96 | A | Raman and infrared | 31.7 | O 70%, Mo 28% |
| 101 | 299.2 | 8.97 | A | Raman and infrared | 31.7 | O 61%, Mo 38% |
| 102 | 302.7 | 9.07 | A | Raman and infrared | 22.9 | O 69%, Mo 29% |
| 103 | 304.0 | 9.11 | A | Raman and infrared | 24.7 | O 72%, Mo 25% |
| 104 | 308.3 | 9.24 | A | Raman and infrared | 16.3 | O 85% |
| 105 | 310.8 | 9.32 | A | Raman and infrared | 28.2 | O 74%, Mo 24% |
| 106 | 311.7 | 9.34 | A | Raman and infrared | 25.2 | Mo 51%, O 43% |
| 107 | 313.4 | 9.39 | A | Raman and infrared | 30.2 | O 58%, Mo 40% |
| 108 | 314.6 | 9.43 | A | Raman and infrared | 28.3 | O 74%, Mo 25% |
| 109 | 316.2 | 9.48 | A | Raman and infrared | 33.3 | O 74%, Mo 23% |
| 110 | 323.0 | 9.68 | A | Raman and infrared | 27.8 | O 83%, Mo 16% |
| 111 | 324.3 | 9.72 | A | Raman and infrared | 24.8 | O 75%, Mo 24% |
| 112 | 325.3 | 9.75 | A | Raman and infrared | 26.6 | O 62%, Mo 36% |
| 113 | 326.5 | 9.79 | A | Raman and infrared | 22.5 | O 70%, Mo 29% |
| 114 | 331.1 | 9.93 | A | Raman and infrared | 26.5 | O 75%, Mo 22% |
| 115 | 334.2 | 10.02 | A | Raman and infrared | 28.1 | O 82%, Mo 17% |
| 116 | 336.8 | 10.10 | A | Raman and infrared | 24.9 | O 69%, Mo 29% |
| 117 | 338.0 | 10.13 | A | Raman and infrared | 27.7 | O 76%, Mo 22% |
| 118 | 340.6 | 10.21 | A | Raman and infrared | 27.0 | O 76%, Mo 21% |
| 119 | 342.9 | 10.28 | A | Raman and infrared | 14.9 | O 63%, Mo 35% |
| 120 | 346.9 | 10.40 | A | Raman and infrared | 23.1 | O 68%, Mo 28% |
| 121 | 349.6 | 10.48 | A | Raman and infrared | 19.3 | O 77%, Mo 22% |
| 122 | 353.7 | 10.60 | A | Raman and infrared | 26.4 | O 80%, Mo 18% |
| 123 | 356.8 | 10.70 | A | Raman and infrared | 11.0 | O 68%, Mo 31% |
| 124 | 361.3 | 10.83 | A | Raman and infrared | 18.1 | O 65%, Mo 33% |
| 125 | 361.9 | 10.85 | A | Raman and infrared | 23.3 | O 95% |
| 126 | 375.5 | 11.26 | A | Raman and infrared | 28.7 | O 92% |
| 127 | 380.9 | 11.42 | A | Raman and infrared | 14.3 | O 87% |
| 128 | 383.0 | 11.48 | A | Raman and infrared | 9.0 | O 82%, Mo 17% |
| 129 | 384.5 | 11.53 | A | Raman and infrared | 23.0 | O 91% |
| 130 | 399.2 | 11.97 | A | Raman and infrared | 24.4 | O 94% |
| 131 | 400.6 | 12.01 | A | Raman and infrared | 13.7 | O 87% |
| 132 | 405.9 | 12.17 | A | Raman and infrared | 14.2 | O 82%, Mo 18% |
| 133 | 406.0 | 12.17 | A | Raman and infrared | 12.6 | O 82%, Mo 17% |
| 134 | 412.9 | 12.38 | A | Raman and infrared | 29.8 | O 95% |
| 135 | 422.4 | 12.66 | A | Raman and infrared | 34.6 | O 86% |
| 136 | 429.8 | 12.88 | A | Raman and infrared | 34.0 | O 71%, Mo 28% |
| 137 | 435.8 | 13.07 | A | Raman and infrared | 22.2 | O 81%, Mo 19% |
| 138 | 445.3 | 13.35 | A | Raman and infrared | 22.3 | O 77%, Mo 23% |
| 139 | 452.4 | 13.56 | A | Raman and infrared | 19.4 | O 88% |
| 140 | 462.8 | 13.87 | A | Raman and infrared | 27.4 | O 77%, Mo 23% |
| 141 | 483.3 | 14.49 | A | Raman and infrared | 15.3 | O 83%, Mo 17%; stretches Mo–O |
| 142 | 504.1 | 15.11 | A | Raman and infrared | 9.1 | O 91%; stretches Mo–O |
| 143 | 504.3 | 15.12 | A | Raman and infrared | 10.9 | O 93%; stretches Mo–O |
| 144 | 505.8 | 15.16 | A | Raman and infrared | 11.1 | O 93%; stretches Mo–O |
| 145 | 506.2 | 15.17 | A | Raman and infrared | 11.1 | O 92%; stretches Mo–O |
| 146 | 507.8 | 15.22 | A | Raman and infrared | 19.9 | O 94%; stretches Mo–O |
| 147 | 511.1 | 15.32 | A | Raman and infrared | 12.1 | O 93%; stretches Mo–O |
| 148 | 512.1 | 15.35 | A | Raman and infrared | 14.6 | O 94%; stretches Mo–O |
| 149 | 514.1 | 15.41 | A | Raman and infrared | 12.9 | O 93%; stretches Mo–O |
| 150 | 515.4 | 15.45 | A | Raman and infrared | 11.5 | O 94%; stretches Mo–O |
| 151 | 515.9 | 15.47 | A | Raman and infrared | 14.9 | O 95%; stretches Mo–O |
| 152 | 520.8 | 15.61 | A | Raman and infrared | 9.6 | O 95%; stretches Mo–O |
| 153 | 538.1 | 16.13 | A | Raman and infrared | 5.6 | O 92%; stretches Mo–O |
| 154 | 538.3 | 16.14 | A | Raman and infrared | 7.7 | O 96%; stretches Mo–O |
| 155 | 549.5 | 16.47 | A | Raman and infrared | 6.8 | O 94%; stretches Mo–O |
| 156 | 554.3 | 16.62 | A | Raman and infrared | 8.0 | O 93%; stretches Mo–O |
| 157 | 580.4 | 17.40 | A | Raman and infrared | 14.3 | O 96%; stretches Mo–O |
| 158 | 585.5 | 17.55 | A | Raman and infrared | 12.8 | O 96%; stretches Mo–O |
| 159 | 599.2 | 17.96 | A | Raman and infrared | 21.2 | O 98%; stretches Mo–O |
| 160 | 609.2 | 18.26 | A | Raman and infrared | 9.4 | O 96%; stretches Mo–O |
| 161 | 614.0 | 18.41 | A | Raman and infrared | 16.6 | O 99%; stretches Mo–O |
| 162 | 615.3 | 18.45 | A | Raman and infrared | 15.1 | O 99%; stretches Mo–O |
| 163 | 615.5 | 18.45 | A | Raman and infrared | 14.1 | O 99%; stretches Mo–O |
| 164 | 627.6 | 18.81 | A | Raman and infrared | 8.4 | O 99%; stretches Mo–O |
| 165 | 634.1 | 19.01 | A | Raman and infrared | 18.1 | O 99%; stretches Mo–O |
| 166 | 640.5 | 19.20 | A | Raman and infrared | 11.8 | O 99%; stretches Mo–O |
| 167 | 694.5 | 20.82 | A | Raman and infrared | 12.8 | O 99%; stretches Mo–O |
| 168 | 703.9 | 21.10 | A | Raman and infrared | 16.2 | O 99%; stretches Mo–O |
| 169 | 718.8 | 21.55 | A | Raman and infrared | 11.9 | O 96%; stretches Mo–O |
| 170 | 730.0 | 21.89 | A | Raman and infrared | 16.4 | O 98%; stretches Mo–O |
| 171 | 730.7 | 21.91 | A | Raman and infrared | 13.1 | O 98%; stretches Mo–O |
| 172 | 735.2 | 22.04 | A | Raman and infrared | 12.8 | O 99%; stretches Mo–O |
| 173 | 736.4 | 22.08 | A | Raman and infrared | 15.6 | O 99%; stretches Mo–O |
| 174 | 743.3 | 22.28 | A | Raman and infrared | 16.3 | O 99%; stretches Mo–O |
| 175 | 750.2 | 22.49 | A | Raman and infrared | 24.5 | O 99%; stretches Mo–O |
| 176 | 753.7 | 22.60 | A | Raman and infrared | 18.2 | O 98%; stretches Mo–O |
| 177 | 765.3 | 22.94 | A | Raman and infrared | 10.3 | O 100%; stretches Mo–O |

The eigenvectors of the lowest and highest modes follow, weighted by mass and of unit length, with one partner of any degenerate set:

| Atom | 28 cm⁻¹ (A) | 35 cm⁻¹ (A) | 41 cm⁻¹ (A) | 754 cm⁻¹ (A) | 765 cm⁻¹ (A) |
| --- | --- | --- | --- | --- | --- |
| O1 | -0.004 0.016 0.001 | 0.003 0.002 0.053 | 0.034 0.000 0.030 | -0.005 -0.064 0.009 | -0.003 -0.090 -0.003 |
| O2 | -0.001 0.019 0.006 | 0.002 0.000 0.040 | 0.010 0.007 -0.072 | -0.002 -0.146 -0.012 | 0.005 0.035 0.002 |
| O3 | 0.003 0.018 0.005 | 0.000 -0.012 0.045 | 0.002 0.007 0.008 | 0.193 0.007 0.007 | -0.078 -0.015 -0.019 |
| O4 | -0.001 0.023 0.007 | -0.003 -0.002 0.025 | 0.022 0.003 0.003 | -0.017 0.004 0.016 | 0.002 -0.008 -0.009 |
| O5 | 0.003 0.018 -0.002 | 0.000 0.011 0.045 | 0.003 -0.006 -0.002 | -0.194 -0.008 0.009 | -0.066 -0.014 0.019 |
| O6 | -0.001 0.024 -0.005 | -0.002 0.000 0.025 | 0.022 -0.007 0.005 | 0.018 -0.004 0.017 | -0.003 -0.007 0.008 |
| O7 | -0.004 0.021 0.007 | -0.008 -0.001 0.037 | 0.016 0.007 0.087 | -0.008 0.194 -0.007 | -0.001 -0.043 0.002 |
| O8 | 0.003 0.015 0.001 | -0.055 0.000 0.087 | 0.021 0.001 -0.142 | 0.004 -0.234 -0.002 | 0.001 0.393 0.002 |
| O9 | -0.016 0.032 0.002 | 0.019 -0.002 0.030 | 0.009 -0.038 0.007 | 0.002 -0.002 0.122 | 0.007 -0.002 -0.206 |
| O10 | 0.000 0.029 0.002 | -0.004 0.001 0.030 | 0.015 0.054 0.001 | -0.009 -0.004 -0.080 | 0.000 0.001 0.066 |
| O11 | 0.009 0.023 0.000 | -0.001 0.015 0.027 | -0.011 -0.087 0.002 | -0.001 0.001 0.069 | 0.006 -0.001 -0.110 |
| O12 | 0.012 0.028 -0.001 | -0.013 -0.023 0.028 | 0.062 0.155 -0.001 | -0.022 0.000 -0.327 | 0.000 -0.002 0.233 |
| O13 | -0.004 0.021 -0.003 | 0.007 -0.003 0.058 | 0.016 0.007 -0.069 | 0.008 -0.178 -0.008 | -0.002 -0.030 -0.002 |
| O14 | 0.006 0.015 0.003 | 0.051 -0.001 0.053 | 0.009 0.002 0.122 | -0.003 0.280 -0.003 | 0.002 0.378 -0.003 |
| O15 | -0.001 0.052 0.026 | -0.001 0.017 0.058 | 0.020 0.013 0.020 | -0.028 0.000 0.010 | 0.002 0.008 -0.007 |
| O16 | -0.004 0.091 -0.063 | 0.003 -0.056 0.094 | 0.014 0.002 0.007 | -0.138 0.010 0.006 | 0.048 -0.006 -0.008 |
| O17 | -0.001 0.051 -0.021 | -0.003 -0.021 0.064 | 0.020 -0.002 0.010 | 0.025 0.001 0.011 | -0.003 0.007 0.006 |
| O18 | -0.003 0.096 0.070 | -0.004 0.050 0.097 | 0.013 0.009 0.011 | 0.125 -0.008 0.005 | 0.038 -0.005 0.008 |
| O19 | 0.005 0.015 0.005 | -0.009 0.000 0.040 | 0.005 0.000 -0.062 | 0.008 -0.267 -0.001 | 0.006 -0.362 -0.002 |
| O20 | -0.001 0.018 0.009 | -0.002 0.001 0.031 | 0.009 0.000 -0.001 | 0.007 0.064 0.010 | 0.004 0.095 -0.001 |
| O21 | 0.013 0.027 0.004 | 0.003 -0.019 0.027 | 0.060 0.134 0.009 | 0.019 -0.001 -0.317 | -0.001 -0.002 -0.205 |
| O22 | 0.008 0.024 0.001 | 0.002 0.004 0.027 | -0.006 -0.072 0.005 | 0.003 -0.001 0.084 | 0.005 -0.001 0.107 |
| O23 | -0.003 0.013 0.001 | 0.005 0.001 0.030 | 0.033 0.023 0.002 | -0.005 0.002 -0.010 | -0.001 0.002 -0.123 |
| O24 | 0.001 0.014 0.004 | -0.003 0.010 0.029 | 0.019 -0.015 0.012 | -0.003 0.003 0.221 | 0.001 0.003 0.222 |
| O25 | 0.005 0.015 -0.002 | 0.011 -0.001 0.019 | -0.030 0.000 0.100 | -0.007 0.222 -0.001 | 0.006 -0.375 0.002 |
| O26 | -0.001 0.018 -0.007 | 0.000 -0.001 0.031 | 0.008 -0.001 0.015 | -0.006 -0.052 0.010 | 0.005 0.106 0.000 |
| O27 | -0.005 0.015 -0.014 | 0.000 -0.029 0.015 | 0.014 0.003 -0.008 | -0.170 0.014 -0.015 | -0.051 0.006 -0.010 |
| O28 | 0.005 0.014 0.005 | 0.002 -0.022 0.031 | 0.003 0.005 0.029 | 0.195 0.006 -0.009 | 0.067 0.013 -0.014 |
| O29 | -0.005 0.016 0.014 | -0.001 0.026 0.014 | 0.015 0.006 0.012 | 0.188 -0.017 -0.016 | -0.064 0.007 0.011 |
| O30 | 0.004 0.015 -0.002 | -0.003 0.021 0.035 | 0.003 -0.004 -0.014 | -0.195 -0.004 -0.008 | 0.080 0.013 0.015 |
| O31 | -0.007 0.016 0.005 | -0.009 -0.002 0.055 | 0.036 -0.002 -0.016 | 0.004 0.052 0.009 | -0.004 -0.100 0.002 |
| O32 | -0.002 0.019 -0.005 | -0.002 -0.004 0.024 | 0.007 0.007 0.076 | 0.001 0.136 -0.012 | 0.004 0.026 -0.001 |
| O33 | 0.000 0.012 -0.001 | -0.002 -0.002 0.031 | 0.023 -0.028 -0.004 | 0.003 -0.002 0.205 | 0.000 0.002 -0.247 |
| O34 | -0.004 0.014 0.001 | -0.008 -0.009 0.030 | 0.034 0.033 0.004 | 0.004 -0.002 0.006 | -0.002 0.001 0.121 |
| O35 | 0.000 0.028 0.001 | 0.003 -0.013 0.029 | 0.021 0.051 0.008 | 0.009 0.003 -0.084 | -0.001 0.000 -0.062 |
| O36 | -0.016 0.031 -0.001 | -0.019 0.007 0.031 | 0.007 -0.035 0.002 | -0.001 0.001 0.111 | 0.008 -0.003 0.203 |
| Mn1 | 0.002 0.028 0.001 | -0.014 -0.002 0.037 | 0.086 0.001 0.007 | 0.000 -0.001 -0.004 | -0.001 -0.002 0.000 |
| Sr1 | -0.019 0.075 0.002 | -0.011 -0.005 0.002 | 0.137 0.027 0.009 | 0.000 0.001 -0.001 | 0.001 0.002 0.000 |
| Sr2 | -0.019 0.002 0.003 | 0.028 0.007 0.130 | -0.200 -0.066 0.016 | 0.000 -0.001 0.011 | 0.001 -0.012 0.000 |
| Mo1 | -0.042 0.049 0.039 | -0.034 0.024 0.070 | 0.026 0.030 0.005 | -0.001 -0.002 0.054 | 0.000 0.000 -0.018 |
| Mo2 | -0.029 0.037 -0.013 | 0.000 -0.007 0.059 | 0.045 -0.032 0.018 | 0.008 -0.001 -0.069 | -0.001 0.000 -0.003 |
| Mo3 | 0.013 0.044 -0.025 | -0.021 -0.037 0.068 | 0.034 0.001 -0.001 | 0.008 -0.012 0.006 | 0.001 0.001 0.006 |
| Mo4 | 0.037 0.044 0.035 | -0.013 0.007 0.054 | 0.057 0.034 0.003 | -0.004 -0.001 0.005 | 0.000 0.000 0.010 |
| Mo5 | 0.008 0.034 0.014 | -0.031 0.036 0.066 | -0.012 0.017 0.040 | 0.001 -0.003 0.009 | -0.003 -0.005 -0.005 |
| Mo6 | -0.044 0.048 -0.035 | 0.034 -0.036 0.071 | 0.025 0.027 0.013 | 0.000 0.001 0.053 | 0.000 -0.001 0.012 |
| Mo7 | 0.010 0.038 -0.011 | -0.022 -0.015 0.058 | -0.004 -0.007 0.021 | -0.001 -0.001 -0.008 | 0.000 -0.001 0.002 |
| Mo8 | 0.013 0.047 0.029 | 0.018 0.031 0.063 | 0.036 0.003 0.017 | -0.008 0.010 0.005 | 0.002 0.000 -0.006 |
| Mo9 | -0.029 0.038 0.019 | -0.005 0.012 0.059 | 0.035 -0.016 0.005 | -0.008 0.001 -0.064 | 0.000 0.000 0.009 |
| Mo10 | 0.009 0.031 -0.009 | 0.032 -0.037 0.073 | 0.009 -0.003 -0.020 | -0.001 0.002 0.011 | -0.003 -0.005 0.005 |
| Mo11 | 0.035 0.043 -0.030 | -0.001 -0.015 0.057 | 0.032 0.019 0.019 | 0.004 0.001 0.003 | 0.000 -0.001 -0.010 |
| Mo12 | 0.011 0.039 0.015 | 0.020 0.012 0.059 | 0.009 -0.002 -0.006 | 0.001 0.001 -0.009 | -0.001 -0.001 -0.002 |
| Eu1 | -0.012 0.057 0.005 | -0.005 -0.004 0.112 | 0.071 0.005 0.024 | 0.000 0.000 -0.002 | 0.001 -0.002 0.000 |
| Eu2 | -0.018 0.103 0.004 | -0.021 -0.005 0.139 | 0.161 0.038 0.004 | 0.000 0.001 0.008 | -0.001 0.008 0.000 |
| Pb1 | 0.053 0.160 0.000 | 0.028 -0.007 -0.024 | -0.535 -0.009 0.076 | 0.000 0.000 -0.007 | 0.000 -0.004 0.000 |
| Pb2 | 0.022 -0.032 0.003 | -0.006 0.010 0.081 | 0.036 0.009 0.043 | 0.000 0.000 -0.008 | 0.000 0.005 0.000 |
| Pb3 | 0.016 -0.151 -0.029 | 0.037 -0.005 -0.832 | -0.257 0.039 -0.019 | 0.000 -0.001 0.007 | 0.000 -0.009 0.000 |
| Pb4 | -0.037 0.058 0.005 | -0.003 -0.001 0.032 | 0.150 -0.025 -0.049 | 0.000 0.001 0.007 | 0.000 0.009 0.000 |
| Pb5 | -0.019 -0.910 -0.010 | -0.020 0.035 -0.225 | 0.223 -0.038 -0.036 | 0.000 0.000 -0.001 | -0.001 0.001 0.000 |
| Pb6 | 0.018 0.009 -0.007 | -0.023 0.003 -0.186 | 0.238 -0.047 -0.207 | 0.000 0.000 -0.006 | -0.001 0.007 0.000 |
| Pb7 | 0.004 0.075 -0.006 | 0.031 0.004 -0.077 | -0.411 -0.053 0.018 | 0.000 0.000 -0.006 | -0.001 -0.006 0.000 |

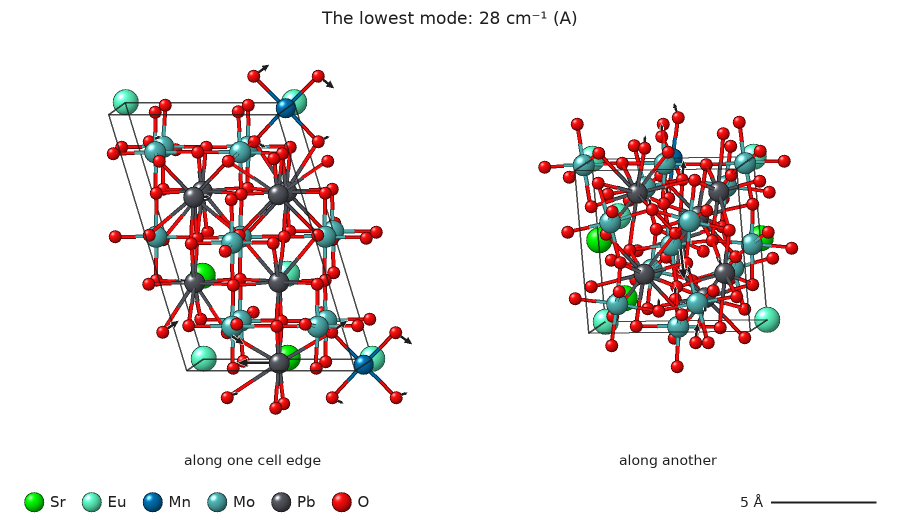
The lowest mode of polymorph F4 of Sr2Eu2MnMo12Pb7O36, at 28 cm⁻¹ (A). Its kinetic energy and motion: Pb 89%. The arrows give the atoms' displacements, much enlarged and seen along two edges of the cell. Those under 15% of the largest are left out.

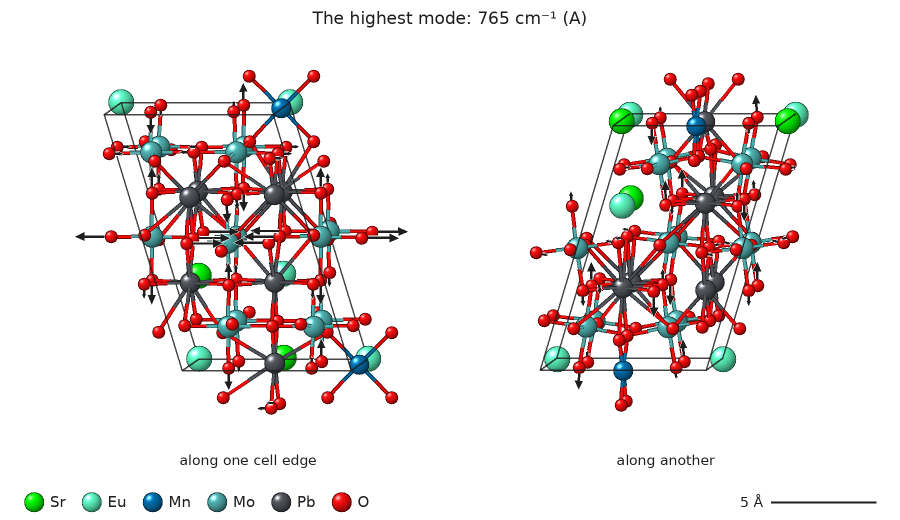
The highest mode of polymorph F4 of Sr2Eu2MnMo12Pb7O36, at 765 cm⁻¹ (A). Its kinetic energy and motion: O 100%; stretches Mo–O. The arrows give the atoms' displacements, much enlarged and seen along two edges of the cell. Those under 15% of the largest are left out.

### Convergence and error bars

To test the settings, a mode was frozen in, by 0.03 Å for the atom that moves most, in both senses. The table has its normal coordinate Q in Å √amu, and the returned forces projected on it, in eV/(Å √amu). The frequency is 521.47 times the root of (F₋ − F₊)/2Q.

| Mode | k-mesh | Cutoff (eV) | Q | F₊ | F₋ | cm⁻¹ |
| --- | --- | --- | --- | --- | --- | --- |
| 35 cm⁻¹ (A) | 4×4×3 | 594 | 0.51824 | -0.002234 | 0.002475 | 35.15 |
| 35 cm⁻¹ (A) | 6×6×4 | 594 | 0.51824 | -0.002234 | 0.002476 | 35.15 |
| 35 cm⁻¹ (A) | 4×4×3 | 772 | 0.51824 | -0.002247 | 0.002471 | 35.18 |
| 765 cm⁻¹ (A) | 4×4×3 | 594 | 0.30494 | -0.656356 | 0.656642 | 765.13 |
| 765 cm⁻¹ (A) | 6×6×4 | 594 | 0.30494 | -0.656308 | 0.656603 | 765.11 |
| 765 cm⁻¹ (A) | 4×4×3 | 772 | 0.30494 | -0.656665 | 0.656921 | 765.31 |

So the mode at 35 cm⁻¹ (A) moves by 0.00 for the finer mesh, 0.03 for the higher cutoff, 0.33 for freezing the mode in place of single atoms and 0.15 for the noise in the force constants, which add in quadrature to ±0.4 cm⁻¹.

So the mode at 765 cm⁻¹ (A) moves by 0.03 for the finer mesh, 0.17 for the higher cutoff, 0.19 for freezing the mode in place of single atoms and 0.04 for the noise in the force constants, which add in quadrature to ±0.3 cm⁻¹.

The error bars are numerical, and rounded up. They leave out the functional's own error, which is usually the larger, and all effects of temperature.

### Against the learned potential

The search for structures calculated the same modes in its learned interatomic potential, which is neither PET-MAD nor PET-OMat, and returned the frequencies in the last column.

| Place | DFT (cm⁻¹) | Potential (cm⁻¹) |
| --- | --- | --- |
| 1 | 28 | 28 |
| 2 | 35 | 36 |
| 3 | 41 | 41 |
| 4 | 43 | 43 |
| 5 | 45 | 44 |
| 6 | 45 | 45 |
| 7 | 49 | 46 |
| 8 | 50 | 47 |
| 9 | 51 | 49 |
| 10 | 51 | 49 |
| 11 | 52 | 51 |
| 12 | 53 | 51 |
| 13 | 55 | 53 |
| 14 | 59 | 54 |
| 15 | 61 | 56 |
| 16 | 62 | 58 |
| 17 | 63 | 62 |
| 18 | 68 | 64 |
| 19 | 70 | 67 |
| 20 | 72 | 72 |
| 21 | 80 | 75 |
| 22 | 83 | 77 |
| 23 | 84 | 80 |
| 24 | 85 | 85 |
| 25 | 88 | 92 |
| 26 | 93 | 94 |
| 27 | 94 | 95 |
| 28 | 98 | 98 |
| 29 | 100 | 99 |
| 30 | 102 | 100 |
| 31 | 102 | 103 |
| 32 | 104 | 106 |
| 33 | 106 | 108 |
| 34 | 109 | 114 |
| 35 | 113 | 117 |
| 36 | 115 | 120 |
| 37 | 116 | 122 |
| 38 | 120 | 123 |
| 39 | 124 | 126 |
| 40 | 128 | 132 |
| 41 | 133 | 135 |
| 42 | 138 | 135 |
| 43 | 141 | 136 |
| 44 | 144 | 136 |
| 45 | 146 | 138 |
| 46 | 147 | 140 |
| 47 | 149 | 141 |
| 48 | 149 | 146 |
| 49 | 154 | 151 |
| 50 | 158 | 153 |
| 51 | 160 | 157 |
| 52 | 165 | 162 |
| 53 | 168 | 170 |
| 54 | 171 | 170 |
| 55 | 172 | 174 |
| 56 | 174 | 175 |
| 57 | 178 | 176 |
| 58 | 180 | 178 |
| 59 | 184 | 183 |
| 60 | 190 | 190 |
| 61 | 198 | 195 |
| 62 | 200 | 201 |
| 63 | 201 | 206 |
| 64 | 208 | 209 |
| 65 | 208 | 215 |
| 66 | 214 | 215 |
| 67 | 221 | 216 |
| 68 | 224 | 218 |
| 69 | 226 | 222 |
| 70 | 229 | 228 |
| 71 | 230 | 235 |
| 72 | 234 | 238 |
| 73 | 234 | 239 |
| 74 | 238 | 241 |
| 75 | 241 | 243 |
| 76 | 244 | 244 |
| 77 | 245 | 244 |
| 78 | 249 | 248 |
| 79 | 249 | 252 |
| 80 | 252 | 252 |
| 81 | 254 | 253 |
| 82 | 257 | 254 |
| 83 | 261 | 256 |
| 84 | 262 | 257 |
| 85 | 266 | 260 |
| 86 | 267 | 260 |
| 87 | 268 | 268 |
| 88 | 269 | 271 |
| 89 | 275 | 272 |
| 90 | 278 | 282 |
| 91 | 280 | 283 |
| 92 | 281 | 283 |
| 93 | 282 | 285 |
| 94 | 286 | 294 |
| 95 | 289 | 296 |
| 96 | 291 | 297 |
| 97 | 293 | 298 |
| 98 | 297 | 299 |
| 99 | 298 | 305 |
| 100 | 299 | 311 |
| 101 | 299 | 315 |
| 102 | 303 | 315 |
| 103 | 304 | 319 |
| 104 | 308 | 322 |
| 105 | 311 | 324 |
| 106 | 312 | 328 |
| 107 | 313 | 329 |
| 108 | 315 | 333 |
| 109 | 316 | 334 |
| 110 | 323 | 334 |
| 111 | 324 | 339 |
| 112 | 325 | 343 |
| 113 | 327 | 348 |
| 114 | 331 | 353 |
| 115 | 334 | 353 |
| 116 | 337 | 357 |
| 117 | 338 | 359 |
| 118 | 341 | 361 |
| 119 | 343 | 362 |
| 120 | 347 | 363 |
| 121 | 350 | 366 |
| 122 | 354 | 367 |
| 123 | 357 | 371 |
| 124 | 361 | 371 |
| 125 | 362 | 375 |
| 126 | 375 | 381 |
| 127 | 381 | 384 |
| 128 | 383 | 389 |
| 129 | 385 | 390 |
| 130 | 399 | 395 |
| 131 | 401 | 400 |
| 132 | 406 | 402 |
| 133 | 406 | 407 |
| 134 | 413 | 417 |
| 135 | 422 | 423 |
| 136 | 430 | 430 |
| 137 | 436 | 436 |
| 138 | 445 | 439 |
| 139 | 452 | 446 |
| 140 | 463 | 454 |
| 141 | 483 | 460 |
| 142 | 504 | 486 |
| 143 | 504 | 501 |
| 144 | 506 | 510 |
| 145 | 506 | 525 |
| 146 | 508 | 543 |
| 147 | 511 | 549 |
| 148 | 512 | 555 |
| 149 | 514 | 557 |
| 150 | 515 | 562 |
| 151 | 516 | 568 |
| 152 | 521 | 571 |
| 153 | 538 | 576 |
| 154 | 538 | 577 |
| 155 | 549 | 577 |
| 156 | 554 | 579 |
| 157 | 580 | 589 |
| 158 | 585 | 592 |
| 159 | 599 | 593 |
| 160 | 609 | 594 |
| 161 | 614 | 596 |
| 162 | 615 | 599 |
| 163 | 615 | 601 |
| 164 | 628 | 604 |
| 165 | 634 | 607 |
| 166 | 640 | 607 |
| 167 | 694 | 610 |
| 168 | 704 | 611 |
| 169 | 719 | 614 |
| 170 | 730 | 615 |
| 171 | 731 | 617 |
| 172 | 735 | 625 |
| 173 | 736 | 632 |
| 174 | 743 | 642 |
| 175 | 750 | 644 |
| 176 | 754 | 648 |
| 177 | 765 | 651 |

Paired in order of frequency, the learned potential's 177 optical modes differ from DFT's by 29 cm⁻¹ in root mean square (9.8% of DFT's mean frequency), and by 115 at most. Above 100 cm⁻¹ the potential is 0.8% higher at the median. Its lowest is 28 cm⁻¹ and its highest 651. Each method is on its own relaxed cell.

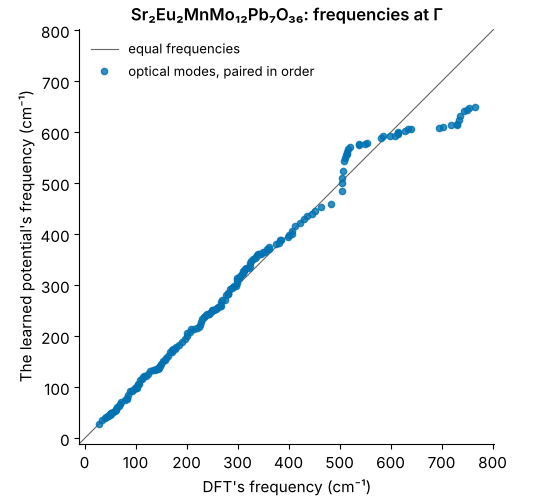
The optical frequencies at Γ of polymorph F4 of Sr2Eu2MnMo12Pb7O36, in the learned potential against DFT, paired in order of frequency and not by symmetry. An imaginary frequency is drawn as negative.


```
Our DFT code, r²SCAN+rVV10+U with spin, the search for a lower electronic state: 60 atoms (P1 at rest), 3×3×2 k-points, 594 eV, 4.1 min on one NVIDIA H100 GPU
Our DFT code, r²SCAN+rVV10+U with spin, a relaxation of the cell and the atoms: 60 atoms (P1 at rest), 4×4×3 k-points, 594 eV, 67 s on one NVIDIA H100 GPU
Our DFT code, r²SCAN+rVV10+U with spin, the forces and stress at rest: 60 atoms (P1 at rest), 4×4×3 k-points, 594 eV, 13 s on one NVIDIA H100 GPU
Our DFT code, r²SCAN+rVV10+U with spin, the forces of a displaced cell: 60 atoms (P1 at rest), 4×4×3 k-points, 594 eV, 13 s (median of 360 runs) on one NVIDIA H100 GPU
Our DFT code, r²SCAN+rVV10+U with spin, the forces of a frozen mode: 60 atoms (P1 at rest), 4×4×3 k-points, 594 eV, 14 s (median of 4 runs) on one NVIDIA H100 GPU
Our DFT code, r²SCAN+rVV10+U with spin, the forces of a frozen mode: 60 atoms (P1 at rest), 6×6×4 k-points, 594 eV, 29 s (median of 4 runs) on one NVIDIA H100 GPU
Our DFT code, r²SCAN+rVV10+U with spin, the forces of a frozen mode: 60 atoms (P1 at rest), 4×4×3 k-points, 772 eV, 17 s (median of 4 runs) on one NVIDIA H100 GPU
```

### Limits

Only Γ was calculated, so these modes say nothing of distortions that enlarge the cell. They are harmonic, at 0 K.

## Permittivity and Born charges: polymorph F4 of Sr2Eu2MnMo12Pb7O36

The state of this polymorph that was run is S629.

### The electrons' response

A steady field polarises the electrons while the nuclei stay where they are. Density-functional perturbation theory gives that response, local fields included, here in HSE06 in our DFT code, starting from a mesh of 4×4×3 k-points. The cell is the one that was relaxed for the vibrations, in r²SCAN+rVV10 with a Hubbard U of 8.55 eV on Eu, 3.2 eV on Mn and 3.42 eV on Mo, and the axes are its Cartesian ones. The gap in this run is 0.78 eV. Our DFT code warns that this mesh is coarse for a field, which can put ε∞ off by several percent.

It returned the following, as our script lays it out, with the sites numbered from 0 in the order O1, O2, O3, O4, O5, O6, O7, O8, O9, O10, O11, O12, O13, O14, O15, O16, O17, O18, O19, O20, O21, O22, O23, O24, O25, O26, O27, O28, O29, O30, O31, O32, O33, O34, O35, O36, Mn1, Sr1, Sr2, Mo1, Mo2, Mo3, Mo4, Mo5, Mo6, Mo7, Mo8, Mo9, Mo10, Mo11, Mo12, Eu1, Eu2, Pb1, Pb2, Pb3, Pb4, Pb5, Pb6, Pb7.

```
ε∞ (high frequency):
     9.85769   -0.00772   -0.03698
    -0.00772    7.88361   -0.01123
    -0.03698   -0.01123   10.36370
Born effective charges (e):
site 0 (O):
    -2.00176   -0.25815   -0.07440
    -0.22211   -4.92060   -0.02887
     0.19711    0.55339   -2.42438
site 1 (O):
    -2.01125    0.26012    0.10947
     0.25619   -4.77483   -0.00227
    -0.08977   -0.56742   -2.41228
site 2 (O):
    -5.10279   -0.18127    0.56579
     0.12038   -1.99314   -0.08152
     0.56316   -0.10048   -2.64598
site 3 (O):
    -4.76145   -0.45701   -0.43144
    -0.17643   -2.19926   -0.47877
    -0.47715   -0.50975   -2.29425
site 4 (O):
    -5.15981   -0.19240   -0.57079
     0.12057   -1.99503    0.07073
    -0.49704    0.09883   -2.66270
site 5 (O):
    -4.67384   -0.46565    0.43634
    -0.18493   -2.17630    0.41128
     0.45274    0.51302   -2.28628
site 6 (O):
    -1.70196    0.12955   -0.15214
     0.29035   -4.84697   -0.03666
    -0.08698    0.60158   -1.78690
site 7 (O):
    -2.18140   -0.05924    0.17523
     0.13300   -5.14936   -0.07931
     0.22448    0.07810   -2.24215
site 8 (O):
    -1.56872   -0.08921    0.11984
     0.05890   -1.56180   -0.05262
    -0.14725   -0.04856   -3.02939
site 9 (O):
    -1.87406    0.07975   -0.09190
     0.12302   -1.73951   -0.05859
     0.02425   -0.08318   -4.48828
site 10 (O):
    -2.20675    0.06266   -0.36052
    -0.03171   -2.20954    0.18426
     0.40268    0.05919   -5.38451
site 11 (O):
    -2.01249    0.10062   -0.45198
     0.02112   -2.10815   -0.12444
    -0.69928   -0.03600   -6.31139
site 12 (O):
    -1.69602   -0.00234    0.21244
     0.19489   -4.72184    0.09394
     0.07321   -0.48836   -1.87076
site 13 (O):
    -2.17830   -0.05113   -0.15903
     0.14096   -5.18477    0.09388
    -0.22103   -0.05491   -2.26324
site 14 (O):
    -4.52819   -0.68043    0.72898
    -0.16991   -1.75002   -0.07881
    -0.32150   -0.27837   -1.74842
site 15 (O):
    -4.59615    0.27889    0.43451
     0.10396   -1.87371    0.12257
    -0.46321    0.20922   -1.81371
site 16 (O):
    -4.34190   -0.59686   -0.74591
    -0.18074   -1.82983    0.01487
     0.35197    0.25910   -1.77967
site 17 (O):
    -4.53008    0.24030   -0.45864
     0.13116   -1.98229   -0.09572
     0.41185   -0.19974   -1.85532
site 18 (O):
    -2.28680   -0.02038   -0.27249
     0.38537   -5.12578   -0.03385
    -0.32633    0.04222   -2.20422
site 19 (O):
    -2.01195   -0.16478   -0.28674
    -0.17909   -4.62509   -0.10549
    -0.52176   -0.70818   -2.29047
site 20 (O):
    -2.03247    0.06565    0.50249
     0.01195   -2.15320    0.09049
     0.66181    0.10625   -6.27941
site 21 (O):
    -2.20085    0.08312    0.54460
    -0.00101   -2.22209   -0.20100
    -0.37550   -0.10853   -5.51475
site 22 (O):
    -2.75407   -0.00514   -0.36591
    -0.04012   -2.19005   -0.07351
    -0.10320   -0.06349   -6.75181
site 23 (O):
    -1.79741    0.02576    0.04314
    -0.05237   -2.50782    0.13481
     0.16614    0.01202   -5.89586
site 24 (O):
    -2.30029   -0.01775    0.28295
     0.35414   -5.16004    0.02008
     0.37085   -0.03335   -2.18568
site 25 (O):
    -1.98741   -0.28975    0.34530
    -0.25051   -4.76703    0.02672
     0.46843    0.55486   -2.22793
site 26 (O):
    -4.84000    0.34821   -0.24317
     0.13742   -1.64526    0.21286
    -0.47610    0.27047   -1.79975
site 27 (O):
    -6.39631   -0.09866   -0.80272
     0.05088   -1.75994    0.04518
     0.77472   -0.08654   -1.99025
site 28 (O):
    -4.87200    0.41542    0.29000
     0.15513   -1.62834   -0.18864
     0.47408   -0.30078   -1.81291
site 29 (O):
    -6.43767   -0.04495    0.74239
     0.05076   -1.80936    0.04617
    -0.79690    0.12696   -2.04949
site 30 (O):
    -1.97418   -0.15715    0.06682
    -0.22717   -4.83880   -0.00884
    -0.15866   -0.36389   -2.42469
site 31 (O):
    -2.03729    0.30534   -0.10433
     0.24717   -4.83513    0.03121
     0.13108    0.43843   -2.41659
site 32 (O):
    -1.76748    0.03455    0.08210
    -0.06080   -2.49398   -0.05026
    -0.14054   -0.00008   -5.73001
site 33 (O):
    -2.76371   -0.01914    0.31837
    -0.06132   -2.17462    0.05144
     0.10360    0.06691   -6.71596
site 34 (O):
    -1.74966    0.00685   -0.15422
    -0.05456   -1.57268    0.13819
    -0.17312    0.07691   -4.36507
site 35 (O):
    -1.63467   -0.15983   -0.36208
    -0.13867   -1.75393   -0.03086
     0.01676    0.00823   -3.33777
site 36 (Mn):
     1.91462    0.15209   -0.02314
     0.01922    2.93274    0.00385
    -0.01668    0.00963    2.44101
site 37 (Sr):
     2.74233    0.00663    0.00444
    -0.00131    2.91186   -0.00192
     0.02339   -0.00488    2.03444
site 38 (Sr):
     2.75215   -0.04934   -0.00759
    -0.03925    2.51618   -0.00875
     0.01757   -0.01983    3.15739
site 39 (Mo):
     6.84421   -0.95741   -0.23096
    -0.21991    4.44568    0.16326
     0.50013   -0.05057    6.08478
site 40 (Mo):
     3.42060    0.75805   -0.55863
     0.64818    6.38059   -0.08777
    -0.22901    0.02357    6.52255
site 41 (Mo):
     4.06042   -0.35141    0.59271
    -0.76621    6.49938   -0.11680
     0.06752   -0.08876    6.37175
site 42 (Mo):
     7.26595    0.78006    0.74984
     0.18443    4.66605    0.25610
     0.01448   -0.06877    5.94424
site 43 (Mo):
     6.90090    0.10728    0.45186
    -0.48248    7.02159   -0.17553
    -0.04629   -0.12375    5.01599
site 44 (Mo):
     6.92174   -0.78092    0.16365
    -0.12599    4.56336   -0.28809
    -0.52897   -0.04041    6.11499
site 45 (Mo):
     7.07791    0.21472   -0.62790
     0.03003    4.75871    0.12622
     0.53716    0.13942    7.46466
site 46 (Mo):
     4.17377   -0.36548   -0.56667
    -0.69246    6.41142    0.08136
    -0.06521    0.20549    6.26552
site 47 (Mo):
     3.31650    0.71081    0.61492
     0.70913    6.45487    0.20469
     0.23679   -0.07001    6.59036
site 48 (Mo):
     6.98761    0.11294   -0.48928
    -0.48428    6.99867    0.09152
     0.06334    0.07797    4.87674
site 49 (Mo):
     7.17891    0.96699   -0.76346
     0.28067    4.57841   -0.07751
    -0.00544    0.07216    5.95354
site 50 (Mo):
     7.22744    0.27506    0.59480
     0.01674    4.73561   -0.22572
    -0.61094   -0.14643    7.34297
site 51 (Eu):
     2.66521   -0.01801    0.20916
    -0.00202    2.29660    0.02028
     0.30203    0.03965    2.05656
site 52 (Eu):
     2.54608   -0.09418   -0.02617
    -0.04796    2.49089    0.02690
     0.02415    0.01797    3.27215
site 53 (Pb):
     2.77688    0.42014   -0.01715
    -0.10232    3.96552    0.02006
     0.02893   -0.02412    4.65807
site 54 (Pb):
     3.38890   -0.22964   -0.01474
     0.11269    3.30794    0.02888
     0.03785    0.01797    4.71848
site 55 (Pb):
     3.58292   -0.10715    0.00244
    -0.20572    3.91273   -0.02798
     0.00896   -0.03418    3.71695
site 56 (Pb):
     3.69181    0.05628   -0.00188
     0.04197    3.70339   -0.00534
    -0.02533    0.01786    3.68845
site 57 (Pb):
     3.46642   -0.06433    0.04718
    -0.02230    3.04365   -0.00171
    -0.05365    0.00717    3.51662
site 58 (Pb):
     3.99306   -0.00977   -0.00149
    -0.11454    3.92785    0.01743
    -0.02729    0.03158    3.69585
site 59 (Pb):
     4.07482    0.04102   -0.01429
     0.20781    3.75639   -0.00207
    -0.04709   -0.03283    3.78815
```

The principal values of the electronic permittivity ε∞ are 7.884, 9.855 and 10.366, with a mean of 9.368. Their square roots, 2.808, 3.139 and 3.220, are the refractive indices well below the gap and above the vibrations.

The log of the vibrations tells of the spins and the U.

The response to an electric field is in the hybrid HSE06, without a U, on the same structure and in the same spin order.

### Born charges

A Born charge Z*(αβ) is the dipole along α that appears for each Å that the atom moves along β, which is also the force along β in a field along α. The charges have to sum to zero over the cell. The printed tensors come to the following in e, for one atom of each site:

| Site | Atoms | Mean | Principal values of the symmetric part |
| --- | --- | --- | --- |
| O1 | 1 | -3.116 | -4.97 -2.40 -1.98 |
| O2 | 1 | -3.066 | -4.83 -2.38 -1.99 |
| O3 | 1 | -3.247 | -5.23 -2.54 -1.98 |
| O4 | 1 | -3.085 | -4.90 -2.60 -1.75 |
| O5 | 1 | -3.273 | -5.27 -2.57 -1.98 |
| O6 | 1 | -3.045 | -4.82 -2.56 -1.76 |
| O7 | 1 | -2.779 | -4.89 -1.83 -1.62 |
| O8 | 1 | -3.191 | -5.15 -2.41 -2.01 |
| O9 | 1 | -2.053 | -3.03 -1.58 -1.55 |
| O10 | 1 | -2.701 | -4.49 -1.93 -1.68 |
| O11 | 1 | -3.267 | -5.39 -2.22 -2.19 |
| O12 | 1 | -3.477 | -6.39 -2.13 -1.91 |
| O13 | 1 | -2.763 | -4.74 -1.93 -1.62 |
| O14 | 1 | -3.209 | -5.19 -2.41 -2.03 |
| O15 | 1 | -2.676 | -4.60 -1.92 -1.50 |
| O16 | 1 | -2.761 | -4.61 -2.00 -1.67 |
| O17 | 1 | -2.650 | -4.41 -1.93 -1.61 |
| O18 | 1 | -2.789 | -4.54 -2.07 -1.75 |
| O19 | 1 | -3.206 | -5.14 -2.54 -1.94 |
| O20 | 1 | -2.976 | -4.72 -2.49 -1.72 |
| O21 | 1 | -3.488 | -6.36 -2.16 -1.94 |
| O22 | 1 | -3.313 | -5.52 -2.24 -2.17 |
| O23 | 1 | -3.899 | -6.77 -2.74 -2.19 |
| O24 | 1 | -3.400 | -5.90 -2.51 -1.79 |
| O25 | 1 | -3.215 | -5.17 -2.57 -1.91 |
| O26 | 1 | -2.994 | -4.84 -2.46 -1.68 |
| O27 | 1 | -2.762 | -4.90 -1.91 -1.47 |
| O28 | 1 | -3.382 | -6.40 -1.99 -1.76 |
| O29 | 1 | -2.771 | -4.95 -1.91 -1.46 |
| O30 | 1 | -3.432 | -6.44 -2.08 -1.78 |
| O31 | 1 | -3.079 | -4.87 -2.41 -1.96 |
| O32 | 1 | -3.096 | -4.88 -2.40 -2.01 |
| O33 | 1 | -3.330 | -5.73 -2.49 -1.77 |
| O34 | 1 | -3.885 | -6.73 -2.75 -2.17 |
| O35 | 1 | -2.562 | -4.38 -1.74 -1.56 |
| O36 | 1 | -2.242 | -3.36 -1.85 -1.52 |
| Mn1 | 1 | 2.429 | 1.91 2.44 2.94 |
| Sr1 | 1 | 2.563 | 2.03 2.74 2.91 |
| Sr2 | 1 | 2.809 | 2.51 2.76 3.16 |
| Mo1 | 1 | 5.792 | 4.30 6.07 7.00 |
| Mo2 | 1 | 5.441 | 3.22 6.43 6.67 |
| Mo3 | 1 | 5.644 | 3.90 6.31 6.72 |
| Mo4 | 1 | 5.959 | 4.58 5.84 7.45 |
| Mo5 | 1 | 6.313 | 4.99 6.77 7.19 |
| Mo6 | 1 | 5.867 | 4.46 6.11 7.03 |
| Mo7 | 1 | 6.434 | 4.75 7.08 7.48 |
| Mo8 | 1 | 5.617 | 4.02 6.18 6.65 |
| Mo9 | 1 | 5.454 | 3.12 6.47 6.78 |
| Mo10 | 1 | 6.288 | 4.85 6.81 7.20 |
| Mo11 | 1 | 5.904 | 4.43 5.86 7.42 |
| Mo12 | 1 | 6.435 | 4.71 7.23 7.36 |
| Eu1 | 1 | 2.339 | 1.96 2.30 2.76 |
| Eu2 | 1 | 2.770 | 2.44 2.59 3.27 |
| Pb1 | 1 | 3.800 | 2.76 3.99 4.66 |
| Pb2 | 1 | 3.805 | 3.28 3.42 4.72 |
| Pb3 | 1 | 3.738 | 3.52 3.71 3.98 |
| Pb4 | 1 | 3.695 | 3.64 3.69 3.75 |
| Pb5 | 1 | 3.342 | 3.04 3.47 3.52 |
| Pb6 | 1 | 3.872 | 3.69 3.89 4.03 |
| Pb7 | 1 | 3.873 | 3.71 3.79 4.12 |

The mean Born charges are -3.06 on O (nominally -2), +2.43 on Mn (nominally +2), +2.69 on Sr (nominally +2), +5.93 on Mo (nominally +4), +2.55 on Eu (nominally +2) and +3.73 on Pb (nominally +2). A Born charge differs from the ion's own charge because electrons shift along the bonds as their lengths change. The nominal charges are only those assumed for the formula, and needn't be the ions' own.

### The lattice's part

In a slow field the ions move too, along the modes that were calculated for the vibrations at Γ. A mode with the mass-weighted eigenvector e has the dipole p(α) = Σ Z*(αβ) e(β)/√m, summed over the atoms, and adds 4π(e²/4πε₀) p(α) p(β)/(V ω²) to the permittivity, where e²/4πε₀ = 14.400 eV Å.

For the mode that adds most, at 35 cm⁻¹ (A), |p|² is 0.59959 e²/amu, ω² is 0.00446 eV/Å²/amu and V is 768.75 Å³. So it adds 4π × 14.400 × 0.59959/(768.75 × 0.00446) = 31.660 to the trace, or 10.553 to the mean. All the real modes that carry a dipole follow.

| cm⁻¹ | Symmetry | Dipole p (e/√amu) | Δε xx | yy | zz | yz | xz | xy | Mean |
| --- | --- | --- | --- | --- | --- | --- | --- | --- | --- |
| 28.3 | A | 0.0056 -0.4169 -0.0300 | 0.003 | 13.931 | 0.072 | 1.001 | -0.014 | -0.188 | 4.669 |
| 34.8 | A | 0.0183 0.0293 -0.7736 | 0.018 | 0.045 | 31.597 | -1.197 | -0.748 | 0.028 | 10.553 |
| 40.9 | A | -0.3030 -0.1318 -0.0940 | 3.514 | 0.665 | 0.338 | 0.474 | 1.091 | 1.529 | 1.506 |
| 42.7 | A | 0.1039 0.0286 -0.1104 | 0.379 | 0.029 | 0.427 | -0.111 | -0.402 | 0.104 | 0.278 |
| 45.2 | A | -0.2379 -0.0869 0.0200 | 1.774 | 0.237 | 0.013 | -0.055 | -0.149 | 0.648 | 0.675 |
| 45.4 | A | -0.0047 -0.0219 0.0005 | 0.001 | 0.015 | 0.000 | 0.000 | 0.000 | 0.003 | 0.005 |
| 49.3 | A | 0.2283 0.1977 -0.0525 | 1.370 | 1.027 | 0.072 | -0.273 | -0.315 | 1.186 | 0.823 |
| 49.6 | A | 0.2716 0.0131 0.0793 | 1.917 | 0.004 | 0.163 | 0.027 | 0.560 | 0.092 | 0.695 |
| 50.7 | A | 0.0624 -0.0740 -0.5815 | 0.097 | 0.137 | 8.435 | 1.073 | -0.905 | -0.115 | 2.890 |
| 51.3 | A | 0.3066 -0.2028 0.0641 | 2.285 | 0.999 | 0.100 | -0.316 | 0.478 | -1.511 | 1.128 |
| 52.2 | A | -0.0361 0.1793 -0.0599 | 0.031 | 0.757 | 0.084 | -0.253 | 0.051 | -0.152 | 0.291 |
| 52.7 | A | -0.1304 0.3794 -0.0233 | 0.391 | 3.313 | 0.012 | -0.203 | 0.070 | -1.139 | 1.239 |
| 55.4 | A | 0.3530 0.1621 0.0166 | 2.599 | 0.549 | 0.006 | 0.056 | 0.122 | 1.194 | 1.051 |
| 59.1 | A | 0.1497 0.1250 0.0006 | 0.410 | 0.286 | 0.000 | 0.001 | 0.002 | 0.342 | 0.232 |
| 60.9 | A | 0.0269 -0.1102 -0.0015 | 0.012 | 0.210 | 0.000 | 0.003 | -0.001 | -0.051 | 0.074 |
| 62.4 | A | -0.0239 0.0512 -0.1938 | 0.009 | 0.043 | 0.618 | -0.163 | 0.076 | -0.020 | 0.224 |
| 63.5 | A | 0.1505 -0.5782 -0.0049 | 0.360 | 5.313 | 0.000 | 0.045 | -0.012 | -1.383 | 1.891 |
| 68.2 | A | 0.5339 0.1812 -0.0098 | 3.921 | 0.451 | 0.001 | -0.024 | -0.072 | 1.330 | 1.458 |
| 69.9 | A | 0.0446 0.0015 -0.0033 | 0.026 | 0.000 | 0.000 | 0.000 | -0.002 | 0.001 | 0.009 |
| 72.1 | A | -0.5834 0.1047 0.0032 | 4.191 | 0.135 | 0.000 | 0.004 | -0.023 | -0.752 | 1.442 |
| 80.2 | A | 0.0579 0.0919 0.0027 | 0.033 | 0.084 | 0.000 | 0.002 | 0.002 | 0.053 | 0.039 |
| 82.6 | A | 0.2628 -0.1359 0.0070 | 0.648 | 0.173 | 0.000 | -0.009 | 0.017 | -0.335 | 0.274 |
| 83.6 | A | 0.4314 -0.1011 0.0167 | 1.703 | 0.093 | 0.003 | -0.015 | 0.066 | -0.399 | 0.600 |
| 85.5 | A | 0.4492 -0.1347 -0.0848 | 1.767 | 0.159 | 0.063 | 0.100 | -0.334 | -0.530 | 0.663 |
| 88.2 | A | -0.0800 0.0057 -0.8009 | 0.053 | 0.000 | 5.272 | -0.038 | 0.527 | -0.004 | 1.775 |
| 93.0 | A | 0.7395 -0.0651 -0.0765 | 4.047 | 0.031 | 0.043 | 0.037 | -0.419 | -0.356 | 1.374 |
| 94.1 | A | -0.0697 -0.0015 -0.6905 | 0.035 | 0.000 | 3.447 | 0.007 | 0.348 | 0.001 | 1.161 |
| 98.0 | A | -0.2753 -0.2608 -0.0162 | 0.505 | 0.453 | 0.002 | 0.028 | 0.030 | 0.478 | 0.320 |
| 100.0 | A | 0.4256 0.6516 -0.0120 | 1.160 | 2.718 | 0.001 | -0.050 | -0.033 | 1.775 | 1.293 |
| 102.0 | A | -0.1308 0.1977 0.0610 | 0.105 | 0.240 | 0.023 | 0.074 | -0.049 | -0.159 | 0.123 |
| 102.4 | A | -0.2876 0.3323 -0.0187 | 0.505 | 0.674 | 0.002 | -0.038 | 0.033 | -0.583 | 0.394 |
| 104.5 | A | 0.0740 0.0079 0.1153 | 0.032 | 0.000 | 0.078 | 0.005 | 0.050 | 0.003 | 0.037 |
| 106.1 | A | -0.2871 -0.0656 0.0161 | 0.469 | 0.024 | 0.001 | -0.006 | -0.026 | 0.107 | 0.165 |
| 109.3 | A | -0.0129 -0.0194 0.5540 | 0.001 | 0.002 | 1.646 | -0.058 | -0.038 | 0.001 | 0.550 |
| 112.6 | A | -0.0865 -0.2193 -0.0202 | 0.038 | 0.243 | 0.002 | 0.022 | 0.009 | 0.096 | 0.094 |
| 115.1 | A | -0.0049 0.0209 -0.1901 | 0.000 | 0.002 | 0.175 | -0.019 | 0.005 | 0.000 | 0.059 |
| 116.1 | A | -0.1290 -0.1918 -0.0083 | 0.079 | 0.175 | 0.000 | 0.008 | 0.005 | 0.117 | 0.085 |
| 119.7 | A | -0.1138 0.0856 -0.0038 | 0.058 | 0.033 | 0.000 | -0.001 | 0.002 | -0.043 | 0.030 |
| 123.9 | A | -0.2973 0.6392 -0.0055 | 0.369 | 1.704 | 0.000 | -0.015 | 0.007 | -0.793 | 0.691 |
| 127.6 | A | 0.5024 0.2508 0.0117 | 0.993 | 0.247 | 0.001 | 0.012 | 0.023 | 0.496 | 0.414 |
| 133.5 | A | 0.0055 -0.0129 0.0980 | 0.000 | 0.001 | 0.034 | -0.005 | 0.002 | 0.000 | 0.012 |
| 137.5 | A | -0.0055 0.2028 -0.0200 | 0.000 | 0.139 | 0.001 | -0.014 | 0.000 | -0.004 | 0.047 |
| 140.9 | A | -0.0011 -0.0213 0.1095 | 0.000 | 0.001 | 0.039 | -0.008 | 0.000 | 0.000 | 0.013 |
| 144.1 | A | -0.0471 -0.0144 -0.3566 | 0.007 | 0.001 | 0.392 | 0.016 | 0.052 | 0.002 | 0.133 |
| 146.1 | A | -0.1881 -0.0210 0.0188 | 0.106 | 0.001 | 0.001 | -0.001 | -0.011 | 0.012 | 0.036 |
| 146.5 | A | -0.0462 -0.0002 0.1715 | 0.006 | 0.000 | 0.088 | 0.000 | -0.024 | 0.000 | 0.031 |
| 148.6 | A | 0.0243 -0.0065 -0.2517 | 0.002 | 0.000 | 0.184 | 0.005 | -0.018 | 0.000 | 0.062 |
| 149.5 | A | 0.0221 0.0189 0.4293 | 0.001 | 0.001 | 0.528 | 0.023 | 0.027 | 0.001 | 0.177 |
| 154.2 | A | -0.1280 -0.2616 0.0072 | 0.044 | 0.184 | 0.000 | -0.005 | -0.002 | 0.090 | 0.076 |
| 158.1 | A | 0.0104 0.0383 -0.2941 | 0.000 | 0.004 | 0.221 | -0.029 | -0.008 | 0.001 | 0.075 |
| 160.1 | A | 0.0745 -0.4566 -0.0233 | 0.014 | 0.521 | 0.001 | 0.027 | -0.004 | -0.085 | 0.179 |
| 164.5 | A | 0.0113 -0.0012 0.3439 | 0.000 | 0.000 | 0.280 | -0.001 | 0.009 | 0.000 | 0.093 |
| 168.1 | A | 0.0905 -0.0110 0.3579 | 0.019 | 0.000 | 0.290 | -0.009 | 0.073 | -0.002 | 0.103 |
| 171.0 | A | 0.2431 -0.0825 -0.1014 | 0.129 | 0.015 | 0.023 | 0.018 | -0.054 | -0.044 | 0.056 |
| 172.3 | A | -0.0117 0.0011 -0.1290 | 0.000 | 0.000 | 0.036 | 0.000 | 0.003 | 0.000 | 0.012 |
| 174.4 | A | -0.0216 0.0724 -0.0038 | 0.001 | 0.011 | 0.000 | -0.001 | 0.000 | -0.003 | 0.004 |
| 177.6 | A | -0.0104 -0.0022 -0.0344 | 0.000 | 0.000 | 0.002 | 0.000 | 0.001 | 0.000 | 0.001 |
| 180.2 | A | -0.0802 -0.0716 0.0079 | 0.013 | 0.010 | 0.000 | -0.001 | -0.001 | 0.011 | 0.008 |
| 184.4 | A | -0.0188 -0.0220 -0.0183 | 0.001 | 0.001 | 0.001 | 0.001 | 0.001 | 0.001 | 0.001 |
| 190.4 | A | 0.2600 -0.0226 -0.0060 | 0.119 | 0.001 | 0.000 | 0.000 | -0.003 | -0.010 | 0.040 |
| 197.8 | A | 0.0006 -0.0150 0.0135 | 0.000 | 0.000 | 0.000 | 0.000 | 0.000 | 0.000 | 0.000 |
| 200.2 | A | -0.0191 0.1250 0.1196 | 0.001 | 0.025 | 0.023 | 0.024 | -0.004 | -0.004 | 0.016 |
| 200.5 | A | 0.0099 -0.1236 0.1067 | 0.000 | 0.024 | 0.018 | -0.021 | 0.002 | -0.002 | 0.014 |
| 207.6 | A | 0.0090 0.0017 0.1797 | 0.000 | 0.000 | 0.048 | 0.000 | 0.002 | 0.000 | 0.016 |
| 208.2 | A | 0.4482 0.0685 0.0183 | 0.297 | 0.007 | 0.000 | 0.002 | 0.012 | 0.045 | 0.101 |
| 213.9 | A | -0.3544 -0.3473 -0.0028 | 0.176 | 0.169 | 0.000 | 0.001 | 0.001 | 0.172 | 0.115 |
| 220.8 | A | 0.1543 0.0296 0.0269 | 0.031 | 0.001 | 0.001 | 0.001 | 0.005 | 0.006 | 0.011 |
| 224.1 | A | 0.0299 -0.0019 0.6537 | 0.001 | 0.000 | 0.544 | -0.002 | 0.025 | 0.000 | 0.182 |
| 225.7 | A | -0.3001 -0.1174 0.0345 | 0.113 | 0.017 | 0.001 | -0.005 | -0.013 | 0.044 | 0.044 |
| 228.9 | A | -0.4911 0.0584 0.0536 | 0.295 | 0.004 | 0.004 | 0.004 | -0.032 | -0.035 | 0.101 |
| 229.6 | A | 0.0653 -0.0042 0.1572 | 0.005 | 0.000 | 0.030 | -0.001 | 0.012 | 0.000 | 0.012 |
| 233.8 | A | 0.0630 -0.0181 0.3812 | 0.005 | 0.000 | 0.170 | -0.008 | 0.028 | -0.001 | 0.058 |
| 234.2 | A | 0.3166 -0.1633 -0.0879 | 0.117 | 0.031 | 0.009 | 0.017 | -0.032 | -0.060 | 0.052 |
| 238.4 | A | 0.0413 -0.0247 0.2158 | 0.002 | 0.001 | 0.052 | -0.006 | 0.010 | -0.001 | 0.018 |
| 241.1 | A | 0.6387 -0.1566 -0.0389 | 0.449 | 0.027 | 0.002 | 0.007 | -0.027 | -0.110 | 0.159 |
| 244.2 | A | -0.0019 -0.0078 -0.1287 | 0.000 | 0.000 | 0.018 | 0.001 | 0.000 | 0.000 | 0.006 |
| 244.9 | A | 0.0887 -0.1875 0.0003 | 0.008 | 0.038 | 0.000 | 0.000 | 0.000 | -0.018 | 0.015 |
| 248.6 | A | 0.0023 0.0154 0.1593 | 0.000 | 0.000 | 0.026 | 0.003 | 0.000 | 0.000 | 0.009 |
| 249.1 | A | 0.4705 -0.2854 0.0194 | 0.228 | 0.084 | 0.000 | -0.006 | 0.009 | -0.139 | 0.104 |
| 251.9 | A | -1.0361 -0.1598 -0.0063 | 1.083 | 0.026 | 0.000 | 0.001 | 0.007 | 0.167 | 0.369 |
| 254.4 | A | -0.1580 -0.0487 -0.4102 | 0.025 | 0.002 | 0.166 | 0.020 | 0.064 | 0.008 | 0.064 |
| 257.1 | A | -1.1439 -0.4534 0.0551 | 1.267 | 0.199 | 0.003 | -0.024 | -0.061 | 0.502 | 0.490 |
| 260.6 | A | 0.0692 -0.0250 -0.4753 | 0.005 | 0.001 | 0.213 | 0.011 | -0.031 | -0.002 | 0.073 |
| 262.3 | A | -0.6180 0.4532 -0.0415 | 0.355 | 0.191 | 0.002 | -0.017 | 0.024 | -0.261 | 0.183 |
| 266.0 | A | 0.1109 -0.1007 0.2948 | 0.011 | 0.009 | 0.079 | -0.027 | 0.030 | -0.010 | 0.033 |
| 266.9 | A | 0.3760 -0.5438 -0.2191 | 0.127 | 0.266 | 0.043 | 0.107 | -0.074 | -0.184 | 0.145 |
| 268.2 | A | 0.0652 -0.1341 0.9545 | 0.004 | 0.016 | 0.811 | -0.114 | 0.055 | -0.008 | 0.277 |
| 269.3 | A | -0.0397 -0.0349 0.2399 | 0.001 | 0.001 | 0.051 | -0.007 | -0.008 | 0.001 | 0.018 |
| 274.6 | A | 1.0340 -0.4107 -0.1587 | 0.908 | 0.143 | 0.021 | 0.055 | -0.139 | -0.361 | 0.357 |
| 277.9 | A | 0.0962 -0.0357 1.3641 | 0.008 | 0.001 | 1.542 | -0.040 | 0.109 | -0.003 | 0.517 |
| 280.4 | A | -0.5110 -0.0022 0.3117 | 0.213 | 0.000 | 0.079 | -0.001 | -0.130 | 0.001 | 0.097 |
| 281.2 | A | 1.1301 0.0950 0.1304 | 1.034 | 0.007 | 0.014 | 0.010 | 0.119 | 0.087 | 0.352 |
| 281.6 | A | -0.4813 0.1672 0.0483 | 0.187 | 0.023 | 0.002 | 0.007 | -0.019 | -0.065 | 0.070 |
| 286.2 | A | 0.0392 0.0226 1.1851 | 0.001 | 0.000 | 1.098 | 0.021 | 0.036 | 0.001 | 0.366 |
| 288.7 | A | 0.1700 -1.3336 0.0429 | 0.022 | 1.366 | 0.001 | -0.044 | 0.006 | -0.174 | 0.463 |
| 291.4 | A | -0.0331 0.0581 0.3238 | 0.001 | 0.003 | 0.079 | 0.014 | -0.008 | -0.001 | 0.027 |
| 292.8 | A | 0.1191 -0.0066 1.6717 | 0.011 | 0.000 | 2.087 | -0.008 | 0.149 | -0.001 | 0.699 |
| 296.6 | A | 0.6254 -0.0132 -0.1219 | 0.285 | 0.000 | 0.011 | 0.001 | -0.055 | -0.006 | 0.099 |
| 298.1 | A | 0.0673 -0.8759 -0.0163 | 0.003 | 0.552 | 0.000 | 0.010 | -0.001 | -0.042 | 0.185 |
| 298.7 | A | 0.7651 0.4796 -0.2231 | 0.420 | 0.165 | 0.036 | -0.077 | -0.122 | 0.263 | 0.207 |
| 299.2 | A | -0.7128 -0.8143 -0.0856 | 0.363 | 0.474 | 0.005 | 0.050 | 0.044 | 0.415 | 0.281 |
| 302.7 | A | -0.7109 -0.4607 0.0442 | 0.353 | 0.148 | 0.001 | -0.014 | -0.022 | 0.229 | 0.168 |
| 304.0 | A | 0.0426 -0.0615 -1.3448 | 0.001 | 0.003 | 1.253 | 0.057 | -0.040 | -0.002 | 0.419 |
| 308.3 | A | 0.0329 -0.0440 -0.0282 | 0.001 | 0.001 | 0.001 | 0.001 | -0.001 | -0.001 | 0.001 |
| 310.8 | A | -0.2274 0.3528 -0.0144 | 0.034 | 0.082 | 0.000 | -0.003 | 0.002 | -0.053 | 0.039 |
| 311.7 | A | -0.3064 -0.5911 -0.0052 | 0.062 | 0.230 | 0.000 | 0.002 | 0.001 | 0.119 | 0.097 |
| 313.4 | A | 0.4668 -0.4174 0.0810 | 0.142 | 0.114 | 0.004 | -0.022 | 0.025 | -0.127 | 0.087 |
| 314.6 | A | -1.0541 0.5566 -0.1309 | 0.719 | 0.200 | 0.011 | -0.047 | 0.089 | -0.379 | 0.310 |
| 316.2 | A | 0.0343 -0.0174 -0.4472 | 0.001 | 0.000 | 0.128 | 0.005 | -0.010 | 0.000 | 0.043 |
| 323.0 | A | -0.1744 0.0066 1.2608 | 0.019 | 0.000 | 0.975 | 0.005 | -0.135 | -0.001 | 0.331 |
| 324.3 | A | 0.5110 0.3549 0.2689 | 0.159 | 0.077 | 0.044 | 0.058 | 0.084 | 0.110 | 0.093 |
| 325.3 | A | 0.4749 0.4328 -0.0692 | 0.136 | 0.113 | 0.003 | -0.018 | -0.020 | 0.124 | 0.084 |
| 326.5 | A | 0.8269 -0.4273 0.0053 | 0.410 | 0.110 | 0.000 | -0.001 | 0.003 | -0.212 | 0.173 |
| 331.1 | A | -0.4616 0.4037 0.0642 | 0.124 | 0.095 | 0.002 | 0.015 | -0.017 | -0.109 | 0.074 |
| 334.2 | A | -0.0225 -0.0009 -0.6365 | 0.000 | 0.000 | 0.232 | 0.000 | 0.008 | 0.000 | 0.077 |
| 336.8 | A | -0.1890 0.0520 -0.0182 | 0.020 | 0.002 | 0.000 | -0.001 | 0.002 | -0.006 | 0.007 |
| 338.0 | A | -0.4453 0.2691 -0.0650 | 0.111 | 0.041 | 0.002 | -0.010 | 0.016 | -0.067 | 0.051 |
| 340.6 | A | 0.1357 -0.0688 0.3703 | 0.010 | 0.003 | 0.076 | -0.014 | 0.028 | -0.005 | 0.029 |
| 342.9 | A | -0.5202 -0.6398 0.0269 | 0.147 | 0.223 | 0.000 | -0.009 | -0.008 | 0.181 | 0.124 |
| 346.9 | A | 0.2309 0.3859 -0.0527 | 0.028 | 0.079 | 0.001 | -0.011 | -0.006 | 0.047 | 0.036 |
| 349.6 | A | -0.2372 0.5160 0.0264 | 0.029 | 0.139 | 0.000 | 0.007 | -0.003 | -0.064 | 0.056 |
| 353.7 | A | 0.0294 0.1234 0.0483 | 0.000 | 0.008 | 0.001 | 0.003 | 0.001 | 0.002 | 0.003 |
| 356.8 | A | 0.1039 -1.2873 -0.0169 | 0.005 | 0.833 | 0.000 | 0.011 | -0.001 | -0.067 | 0.280 |
| 361.3 | A | -0.1213 -0.2792 0.0220 | 0.007 | 0.038 | 0.000 | -0.003 | -0.001 | 0.017 | 0.015 |
| 361.9 | A | -0.0332 -0.0611 -0.5117 | 0.001 | 0.002 | 0.128 | 0.015 | 0.008 | 0.001 | 0.043 |
| 375.5 | A | -0.0179 0.0364 -0.5193 | 0.000 | 0.001 | 0.122 | -0.009 | 0.004 | 0.000 | 0.041 |
| 380.9 | A | -0.5895 0.2363 0.0296 | 0.153 | 0.025 | 0.000 | 0.003 | -0.008 | -0.061 | 0.059 |
| 383.0 | A | -0.2953 -0.4005 0.0191 | 0.038 | 0.070 | 0.000 | -0.003 | -0.002 | 0.052 | 0.036 |
| 384.5 | A | 0.0035 -0.0395 -0.3558 | 0.000 | 0.001 | 0.055 | 0.006 | -0.001 | 0.000 | 0.018 |
| 399.2 | A | -0.0295 -0.0436 -0.0602 | 0.000 | 0.001 | 0.001 | 0.001 | 0.001 | 0.001 | 0.001 |
| 400.6 | A | 0.2389 0.4840 -0.0314 | 0.023 | 0.093 | 0.000 | -0.006 | -0.003 | 0.046 | 0.039 |
| 405.9 | A | -0.0740 -0.6021 -0.2340 | 0.002 | 0.141 | 0.021 | 0.055 | 0.007 | 0.017 | 0.055 |
| 406.0 | A | -0.0878 -0.7228 0.1937 | 0.003 | 0.203 | 0.015 | -0.054 | -0.007 | 0.025 | 0.073 |
| 412.9 | A | 0.0289 0.1440 0.0180 | 0.000 | 0.008 | 0.000 | 0.001 | 0.000 | 0.002 | 0.003 |
| 422.4 | A | -0.0079 0.0035 -0.1487 | 0.000 | 0.000 | 0.008 | 0.000 | 0.000 | 0.000 | 0.003 |
| 429.8 | A | 0.0242 0.0052 0.2391 | 0.000 | 0.000 | 0.020 | 0.000 | 0.002 | 0.000 | 0.007 |
| 435.8 | A | 0.0024 -0.0640 -0.0096 | 0.000 | 0.001 | 0.000 | 0.000 | 0.000 | 0.000 | 0.000 |
| 445.3 | A | -0.0122 -0.0059 0.1050 | 0.000 | 0.000 | 0.004 | 0.000 | 0.000 | 0.000 | 0.001 |
| 452.4 | A | -0.0006 -0.0394 0.0678 | 0.000 | 0.000 | 0.001 | -0.001 | 0.000 | 0.000 | 0.001 |
| 462.8 | A | -0.0196 0.0203 1.0371 | 0.000 | 0.000 | 0.321 | 0.006 | -0.006 | 0.000 | 0.107 |
| 483.3 | A | 0.0351 0.0489 0.1458 | 0.000 | 0.001 | 0.006 | 0.002 | 0.001 | 0.000 | 0.002 |
| 504.1 | A | 0.2757 0.5675 -0.6334 | 0.019 | 0.081 | 0.101 | -0.091 | -0.044 | 0.039 | 0.067 |
| 504.3 | A | -0.7593 -0.4877 -0.2710 | 0.145 | 0.060 | 0.018 | 0.033 | 0.052 | 0.093 | 0.074 |
| 505.8 | A | 0.0603 1.5340 0.0706 | 0.001 | 0.589 | 0.001 | 0.027 | 0.001 | 0.023 | 0.197 |
| 506.2 | A | 0.0404 -0.1397 0.2108 | 0.000 | 0.005 | 0.011 | -0.007 | 0.002 | -0.001 | 0.005 |
| 507.8 | A | 0.0123 -0.3132 -0.7893 | 0.000 | 0.024 | 0.155 | 0.061 | -0.002 | -0.001 | 0.060 |
| 511.1 | A | 0.0345 0.2471 0.0355 | 0.000 | 0.015 | 0.000 | 0.002 | 0.000 | 0.002 | 0.005 |
| 512.1 | A | -0.5156 2.4605 -0.2401 | 0.065 | 1.478 | 0.014 | -0.144 | 0.030 | -0.310 | 0.519 |
| 514.1 | A | 0.6843 -0.1015 -1.0444 | 0.113 | 0.002 | 0.264 | 0.026 | -0.173 | -0.017 | 0.127 |
| 515.4 | A | -0.4686 0.1348 0.6719 | 0.053 | 0.004 | 0.109 | 0.022 | -0.076 | -0.015 | 0.055 |
| 515.9 | A | 0.4945 0.2273 1.4893 | 0.059 | 0.012 | 0.534 | 0.081 | 0.177 | 0.027 | 0.202 |
| 520.8 | A | -3.5496 -0.3375 -0.0178 | 2.974 | 0.027 | 0.000 | 0.001 | 0.015 | 0.283 | 1.000 |
| 538.1 | A | -0.0968 0.2002 -0.6631 | 0.002 | 0.009 | 0.097 | -0.029 | 0.014 | -0.004 | 0.036 |
| 538.3 | A | 0.2198 -0.3514 -0.1450 | 0.011 | 0.027 | 0.005 | 0.011 | -0.007 | -0.017 | 0.014 |
| 549.5 | A | 0.1736 -2.4650 -0.1655 | 0.006 | 1.288 | 0.006 | 0.086 | -0.006 | -0.091 | 0.433 |
| 554.3 | A | -0.0111 0.1228 -3.3416 | 0.000 | 0.003 | 2.326 | -0.085 | 0.008 | 0.000 | 0.776 |
| 580.4 | A | 0.1413 0.2787 0.0468 | 0.004 | 0.015 | 0.000 | 0.002 | 0.001 | 0.007 | 0.006 |
| 585.5 | A | 0.3462 0.3036 0.0529 | 0.022 | 0.017 | 0.001 | 0.003 | 0.003 | 0.020 | 0.013 |
| 599.2 | A | 0.0133 -0.0187 0.4052 | 0.000 | 0.000 | 0.029 | -0.001 | 0.001 | 0.000 | 0.010 |
| 609.2 | A | 0.2530 -0.0009 0.0089 | 0.011 | 0.000 | 0.000 | 0.000 | 0.000 | 0.000 | 0.004 |
| 614.0 | A | -0.0021 0.0181 0.2685 | 0.000 | 0.000 | 0.012 | 0.001 | 0.000 | 0.000 | 0.004 |
| 615.3 | A | -0.2428 0.3184 0.2302 | 0.010 | 0.017 | 0.009 | 0.012 | -0.009 | -0.013 | 0.012 |
| 615.5 | A | 0.1858 -0.2391 0.3739 | 0.006 | 0.010 | 0.024 | -0.015 | 0.012 | -0.008 | 0.013 |
| 627.6 | A | -0.0007 0.0381 0.0324 | 0.000 | 0.000 | 0.000 | 0.000 | 0.000 | 0.000 | 0.000 |
| 634.1 | A | -0.2063 -0.1423 0.0240 | 0.007 | 0.003 | 0.000 | -0.001 | -0.001 | 0.005 | 0.003 |
| 640.5 | A | -0.0142 -0.0169 -0.1992 | 0.000 | 0.000 | 0.006 | 0.001 | 0.000 | 0.000 | 0.002 |
| 694.5 | A | -0.1172 -0.0421 0.0084 | 0.002 | 0.000 | 0.000 | 0.000 | 0.000 | 0.001 | 0.001 |
| 703.9 | A | 0.3685 -0.0985 0.0276 | 0.018 | 0.001 | 0.000 | 0.000 | 0.001 | -0.005 | 0.006 |
| 718.8 | A | 0.0388 -0.0053 0.1491 | 0.000 | 0.000 | 0.003 | 0.000 | 0.001 | 0.000 | 0.001 |
| 730.0 | A | -0.0348 0.0468 0.1647 | 0.000 | 0.000 | 0.003 | 0.001 | -0.001 | 0.000 | 0.001 |
| 730.7 | A | 0.0220 -0.1918 -0.0161 | 0.000 | 0.004 | 0.000 | 0.000 | 0.000 | -0.001 | 0.001 |
| 735.2 | A | -0.0697 -0.0407 0.3549 | 0.001 | 0.000 | 0.015 | -0.002 | -0.003 | 0.000 | 0.005 |
| 736.4 | A | 0.0071 -0.0322 -0.0055 | 0.000 | 0.000 | 0.000 | 0.000 | 0.000 | 0.000 | 0.000 |
| 743.3 | A | 0.0412 0.1550 -0.0420 | 0.000 | 0.003 | 0.000 | -0.001 | 0.000 | 0.001 | 0.001 |
| 750.2 | A | -0.0128 -0.0321 0.2966 | 0.000 | 0.000 | 0.010 | -0.001 | 0.000 | 0.000 | 0.003 |
| 753.7 | A | 0.0203 -0.0178 0.4101 | 0.000 | 0.000 | 0.019 | -0.001 | 0.001 | 0.000 | 0.006 |
| 765.3 | A | -0.0727 -0.0581 -0.0538 | 0.001 | 0.000 | 0.000 | 0.000 | 0.000 | 0.000 | 0.000 |

With ε∞, the static permittivity is:

```
60.560   1.097   0.018
 1.097  54.635   0.123
 0.018   0.123  79.690
```

Its principal values are 54.44, 60.76 and 79.69, with a mean of 64.96, of which the lattice gives 86%. It is the value at fixed cell shape, harmonic and at 0 K.

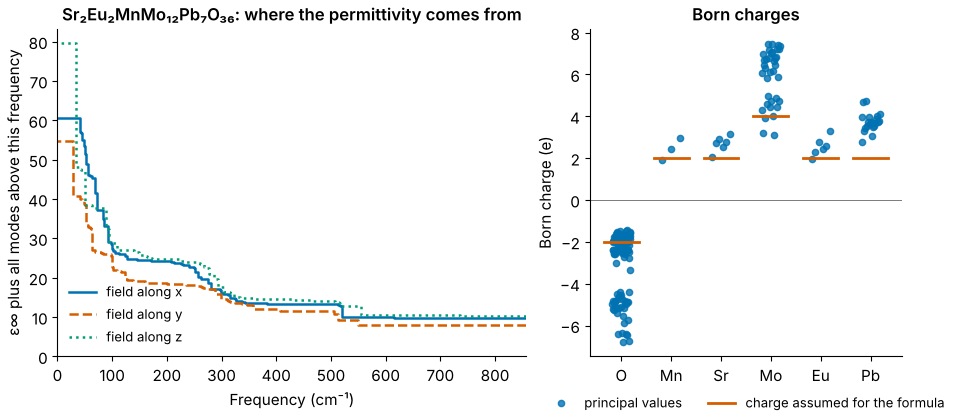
Left: the diagonal entries of the permittivity of polymorph F4 of Sr2Eu2MnMo12Pb7O36, as ε∞ plus what each real polar mode adds, summed from the highest mode down, so that they reach the static values at zero frequency. Right: the three principal values of the Born charge of each site, by element.

### Longitudinal modes

A long longitudinal wave of polarisation carries its own field, which stiffens it. For a wave along the unit vector q, the dynamical matrix gains 4π(e²/4πε₀) (q·p)(q·p)′/(V q·ε∞·q) between any two polar modes. The table has the polar modes' frequencies in cm⁻¹, in order, without that field and for waves along each axis. A row needn't be one mode throughout, since the field mixes them.

| No field | q along x | q along y | q along z |
| --- | --- | --- | --- |
| 28.3 | 28.3 | 32.0 | 28.3 |
| 34.8 | 34.8 | 34.8 | 40.5 |
| 40.9 | 41.6 | 41.2 | 41.8 |
| 42.7 | 42.8 | 42.7 | 43.3 |
| 45.2 | 45.4 | 45.3 | 45.2 |
| 45.4 | 45.7 | 45.5 | 45.4 |
| 49.3 | 49.4 | 49.6 | 49.4 |
| 49.6 | 50.2 | 49.6 | 49.6 |
| 50.7 | 50.7 | 50.7 | 51.3 |
| 51.3 | 52.1 | 51.5 | 52.1 |
| 52.2 | 52.3 | 52.3 | 52.7 |
| 52.7 | 53.1 | 54.6 | 55.4 |
| 55.4 | 56.9 | 56.3 | 57.6 |
| 59.1 | 59.4 | 59.3 | 59.1 |
| 60.9 | 60.9 | 61.0 | 60.9 |
| 62.4 | 62.4 | 62.4 | 63.4 |
| 63.5 | 63.6 | 67.5 | 63.5 |
| 68.2 | 69.5 | 69.9 | 68.2 |
| 69.9 | 69.9 | 71.1 | 69.9 |
| 72.1 | 75.8 | 73.1 | 72.1 |
| 80.2 | 80.2 | 80.3 | 80.2 |
| 82.6 | 82.8 | 82.9 | 82.6 |
| 83.6 | 84.4 | 83.8 | 83.6 |
| 85.5 | 87.6 | 85.8 | 85.5 |
| 88.2 | 88.4 | 88.2 | 91.1 |
| 93.0 | 94.1 | 93.0 | 93.0 |
| 94.1 | 96.8 | 94.1 | 98.0 |
| 98.0 | 98.8 | 98.2 | 100.0 |
| 100.0 | 101.6 | 101.6 | 101.4 |
| 102.0 | 102.1 | 102.2 | 102.3 |
| 102.4 | 104.4 | 104.5 | 102.5 |
| 104.5 | 105.2 | 106.0 | 104.7 |
| 106.1 | 109.3 | 108.1 | 106.1 |
| 109.3 | 111.8 | 109.3 | 112.6 |
| 112.6 | 113.4 | 113.5 | 113.9 |
| 115.1 | 115.1 | 115.1 | 116.1 |
| 116.1 | 116.6 | 116.7 | 117.8 |
| 119.7 | 119.9 | 119.8 | 119.7 |
| 123.9 | 124.7 | 126.9 | 123.9 |
| 127.6 | 133.4 | 132.9 | 127.6 |
| 133.5 | 133.5 | 133.5 | 133.6 |
| 137.5 | 137.5 | 138.9 | 137.6 |
| 140.9 | 140.9 | 140.9 | 140.9 |
| 144.1 | 144.2 | 144.1 | 144.9 |
| 146.1 | 146.5 | 146.1 | 146.1 |
| 146.5 | 146.7 | 146.5 | 146.7 |
| 148.6 | 148.6 | 148.6 | 148.8 |
| 149.5 | 149.5 | 149.5 | 151.8 |
| 154.2 | 154.4 | 154.9 | 154.2 |
| 158.1 | 158.1 | 158.1 | 159.0 |
| 160.1 | 160.2 | 163.5 | 160.1 |
| 164.5 | 164.5 | 164.5 | 165.4 |
| 168.1 | 168.1 | 168.1 | 169.5 |
| 171.0 | 171.5 | 171.1 | 171.2 |
| 172.3 | 172.3 | 172.3 | 172.6 |
| 174.4 | 174.4 | 174.5 | 174.4 |
| 177.6 | 177.6 | 177.6 | 177.6 |
| 180.2 | 180.3 | 180.3 | 180.2 |
| 184.4 | 184.4 | 184.4 | 184.4 |
| 190.4 | 190.8 | 190.4 | 190.4 |
| 197.8 | 197.8 | 197.8 | 197.8 |
| 200.2 | 200.2 | 200.3 | 200.2 |
| 200.5 | 200.5 | 200.7 | 200.6 |
| 207.6 | 207.6 | 207.6 | 207.8 |
| 208.2 | 209.0 | 208.3 | 208.2 |
| 213.9 | 214.5 | 214.8 | 213.9 |
| 220.8 | 220.9 | 220.8 | 220.8 |
| 224.1 | 224.1 | 224.1 | 225.6 |
| 225.7 | 226.0 | 225.8 | 225.8 |
| 228.9 | 229.5 | 228.9 | 228.9 |
| 229.6 | 229.7 | 229.6 | 229.7 |
| 233.8 | 233.8 | 233.8 | 234.2 |
| 234.2 | 234.5 | 234.3 | 234.5 |
| 238.4 | 238.4 | 238.4 | 238.6 |
| 241.1 | 242.0 | 241.2 | 241.1 |
| 244.2 | 244.2 | 244.2 | 244.2 |
| 244.9 | 244.9 | 245.0 | 244.9 |
| 248.6 | 248.6 | 248.6 | 248.7 |
| 249.1 | 249.3 | 249.4 | 249.1 |
| 251.9 | 253.6 | 252.0 | 251.9 |
| 254.4 | 254.5 | 254.5 | 254.8 |
| 257.1 | 260.4 | 257.8 | 257.1 |
| 260.6 | 260.7 | 260.6 | 261.0 |
| 262.3 | 264.6 | 263.0 | 262.3 |
| 266.0 | 266.0 | 266.0 | 266.1 |
| 266.9 | 267.7 | 267.9 | 267.0 |
| 268.2 | 268.2 | 268.4 | 269.2 |
| 269.3 | 269.3 | 269.3 | 270.0 |
| 274.6 | 276.8 | 275.2 | 274.6 |
| 277.9 | 277.9 | 277.9 | 280.0 |
| 280.4 | 280.5 | 280.4 | 281.0 |
| 281.2 | 281.5 | 281.2 | 281.4 |
| 281.6 | 286.2 | 281.7 | 281.6 |
| 286.2 | 288.2 | 286.2 | 288.2 |
| 288.7 | 289.7 | 291.4 | 288.7 |
| 291.4 | 291.5 | 292.6 | 291.5 |
| 292.8 | 292.8 | 292.8 | 296.5 |
| 296.6 | 297.1 | 296.6 | 298.1 |
| 298.1 | 298.1 | 298.5 | 298.5 |
| 298.7 | 299.0 | 298.9 | 299.1 |
| 299.2 | 301.5 | 302.1 | 300.1 |
| 302.7 | 304.0 | 304.0 | 302.7 |
| 304.0 | 307.6 | 306.9 | 308.3 |
| 308.3 | 308.3 | 308.3 | 310.8 |
| 310.8 | 310.9 | 311.0 | 311.7 |
| 311.7 | 311.9 | 312.7 | 313.3 |
| 313.4 | 313.6 | 313.9 | 314.1 |
| 314.6 | 316.1 | 316.1 | 314.9 |
| 316.2 | 321.0 | 319.9 | 318.0 |
| 323.0 | 323.1 | 323.0 | 324.2 |
| 324.3 | 324.7 | 324.6 | 325.3 |
| 325.3 | 325.7 | 325.9 | 326.5 |
| 326.5 | 330.5 | 329.1 | 331.1 |
| 331.1 | 334.2 | 333.4 | 332.6 |
| 334.2 | 336.3 | 334.2 | 336.8 |
| 336.8 | 337.2 | 336.8 | 338.0 |
| 338.0 | 340.5 | 338.4 | 340.0 |
| 340.6 | 341.6 | 340.6 | 342.9 |
| 342.9 | 346.6 | 344.6 | 346.9 |
| 346.9 | 349.3 | 347.6 | 349.6 |
| 349.6 | 353.6 | 350.8 | 353.6 |
| 353.7 | 356.7 | 353.7 | 356.7 |
| 356.8 | 361.0 | 361.1 | 356.9 |
| 361.3 | 361.9 | 361.9 | 361.4 |
| 361.9 | 367.8 | 374.5 | 368.7 |
| 375.5 | 375.5 | 375.6 | 380.4 |
| 380.9 | 382.5 | 381.4 | 381.0 |
| 383.0 | 384.5 | 384.5 | 383.0 |
| 384.5 | 389.9 | 385.9 | 388.4 |
| 399.2 | 399.2 | 399.2 | 399.3 |
| 400.6 | 401.6 | 401.6 | 400.7 |
| 405.9 | 405.9 | 405.9 | 406.0 |
| 406.0 | 406.2 | 412.6 | 406.9 |
| 412.9 | 413.0 | 416.5 | 413.0 |
| 422.4 | 422.4 | 422.4 | 422.6 |
| 429.8 | 429.8 | 429.8 | 430.1 |
| 435.8 | 435.8 | 435.9 | 435.8 |
| 445.3 | 445.3 | 445.3 | 445.4 |
| 452.4 | 452.4 | 452.4 | 452.4 |
| 462.8 | 462.8 | 462.8 | 466.9 |
| 483.3 | 483.3 | 483.3 | 483.4 |
| 504.1 | 504.1 | 504.2 | 504.2 |
| 504.3 | 504.9 | 504.4 | 504.7 |
| 505.8 | 505.8 | 506.2 | 505.8 |
| 506.2 | 506.2 | 507.4 | 506.2 |
| 507.8 | 507.8 | 508.0 | 508.7 |
| 511.1 | 511.1 | 511.1 | 511.1 |
| 512.1 | 512.2 | 514.1 | 512.1 |
| 514.1 | 514.3 | 515.4 | 514.6 |
| 515.4 | 515.5 | 515.8 | 515.5 |
| 515.9 | 516.0 | 520.6 | 520.8 |
| 520.8 | 538.1 | 532.3 | 524.8 |
| 538.1 | 538.2 | 538.2 | 538.3 |
| 538.3 | 549.4 | 538.8 | 538.9 |
| 549.5 | 554.3 | 554.3 | 549.5 |
| 554.3 | 580.3 | 580.1 | 580.4 |
| 580.4 | 584.5 | 585.1 | 585.4 |
| 585.5 | 599.2 | 599.2 | 598.4 |
| 599.2 | 607.9 | 609.2 | 609.1 |
| 609.2 | 613.8 | 613.9 | 613.0 |
| 614.0 | 614.0 | 614.0 | 614.6 |
| 615.3 | 615.4 | 615.4 | 615.3 |
| 615.5 | 627.6 | 627.6 | 627.6 |
| 627.6 | 632.1 | 633.8 | 634.1 |
| 634.1 | 640.4 | 640.4 | 639.8 |
| 640.5 | 645.6 | 679.8 | 669.8 |
| 694.5 | 694.7 | 694.6 | 694.5 |
| 703.9 | 705.9 | 704.3 | 703.9 |
| 718.8 | 718.8 | 718.8 | 719.1 |
| 730.0 | 730.0 | 730.0 | 730.3 |
| 730.7 | 730.7 | 731.5 | 730.7 |
| 735.2 | 735.2 | 735.2 | 736.4 |
| 736.4 | 736.4 | 736.4 | 736.6 |
| 743.3 | 743.3 | 743.8 | 743.3 |
| 750.2 | 750.2 | 750.2 | 750.8 |
| 753.7 | 753.7 | 753.7 | 756.1 |
| 765.3 | 765.4 | 765.4 | 765.4 |

The Lyddane–Sachs–Teller relation checks the bookkeeping: the product of the squared frequencies with the field, over that without it, has to equal ε(0)/ε∞ along q. Along x the product is 6.143, and 60.560/9.858 = 6.143. Along y the product is 6.930, and 54.635/7.884 = 6.930. Along z the product is 7.689, and 79.690/10.364 = 7.689.

Over all directions the highest polar vibration reaches 765 cm⁻¹, against 765 without the field.

### Error bars

The response was calculated again on the same structure on a mesh of 3×3×2, to see how much rests on the k-points. That run returned:

```
ε∞ (high frequency):
     9.77515   -0.00664   -0.02191
    -0.00664    7.83671   -0.02331
    -0.02191   -0.02331   10.24534
Born effective charges (e):
site 0 (O):
    -2.00169   -0.25922   -0.07512
    -0.22207   -4.92012   -0.02849
     0.19714    0.55491   -2.42431
site 1 (O):
    -2.01094    0.25948    0.10876
     0.25520   -4.77379   -0.00154
    -0.09003   -0.56370   -2.41079
site 2 (O):
    -5.09973   -0.18613    0.57316
     0.12259   -1.99223   -0.08145
     0.53003   -0.10213   -2.65082
site 3 (O):
    -4.76409   -0.45563   -0.43003
    -0.17610   -2.19943   -0.47848
    -0.46960   -0.51231   -2.29389
site 4 (O):
    -5.16838   -0.19711   -0.57636
     0.11611   -1.99233    0.07100
    -0.47432    0.10232   -2.66738
site 5 (O):
    -4.67773   -0.46501    0.43547
    -0.18495   -2.17672    0.41119
     0.44358    0.51502   -2.28589
site 6 (O):
    -1.70121    0.12994   -0.15191
     0.28898   -4.84967   -0.03636
    -0.08703    0.59694   -1.78622
site 7 (O):
    -2.18057   -0.06027    0.17583
     0.13306   -5.14987   -0.07802
     0.22371    0.08473   -2.24160
site 8 (O):
    -1.56926   -0.08879    0.11773
     0.05882   -1.56122   -0.05511
    -0.15165   -0.04754   -3.02699
site 9 (O):
    -1.87278    0.07934   -0.09140
     0.12385   -1.73885   -0.05946
     0.02387   -0.08350   -4.48611
site 10 (O):
    -2.20766    0.06208   -0.35598
    -0.03142   -2.21228    0.18348
     0.40435    0.05690   -5.40962
site 11 (O):
    -2.01150    0.10038   -0.45243
     0.02098   -2.10759   -0.12222
    -0.69873   -0.03446   -6.30207
site 12 (O):
    -1.69610   -0.00166    0.21256
     0.19375   -4.72397    0.09382
     0.07320   -0.48334   -1.87052
site 13 (O):
    -2.17791   -0.04840   -0.15849
     0.14023   -5.17934    0.09262
    -0.22226   -0.05719   -2.26260
site 14 (O):
    -4.52622   -0.67834    0.72506
    -0.16907   -1.74987   -0.07879
    -0.31158   -0.28042   -1.74535
site 15 (O):
    -4.59573    0.27817    0.43170
     0.10474   -1.87438    0.12239
    -0.46012    0.20911   -1.81142
site 16 (O):
    -4.34031   -0.59508   -0.74262
    -0.17970   -1.82984    0.01513
     0.34379    0.25981   -1.77809
site 17 (O):
    -4.52959    0.23942   -0.45712
     0.13287   -1.98291   -0.09560
     0.40809   -0.19981   -1.85415
site 18 (O):
    -2.28582   -0.02413   -0.27187
     0.38489   -5.13263   -0.03571
    -0.32552    0.04376   -2.20663
site 19 (O):
    -2.01127   -0.16350   -0.28713
    -0.17905   -4.62541   -0.10533
    -0.52194   -0.71014   -2.29027
site 20 (O):
    -2.03208    0.06510    0.49917
     0.01271   -2.15360    0.08623
     0.66198    0.10437   -6.27253
site 21 (O):
    -2.20158    0.08274    0.54481
    -0.00103   -2.22240   -0.20052
    -0.37776   -0.10697   -5.53989
site 22 (O):
    -2.75380   -0.00489   -0.36491
    -0.04047   -2.19030   -0.07301
    -0.10163   -0.06427   -6.72815
site 23 (O):
    -1.79686    0.02645    0.04662
    -0.05230   -2.50646    0.13730
     0.16648    0.01233   -5.90963
site 24 (O):
    -2.29885   -0.01855    0.28311
     0.35070   -5.15926    0.01828
     0.37048   -0.03961   -2.18781
site 25 (O):
    -1.98811   -0.28810    0.34507
    -0.25091   -4.76653    0.02674
     0.46832    0.55485   -2.22779
site 26 (O):
    -4.84126    0.34749   -0.24439
     0.13657   -1.64581    0.21428
    -0.47104    0.26975   -1.79715
site 27 (O):
    -6.38585   -0.10233   -0.80726
     0.05307   -1.75573    0.04483
     0.75194   -0.08616   -1.98500
site 28 (O):
    -4.87312    0.41388    0.28990
     0.15377   -1.62695   -0.18743
     0.46993   -0.29946   -1.81010
site 29 (O):
    -6.43785   -0.05045    0.74888
     0.04873   -1.80711    0.04677
    -0.76599    0.12909   -2.04402
site 30 (O):
    -1.97410   -0.15903    0.06737
    -0.22703   -4.83878   -0.00884
    -0.15818   -0.36375   -2.42455
site 31 (O):
    -2.03759    0.30444   -0.10470
     0.24661   -4.83416    0.03140
     0.13144    0.43393   -2.41511
site 32 (O):
    -1.76755    0.03547    0.08556
    -0.06063   -2.49245   -0.05047
    -0.14072   -0.00081   -5.74349
site 33 (O):
    -2.76321   -0.01881    0.31623
    -0.06101   -2.17460    0.05213
     0.10182    0.06723   -6.69206
site 34 (O):
    -1.75093    0.00797   -0.15807
    -0.05421   -1.57230    0.13699
    -0.17249    0.07711   -4.36248
site 35 (O):
    -1.63620   -0.15999   -0.36249
    -0.13889   -1.75388   -0.02998
     0.02190    0.00857   -3.33828
site 36 (Mn):
     1.91454    0.15194   -0.02231
     0.01903    2.93299    0.00405
    -0.01689    0.00954    2.43824
site 37 (Sr):
     2.74219    0.00691    0.00522
    -0.00090    2.91152   -0.00232
     0.02390   -0.00501    2.03242
site 38 (Sr):
     2.75173   -0.04979   -0.00771
    -0.03916    2.51515   -0.00803
     0.01687   -0.01986    3.15864
site 39 (Mo):
     6.84113   -0.95529   -0.22797
    -0.21778    4.44862    0.16189
     0.50332   -0.05067    6.07736
site 40 (Mo):
     3.42608    0.75629   -0.55678
     0.64755    6.38094   -0.08879
    -0.22979    0.02441    6.52402
site 41 (Mo):
     4.06109   -0.35027    0.58996
    -0.76426    6.49892   -0.11832
     0.06823   -0.08702    6.37462
site 42 (Mo):
     7.26223    0.77792    0.74815
     0.18321    4.66501    0.25571
     0.01605   -0.06782    5.93392
site 43 (Mo):
     6.89696    0.11391    0.45858
    -0.48222    7.01129   -0.17436
    -0.04626   -0.12590    5.02122
site 44 (Mo):
     6.92022   -0.77818    0.16446
    -0.12667    4.56786   -0.28789
    -0.53170   -0.04009    6.11039
site 45 (Mo):
     7.07883    0.21995   -0.63536
     0.03109    4.76457    0.12608
     0.53835    0.13865    7.46709
site 46 (Mo):
     4.17674   -0.36500   -0.56373
    -0.69121    6.40897    0.08055
    -0.06584    0.20379    6.26915
site 47 (Mo):
     3.32181    0.70977    0.61237
     0.70890    6.45542    0.20471
     0.23581   -0.06993    6.59377
site 48 (Mo):
     6.98177    0.11847   -0.49799
    -0.48425    6.98833    0.09182
     0.06490    0.07698    4.88038
site 49 (Mo):
     7.17758    0.96420   -0.75918
     0.28065    4.57749   -0.07613
    -0.00652    0.07260    5.94269
site 50 (Mo):
     7.22454    0.27875    0.59582
     0.01920    4.74099   -0.22592
    -0.61030   -0.14747    7.34404
site 51 (Eu):
     2.66530   -0.01871    0.20965
    -0.00321    2.29756    0.02095
     0.30192    0.03960    2.05556
site 52 (Eu):
     2.54706   -0.09499   -0.02565
    -0.04723    2.48977    0.03008
     0.02325    0.01927    3.27420
site 53 (Pb):
     2.77785    0.42104   -0.01786
    -0.10180    3.96495    0.01981
     0.02987   -0.02386    4.65976
site 54 (Pb):
     3.39012   -0.23040   -0.01577
     0.11263    3.30890    0.02805
     0.03864    0.01827    4.71893
site 55 (Pb):
     3.58427   -0.10695    0.00246
    -0.20475    3.91241   -0.02699
     0.01022   -0.03460    3.71839
site 56 (Pb):
     3.69342    0.05581   -0.00200
     0.04110    3.70378   -0.00528
    -0.02461    0.01802    3.68859
site 57 (Pb):
     3.46681   -0.06417    0.04823
    -0.02251    3.04347   -0.00154
    -0.05415    0.00709    3.51407
site 58 (Pb):
     3.99136   -0.00954   -0.00234
    -0.11398    3.92880    0.01701
    -0.02837    0.03216    3.69691
site 59 (Pb):
     4.07381    0.04136   -0.01493
     0.20716    3.75504   -0.00290
    -0.04836   -0.03326    3.78839
```

Its mean ε∞ is 9.2857, and its Born charges differ from those above by at most 0.034 e. Our DFT code warns that this run's mesh is coarse for a field.

The mean of ε∞ is 9.37 ± 0.09. Worked out again, it changes by 0.083 with the field's response from the other k-mesh.

The mean static permittivity is 65.0 ± 1.3. Worked out again, it changes by 1.27 with every frequency raised by 0.95%, as the tests moved the first frozen mode, with its noise added in quadrature; by 0.09 with the field's response from the other k-mesh. In quadrature those give 1.28.

By our DFT code's own warning the response is unsettled on its k-mesh, so the true error from the mesh may be several times these bars.

The error bars are numerical, and rounded up. They leave out the functional's own error, which is usually the larger, and all effects of temperature.


```
Our DFT code, HSE06 with spin, ε∞ and the Born charges: 60 atoms (P1 at rest), 3×3×2 k-points, 561 eV, 94 s on one NVIDIA H100 GPU
Our DFT code, HSE06 with spin, ε∞ and the Born charges on the finer mesh: 60 atoms (P1 at rest), 4×4×3 k-points, 561 eV, 4.0 min on one NVIDIA H100 GPU
```

### Limits

The static value is harmonic, at 0 K and fixed cell shape, and leaves out any conduction by ions or electrons.

## Piezoelectricity, polarisation and second harmonics: polymorph F4 of Sr2Eu2MnMo12Pb7O36

The state of this polymorph that was run is S629.

### Strained cells

The point group 1 has no inversion centre, so a strain can polarise the crystal. The relaxed cell was strained in each of the six ways, in both senses, with the atoms held at their fractional places. Each cell gave its polarisation as a Berry phase, its stress and its forces, in r²SCAN+rVV10 with a Hubbard U of 8.55 eV on Eu, 3.2 eV on Mn and 3.42 eV on Mo in our DFT code, on a mesh of 5×5×3 k-points. Shears are engineering strains, and a positive stress is a tension. The phases are along the cell's three vectors, in cycles, and only their changes mean anything. For each cell our DFT code gave the axis, the mesh, and the electronic, ionic and total phases, and returned the stress in GPa, as xx, yy, zz, yz, xz and xy, and the forces in eV/Å:

```
strain xx +1%
b1 5×5×3 0.10300183 271.01676486 271.11976669
b2 5×5×3 0.10297721 247.99686339 248.09984060
b3 5×5×3 0.19877070 237.02913861 237.22790931
stress 3.2641 1.0126 1.0981 -0.0014 0.0031 -0.0144
O1 -0.01994 0.00007 -0.01007
O2 -0.02415 -0.00881 0.01123
O3 -0.01579 0.00623 0.03469
O4 -0.05827 -0.06462 -0.03686
O5 0.01598 -0.00426 0.03563
O6 0.05925 0.06177 -0.03613
O7 0.00873 0.01260 0.00144
O8 0.01368 -0.05348 -0.01138
O9 -0.01189 0.00332 -0.03897
O10 -0.01197 -0.00378 0.03872
O11 -0.00179 -0.00109 -0.03527
O12 -0.00599 -0.00626 0.04599
O13 -0.00763 -0.01394 0.00185
O14 -0.01415 0.05307 -0.01058
O15 -0.08095 -0.08147 0.07082
O16 0.03456 -0.06920 -0.06963
O17 0.08088 0.07691 0.06832
O18 -0.03742 0.06591 -0.06421
O19 0.00916 -0.04955 0.01027
O20 0.01149 -0.00408 0.00093
O21 0.00751 0.00690 0.04491
O22 0.00078 0.00113 -0.03556
O23 0.00490 0.00379 -0.00643
O24 -0.02200 0.00346 -0.00599
O25 -0.00829 0.04841 0.01113
O26 -0.01201 0.00329 0.00042
O27 0.05560 -0.08788 0.04751
O28 -0.03316 0.00989 -0.04071
O29 -0.05260 0.08737 0.04336
O30 0.03289 -0.01017 -0.03985
O31 0.02040 -0.00129 -0.00978
O32 0.02464 0.01012 0.01193
O33 0.02174 -0.00356 -0.00501
O34 -0.00435 -0.00351 -0.00812
O35 0.01365 0.00393 0.04037
O36 0.01290 -0.00475 -0.04052
Mn1 0.00046 0.00471 0.00514
Sr1 -0.00020 -0.00098 -0.00559
Sr2 0.00001 -0.00006 0.03081
Mo1 0.05200 -0.01753 0.00476
Mo2 0.01012 0.00791 0.02333
Mo3 0.04309 0.00641 -0.00146
Mo4 -0.00278 -0.00289 -0.02137
Mo5 0.01522 -0.00044 -0.00696
Mo6 -0.05370 0.02191 0.00313
Mo7 0.00505 -0.00350 0.02562
Mo8 -0.04211 -0.00596 -0.00169
Mo9 -0.01664 -0.00413 0.02411
Mo10 -0.01463 0.00081 -0.00690
Mo11 0.00475 0.00962 -0.02335
Mo12 -0.00500 0.00113 0.02648
Eu1 -0.00019 -0.00011 0.00108
Eu2 0.00000 -0.00045 -0.03367
Pb1 -0.00008 -0.00095 -0.00704
Pb2 -0.00007 0.00008 -0.02869
Pb3 -0.00044 0.00043 0.01649
Pb4 -0.00125 -0.00137 0.00411
Pb5 -0.00072 -0.00282 -0.01065
Pb6 0.00016 0.00154 -0.01757
Pb7 0.00056 0.00013 -0.01464

strain xx -1%
b1 5×5×3 0.10470541 271.01676337 271.12146877
b2 5×5×3 0.10472557 247.99686242 248.10158798
b3 5×5×3 0.20231176 237.02913600 237.23144777
stress -3.5918 -1.0627 -1.1643 0.0004 -0.0013 0.0144
O1 0.02172 -0.00062 0.00993
O2 0.02788 0.00954 -0.01166
O3 0.01584 -0.00683 -0.04105
O4 0.06601 0.07360 0.04450
O5 -0.01568 0.00873 -0.03920
O6 -0.06528 -0.07367 0.04437
O7 -0.00973 -0.01458 -0.00274
O8 -0.01594 0.05694 0.01053
O9 0.01217 -0.00354 0.04099
O10 0.01018 0.00412 -0.04196
O11 0.00357 0.00296 0.03578
O12 0.00809 0.00657 -0.04985
O13 0.00875 0.01504 -0.00210
O14 0.01439 -0.05700 0.00984
O15 0.08907 0.08994 -0.07957
O16 -0.04069 0.07821 0.07725
O17 -0.09000 -0.09359 -0.07735
O18 0.04133 -0.07662 0.07514
O19 -0.00723 0.05220 -0.01217
O20 -0.01398 0.00356 -0.00201
O21 -0.00807 -0.00690 -0.05181
O22 -0.00280 -0.00111 0.03701
O23 -0.00500 -0.00308 0.00814
O24 0.02249 -0.00250 0.00555
O25 0.00786 -0.05342 -0.01274
O26 0.01405 -0.00188 -0.00242
O27 -0.06428 0.10106 -0.05435
O28 0.03692 -0.01264 0.04710
O29 0.06209 -0.09996 -0.05087
O30 -0.03798 0.01339 0.04575
O31 -0.02134 0.00002 0.01003
O32 -0.02654 -0.00875 -0.01236
O33 -0.02286 0.00352 0.00632
O34 0.00500 0.00265 0.00772
O35 -0.01081 -0.00402 -0.04209
O36 -0.01085 0.00333 0.04055
Mn1 0.00006 -0.00252 -0.00678
Sr1 -0.00007 -0.00008 0.00822
Sr2 0.00002 -0.00086 -0.03147
Mo1 -0.05981 0.02196 -0.00417
Mo2 -0.01513 -0.00350 -0.02351
Mo3 -0.04690 -0.01105 0.00240
Mo4 0.00198 0.01049 0.02586
Mo5 -0.01668 -0.00025 0.00539
Mo6 0.06048 -0.02432 -0.00143
Mo7 -0.00367 -0.00043 -0.02630
Mo8 0.04421 0.00813 0.00195
Mo9 0.01543 0.00502 -0.02251
Mo10 0.01933 -0.00012 0.00647
Mo11 -0.00097 -0.00664 0.02432
Mo12 0.00254 -0.00338 -0.02662
Eu1 -0.00055 0.00004 -0.00049
Eu2 -0.00020 0.00054 0.03540
Pb1 -0.00033 -0.00120 0.00668
Pb2 0.00085 0.00048 0.03279
Pb3 -0.00053 -0.00020 -0.01568
Pb4 0.00202 0.00083 -0.00495
Pb5 -0.00054 0.00166 0.01255
Pb6 0.00024 0.00114 0.01745
Pb7 -0.00011 -0.00049 0.01419

strain yy +1%
b1 5×5×3 0.10470723 271.01676436 271.12147159
b2 5×5×3 0.10479732 247.99686266 248.10165998
b3 5×5×3 0.20220810 237.02913773 237.23134582
stress 1.0104 3.3507 1.1204 0.0000 0.0023 0.0075
O1 0.05079 0.03751 0.01771
O2 0.04991 -0.03652 -0.00998
O3 0.02974 0.02650 -0.01548
O4 -0.00745 0.01335 0.02301
O5 -0.02886 -0.02385 -0.01453
O6 0.00849 -0.01531 0.02316
O7 -0.06573 0.06389 0.00906
O8 0.00541 -0.04867 0.00027
O9 0.01554 -0.00316 0.03243
O10 0.01612 -0.00173 -0.02925
O11 -0.02078 0.00189 0.02502
O12 -0.03083 -0.00195 0.00776
O13 0.06517 -0.06096 0.01127
O14 -0.00597 0.04844 -0.00143
O15 -0.00945 0.01752 -0.00463
O16 0.00098 0.02590 0.00822
O17 0.01003 -0.01823 -0.00118
O18 -0.00232 -0.02463 0.00752
O19 0.01279 -0.04102 -0.00008
O20 -0.04811 -0.04202 0.00217
O21 0.03204 0.00252 0.00619
O22 0.02101 -0.00045 0.02648
O23 -0.02373 0.00049 -0.00192
O24 -0.02472 0.00053 -0.03618
O25 -0.01310 0.04092 -0.00199
O26 0.04808 0.04591 0.00219
O27 0.00119 0.01900 -0.01138
O28 0.03180 0.01557 0.01253
O29 -0.00032 -0.01920 -0.01239
O30 -0.03312 -0.01673 0.01394
O31 -0.04959 -0.03919 0.01872
O32 -0.04910 0.03758 -0.00999
O33 0.02379 0.00053 -0.03471
O34 0.02432 -0.00136 -0.00563
O35 -0.01270 0.00225 -0.02610
O36 -0.01567 0.00193 0.03168
Mn1 0.00024 0.00184 -0.01121
Sr1 -0.00009 -0.00120 0.00301
Sr2 -0.00027 -0.00107 -0.03268
Mo1 -0.00524 0.03689 -0.01651
Mo2 0.01152 0.02280 0.01910
Mo3 0.00630 -0.07189 -0.00469
Mo4 0.00754 -0.00686 0.02471
Mo5 -0.01272 -0.00638 0.00760
Mo6 0.00789 -0.03650 -0.01625
Mo7 -0.00271 -0.00434 -0.00773
Mo8 -0.00929 0.06713 -0.00818
Mo9 -0.01229 -0.02431 0.01685
Mo10 0.01474 0.00648 0.00649
Mo11 -0.01212 0.01080 0.02461
Mo12 0.00232 0.00093 -0.00534
Eu1 -0.00003 0.00063 -0.00238
Eu2 0.00032 -0.00015 0.02372
Pb1 0.00001 -0.00075 -0.04133
Pb2 0.00025 0.00015 -0.03622
Pb3 -0.00119 0.00097 0.00750
Pb4 -0.00102 -0.00216 0.02769
Pb5 -0.00054 -0.00176 -0.00097
Pb6 0.00028 0.00180 -0.00220
Pb7 0.00042 -0.00034 -0.03815

strain yy -1%
b1 5×5×3 0.10303261 271.01676389 271.11979651
b2 5×5×3 0.10302671 247.99686319 248.09988990
b3 5×5×3 0.19899912 237.02913698 237.22813610
stress -1.0650 -3.6998 -1.1917 -0.0011 -0.0008 -0.0095
O1 -0.05715 -0.04764 -0.01965
O2 -0.05632 0.04333 0.01015
O3 -0.03228 -0.02464 0.01555
O4 0.00839 -0.01565 -0.02435
O5 0.03172 0.02583 0.01753
O6 -0.00776 0.01456 -0.02372
O7 0.07516 -0.07485 -0.01246
O8 -0.01022 0.05735 -0.00075
O9 -0.01832 0.00269 -0.03357
O10 -0.01848 0.00335 0.02416
O11 0.02343 -0.00020 -0.02733
O12 0.03604 0.00261 -0.00815
O13 -0.07437 0.07076 -0.01410
O14 0.00872 -0.05766 0.00164
O15 0.00916 -0.02418 0.00692
O16 -0.00116 -0.02937 -0.01240
O17 -0.01098 0.01644 0.00284
O18 0.00006 0.02613 -0.00864
O19 -0.01646 0.04811 -0.00154
O20 0.05484 0.05228 -0.00036
O21 -0.03571 -0.00272 -0.00945
O22 -0.02416 0.00053 -0.02834
O23 0.02605 -0.00136 0.00856
O24 0.02758 0.00032 0.03605
O25 0.01850 -0.05025 0.00126
O26 -0.05522 -0.05614 -0.00143
O27 -0.00182 -0.01848 0.01405
O28 -0.03179 -0.01589 -0.01509
O29 0.00194 0.01923 0.01373
O30 0.03187 0.01746 -0.01700
O31 0.05656 0.04798 -0.02037
O32 0.05738 -0.04230 0.01020
O33 -0.02726 -0.00066 0.03615
O34 -0.02621 0.00208 0.01156
O35 0.01520 -0.00403 0.02179
O36 0.02094 -0.00317 -0.03480
Mn1 0.00037 0.00001 0.00890
Sr1 -0.00006 0.00031 -0.00191
Sr2 0.00032 0.00019 0.03707
Mo1 0.00330 -0.03633 0.01943
Mo2 -0.01612 -0.01882 -0.02081
Mo3 -0.00732 0.07413 0.00834
Mo4 -0.00930 0.01318 -0.02353
Mo5 0.01530 0.00735 -0.00956
Mo6 -0.00724 0.03831 0.01987
Mo7 0.00512 0.00038 0.00724
Mo8 0.00896 -0.07121 0.01185
Mo9 0.01018 0.02628 -0.01634
Mo10 -0.01434 -0.00733 -0.00721
Mo11 0.01848 -0.00611 -0.02730
Mo12 -0.00569 -0.00309 0.00485
Eu1 -0.00066 -0.00089 0.00207
Eu2 -0.00043 0.00030 -0.02444
Pb1 -0.00047 -0.00133 0.04468
Pb2 0.00047 0.00028 0.04134
Pb3 0.00021 -0.00084 -0.00711
Pb4 0.00183 0.00180 -0.02765
Pb5 -0.00080 0.00062 -0.00107
Pb6 0.00005 0.00073 0.00457
Pb7 -0.00006 0.00017 0.03803

strain zz +1%
b1 5×5×3 0.10252686 271.01676597 271.11929283
b2 5×5×3 0.10287302 247.99686474 248.09973776
b3 5×5×3 0.19808729 237.02914107 237.22722835
stress 1.1031 1.1390 3.5774 -0.0013 0.0021 -0.0071
O1 -0.02652 0.03723 -0.01503
O2 -0.03504 -0.04721 0.02390
O3 -0.02544 -0.00673 0.00814
O4 -0.02733 0.02058 0.02150
O5 0.02512 0.00835 0.01000
O6 0.02813 -0.02179 0.02181
O7 0.02754 0.04958 -0.00633
O8 -0.01114 -0.01122 -0.00485
O9 -0.05586 0.00430 0.04343
O10 -0.05394 -0.00187 -0.03981
O11 0.04188 -0.00207 0.00994
O12 0.05833 0.01358 0.06741
O13 -0.02680 -0.04930 -0.00571
O14 0.01076 0.01084 -0.00442
O15 -0.02319 -0.00921 -0.01667
O16 0.03412 -0.00369 0.01375
O17 0.02263 0.00548 -0.01551
O18 -0.03413 0.00517 0.01109
O19 -0.01123 -0.00849 -0.00112
O20 0.02515 -0.03008 0.01803
O21 -0.05925 -0.01634 0.06306
O22 -0.04131 0.00257 0.00642
O23 0.03621 -0.00672 0.01873
O24 0.06318 -0.00046 -0.06701
O25 0.01150 0.00757 -0.00044
O26 -0.02571 0.02936 0.01817
O27 0.04349 0.01526 -0.00149
O28 -0.02540 -0.00783 -0.00132
O29 -0.04473 -0.01587 -0.00075
O30 0.02549 0.00752 -0.00130
O31 0.02665 -0.03743 -0.01540
O32 0.03601 0.04680 0.02329
O33 -0.06401 0.00090 -0.06833
O34 -0.03637 0.00610 0.02135
O35 0.05158 0.00133 -0.04359
O36 0.05777 -0.00420 0.04124
Mn1 -0.00001 -0.00038 -0.01328
Sr1 0.00012 0.00104 -0.01215
Sr2 -0.00049 -0.00075 0.01591
Mo1 -0.00828 -0.00430 -0.02704
Mo2 0.00524 -0.00915 -0.03490
Mo3 -0.00375 0.01494 0.05859
Mo4 0.01047 -0.00286 -0.03333
Mo5 0.00622 0.00270 0.01616
Mo6 0.01138 0.00814 -0.02269
Mo7 -0.00556 -0.00195 -0.00333
Mo8 0.00001 -0.01604 0.06220
Mo9 -0.00661 0.01173 -0.03013
Mo10 -0.00346 -0.00067 0.01717
Mo11 -0.00710 0.00981 -0.03640
Mo12 0.00547 -0.00086 -0.00555
Eu1 -0.00051 -0.00051 -0.00008
Eu2 -0.00060 0.00025 0.01528
Pb1 -0.00031 -0.00043 -0.05381
Pb2 0.00050 -0.00021 -0.03958
Pb3 -0.00039 -0.00029 -0.01971
Pb4 0.00025 -0.00115 0.03670
Pb5 -0.00061 -0.00195 -0.03774
Pb6 0.00006 0.00073 0.03643
Pb7 -0.00016 0.00011 -0.02094

strain zz -1%
b1 5×5×3 0.10529984 271.01676227 271.12206211
b2 5×5×3 0.10500445 247.99686107 248.10186552
b3 5×5×3 0.20327450 237.02913357 237.23240808
stress -1.1597 -1.1731 -3.9882 0.0004 -0.0003 0.0072
O1 0.03132 -0.04676 0.01326
O2 0.04144 0.05112 -0.02417
O3 0.02660 0.00982 -0.00933
O4 0.02978 -0.02590 -0.01943
O5 -0.02579 -0.00743 -0.00839
O6 -0.02908 0.02404 -0.01910
O7 -0.03176 -0.05579 0.00415
O8 0.01130 0.01144 0.00395
O9 0.06436 -0.00630 -0.04618
O10 0.06263 0.00494 0.03351
O11 -0.04608 0.00412 -0.01167
O12 -0.06536 -0.01348 -0.07829
O13 0.03115 0.05491 0.00445
O14 -0.01293 -0.01166 0.00379
O15 0.02416 0.00083 0.01809
O16 -0.03612 -0.00123 -0.01725
O17 -0.02479 -0.00552 0.01624
O18 0.03373 -0.00231 -0.01126
O19 0.01562 0.00817 -0.00006
O20 -0.03204 0.03895 -0.01838
O21 0.06837 0.01726 -0.07680
O22 0.04498 -0.00307 -0.00707
O23 -0.04322 0.00644 -0.00940
O24 -0.07071 0.00113 0.07409
O25 -0.01436 -0.00947 -0.00026
O26 0.03212 -0.03733 -0.01942
O27 -0.04624 -0.01728 0.00039
O28 0.02794 0.00855 0.00069
O29 0.04870 0.01847 -0.00130
O30 -0.02942 -0.00790 0.00029
O31 -0.03061 0.04510 0.01409
O32 -0.04056 -0.04884 -0.02340
O33 0.07096 -0.00101 0.07730
O34 0.04389 -0.00589 -0.01378
O35 -0.05967 -0.00403 0.03839
O36 -0.06381 0.00467 -0.04563
Mn1 0.00063 0.00267 0.01049
Sr1 -0.00031 -0.00210 0.01436
Sr2 0.00056 -0.00019 -0.01956
Mo1 0.00748 0.01002 0.03453
Mo2 -0.00999 0.01616 0.03602
Mo3 0.00164 -0.02042 -0.05906
Mo4 -0.01297 0.00759 0.03693
Mo5 -0.00672 -0.00352 -0.01749
Mo6 -0.01239 -0.01210 0.03074
Mo7 0.00823 -0.00137 0.00210
Mo8 0.00084 0.01930 -0.06356
Mo9 0.00474 -0.01317 0.03269
Mo10 0.00688 0.00141 -0.01748
Mo11 0.01357 -0.00400 0.03650
Mo12 -0.00923 -0.00192 0.00489
Eu1 -0.00018 0.00045 -0.00042
Eu2 0.00047 -0.00009 -0.01831
Pb1 -0.00009 -0.00171 0.05937
Pb2 0.00029 0.00066 0.05035
Pb3 -0.00051 0.00066 0.01935
Pb4 0.00041 0.00062 -0.04039
Pb5 -0.00066 0.00075 0.03734
Pb6 0.00020 0.00191 -0.03517
Pb7 0.00063 -0.00037 0.02366

strain yz +2%
b1 5×5×3 0.10144513 271.01676532 271.11821045
b2 5×5×3 0.10587874 247.99686215 248.10274089
b3 5×5×3 0.20067925 237.02913775 237.22981700
stress -0.0256 -0.0092 -0.0191 1.5539 -0.0054 0.0028
O1 -0.00874 0.03988 0.05991
O2 -0.00222 -0.02549 -0.05283
O3 -0.00041 -0.02818 0.01490
O4 0.00180 0.04827 0.02688
O5 0.00205 -0.02894 -0.00908
O6 0.00129 0.06077 -0.03755
O7 0.00314 0.01851 0.05888
O8 -0.00918 0.00777 -0.01246
O9 0.01674 0.05970 0.00135
O10 0.00443 -0.05960 0.00264
O11 0.00472 0.04672 0.00419
O12 -0.01723 0.00322 0.01237
O13 0.00747 0.03227 -0.05401
O14 -0.01052 0.00183 0.00764
O15 -0.00309 0.00355 -0.02405
O16 -0.00096 -0.01287 -0.01729
O17 -0.00604 0.01311 0.03911
O18 0.00005 -0.01191 0.02023
O19 0.00456 0.02147 -0.00593
O20 0.01275 -0.04959 -0.05053
O21 -0.01610 0.00291 -0.02131
O22 0.00341 0.04575 -0.00614
O23 -0.02884 0.00277 -0.02422
O24 0.00765 -0.06400 -0.00639
O25 0.00299 0.01539 0.00978
O26 0.00783 -0.04816 0.05460
O27 -0.00049 -0.03667 0.03796
O28 -0.00179 0.03055 -0.00964
O29 0.00321 -0.02635 -0.03170
O30 -0.00299 0.03170 0.00144
O31 -0.00807 0.04340 -0.06156
O32 -0.00358 -0.03060 0.05256
O33 0.00891 -0.06301 0.01371
O34 -0.02777 0.00211 0.02286
O35 0.00491 -0.05997 -0.00786
O36 0.01309 0.05674 -0.00903
Mn1 -0.00159 -0.01099 -0.00303
Sr1 -0.00262 -0.01902 0.00437
Sr2 -0.00948 -0.09791 0.00471
Mo1 0.00546 -0.02655 -0.02362
Mo2 -0.00436 0.01893 -0.00662
Mo3 -0.00135 0.01048 0.01082
Mo4 0.01503 0.02604 0.01522
Mo5 -0.00854 0.02261 0.00539
Mo6 0.00519 -0.02456 0.02935
Mo7 0.01135 0.00798 0.00823
Mo8 -0.00238 0.00463 -0.01020
Mo9 -0.00393 0.00882 0.00215
Mo10 -0.00650 0.02101 -0.00632
Mo11 0.01785 0.02409 -0.01522
Mo12 0.00925 0.00918 -0.00912
Eu1 0.03388 -0.00481 -0.00026
Eu2 0.00042 0.04215 -0.00616
Pb1 -0.00691 -0.08745 0.00708
Pb2 -0.00408 0.04092 -0.00307
Pb3 -0.00319 0.00588 -0.00089
Pb4 -0.00021 0.01853 0.00040
Pb5 -0.00156 -0.00468 -0.00089
Pb6 -0.00380 -0.00233 0.00015
Pb7 -0.00092 -0.02598 -0.00193

strain yz -2%
b1 5×5×3 0.10630438 271.01676296 271.12306733
b2 5×5×3 0.10176561 247.99686375 248.09862936
b3 5×5×3 0.20040778 237.02913694 237.22954472
stress -0.0219 -0.0114 -0.0155 -1.5547 0.0074 -0.0031
O1 0.00831 -0.04513 -0.06095
O2 0.00380 0.02932 0.05387
O3 -0.00132 0.03050 -0.01075
O4 0.00034 -0.06189 -0.03789
O5 0.00027 0.03061 0.01622
O6 -0.00101 -0.05043 0.02741
O7 -0.00241 -0.02457 -0.06044
O8 0.00900 -0.00815 0.00895
O9 -0.01442 -0.05969 -0.00391
O10 -0.00332 0.05887 -0.00199
O11 -0.00510 -0.04461 -0.00909
O12 0.01823 -0.00305 -0.01204
O13 -0.00824 -0.02720 0.05417
O14 0.00871 -0.00178 -0.01127
O15 0.00419 -0.01343 0.03093
O16 -0.00066 0.00448 0.00908
O17 0.00448 -0.01174 -0.03299
O18 -0.00127 0.01761 -0.02461
O19 -0.00111 -0.02225 0.00864
O20 -0.01245 0.05381 0.04822
O21 0.01693 -0.00315 0.01798
O22 -0.00336 -0.04643 0.00203
O23 0.02804 -0.00166 0.02726
O24 -0.00894 0.06434 0.00841
O25 -0.00496 -0.01667 -0.00697
O26 -0.00845 0.04470 -0.05712
O27 -0.00150 0.02539 -0.02934
O28 0.00274 -0.02880 0.00206
O29 -0.00067 0.03789 0.03857
O30 0.00061 -0.03303 -0.00938
O31 0.00936 -0.03991 0.06077
O32 0.00398 0.02925 -0.05152
O33 -0.00831 0.06364 -0.01036
O34 0.02908 -0.00314 -0.02280
O35 -0.00487 0.06016 0.01054
O36 -0.01297 -0.05911 0.00442
Mn1 0.00210 0.01235 0.00202
Sr1 0.00236 0.01765 0.00073
Sr2 0.00961 0.09695 0.00604
Mo1 -0.00780 0.02888 0.02676
Mo2 0.00076 -0.01423 0.00612
Mo3 0.00136 -0.01459 -0.00708
Mo4 -0.01475 -0.01557 -0.01253
Mo5 0.00785 -0.02242 -0.00904
Mo6 -0.00359 0.02602 -0.02646
Mo7 -0.00999 -0.01153 -0.00881
Mo8 0.00120 -0.00267 0.01412
Mo9 0.00042 -0.00785 0.00008
Mo10 0.01030 -0.02115 0.00363
Mo11 -0.01569 -0.02232 0.01298
Mo12 -0.01189 -0.01185 0.00956
Eu1 -0.03472 0.00474 0.00148
Eu2 -0.00052 -0.04202 -0.00504
Pb1 0.00635 0.08518 0.00588
Pb2 0.00468 -0.04014 -0.00084
Pb3 0.00224 -0.00553 -0.00040
Pb4 0.00093 -0.01909 0.00218
Pb5 0.00031 0.00377 0.00282
Pb6 0.00424 0.00519 0.00099
Pb7 0.00146 0.02550 -0.00134

strain xz +2%
b1 5×5×3 0.10296597 271.01676808 271.11973405
b2 5×5×3 0.10832507 247.99686054 248.10518561
b3 5×5×3 0.20065392 237.02913734 237.22979126
stress -0.0227 -0.0159 -0.0424 -0.0069 1.7125 -0.0003
O1 -0.01866 -0.00827 -0.05494
O2 0.03628 -0.00803 -0.06317
O3 0.11705 -0.00169 -0.05452
O4 -0.11421 0.00435 -0.05400
O5 0.11794 -0.00066 0.05102
O6 -0.11714 0.00307 0.05159
O7 -0.00447 0.00240 0.06163
O8 -0.01504 -0.00389 0.00371
O9 -0.03797 0.01510 -0.11311
O10 0.03553 0.01525 -0.11026
O11 -0.06077 -0.02345 0.12114
O12 0.05157 0.00677 0.13151
O13 0.00550 0.00417 -0.05792
O14 -0.01371 -0.00465 -0.00308
O15 0.10242 -0.00601 -0.03556
O16 -0.10305 -0.00625 0.04934
O17 0.09278 -0.00789 0.03803
O18 -0.09640 -0.00795 -0.05243
O19 0.02745 0.00209 -0.01258
O20 0.00306 -0.00257 0.06274
O21 0.04626 0.00608 -0.14087
O22 -0.05845 -0.02310 -0.11857
O23 0.00529 0.01040 0.08687
O24 0.00043 -0.03334 0.14999
O25 0.02277 0.00248 0.00924
O26 0.01573 -0.00247 -0.06917
O27 0.11787 0.00444 0.05277
O28 -0.07753 -0.00354 -0.04131
O29 0.11928 0.00411 -0.05054
O30 -0.07765 -0.00228 0.04405
O31 -0.02843 -0.00570 0.05496
O32 0.02497 -0.00981 0.05947
O33 -0.00157 -0.03361 -0.14735
O34 0.00752 0.01102 -0.08546
O35 0.03156 0.01453 0.10344
O36 -0.03796 0.01339 0.11671
Mn1 0.00465 0.01698 -0.00131
Sr1 -0.00764 0.01538 0.00148
Sr2 0.06992 0.00330 -0.00514
Mo1 -0.02132 -0.00072 -0.00900
Mo2 0.00249 0.04147 0.02381
Mo3 0.02404 0.00967 0.02957
Mo4 0.00597 -0.02151 0.02690
Mo5 -0.00259 0.01008 -0.01761
Mo6 -0.01923 -0.00075 0.01642
Mo7 0.00168 -0.01272 -0.00709
Mo8 0.01898 0.01134 -0.03352
Mo9 -0.00033 0.03921 -0.01792
Mo10 -0.00302 0.01006 0.01863
Mo11 0.01128 -0.02338 -0.02707
Mo12 -0.00127 -0.01272 0.00655
Eu1 -0.01408 0.01104 0.00034
Eu2 -0.09335 -0.00935 0.00383
Pb1 0.03296 -0.01087 -0.00127
Pb2 -0.10878 0.00445 0.00872
Pb3 0.00584 -0.01449 -0.00061
Pb4 0.02140 0.01261 -0.00416
Pb5 -0.02616 -0.00664 0.00074
Pb6 0.00925 0.00772 0.00005
Pb7 -0.02893 -0.00469 0.00423

strain xz -2%
b1 5×5×3 0.10481201 271.01676013 271.12157214
b2 5×5×3 0.09945847 247.99686524 248.09632372
b3 5×5×3 0.20061520 237.02913726 237.22975245
stress -0.0316 -0.0221 -0.0471 0.0060 -1.7112 0.0005
O1 0.02859 0.00659 0.05544
O2 -0.02353 0.01033 0.05973
O3 -0.11786 0.00347 0.05056
O4 0.11926 -0.00448 0.05189
O5 -0.11703 0.00282 -0.05211
O6 0.11414 -0.00628 -0.05282
O7 -0.00727 -0.00600 -0.06027
O8 0.01331 0.00441 -0.00445
O9 0.03988 -0.01497 0.11363
O10 -0.03177 -0.01465 0.10643
O11 0.05846 0.02505 -0.12081
O12 -0.04703 -0.00617 -0.13607
O13 0.00611 -0.00128 0.06046
O14 0.01328 0.00375 0.00232
O15 -0.09850 0.00384 0.03787
O16 0.09819 0.00670 -0.05391
O17 -0.09814 0.00175 -0.03629
O18 0.09884 0.00516 0.05125
O19 -0.02170 -0.00249 0.00928
O20 -0.01713 0.00392 -0.06798
O21 -0.04916 -0.00610 0.13347
O22 0.06002 0.02306 0.11980
O23 -0.00765 -0.01043 -0.08551
O24 0.00160 0.03359 -0.14747
O25 -0.02699 -0.00423 -0.01226
O26 -0.00189 0.00180 0.06309
O27 -0.12382 -0.00288 -0.04884
O28 0.07923 0.00295 0.04416
O29 -0.11228 -0.00521 0.05261
O30 0.07495 0.00308 -0.04143
O31 0.01932 0.00616 -0.05411
O32 -0.03577 0.01009 -0.06305
O33 -0.00110 0.03416 0.15209
O34 -0.00452 -0.01104 0.08544
O35 -0.03445 -0.01511 -0.10593
O36 0.03827 -0.01525 -0.11886
Mn1 -0.00408 -0.01538 -0.00124
Sr1 0.00746 -0.01653 0.00183
Sr2 -0.07007 -0.00421 -0.00427
Mo1 0.01904 0.00323 0.01088
Mo2 -0.00511 -0.03644 -0.02307
Mo3 -0.01945 -0.01273 -0.02921
Mo4 -0.00683 0.02856 -0.02178
Mo5 0.00356 -0.00944 0.01493
Mo6 0.02026 0.00032 -0.01386
Mo7 0.00125 0.00874 0.00708
Mo8 -0.02478 -0.01029 0.03427
Mo9 -0.00385 -0.03852 0.02144
Mo10 0.00514 -0.01053 -0.02006
Mo11 -0.00695 0.02717 0.02785
Mo12 -0.00262 0.01052 -0.00615
Eu1 0.01356 -0.01137 0.00189
Eu2 0.09344 0.00939 0.00460
Pb1 -0.03336 0.00872 -0.00103
Pb2 0.10964 -0.00386 0.00886
Pb3 -0.00658 0.01473 0.00224
Pb4 -0.02073 -0.01303 -0.00586
Pb5 0.02495 0.00545 0.00153
Pb6 -0.00908 -0.00497 -0.00253
Pb7 0.02932 0.00436 0.00431

strain xy +2%
b1 5×5×3 0.10427510 271.01676404 271.12103914
b2 5×5×3 0.10447360 247.99686264 248.10133624
b3 5×5×3 0.20159932 237.02913693 237.23073625
stress -0.0598 -0.0150 -0.0417 0.0026 0.0004 1.6444
O1 -0.00112 0.15574 -0.01182
O2 -0.00394 0.15592 -0.01175
O3 0.05568 0.04544 0.00231
O4 -0.15607 -0.01500 -0.00122
O5 -0.05504 -0.04344 0.00247
O6 0.15411 0.01312 -0.00027
O7 0.01473 -0.14218 0.00523
O8 -0.04550 0.07989 0.00131
O9 -0.00916 0.03701 0.02072
O10 0.00460 0.03949 0.01090
O11 0.00028 -0.03348 0.00280
O12 0.00338 -0.05923 -0.01185
O13 -0.01080 0.14036 0.00715
O14 0.04462 -0.07961 0.00106
O15 -0.16820 -0.01265 -0.00205
O16 -0.14998 0.00198 -0.00382
O17 0.16065 0.00948 -0.00174
O18 0.14173 -0.00463 -0.00164
O19 -0.04760 0.05183 0.00395
O20 0.00064 -0.13753 0.01366
O21 -0.00190 0.06144 -0.01201
O22 -0.00138 0.03338 0.00288
O23 0.00101 -0.04811 -0.01550
O24 0.01081 -0.04264 -0.00790
O25 0.04879 -0.05400 0.00414
O26 0.00367 0.13777 0.01173
O27 -0.17556 0.00495 0.00791
O28 0.04791 0.04452 0.00412
O29 0.17485 -0.00422 0.00706
O30 -0.05000 -0.04522 0.00244
O31 0.00152 -0.15631 -0.01178
O32 0.00395 -0.15364 -0.01157
O33 -0.01124 0.04222 -0.00732
O34 -0.00027 0.04813 -0.01682
O35 -0.00439 -0.03586 0.01221
O36 0.01020 -0.04203 0.01961
Mn1 0.00767 0.00098 0.01867
Sr1 -0.00042 -0.00039 0.01649
Sr2 0.00009 -0.00136 -0.01634
Mo1 -0.02221 0.02341 0.00340
Mo2 0.01555 0.01994 -0.00029
Mo3 -0.00220 0.02790 -0.00856
Mo4 -0.01742 0.02185 0.00298
Mo5 0.01768 -0.01323 -0.00365
Mo6 0.02517 -0.01601 0.00040
Mo7 -0.00043 -0.01793 -0.00271
Mo8 0.00329 -0.03201 -0.00733
Mo9 -0.01851 -0.01313 -0.00001
Mo10 -0.01510 0.01486 -0.00338
Mo11 0.02110 -0.02363 0.00378
Mo12 0.00125 0.01705 -0.00287
Eu1 -0.00185 0.00074 0.03078
Eu2 -0.00208 -0.00030 -0.00090
Pb1 0.00010 -0.00063 -0.01254
Pb2 0.00009 0.00012 -0.00962
Pb3 -0.00040 0.00088 -0.01418
Pb4 -0.00102 -0.00328 -0.00633
Pb5 -0.00292 -0.00014 0.02334
Pb6 0.00068 0.00057 -0.01058
Pb7 0.00089 0.00082 -0.01516

strain xy -2%
b1 5×5×3 0.10349292 271.01676416 271.12025708
b2 5×5×3 0.10322015 247.99686314 248.10008329
b3 5×5×3 0.19954800 237.02913762 237.22868562
stress -0.0026 -0.0480 -0.0138 -0.0034 0.0012 -1.6448
O1 -0.00002 -0.15743 0.01320
O2 0.00562 -0.15493 0.00966
O3 -0.05958 -0.04269 -0.00568
O4 0.16020 0.01296 0.00264
O5 0.05970 0.04472 -0.00284
O6 -0.15655 -0.01453 0.00249
O7 -0.01416 0.14031 -0.00637
O8 0.04625 -0.07678 -0.00117
O9 0.00248 -0.03488 -0.01935
O10 -0.01297 -0.04246 -0.01214
O11 0.00665 0.03492 -0.00364
O12 0.00755 0.05777 0.00972
O13 0.01016 -0.13926 -0.00743
O14 -0.04720 0.07589 -0.00082
O15 0.17170 0.00846 0.00083
O16 0.14826 -0.00452 0.00497
O17 -0.16519 -0.01383 0.00033
O18 -0.14238 0.00450 0.00620
O19 0.05113 -0.04819 -0.00568
O20 -0.00202 0.13882 -0.01528
O21 -0.00759 -0.06005 0.00674
O22 -0.00579 -0.03302 -0.00279
O23 0.00638 0.05063 0.01570
O24 -0.00268 0.04377 0.00742
O25 -0.05108 0.04848 -0.00564
O26 -0.00264 -0.13843 -0.01442
O27 0.17324 -0.00454 -0.00820
O28 -0.04969 -0.04449 -0.00230
O29 -0.17157 0.00407 -0.00876
O30 0.05026 0.04525 -0.00087
O31 0.00047 0.15643 0.01347
O32 -0.00369 0.15495 0.00958
O33 0.00246 -0.04242 0.00854
O34 -0.00660 -0.05076 0.01507
O35 0.01373 0.03872 -0.01127
O36 -0.00100 0.03809 -0.02011
Mn1 -0.00710 0.00084 -0.02063
Sr1 0.00026 -0.00070 -0.01374
Sr2 0.00018 0.00044 0.01772
Mo1 0.01868 -0.01920 -0.00443
Mo2 -0.01853 -0.01742 0.00118
Mo3 0.00228 -0.03108 0.00987
Mo4 0.01736 -0.01316 0.00125
Mo5 -0.01548 0.01048 0.00203
Mo6 -0.02298 0.01454 -0.00109
Mo7 0.00305 0.01520 0.00121
Mo8 -0.00493 0.03342 0.00839
Mo9 0.01497 0.01666 0.00313
Mo10 0.01577 -0.01205 0.00280
Mo11 -0.01774 0.02618 -0.00360
Mo12 -0.00493 -0.02048 0.00208
Eu1 0.00111 -0.00108 -0.02962
Eu2 0.00191 0.00051 0.00264
Pb1 -0.00041 -0.00154 0.01157
Pb2 0.00059 0.00051 0.01372
Pb3 -0.00083 -0.00074 0.01367
Pb4 0.00206 0.00311 0.00629
Pb5 0.00157 -0.00086 -0.02132
Pb6 -0.00015 0.00218 0.01135
Pb7 -0.00059 -0.00125 0.01367
```

A change of one cycle is a polarisation of one electron's charge times that vector over the volume. For the strain zz the phases change by -0.00277, -0.00213, -0.00518 over 2%. Multiplying by the unstrained vectors, dividing by 768.75 Å³ and by the strain, and taking 1 e/Å² as 16.022 C/m² gives 0.001, 0.004, 0.065 C/m² along x, y and z. Here and below a 3×6 matrix has the polarisation along x, y and z as rows and the strains xx, yy, zz, yz, xz and xy as columns. With the atoms held, and averaged over the symmetry, the piezoelectric tensor e in C/m² is:

```
-0.001  -0.001   0.001   0.021   0.008   0.001
 0.000   0.001   0.004   0.017   0.037   0.001
 0.044  -0.040   0.065  -0.002   0.000  -0.013
```

Real atoms don't stay put. The strain's forces on them, Λ, shift them by Φ⁻¹Λ, where Φ is the force constants, and the Born charges turn those shifts into a polarisation. The shifts, in Å for a strain of 1, are the following for one atom of each site, along x, y and z:

| Site | xx | yy | zz | yz | xz | xy |
| --- | --- | --- | --- | --- | --- | --- |
| O1 | 0.32 0.02 0.01 | 2.04 0.18 0.28 | -1.10 0.14 0.39 | 0.05 0.12 0.82 | -0.38 0.02 -0.80 | -0.01 0.42 -0.47 |
| O2 | 0.15 -0.09 -0.05 | 1.35 -0.18 0.75 | -1.54 -0.10 0.28 | -0.03 -0.17 -1.34 | 0.40 -0.03 -1.76 | -0.11 0.45 -0.11 |
| O3 | -0.07 1.02 1.07 | 0.08 1.96 -1.15 | -0.11 -1.64 2.13 | -0.20 -0.18 0.00 | 0.23 -0.16 -0.22 | 0.13 0.09 0.02 |
| O4 | -0.02 -1.33 -0.36 | -0.04 -1.37 1.34 | -0.27 1.09 -1.45 | 0.18 0.54 0.04 | -0.25 0.49 -0.84 | -0.40 -0.21 0.05 |
| O5 | 0.06 -1.02 1.02 | -0.06 -1.93 -1.12 | 0.13 1.64 2.15 | -0.20 -0.22 0.04 | 0.22 -0.23 0.22 | -0.13 -0.09 0.00 |
| O6 | 0.05 1.29 -0.41 | 0.01 1.30 1.26 | 0.23 -1.03 -1.45 | 0.19 0.52 -0.06 | -0.23 0.48 0.81 | 0.38 0.22 0.09 |
| O7 | -0.01 0.04 0.42 | -1.26 0.17 -0.18 | 1.24 0.27 0.05 | 0.06 -0.09 1.44 | 0.10 0.06 1.89 | 0.14 -0.18 0.04 |
| O8 | 1.55 -0.25 -1.83 | 2.11 -0.18 0.29 | -2.28 0.00 1.76 | -0.35 0.09 -1.45 | -0.10 -0.15 -2.64 | -0.82 0.26 0.68 |
| O9 | -0.79 -0.01 -0.06 | 1.06 0.28 0.15 | -1.59 0.11 0.14 | 0.35 -0.42 -0.09 | -0.18 -0.22 0.06 | -0.11 0.69 0.02 |
| O10 | -0.38 0.11 0.15 | 1.01 -0.36 0.00 | -1.49 0.06 -0.10 | -0.06 0.08 0.18 | 0.39 0.66 -0.20 | 0.12 0.38 -0.02 |
| O11 | 0.45 -0.84 -0.02 | -1.30 0.11 0.14 | 2.18 0.77 0.22 | -0.11 -0.76 0.11 | -1.54 -2.55 0.36 | 0.08 -0.02 -0.01 |
| O12 | 0.37 0.91 0.20 | -1.70 -0.18 0.16 | 2.31 -0.38 0.36 | 0.00 2.26 -0.03 | 2.25 3.39 0.28 | 0.12 -1.01 -0.03 |
| O13 | 0.01 0.01 0.02 | 1.27 -0.14 -0.02 | -1.23 -0.27 0.35 | 0.15 -0.07 -1.34 | 0.08 0.04 -1.83 | -0.13 0.18 0.05 |
| O14 | -1.51 0.22 -1.23 | -2.05 0.17 -0.02 | 2.27 0.00 1.27 | -0.38 0.07 1.31 | -0.24 -0.15 2.43 | 0.80 -0.26 0.60 |
| O15 | -0.33 -0.55 1.11 | -0.10 -0.05 -0.19 | -0.04 0.37 0.16 | 0.15 -0.10 -0.53 | 0.32 -0.36 -0.46 | -0.37 -0.24 -0.33 |
| O16 | -0.02 -0.37 -1.30 | 0.02 -0.36 1.15 | 0.14 0.33 -0.34 | 0.03 -0.54 0.07 | -0.20 -1.03 0.92 | -0.38 0.04 -0.17 |
| O17 | 0.37 0.76 0.99 | 0.08 0.20 -0.19 | 0.00 -0.41 0.23 | 0.14 -0.16 0.69 | 0.29 -0.36 0.43 | 0.36 0.22 -0.33 |
| O18 | 0.00 0.68 -0.99 | -0.02 0.64 1.35 | -0.12 -0.23 -0.37 | 0.03 -0.49 0.08 | -0.18 -1.13 -1.08 | 0.37 -0.05 -0.19 |
| O19 | 1.20 -0.15 1.30 | 2.08 -0.12 0.63 | -2.60 -0.10 -0.73 | -0.22 0.14 -1.03 | 0.02 -0.22 -1.83 | -0.97 0.01 -0.66 |
| O20 | -0.11 -0.06 -0.20 | -1.19 -0.13 0.02 | 1.07 -0.06 -0.25 | 0.22 -0.08 -0.45 | -0.18 0.00 1.08 | -0.05 -0.19 0.41 |
| O21 | -0.04 0.01 0.24 | 1.62 -0.23 0.17 | -2.42 -0.25 0.33 | 0.00 2.11 0.02 | 2.09 3.11 -0.30 | -0.13 0.98 -0.03 |
| O22 | -0.56 0.39 -0.03 | 1.42 0.15 0.15 | -2.05 -0.43 0.22 | -0.10 -0.67 -0.10 | -1.55 -2.47 -0.35 | -0.10 0.05 -0.01 |
| O23 | 0.61 -0.38 -0.06 | -1.18 -0.14 0.06 | 1.53 0.06 -0.01 | -0.17 0.59 -0.05 | 0.41 1.19 0.17 | -0.14 -0.19 0.00 |
| O24 | -0.15 0.46 0.01 | -1.45 0.35 -0.11 | 2.70 -0.16 -0.25 | 0.03 -1.06 -0.02 | -0.36 -1.84 0.55 | 0.14 -0.92 0.02 |
| O25 | -1.26 0.11 1.70 | -2.06 0.12 0.36 | 2.65 0.11 -1.13 | -0.30 0.13 1.18 | -0.07 -0.22 1.95 | 0.99 -0.01 -0.76 |
| O26 | 0.07 0.03 -0.22 | 1.18 0.16 0.05 | -1.06 0.08 -0.20 | 0.15 -0.08 0.51 | -0.18 0.00 -1.10 | 0.07 0.19 0.44 |
| O27 | 0.20 -1.04 0.56 | 0.11 -0.93 -1.08 | 0.20 1.45 1.92 | 0.03 -0.13 0.67 | 0.47 0.19 -0.09 | -0.35 0.10 0.23 |
| O28 | -0.23 0.88 -0.85 | 0.05 1.85 1.34 | 0.06 -1.60 -1.61 | -0.20 0.14 0.15 | -0.32 -0.19 0.43 | 0.15 -0.11 0.00 |
| O29 | -0.20 1.08 0.58 | -0.11 0.90 -1.09 | -0.19 -1.49 1.95 | 0.03 -0.09 -0.72 | 0.44 0.17 0.14 | 0.34 -0.09 0.24 |
| O30 | 0.22 -0.93 -0.95 | -0.03 -1.88 1.42 | -0.03 1.56 -1.52 | -0.21 0.14 -0.14 | -0.30 -0.26 -0.46 | -0.16 0.11 -0.03 |
| O31 | -0.32 -0.05 -0.02 | -2.04 -0.17 0.31 | 1.06 -0.10 0.39 | 0.06 0.11 -0.86 | -0.34 0.01 0.75 | -0.01 -0.42 -0.50 |
| O32 | -0.19 0.12 0.26 | -1.35 0.18 0.60 | 1.62 0.09 -0.02 | -0.07 -0.18 1.28 | 0.39 -0.04 1.71 | 0.11 -0.45 -0.13 |
| O33 | 0.13 -0.71 -0.03 | 1.44 -0.17 -0.10 | -2.71 0.32 -0.23 | 0.02 -1.08 0.03 | -0.39 -1.88 -0.54 | -0.14 0.94 0.01 |
| O34 | -0.58 0.54 -0.06 | 1.17 -0.03 0.02 | -1.56 -0.21 -0.02 | -0.19 0.64 0.04 | 0.41 1.25 -0.19 | 0.14 0.16 0.00 |
| O35 | 0.47 0.13 0.15 | -0.96 0.34 0.01 | 1.40 -0.21 -0.13 | -0.03 0.06 -0.20 | 0.43 0.64 0.18 | -0.16 -0.39 -0.02 |
| O36 | 0.69 -0.13 -0.08 | -1.08 -0.17 0.17 | 1.60 0.06 0.15 | 0.29 -0.41 0.08 | -0.14 -0.18 -0.04 | 0.07 -0.68 0.01 |
| Mn1 | 0.08 -0.04 -0.06 | -0.04 0.06 0.11 | -0.02 -0.03 -0.34 | 0.80 -0.15 -0.03 | 0.32 -0.01 -0.02 | 0.22 -0.01 -0.13 |
| Sr1 | 0.08 0.04 0.15 | -0.04 0.02 -0.64 | -0.08 0.00 -0.39 | 0.66 -0.29 0.04 | 0.34 0.30 0.02 | -0.02 0.00 0.13 |
| Sr2 | -0.22 -0.12 -0.10 | 0.07 0.00 -0.87 | 0.15 0.06 -0.15 | -1.20 -1.23 0.03 | -0.86 -1.00 0.00 | 0.02 -0.02 0.02 |
| Mo1 | 0.25 -0.06 0.04 | -0.09 0.26 -0.01 | -0.10 0.21 0.08 | 0.06 -0.14 -0.06 | 0.13 0.19 0.00 | -0.03 0.10 0.01 |
| Mo2 | -0.17 -0.16 0.15 | -0.06 0.11 0.08 | -0.06 0.08 -0.34 | 0.23 0.10 -0.10 | -0.04 -0.13 0.35 | 0.04 0.17 0.00 |
| Mo3 | 0.26 0.02 -0.06 | 0.01 -0.44 -0.05 | 0.10 -0.16 0.27 | 0.03 -0.15 0.18 | 0.07 -0.05 0.29 | 0.02 0.10 -0.02 |
| Mo4 | 0.07 0.04 0.03 | -0.05 -0.07 0.02 | -0.49 -0.16 -0.21 | 0.11 0.20 0.06 | -0.09 0.30 -0.04 | -0.11 0.08 -0.02 |
| Mo5 | 0.17 0.02 0.04 | -0.04 0.04 0.01 | 0.31 -0.08 0.01 | -0.25 0.14 0.09 | -0.07 -0.21 0.22 | 0.03 -0.12 0.00 |
| Mo6 | -0.32 0.12 -0.01 | 0.06 -0.26 -0.03 | 0.13 -0.22 0.08 | 0.07 -0.14 0.06 | 0.14 0.18 0.02 | 0.04 -0.10 0.01 |
| Mo7 | 0.09 0.04 0.03 | 0.05 -0.02 -0.08 | 0.01 -0.05 0.06 | -0.16 0.04 0.08 | 0.02 -0.20 0.11 | -0.02 -0.11 0.01 |
| Mo8 | -0.24 0.01 -0.04 | 0.01 0.44 -0.04 | -0.08 0.18 0.31 | 0.04 -0.17 -0.19 | 0.05 -0.06 -0.31 | -0.02 -0.08 0.00 |
| Mo9 | 0.14 0.10 0.15 | 0.04 -0.10 0.10 | 0.04 -0.02 -0.30 | 0.21 0.09 0.09 | -0.05 -0.14 -0.32 | -0.04 -0.16 -0.03 |
| Mo10 | -0.19 -0.07 -0.01 | 0.06 -0.05 0.01 | -0.29 0.10 0.05 | -0.24 0.13 -0.09 | -0.06 -0.20 -0.20 | -0.04 0.13 -0.01 |
| Mo11 | 0.00 -0.01 0.00 | 0.02 0.06 0.01 | 0.47 0.15 -0.25 | 0.11 0.20 -0.07 | -0.07 0.31 0.03 | 0.11 -0.09 -0.03 |
| Mo12 | -0.09 -0.07 0.03 | -0.03 0.01 -0.06 | 0.01 0.05 0.06 | -0.15 0.03 -0.09 | 0.01 -0.20 -0.12 | 0.02 0.12 0.00 |
| Eu1 | 0.01 -0.01 0.05 | -0.01 0.00 -0.01 | -0.01 0.05 -0.03 | 0.65 -0.13 -0.02 | 0.03 0.10 0.01 | 0.01 0.01 0.21 |
| Eu2 | 0.07 0.03 -0.32 | -0.08 -0.04 0.00 | -0.13 0.03 0.74 | 0.41 -0.30 -0.01 | -0.46 0.35 0.02 | -0.05 0.00 0.18 |
| Pb1 | -0.03 0.02 -0.26 | 0.07 0.00 -0.96 | 0.05 0.04 -2.56 | -0.88 -0.15 0.02 | -0.04 -0.42 0.03 | 0.01 0.01 -0.01 |
| Pb2 | 0.01 -0.05 -1.33 | -0.04 0.01 -0.84 | -0.01 -0.01 -1.12 | 0.13 0.26 -0.01 | -0.75 -0.13 0.01 | 0.01 0.00 0.00 |
| Pb3 | -0.04 -0.11 1.65 | -0.01 -0.08 -0.84 | 0.09 -0.02 -3.15 | -0.50 0.26 -0.05 | -0.12 1.07 0.13 | 0.02 0.00 -0.53 |
| Pb4 | -0.11 -0.10 -0.62 | 0.01 -0.02 -0.16 | -0.09 -0.01 1.71 | 0.21 -0.06 -0.10 | -0.11 -0.65 0.00 | -0.05 -0.02 0.55 |
| Pb5 | 0.05 -0.47 -0.63 | -0.03 -0.23 -1.30 | -0.02 -0.11 -1.04 | 0.22 0.44 -0.06 | 0.14 2.22 0.07 | -0.02 0.02 0.22 |
| Pb6 | 0.06 -0.03 -0.40 | 0.00 -0.03 -0.52 | -0.10 0.02 3.35 | -0.11 0.16 -0.10 | 0.21 0.36 0.01 | -0.04 0.02 0.69 |
| Pb7 | -0.05 -0.02 0.47 | 0.00 0.00 -0.90 | 0.07 0.05 -1.48 | 0.20 0.07 -0.02 | -0.57 -0.04 0.06 | 0.02 0.00 -0.41 |

They add this to e, in C/m²:

```
-0.018  -0.021   0.002   0.035  -0.276   0.014
-0.103  -0.036   0.004  -0.024   0.281   0.006
-0.166  -0.833  -0.721  -0.032   0.052   0.142
```

So the whole tensor is:

```
-0.018  -0.022   0.004   0.056  -0.268   0.015
-0.102  -0.034   0.008  -0.007   0.318   0.007
-0.122  -0.873  -0.656  -0.034   0.052   0.129
```

Its largest entry has a size of 0.87 ± 0.02 C/m². Worked out again, it changes by 0.019 with every frequency raised by 0.95%, as the tests moved the first frozen mode, with its noise added in quadrature.

The same shifts lower the elastic constants by ΛᵀΦ⁻¹Λ/V, from a mean of 357.9 GPa for C₁₁, C₂₂ and C₃₃ with the atoms held to 316.2. At zero field, in GPa, they are:

```
308.5  105.7  111.9   -0.2   -0.1   -0.2
105.7  316.6  139.1    0.3    0.5    2.5
111.9  139.1  323.3    0.2    0.3   -2.5
 -0.2    0.3    0.2   67.5   -2.2    0.1
 -0.1    0.5    0.3   -2.2   59.6    0.0
 -0.2    2.5   -2.5    0.1    0.0   66.7
```

The response to a stress is d = e C⁻¹, in pC/N:

```
-0.06  -0.07   0.07   0.68  -4.48   0.22
-0.37  -0.07   0.18   0.07   5.35   0.12
 0.93  -2.54  -1.25  -0.45   0.89   1.99
```

Over all directions, the largest longitudinal coefficient, the charge on two faces for a force across them, is 3.3 ± 0.1 pC/N, along (0.58, -0.49, -0.65). Worked out again, it changes by 0.09 with every frequency raised by 0.95%, as the tests moved the first frozen mode, with its noise added in quadrature. The strained cells' mesh, cutoff and step weren't tested, and aren't in these error bars. In Kelvin's form, which doubles the shear constants, the lowest eigenvalue of the elastic constants is 118.0 GPa.

The log of the vibrations tells of the spins and the U.

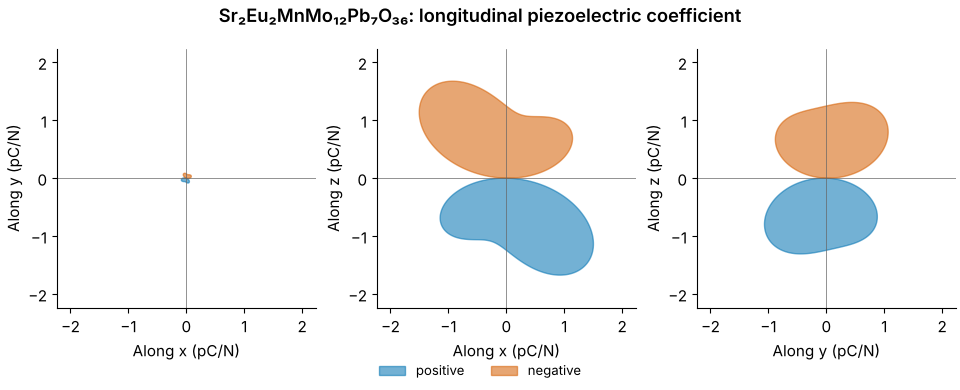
The longitudinal piezoelectric coefficient of polymorph F4 of Sr2Eu2MnMo12Pb7O36 in the three Cartesian planes. The distance from the centre is its size along that direction, and the colour its sign. A plane that looks empty has almost none.

### Polarisation

The point group 1 is polar. A polarisation has a meaning only against a non-polar reference, and the nearest centrosymmetric arrangement that was found in this cell needs an atom to move by 3.35 Å, so none is given.

### Second harmonics

The second-harmonic coefficients weren't calculated, since third-order perturbation theory wasn't run for this cell.

The error bars are numerical, and rounded up. They leave out the functional's own error, which is usually the larger, and all effects of temperature.


These are this log's own runs. The modes and the unstrained crystal's tensors are from those of the earlier logs, whose wall times name their builds.

```
Our DFT code, r²SCAN+rVV10+U with spin, the stress and forces of a strained cell: 60 atoms (P1 at rest), 5×5×3 k-points, 594 eV, 20 s (median of 12 runs) on one NVIDIA H100 GPU
```

### Limits

All values are at 0 K, for a single domain.

## Infrared spectrum and reflectivity: polymorph F4 of Sr2Eu2MnMo12Pb7O36

The state of this polymorph that was run is S629.

### The lines

A vibration absorbs infrared light if it moves charge. Its dipole p is the sum over the atoms of the Born charge times the mass-weighted eigenvector over the root of the mass. The modes are from r²SCAN+rVV10 with a Hubbard U of 8.55 eV on Eu, 3.2 eV on Mn and 3.42 eV on Mo and the Born charges from HSE06, both in our DFT code. A line's strength, averaged over directions, is 974.88 |p|² in km/mol of cells, with p in e/√amu. For the strongest, at 521 cm⁻¹ (A), that is 974.88 × 12.71406 = 12394.7 km/mol, and the cell holds one formula unit.

The log of the vibrations tells of the spins and the U.

| cm⁻¹ | µm | Symmetry | Strength (km/mol per formula unit) | Share of all (%) | Share along x, y, z (%) | Kinetic energy and motion |
| --- | --- | --- | --- | --- | --- | --- |
| 28.3 | 353.8 | A | 170 | 0.2 | 0 99 1 | Pb 89% |
| 34.8 | 287.2 | A | 585 | 0.6 | 0 0 100 | Pb 80% |
| 40.9 | 244.5 | A | 115 | 0.1 | 78 15 7 | Pb 71%, O 16% |
| 42.7 | 234.1 | A | 23.2 | 0.0 | 45 3 51 | Pb 93% |
| 45.2 | 221.3 | A | 62.9 | 0.1 | 88 12 1 | Pb 89% |
| 45.4 | 220.1 | A | 0.490 | 0.0 | 4 96 0 | Pb 71% |
| 49.3 | 202.7 | A | 91.6 | 0.1 | 55 42 3 | Pb 80% |
| 49.6 | 201.5 | A | 78.2 | 0.1 | 92 0 8 | Pb 88% |
| 50.7 | 197.4 | A | 339 | 0.4 | 1 2 97 | Pb 86% |
| 51.3 | 194.8 | A | 136 | 0.1 | 68 30 3 | Pb 79% |
| 52.2 | 191.7 | A | 36.1 | 0.0 | 4 87 10 | Pb 88% |
| 52.7 | 189.6 | A | 157 | 0.2 | 11 89 0 | Pb 69% |
| 55.4 | 180.5 | A | 147 | 0.2 | 82 17 0 | Pb 65% |
| 59.1 | 169.1 | A | 37.1 | 0.0 | 59 41 0 | Pb 74% |
| 60.9 | 164.3 | A | 12.5 | 0.0 | 6 94 0 | Pb 84% |
| 62.4 | 160.4 | A | 39.7 | 0.0 | 1 6 92 | Pb 91% |
| 63.5 | 157.6 | A | 348 | 0.4 | 6 94 0 | Pb 62%, Eu 15% |
| 68.2 | 146.6 | A | 310 | 0.3 | 90 10 0 | Pb 45%, Eu 22%, O 17% |
| 69.9 | 143.0 | A | 1.95 | 0.0 | 99 0 1 | Pb 78% |
| 72.1 | 138.7 | A | 342 | 0.4 | 97 3 0 | Pb 55%, Mn 20% |
| 80.2 | 124.7 | A | 11.5 | 0.0 | 28 72 0 | Pb 53%, Eu 15% |
| 82.6 | 121.1 | A | 85.4 | 0.1 | 79 21 0 | Pb 57%, Eu 17% |
| 83.6 | 119.6 | A | 192 | 0.2 | 95 5 0 | Pb 35%, Eu 26% |
| 85.5 | 117.0 | A | 221 | 0.2 | 89 8 3 | O 34%, Pb 21%, Sr 21% |
| 88.2 | 113.3 | A | 632 | 0.7 | 1 0 99 | Sr 60%, Pb 16% |
| 93.0 | 107.5 | A | 543 | 0.6 | 98 1 1 | O 27%, Mo 26%, Pb 17% |
| 94.1 | 106.3 | A | 470 | 0.5 | 1 0 99 | Eu 36%, Pb 27%, O 16% |
| 98.0 | 102.0 | A | 140 | 0.1 | 53 47 0 | Mo 30%, Eu 28%, O 23% |
| 100.0 | 100.0 | A | 591 | 0.6 | 30 70 0 | Eu 37%, Mo 18%, O 15% |
| 102.0 | 98.0 | A | 58.4 | 0.1 | 29 65 6 | O 33%, Sr 23%, Pb 17% |
| 102.4 | 97.6 | A | 189 | 0.2 | 43 57 0 | Sr 25%, O 21%, Pb 18% |
| 104.5 | 95.7 | A | 18.4 | 0.0 | 29 0 71 | O 48%, Pb 31% |
| 106.1 | 94.3 | A | 84.8 | 0.1 | 95 5 0 | O 30%, Sr 26%, Eu 18% |
| 109.3 | 91.5 | A | 300 | 0.3 | 0 0 100 | Eu 53%, O 25% |
| 112.6 | 88.8 | A | 54.6 | 0.1 | 13 86 1 | O 28%, Sr 28%, Eu 19% |
| 115.1 | 86.9 | A | 35.7 | 0.0 | 0 1 99 | O 40%, Sr 25%, Eu 20% |
| 116.1 | 86.1 | A | 52.1 | 0.1 | 31 69 0 | O 42%, Mo 30%, Sr 22% |
| 119.7 | 83.5 | A | 19.8 | 0.0 | 64 36 0 | Mo 48%, O 33% |
| 123.9 | 80.7 | A | 485 | 0.5 | 18 82 0 | Mo 37%, O 31% |
| 127.6 | 78.4 | A | 308 | 0.3 | 80 20 0 | Mo 33%, O 31%, Eu 20% |
| 133.5 | 74.9 | A | 9.55 | 0.0 | 0 2 98 | Mo 78%, O 21% |
| 137.5 | 72.7 | A | 40.5 | 0.0 | 0 99 1 | O 55% |
| 140.9 | 71.0 | A | 12.1 | 0.0 | 0 4 96 | O 61% |
| 144.1 | 69.4 | A | 126 | 0.1 | 2 0 98 | Mo 38%, O 33%, Mn 23% |
| 146.1 | 68.4 | A | 35.3 | 0.0 | 98 1 1 | O 59%, Sr 22% |
| 146.5 | 68.3 | A | 30.8 | 0.0 | 7 0 93 | Mo 64%, O 27% |
| 148.6 | 67.3 | A | 62.4 | 0.1 | 1 0 99 | Mo 66%, O 28% |
| 149.5 | 66.9 | A | 181 | 0.2 | 0 0 100 | Mo 57%, O 31% |
| 154.2 | 64.9 | A | 82.7 | 0.1 | 19 81 0 | O 40%, Mn 38%, Mo 17% |
| 158.1 | 63.2 | A | 85.9 | 0.1 | 0 2 98 | O 70%, Mo 24% |
| 160.1 | 62.5 | A | 209 | 0.2 | 3 97 0 | Sr 44%, O 27%, Mo 22% |
| 164.5 | 60.8 | A | 115 | 0.1 | 0 0 100 | Mo 77%, O 21% |
| 168.1 | 59.5 | A | 133 | 0.1 | 6 0 94 | O 67% |
| 171.0 | 58.5 | A | 74.3 | 0.1 | 78 9 14 | O 44%, Mo 44% |
| 172.3 | 58.0 | A | 16.4 | 0.0 | 1 0 99 | Mo 86% |
| 174.4 | 57.3 | A | 5.57 | 0.0 | 8 92 0 | Mo 52%, O 35% |
| 177.6 | 56.3 | A | 1.26 | 0.0 | 8 0 91 | Mo 80%, O 19% |
| 180.2 | 55.5 | A | 11.3 | 0.0 | 55 44 1 | Mo 63%, O 24% |
| 184.4 | 54.2 | A | 1.14 | 0.0 | 30 41 29 | O 74%, Mo 24% |
| 190.4 | 52.5 | A | 66.4 | 0.1 | 99 1 0 | Mo 46%, O 42% |
| 197.8 | 50.5 | A | 0.398 | 0.0 | 0 55 45 | O 74%, Mo 20% |
| 200.2 | 50.0 | A | 29.5 | 0.0 | 1 52 47 | O 66%, Mo 28% |
| 200.5 | 49.9 | A | 26.1 | 0.0 | 0 57 43 | O 67%, Mo 26% |
| 207.6 | 48.2 | A | 31.6 | 0.0 | 0 0 100 | Mo 54%, O 44% |
| 208.2 | 48.0 | A | 201 | 0.2 | 98 2 0 | O 79%, Mo 17% |
| 213.9 | 46.7 | A | 240 | 0.3 | 51 49 0 | O 72%, Mo 19% |
| 220.8 | 45.3 | A | 24.8 | 0.0 | 94 3 3 | O 82% |
| 224.1 | 44.6 | A | 417 | 0.4 | 0 0 100 | O 65%, Mo 32% |
| 225.7 | 44.3 | A | 102 | 0.1 | 86 13 1 | O 68%, Mo 28% |
| 228.9 | 43.7 | A | 241 | 0.3 | 97 1 1 | O 84% |
| 229.6 | 43.5 | A | 28.3 | 0.0 | 15 0 85 | O 63%, Mo 36% |
| 233.8 | 42.8 | A | 146 | 0.2 | 3 0 97 | Mo 46%, O 42% |
| 234.2 | 42.7 | A | 131 | 0.1 | 74 20 6 | O 82% |
| 238.4 | 41.9 | A | 47.7 | 0.1 | 3 1 95 | O 68%, Mo 28% |
| 241.1 | 41.5 | A | 423 | 0.4 | 94 6 0 | O 82%, Mo 16% |
| 244.2 | 41.0 | A | 16.2 | 0.0 | 0 0 100 | Mo 62%, O 33% |
| 244.9 | 40.8 | A | 41.9 | 0.0 | 18 82 0 | O 74%, Mo 23% |
| 248.6 | 40.2 | A | 25.0 | 0.0 | 0 1 99 | O 52%, Mo 47% |
| 249.1 | 40.2 | A | 296 | 0.3 | 73 27 0 | O 74%, Mo 23% |
| 251.9 | 39.7 | A | 1071 | 1.1 | 98 2 0 | O 76%, Mo 22% |
| 254.4 | 39.3 | A | 191 | 0.2 | 13 1 86 | O 70%, Mo 28% |
| 257.1 | 38.9 | A | 1479 | 1.6 | 86 14 0 | O 76%, Mo 22% |
| 260.6 | 38.4 | A | 226 | 0.2 | 2 0 98 | O 73%, Mo 25% |
| 262.3 | 38.1 | A | 574 | 0.6 | 65 35 0 | O 80%, Mo 17% |
| 266.0 | 37.6 | A | 107 | 0.1 | 11 9 79 | Mo 54%, O 45% |
| 266.9 | 37.5 | A | 473 | 0.5 | 29 61 10 | O 65%, Mo 32% |
| 268.2 | 37.3 | A | 910 | 1.0 | 0 2 98 | O 58%, Mo 36% |
| 269.3 | 37.1 | A | 58.8 | 0.1 | 3 2 95 | Mo 50%, O 49% |
| 274.6 | 36.4 | A | 1231 | 1.3 | 85 13 2 | O 55%, Mo 41% |
| 277.9 | 36.0 | A | 1824 | 1.9 | 0 0 99 | O 72%, Mo 27% |
| 280.4 | 35.7 | A | 349 | 0.4 | 73 0 27 | O 77%, Mo 20% |
| 281.2 | 35.6 | A | 1270 | 1.4 | 98 1 1 | O 67%, Mo 31% |
| 281.6 | 35.5 | A | 255 | 0.3 | 88 11 1 | O 86% |
| 286.2 | 34.9 | A | 1371 | 1.5 | 0 0 100 | O 69%, Mo 29% |
| 288.7 | 34.6 | A | 1764 | 1.9 | 2 98 0 | O 71%, Mo 24% |
| 291.4 | 34.3 | A | 107 | 0.1 | 1 3 96 | O 78%, Mo 20% |
| 292.8 | 34.2 | A | 2738 | 2.9 | 1 0 99 | O 68%, Mo 31% |
| 296.6 | 33.7 | A | 396 | 0.4 | 96 0 4 | O 49%, Mo 48% |
| 298.1 | 33.5 | A | 753 | 0.8 | 1 99 0 | O 62%, Mo 37% |
| 298.7 | 33.5 | A | 843 | 0.9 | 68 27 6 | O 70%, Mo 28% |
| 299.2 | 33.4 | A | 1149 | 1.2 | 43 56 1 | O 61%, Mo 38% |
| 302.7 | 33.0 | A | 702 | 0.7 | 70 29 0 | O 69%, Mo 29% |
| 304.0 | 32.9 | A | 1768 | 1.9 | 0 0 100 | O 72%, Mo 25% |
| 308.3 | 32.4 | A | 3.72 | 0.0 | 28 51 21 | O 85% |
| 310.8 | 32.2 | A | 172 | 0.2 | 29 71 0 | O 74%, Mo 24% |
| 311.7 | 32.1 | A | 432 | 0.5 | 21 79 0 | Mo 51%, O 43% |
| 313.4 | 31.9 | A | 389 | 0.4 | 55 44 2 | O 58%, Mo 40% |
| 314.6 | 31.8 | A | 1402 | 1.5 | 77 22 1 | O 74%, Mo 25% |
| 316.2 | 31.6 | A | 196 | 0.2 | 1 0 99 | O 74%, Mo 23% |
| 323.0 | 31.0 | A | 1579 | 1.7 | 2 0 98 | O 83%, Mo 16% |
| 324.3 | 30.8 | A | 448 | 0.5 | 57 27 16 | O 75%, Mo 24% |
| 325.3 | 30.7 | A | 407 | 0.4 | 54 45 1 | O 62%, Mo 36% |
| 326.5 | 30.6 | A | 845 | 0.9 | 79 21 0 | O 70%, Mo 29% |
| 331.1 | 30.2 | A | 371 | 0.4 | 56 43 1 | O 75%, Mo 22% |
| 334.2 | 29.9 | A | 395 | 0.4 | 0 0 100 | O 82%, Mo 17% |
| 336.8 | 29.7 | A | 37.8 | 0.0 | 92 7 1 | O 69%, Mo 29% |
| 338.0 | 29.6 | A | 268 | 0.3 | 72 26 2 | O 76%, Mo 22% |
| 340.6 | 29.4 | A | 156 | 0.2 | 11 3 86 | O 76%, Mo 21% |
| 342.9 | 29.2 | A | 664 | 0.7 | 40 60 0 | O 63%, Mo 35% |
| 346.9 | 28.8 | A | 200 | 0.2 | 26 73 1 | O 68%, Mo 28% |
| 349.6 | 28.6 | A | 315 | 0.3 | 17 82 0 | O 77%, Mo 22% |
| 353.7 | 28.3 | A | 18.0 | 0.0 | 5 83 13 | O 80%, Mo 18% |
| 356.8 | 28.0 | A | 1626 | 1.7 | 1 99 0 | O 68%, Mo 31% |
| 361.3 | 27.7 | A | 90.8 | 0.1 | 16 84 1 | O 65%, Mo 33% |
| 361.9 | 27.6 | A | 260 | 0.3 | 0 1 98 | O 95% |
| 375.5 | 26.6 | A | 265 | 0.3 | 0 0 99 | O 92% |
| 380.9 | 26.3 | A | 394 | 0.4 | 86 14 0 | O 87% |
| 383.0 | 26.1 | A | 242 | 0.3 | 35 65 0 | O 82%, Mo 17% |
| 384.5 | 26.0 | A | 125 | 0.1 | 0 1 99 | O 91% |
| 399.2 | 25.0 | A | 6.24 | 0.0 | 14 30 57 | O 94% |
| 400.6 | 25.0 | A | 285 | 0.3 | 20 80 0 | O 87% |
| 405.9 | 24.6 | A | 412 | 0.4 | 1 86 13 | O 82%, Mo 18% |
| 406.0 | 24.6 | A | 553 | 0.6 | 1 92 7 | O 82%, Mo 17% |
| 412.9 | 24.2 | A | 21.3 | 0.0 | 4 95 1 | O 95% |
| 422.4 | 23.7 | A | 21.6 | 0.0 | 0 0 100 | O 86% |
| 429.8 | 23.3 | A | 56.3 | 0.1 | 1 0 99 | O 71%, Mo 28% |
| 435.8 | 22.9 | A | 4.09 | 0.0 | 0 98 2 | O 81%, Mo 19% |
| 445.3 | 22.5 | A | 10.9 | 0.0 | 1 0 98 | O 77%, Mo 23% |
| 452.4 | 22.1 | A | 5.99 | 0.0 | 0 25 75 | O 88% |
| 462.8 | 21.6 | A | 1049 | 1.1 | 0 0 100 | O 77%, Mo 23% |
| 483.3 | 20.7 | A | 24.3 | 0.0 | 5 10 85 | O 83%, Mo 17%; stretches Mo–O |
| 504.1 | 19.8 | A | 779 | 0.8 | 10 40 50 | O 91%; stretches Mo–O |
| 504.3 | 19.8 | A | 865 | 0.9 | 65 27 8 | O 93%; stretches Mo–O |
| 505.8 | 19.8 | A | 2303 | 2.4 | 0 100 0 | O 93%; stretches Mo–O |
| 506.2 | 19.8 | A | 64.0 | 0.1 | 2 30 68 | O 92%; stretches Mo–O |
| 507.8 | 19.7 | A | 703 | 0.7 | 0 14 86 | O 94%; stretches Mo–O |
| 511.1 | 19.6 | A | 61.9 | 0.1 | 2 96 2 | O 93%; stretches Mo–O |
| 512.1 | 19.5 | A | 6217 | 6.6 | 4 95 1 | O 94%; stretches Mo–O |
| 514.1 | 19.5 | A | 1530 | 1.6 | 30 1 70 | O 93%; stretches Mo–O |
| 515.4 | 19.4 | A | 672 | 0.7 | 32 3 66 | O 94%; stretches Mo–O |
| 515.9 | 19.4 | A | 2451 | 2.6 | 10 2 88 | O 95%; stretches Mo–O |
| 520.8 | 19.2 | A | 12395 | 13.2 | 99 1 0 | O 95%; stretches Mo–O |
| 538.1 | 18.6 | A | 477 | 0.5 | 2 8 90 | O 92%; stretches Mo–O |
| 538.3 | 18.6 | A | 188 | 0.2 | 25 64 11 | O 96%; stretches Mo–O |
| 549.5 | 18.2 | A | 5980 | 6.4 | 0 99 0 | O 94%; stretches Mo–O |
| 554.3 | 18.0 | A | 10900 | 11.6 | 0 0 100 | O 93%; stretches Mo–O |
| 580.4 | 17.2 | A | 97.3 | 0.1 | 20 78 2 | O 96%; stretches Mo–O |
| 585.5 | 17.1 | A | 209 | 0.2 | 56 43 1 | O 96%; stretches Mo–O |
| 599.2 | 16.7 | A | 161 | 0.2 | 0 0 100 | O 98%; stretches Mo–O |
| 609.2 | 16.4 | A | 62.5 | 0.1 | 100 0 0 | O 96%; stretches Mo–O |
| 614.0 | 16.3 | A | 70.6 | 0.1 | 0 0 100 | O 99%; stretches Mo–O |
| 615.3 | 16.3 | A | 208 | 0.2 | 28 48 25 | O 99%; stretches Mo–O |
| 615.5 | 16.2 | A | 226 | 0.2 | 15 25 60 | O 99%; stretches Mo–O |
| 627.6 | 15.9 | A | 2.44 | 0.0 | 0 58 42 | O 99%; stretches Mo–O |
| 634.1 | 15.8 | A | 61.8 | 0.1 | 67 32 1 | O 99%; stretches Mo–O |
| 640.5 | 15.6 | A | 39.2 | 0.0 | 0 1 99 | O 99%; stretches Mo–O |
| 694.5 | 14.4 | A | 15.2 | 0.0 | 88 11 0 | O 99%; stretches Mo–O |
| 703.9 | 14.2 | A | 143 | 0.2 | 93 7 1 | O 99%; stretches Mo–O |
| 718.8 | 13.9 | A | 23.2 | 0.0 | 6 0 94 | O 96%; stretches Mo–O |
| 730.0 | 13.7 | A | 29.8 | 0.0 | 4 7 89 | O 98%; stretches Mo–O |
| 730.7 | 13.7 | A | 36.6 | 0.0 | 1 98 1 | O 98%; stretches Mo–O |
| 735.2 | 13.6 | A | 129 | 0.1 | 4 1 95 | O 99%; stretches Mo–O |
| 736.4 | 13.6 | A | 1.09 | 0.0 | 4 93 3 | O 99%; stretches Mo–O |
| 743.3 | 13.5 | A | 26.8 | 0.0 | 6 87 6 | O 99%; stretches Mo–O |
| 750.2 | 13.3 | A | 86.9 | 0.1 | 0 1 99 | O 99%; stretches Mo–O |
| 753.7 | 13.3 | A | 165 | 0.2 | 0 0 100 | O 98%; stretches Mo–O |
| 765.3 | 13.1 | A | 11.3 | 0.0 | 46 29 25 | O 100%; stretches Mo–O |

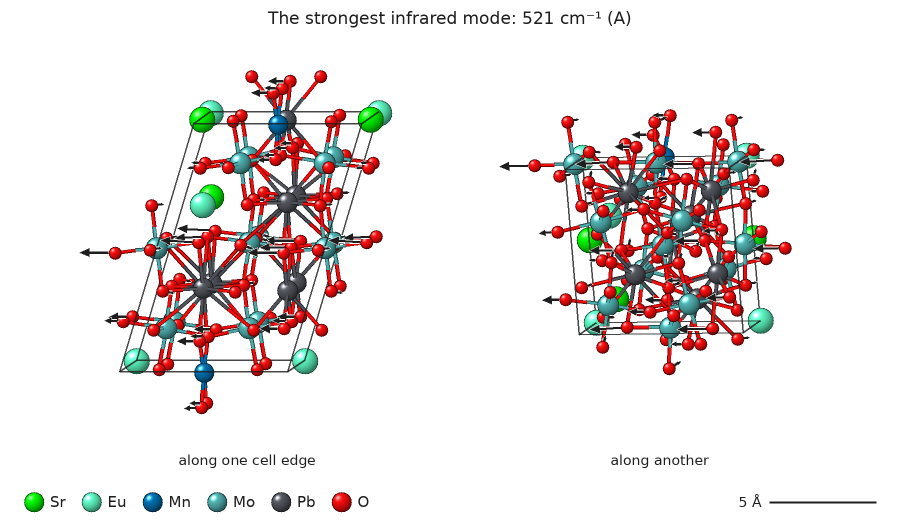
The strongest infrared mode of polymorph F4 of Sr2Eu2MnMo12Pb7O36, at 521 cm⁻¹ (A). Its kinetic energy and motion: O 95%; stretches Mo–O. The arrows give the atoms' displacements, much enlarged and seen along two edges of the cell. Those under 15% of the largest are left out.

### The spectrum

A line's oscillator tensor is S(αβ) = 4π(e²/4πε₀) p(α) p(β)/V, with e²/4πε₀ = 14.400 eV Å and V = 768.75 Å³, times 521.47² to put it in cm⁻². With ε∞, from the permittivity's run, in the last row:

| cm⁻¹ | S xx | yy | zz | yz | xz | xy |
| --- | --- | --- | --- | --- | --- | --- |
| 28.3 | 2 | 11127 | 58 | 800 | -11 | -150 |
| 34.8 | 21 | 55 | 38302 | -1451 | -906 | 34 |
| 40.9 | 5877 | 1112 | 566 | 794 | 1824 | 2557 |
| 42.7 | 691 | 52 | 780 | -202 | -734 | 190 |
| 45.2 | 3622 | 484 | 26 | -111 | -305 | 1324 |
| 45.4 | 1 | 31 | 0 | -1 | 0 | 7 |
| 49.3 | 3335 | 2501 | 176 | -664 | -767 | 2888 |
| 49.6 | 4720 | 11 | 402 | 66 | 1378 | 227 |
| 50.7 | 249 | 350 | 21646 | 2754 | -2323 | -296 |
| 51.3 | 6018 | 2631 | 263 | -832 | 1259 | -3980 |
| 52.2 | 83 | 2058 | 229 | -687 | 138 | -414 |
| 52.7 | 1088 | 9213 | 35 | -565 | 194 | -3167 |
| 55.4 | 7974 | 1683 | 18 | 172 | 374 | 3663 |
| 59.1 | 1434 | 1000 | 0 | 5 | 6 | 1197 |
| 60.9 | 46 | 778 | 0 | 11 | -3 | -190 |
| 62.4 | 36 | 168 | 2404 | -635 | 296 | -78 |
| 63.5 | 1449 | 21396 | 2 | 182 | -47 | -5569 |
| 68.2 | 18247 | 2101 | 6 | -114 | -335 | 6192 |
| 69.9 | 127 | 0 | 1 | 0 | -9 | 4 |
| 72.1 | 21783 | 701 | 1 | 21 | -119 | -3908 |
| 80.2 | 215 | 541 | 0 | 16 | 10 | 341 |
| 82.6 | 4421 | 1182 | 3 | -61 | 118 | -2286 |
| 83.6 | 11911 | 654 | 18 | -108 | 460 | -2791 |
| 85.5 | 12915 | 1161 | 461 | 731 | -2439 | -3872 |
| 88.2 | 410 | 2 | 41055 | -294 | 4101 | -29 |
| 93.0 | 35005 | 271 | 375 | 319 | -3621 | -3080 |
| 94.1 | 311 | 0 | 30519 | 64 | 3079 | 7 |
| 98.0 | 4851 | 4354 | 17 | 271 | 286 | 4596 |
| 100.0 | 11596 | 27173 | 9 | -500 | -327 | 17751 |
| 102.0 | 1095 | 2501 | 238 | 771 | -510 | -1655 |
| 102.4 | 5296 | 7070 | 22 | -398 | 344 | -6119 |
| 104.5 | 351 | 4 | 851 | 58 | 546 | 37 |
| 106.1 | 5275 | 276 | 17 | -67 | -295 | 1206 |
| 109.3 | 11 | 24 | 19645 | -688 | -457 | 16 |
| 112.6 | 479 | 3077 | 26 | 283 | 112 | 1215 |
| 115.1 | 2 | 28 | 2313 | -254 | 60 | -7 |
| 116.1 | 1066 | 2354 | 4 | 102 | 68 | 1584 |
| 119.7 | 829 | 469 | 1 | -21 | 27 | -623 |
| 123.9 | 5659 | 26153 | 2 | -227 | 106 | -12165 |
| 127.6 | 16158 | 4027 | 9 | 188 | 377 | 8066 |
| 133.5 | 2 | 11 | 614 | -81 | 35 | -5 |
| 137.5 | 2 | 2632 | 26 | -260 | 7 | -71 |
| 140.9 | 0 | 29 | 767 | -150 | -8 | 2 |
| 144.1 | 142 | 13 | 8141 | 328 | 1075 | 43 |
| 146.1 | 2265 | 28 | 23 | -25 | -226 | 253 |
| 146.5 | 137 | 0 | 1883 | -2 | -507 | 1 |
| 148.6 | 38 | 3 | 4054 | 105 | -392 | -10 |
| 149.5 | 31 | 23 | 11799 | 521 | 607 | 27 |
| 154.2 | 1049 | 4380 | 3 | -121 | -59 | 2143 |
| 158.1 | 7 | 94 | 5537 | -721 | -196 | 25 |
| 160.1 | 355 | 13345 | 35 | 680 | -111 | -2177 |
| 164.5 | 8 | 0 | 7572 | -27 | 248 | -1 |
| 168.1 | 524 | 8 | 8200 | -253 | 2073 | -64 |
| 171.0 | 3784 | 436 | 659 | 536 | -1579 | -1284 |
| 172.3 | 9 | 0 | 1066 | -9 | 97 | -1 |
| 174.4 | 30 | 335 | 1 | -18 | 5 | -100 |
| 177.6 | 7 | 0 | 76 | 5 | 23 | 1 |
| 180.2 | 412 | 328 | 4 | -36 | -41 | 368 |
| 184.4 | 23 | 31 | 21 | 26 | 22 | 26 |
| 190.4 | 4327 | 33 | 2 | 9 | -100 | -377 |
| 197.8 | 0 | 14 | 12 | -13 | 0 | -1 |
| 200.2 | 23 | 1000 | 915 | 957 | -146 | -153 |
| 200.5 | 6 | 978 | 729 | -844 | 68 | -79 |
| 207.6 | 5 | 0 | 2068 | 20 | 103 | 1 |
| 208.2 | 12860 | 300 | 21 | 80 | 524 | 1965 |
| 213.9 | 8038 | 7719 | 1 | 62 | 64 | 7877 |
| 220.8 | 1523 | 56 | 46 | 51 | 265 | 292 |
| 224.1 | 57 | 0 | 27349 | -79 | 1253 | -4 |
| 225.7 | 5764 | 883 | 76 | -259 | -663 | 2256 |
| 228.9 | 15437 | 218 | 184 | 200 | -1684 | -1836 |
| 229.6 | 273 | 1 | 1582 | -42 | 657 | -18 |
| 233.8 | 254 | 21 | 9302 | -441 | 1538 | -73 |
| 234.2 | 6414 | 1707 | 495 | 919 | -1782 | -3309 |
| 238.4 | 109 | 39 | 2982 | -341 | 570 | -65 |
| 241.1 | 26108 | 1570 | 97 | 390 | -1592 | -6402 |
| 244.2 | 0 | 4 | 1060 | 64 | 16 | 1 |
| 244.9 | 503 | 2251 | 0 | -4 | 2 | -1064 |
| 248.6 | 0 | 15 | 1625 | 157 | 24 | 2 |
| 249.1 | 14167 | 5213 | 24 | -354 | 583 | -8594 |
| 251.9 | 68712 | 1634 | 3 | 64 | 416 | 10597 |
| 254.4 | 1598 | 152 | 10771 | 1280 | 4149 | 493 |
| 257.1 | 83753 | 13161 | 194 | -1599 | -4033 | 33200 |
| 260.6 | 306 | 40 | 14460 | 761 | -2104 | -111 |
| 262.3 | 24444 | 13149 | 110 | -1203 | 1640 | -17928 |
| 266.0 | 787 | 649 | 5563 | -1901 | 2093 | -715 |
| 266.9 | 9051 | 18931 | 3074 | 7628 | -5274 | -13090 |
| 268.2 | 272 | 1151 | 58320 | -8194 | 3985 | -560 |
| 269.3 | 101 | 78 | 3684 | -536 | -609 | 89 |
| 274.6 | 68437 | 10798 | 1613 | 4173 | -10505 | -27184 |
| 277.9 | 592 | 82 | 119112 | -3116 | 8396 | -220 |
| 280.4 | 16717 | 0 | 6218 | -43 | -10195 | 70 |
| 281.2 | 81745 | 578 | 1088 | 793 | 9429 | 6871 |
| 281.6 | 14825 | 1790 | 149 | 517 | -1488 | -5151 |
| 286.2 | 98 | 33 | 89895 | 1715 | 2970 | 57 |
| 288.7 | 1850 | 113843 | 118 | -3665 | 467 | -14513 |
| 291.4 | 70 | 216 | 6712 | 1204 | -686 | -123 |
| 292.8 | 908 | 3 | 178887 | -707 | 12742 | -50 |
| 296.6 | 25039 | 11 | 951 | 103 | -4881 | -530 |
| 298.1 | 290 | 49108 | 17 | 914 | -70 | -3771 |
| 298.7 | 37473 | 14722 | 3185 | -6848 | -10925 | 23488 |
| 299.2 | 32520 | 42443 | 469 | 4464 | 3907 | 37151 |
| 302.7 | 32351 | 13586 | 125 | -1304 | -2013 | 20965 |
| 304.0 | 116 | 242 | 115754 | 5296 | -3665 | -168 |
| 308.3 | 69 | 124 | 51 | 79 | -59 | -93 |
| 310.8 | 3311 | 7966 | 13 | -325 | 210 | -5136 |
| 311.7 | 6011 | 22368 | 2 | 195 | 101 | 11595 |
| 313.4 | 13949 | 11151 | 420 | -2165 | 2422 | -12472 |
| 314.6 | 71116 | 19831 | 1097 | -4665 | 8834 | -37554 |
| 316.2 | 75 | 19 | 12800 | 497 | -981 | -38 |
| 323.0 | 1947 | 3 | 101742 | 536 | -14074 | -74 |
| 324.3 | 16713 | 8062 | 4627 | 6108 | 8794 | 11608 |
| 325.3 | 14434 | 11991 | 306 | -1916 | -2102 | 13156 |
| 326.5 | 43762 | 11685 | 2 | -145 | 280 | -22614 |
| 331.1 | 13638 | 10432 | 264 | 1659 | -1897 | -11927 |
| 334.2 | 32 | 0 | 25932 | 36 | 916 | 1 |
| 336.8 | 2287 | 173 | 21 | -60 | 220 | -629 |
| 338.0 | 12693 | 4634 | 271 | -1120 | 1853 | -7669 |
| 340.6 | 1178 | 303 | 8775 | -1630 | 3215 | -597 |
| 342.9 | 17321 | 26205 | 46 | -1103 | -897 | 21305 |
| 346.9 | 3412 | 9530 | 178 | -1302 | -779 | 5702 |
| 349.6 | 3601 | 17043 | 44 | 871 | -400 | -7834 |
| 353.7 | 55 | 975 | 149 | 381 | 91 | 233 |
| 356.8 | 691 | 106075 | 18 | 1393 | -112 | -8563 |
| 361.3 | 941 | 4990 | 31 | -393 | -171 | 2167 |
| 361.9 | 71 | 239 | 16761 | 2001 | 1088 | 130 |
| 375.5 | 21 | 85 | 17264 | -1212 | 596 | -42 |
| 380.9 | 22244 | 3573 | 56 | 447 | -1115 | -8915 |
| 383.0 | 5582 | 10268 | 23 | -489 | -361 | 7571 |
| 384.5 | 1 | 100 | 8103 | 899 | -81 | -9 |
| 399.2 | 56 | 121 | 232 | 168 | 114 | 82 |
| 400.6 | 3653 | 14992 | 63 | -973 | -480 | 7400 |
| 405.9 | 351 | 23202 | 3505 | 9018 | 1109 | 2854 |
| 406.0 | 493 | 33442 | 2401 | -8961 | -1088 | 4061 |
| 412.9 | 53 | 1328 | 21 | 166 | 33 | 266 |
| 422.4 | 4 | 1 | 1416 | -34 | 75 | -2 |
| 429.8 | 37 | 2 | 3658 | 79 | 370 | 8 |
| 435.8 | 0 | 262 | 6 | 39 | -1 | -10 |
| 445.3 | 10 | 2 | 705 | -39 | -82 | 5 |
| 452.4 | 0 | 99 | 294 | -171 | -3 | 2 |
| 462.8 | 25 | 26 | 68843 | 1346 | -1303 | -25 |
| 483.3 | 79 | 153 | 1361 | 456 | 328 | 110 |
| 504.1 | 4866 | 20618 | 25678 | -23009 | -11178 | 10016 |
| 504.3 | 36904 | 15224 | 4699 | 8458 | 13169 | 23702 |
| 505.8 | 233 | 150632 | 319 | 6930 | 272 | 5920 |
| 506.2 | 104 | 1249 | 2845 | -1885 | 545 | -361 |
| 507.8 | 10 | 6280 | 39874 | 15824 | -621 | -246 |
| 511.1 | 76 | 3910 | 81 | 562 | 78 | 545 |
| 512.1 | 17013 | 387504 | 3689 | -37810 | 7923 | -81195 |
| 514.1 | 29975 | 659 | 69815 | 6783 | -45746 | -4445 |
| 515.4 | 14053 | 1163 | 28898 | 5796 | -20152 | -4042 |
| 515.9 | 15655 | 3308 | 141970 | 21670 | 47143 | 7196 |
| 520.8 | 806496 | 7292 | 20 | 386 | 4055 | 76689 |
| 538.1 | 600 | 2567 | 28143 | -8499 | 4108 | -1241 |
| 538.3 | 3091 | 7906 | 1347 | 3263 | -2040 | -4944 |
| 549.5 | 1929 | 388939 | 1753 | 26109 | -1839 | -27391 |
| 554.3 | 8 | 965 | 714730 | -26258 | 2377 | -87 |
| 580.4 | 1277 | 4973 | 140 | 834 | 423 | 2521 |
| 585.5 | 7674 | 5901 | 179 | 1028 | 1172 | 6729 |
| 599.2 | 11 | 22 | 10511 | -485 | 344 | -16 |
| 609.2 | 4097 | 0 | 5 | -1 | 144 | -15 |
| 614.0 | 0 | 21 | 4614 | 310 | -36 | -2 |
| 615.3 | 3773 | 6489 | 3392 | 4692 | -3578 | -4948 |
| 615.5 | 2210 | 3658 | 8946 | -5721 | 4446 | -2843 |
| 627.6 | 0 | 93 | 67 | 79 | -2 | -2 |
| 634.1 | 2724 | 1295 | 37 | -218 | -316 | 1878 |
| 640.5 | 13 | 18 | 2540 | 216 | 181 | 15 |
| 694.5 | 879 | 113 | 5 | -23 | -63 | 316 |
| 703.9 | 8692 | 621 | 49 | -174 | 650 | -2324 |
| 718.8 | 96 | 2 | 1423 | -50 | 370 | -13 |
| 730.0 | 78 | 140 | 1736 | 493 | -367 | -104 |
| 730.7 | 31 | 2354 | 16 | 197 | -23 | -270 |
| 735.2 | 311 | 106 | 8063 | -924 | -1583 | 181 |
| 736.4 | 3 | 66 | 2 | 11 | -3 | -15 |
| 743.3 | 109 | 1537 | 113 | -416 | -111 | 409 |
| 750.2 | 11 | 66 | 5630 | -610 | -243 | 26 |
| 753.7 | 26 | 20 | 10766 | -466 | 534 | -23 |
| 765.3 | 338 | 216 | 186 | 200 | 250 | 270 |
| ε∞ | 9.858 | 7.884 | 10.364 | -0.011 | -0.037 | -0.008 |

Each line is a damped oscillator, which adds S/(ω₀² − ω² − iγω) to ε∞. A harmonic calculation gives no γ, so for drawing and tabulating the curves it is set to 3 cm⁻¹ plus 2% of ω₀, which is a setting and not a result. The peaks' heights rest on that, and their areas don't. With the complex index N = √ε, the reflectivity at normal incidence is |(N − 1)/(N + 1)|² and the absorption coefficient is 4πω Im N, with ω in cm⁻¹. Where a line is strong enough for its longitudinal frequency to lie well above it compared with the damping, the real part of the permittivity along its polarisation is negative over much of the range between the two, so light of that polarisation is strongly reflected there (a reststrahlen band), with a peak reflectivity that depends on the assumed damping. The permittivity has off-diagonal entries, which mix the polarisations, so these curves from its diagonal are approximate.

| cm⁻¹ | ε xx (real, imaginary) | ε yy (real, imaginary) | ε zz (real, imaginary) | Reflectivity along x, y, z (%) | Mean absorption (cm⁻¹) |
| --- | --- | --- | --- | --- | --- |
| 10 | 61.58, 0.45 | 57.15, 1.06 | 83.07, 1.40 | 59.9 58.7 64.4 | 7.37 |
| 20 | 65.19, 1.15 | 70.23, 5.45 | 97.47, 4.92 | 60.8 62.0 66.6 | 54.0 |
| 30 | 74.27, 3.13 | -4.24, 56.34 | 163.85, 40.49 | 62.8 69.8 73.6 | 913 |
| 40 | 99.47, 40.03 | 45.30, 12.27 | -17.89, 41.89 | 68.4 55.8 72.4 | 1425 |
| 50 | 67.30, 73.67 | 68.91, 47.28 | 46.25, 107.16 | 69.3 65.8 73.4 | 2654 |
| 60 | 45.19, 24.08 | 44.79, 35.94 | 13.55, 11.83 | 58.0 60.7 41.0 | 1442 |
| 70 | 45.02, 79.13 | -3.80, 15.59 | 30.95, 5.23 | 69.6 55.0 48.7 | 2467 |
| 80 | 47.32, 31.40 | 20.88, 7.69 | 58.68, 11.30 | 60.0 42.9 59.6 | 1253 |
| 90 | 36.78, 48.65 | 31.96, 7.63 | 9.49, 82.31 | 63.2 49.7 72.1 | 3847 |
| 100 | -9.71, 49.16 | 24.07, 71.80 | -7.31, 17.65 | 70.1 68.9 61.1 | 5942 |
| 110 | -6.26, 10.60 | 8.28, 11.04 | -1.89, 36.47 | 58.6 38.0 63.7 | 4189 |
| 120 | 14.23, 10.12 | 24.56, 18.12 | 6.80, 4.85 | 39.7 50.0 25.9 | 1950 |
| 130 | -3.23, 15.97 | -4.92, 11.42 | 18.85, 3.16 | 54.4 55.2 39.5 | 3503 |
| 140 | 10.92, 3.18 | 6.44, 4.58 | 29.51, 7.84 | 29.9 24.9 48.4 | 1201 |
| 150 | 15.15, 3.07 | 15.53, 4.12 | 15.07, 21.61 | 35.6 36.4 50.1 | 2065 |
| 160 | 19.64, 2.27 | 11.39, 15.40 | 19.20, 10.25 | 40.1 44.1 43.1 | 2251 |
| 170 | 23.35, 4.90 | 10.86, 2.58 | 13.40, 10.29 | 43.8 29.4 39.4 | 1578 |
| 180 | 25.40, 2.41 | 14.52, 1.50 | 19.75, 2.37 | 44.9 34.3 40.2 | 528 |
| 190 | 29.26, 5.15 | 17.49, 1.15 | 25.10, 1.76 | 47.8 37.8 44.6 | 626 |
| 200 | 33.88, 3.79 | 19.93, 2.56 | 29.45, 3.13 | 50.1 40.4 47.6 | 753 |
| 210 | 34.17, 11.90 | 22.67, 3.55 | 33.00, 3.71 | 51.6 43.0 49.7 | 1493 |
| 220 | 38.54, 8.41 | 20.81, 2.68 | 41.98, 9.85 | 52.8 41.3 54.4 | 1586 |
| 230 | 40.84, 17.39 | 24.63, 2.58 | 32.33, 11.00 | 55.3 44.3 50.6 | 2452 |
| 240 | 50.75, 24.60 | 28.48, 4.08 | 36.14, 7.77 | 59.4 47.1 51.7 | 2719 |
| 250 | 58.45, 51.88 | 31.59, 8.15 | 48.33, 9.91 | 65.5 49.6 56.5 | 4783 |
| 260 | 8.03, 50.27 | 32.62, 14.48 | 58.94, 22.05 | 65.4 51.7 60.7 | 7930 |
| 270 | 27.73, 33.20 | 28.48, 14.59 | 52.72, 45.76 | 57.6 50.0 63.8 | 7958 |
| 280 | 10.86, 62.16 | 40.98, 16.72 | 34.94, 69.63 | 68.1 55.2 68.0 | 12933 |
| 290 | 4.50, 25.20 | 22.85, 52.87 | 24.27, 85.72 | 54.8 64.4 71.4 | 15925 |
| 300 | -0.38, 48.21 | -0.11, 49.63 | -11.75, 52.80 | 66.8 67.1 71.4 | 19670 |
| 310 | 3.84, 31.42 | 4.03, 26.50 | -23.54, 28.87 | 59.0 55.9 75.9 | 16383 |
| 320 | -8.93, 28.13 | 1.11, 16.08 | -2.29, 35.11 | 65.2 48.9 63.4 | 15350 |
| 330 | -18.76, 24.82 | 3.38, 14.88 | -21.29, 20.40 | 73.2 45.4 76.6 | 17235 |
| 340 | -12.71, 14.58 | 12.27, 15.37 | -15.88, 11.23 | 69.6 44.2 76.9 | 14425 |
| 350 | -10.65, 7.22 | 11.60, 22.46 | -7.26, 5.00 | 73.6 50.7 69.5 | 13018 |
| 360 | -4.18, 3.57 | -11.94, 25.98 | -0.93, 6.89 | 60.0 67.4 39.2 | 13098 |
| 370 | 1.07, 3.12 | -4.33, 6.74 | 0.73, 5.34 | 18.5 53.7 29.2 | 7853 |
| 380 | 3.12, 7.81 | 3.22, 6.20 | 0.69, 5.41 | 32.4 27.7 29.6 | 7229 |
| 390 | 1.23, 3.22 | 6.18, 4.95 | 2.55, 2.95 | 18.5 25.3 15.4 | 4587 |
| 400 | 4.36, 2.46 | 10.97, 10.90 | 6.08, 2.29 | 16.2 38.7 19.8 | 4231 |
| 410 | 6.21, 1.56 | -0.55, 10.55 | 7.50, 2.29 | 19.2 44.2 23.0 | 5293 |
| 420 | 8.51, 1.23 | 3.67, 3.25 | 10.16, 1.93 | 24.3 17.5 27.8 | 2284 |
| 430 | 10.64, 1.22 | 7.61, 2.02 | 12.13, 2.39 | 28.4 22.9 31.2 | 1606 |
| 440 | 12.79, 1.32 | 10.63, 1.79 | 14.75, 2.27 | 31.9 28.6 34.8 | 1388 |
| 450 | 15.14, 1.56 | 13.55, 1.89 | 18.50, 3.77 | 35.1 33.1 39.4 | 1680 |
| 460 | 17.91, 1.97 | 16.76, 2.28 | 20.66, 11.72 | 38.3 37.2 44.8 | 3380 |
| 470 | 21.43, 2.70 | 20.79, 3.14 | 12.96, 7.19 | 41.8 41.3 35.9 | 3147 |
| 480 | 26.33, 4.12 | 26.51, 5.06 | 18.81, 4.54 | 45.7 46.0 39.9 | 2834 |
| 490 | 33.90, 7.36 | 35.88, 10.30 | 25.29, 6.00 | 50.6 52.0 45.4 | 4254 |
| 500 | 46.01, 17.70 | 49.98, 32.08 | 34.02, 14.01 | 56.9 60.7 52.1 | 9693 |
| 510 | 58.87, 44.24 | 16.32, 75.49 | 31.93, 33.37 | 64.2 70.2 58.1 | 23298 |
| 520 | 10.58, 121.72 | -23.54, 33.11 | 3.19, 30.19 | 76.6 75.4 58.6 | 36635 |
| 530 | -54.19, 42.17 | -5.43, 15.91 | 15.60, 15.90 | 85.7 57.8 45.6 | 28859 |
| 540 | -33.53, 14.09 | 9.93, 23.76 | 30.13, 24.76 | 88.0 52.0 54.6 | 24498 |
| 550 | -21.82, 6.80 | -14.02, 53.28 | 36.74, 69.94 | 88.6 72.2 68.0 | 35023 |
| 560 | -14.97, 3.91 | -29.84, 17.35 | -46.04, 56.62 | 88.5 84.1 81.9 | 40555 |
| 570 | -10.40, 2.70 | -19.57, 6.83 | -33.47, 16.38 | 86.8 86.9 86.6 | 32680 |
| 580 | -7.29, 2.51 | -13.67, 4.51 | -21.19, 7.34 | 80.9 85.5 87.4 | 27099 |
| 590 | -5.86, 2.10 | -10.77, 2.97 | -14.01, 4.61 | 78.9 86.3 85.7 | 23634 |
| 600 | -3.92, 1.52 | -7.92, 1.95 | -10.12, 4.09 | 74.7 86.1 80.9 | 20345 |
| 610 | -2.63, 1.77 | -5.79, 1.96 | -7.41, 3.45 | 60.1 79.7 76.3 | 17721 |
| 620 | -2.14, 1.37 | -5.21, 1.75 | -6.62, 2.77 | 59.6 79.1 77.2 | 16802 |
| 630 | -1.07, 0.98 | -3.95, 1.08 | -4.68, 1.58 | 47.5 80.9 78.4 | 14047 |
| 640 | -0.37, 0.75 | -2.93, 0.79 | -3.13, 1.29 | 30.9 79.6 72.0 | 11542 |
| 650 | 0.44, 0.53 | -2.00, 0.59 | -1.97, 0.91 | 5.8 76.5 66.8 | 8755 |
| 660 | 1.15, 0.44 | -1.22, 0.48 | -0.87, 0.70 | 1.1 68.8 50.2 | 6408 |
| 670 | 1.78, 0.39 | -0.55, 0.41 | 0.05, 0.58 | 2.5 53.0 16.8 | 4067 |
| 680 | 2.35, 0.40 | 0.02, 0.36 | 0.85, 0.51 | 4.7 21.6 1.8 | 2291 |
| 690 | 2.89, 0.52 | 0.53, 0.33 | 1.55, 0.46 | 7.1 3.3 2.0 | 1606 |
| 700 | 3.17, 0.89 | 0.97, 0.33 | 2.19, 0.45 | 8.8 0.7 4.2 | 1664 |
| 710 | 2.92, 0.71 | 1.34, 0.31 | 2.81, 0.51 | 7.5 1.0 6.8 | 1459 |
| 720 | 3.30, 0.37 | 1.74, 0.32 | 3.34, 0.69 | 8.6 2.2 9.1 | 1243 |
| 730 | 3.68, 0.28 | 1.99, 0.44 | 3.74, 1.06 | 10.0 3.4 11.2 | 1522 |
| 740 | 3.98, 0.23 | 2.15, 0.38 | 3.67, 1.21 | 11.1 3.9 11.2 | 1546 |
| 750 | 4.26, 0.19 | 2.34, 0.28 | 3.73, 1.50 | 12.1 4.6 12.1 | 1628 |
| 760 | 4.51, 0.17 | 2.61, 0.20 | 3.27, 1.00 | 13.0 5.6 9.4 | 1202 |
| 770 | 4.73, 0.16 | 2.85, 0.17 | 3.68, 0.48 | 13.7 6.6 10.1 | 683 |
| 780 | 4.94, 0.13 | 3.07, 0.14 | 4.11, 0.31 | 14.4 7.5 11.6 | 475 |
| 790 | 5.14, 0.12 | 3.28, 0.13 | 4.45, 0.23 | 15.0 8.3 12.8 | 381 |
| 800 | 5.32, 0.11 | 3.47, 0.11 | 4.75, 0.19 | 15.6 9.1 13.8 | 326 |
| 810 | 5.49, 0.10 | 3.64, 0.10 | 5.00, 0.16 | 16.1 9.8 14.6 | 288 |
| 820 | 5.65, 0.09 | 3.80, 0.10 | 5.23, 0.14 | 16.6 10.4 15.3 | 259 |
| 830 | 5.79, 0.09 | 3.95, 0.09 | 5.44, 0.13 | 17.1 10.9 16.0 | 237 |
| 840 | 5.93, 0.08 | 4.09, 0.08 | 5.63, 0.12 | 17.5 11.4 16.6 | 218 |
| 850 | 6.06, 0.07 | 4.22, 0.08 | 5.80, 0.11 | 17.8 11.9 17.1 | 202 |
| 860 | 6.19, 0.07 | 4.34, 0.07 | 5.96, 0.10 | 18.2 12.4 17.6 | 189 |
| 870 | 6.30, 0.07 | 4.46, 0.07 | 6.12, 0.09 | 18.5 12.8 18.0 | 177 |
| 880 | 6.41, 0.06 | 4.57, 0.07 | 6.26, 0.09 | 18.8 13.2 18.4 | 166 |
| 890 | 6.52, 0.06 | 4.67, 0.06 | 6.39, 0.08 | 19.1 13.5 18.8 | 156 |

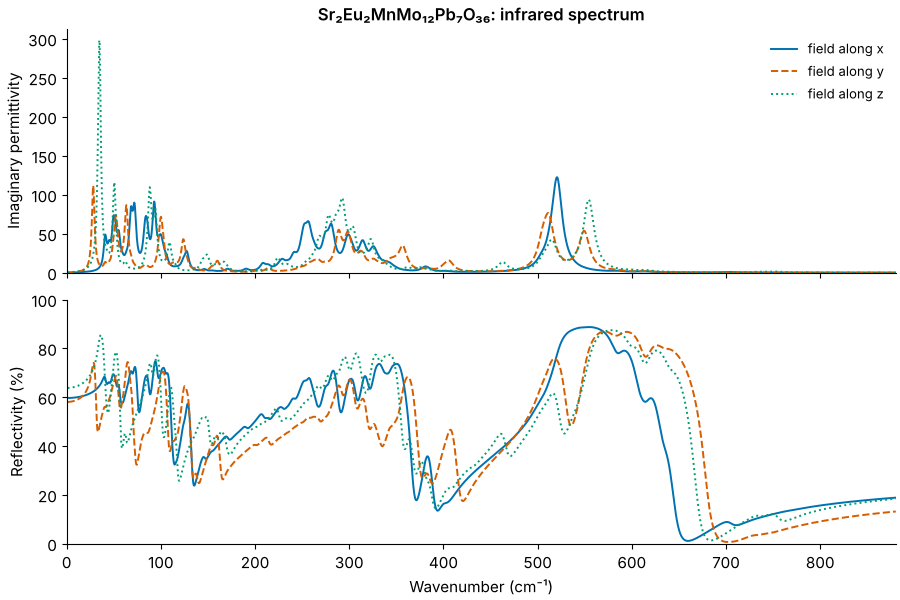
The imaginary permittivity (top) and the reflectivity at normal incidence (bottom) of polymorph F4 of Sr2Eu2MnMo12Pb7O36, for light polarised along each Cartesian axis. Each line has an assumed width of 3 cm⁻¹ plus 2% of its frequency.

Without damping, the widest bands of negative permittivity are 521–585 cm⁻¹ along x; 549–614 cm⁻¹ along y; 554–598 cm⁻¹ along z (a break under 0.5 cm⁻¹ doesn't end one).

### Error bars

The whole strength is 94045 ± 25 km/mol per formula unit. Worked out again, it changes by 24.8 with the field's response from the other k-mesh.

The error bars are numerical, and rounded up. They leave out the functional's own error, which is usually the larger, and all effects of temperature.

### Limits

Widths are assumed. Overtones, combinations, free carriers and the shifts that a powder's grains cause are left out.

## Phonon polaritons: polymorph F4 of Sr2Eu2MnMo12Pb7O36

The state of this polymorph that was run is S629.

The modes are from r²SCAN+rVV10 with a Hubbard U of 8.55 eV on Eu, 3.2 eV on Mn and 3.42 eV on Mo, and the response to a field from HSE06, in our DFT code. The log of the vibrations tells of the spins and the U.

Light and a polar vibration of the same frequency mix into a phonon polariton. Its wave vector is k = 2πν√ε(ν), where ε(ν) is ε∞ plus each mode's S/(ν₀² − ν²). The strengths S follow from the Born charges and the modes, and are printed in the log of the infrared spectrum.

With ε∞ of 9.858, 7.884 and 10.364 along x, y and z, and without damping, these give the following. A dash marks a negative permittivity, at which no wave travels. Only the diagonal is used, which is approximate in a crystal of this low symmetry.

| cm⁻¹ | ε xx | ε yy | ε zz | k/2π along x, y, z's fields (cm⁻¹) |
| --- | --- | --- | --- | --- |
| 10.4 | 61.68 | 57.43 | 83.42 | 82 79 95 |
| 20.4 | 65.46 | 72.41 | 98.96 | 165 174 203 |
| 30.4 | 75.20 | -40.59 | 188.09 | 264 – 417 |
| 40.4 | 234.38 | 71.52 | -7.06 | 619 342 – |
| 50.4 | 48.91 | 108.12 | 843.51 | 352 524 1464 |
| 60.4 | 41.43 | 71.73 | 19.18 | 389 512 264 |
| 70.4 | 68.31 | -6.35 | 31.77 | 582 – 397 |
| 80.4 | 59.91 | 9.20 | 63.19 | 622 244 639 |
| 90.4 | 68.87 | 34.11 | -36.46 | 750 528 – |
| 100.4 | -149.15 | -301.46 | -7.88 | – – – |
| 110.4 | -6.83 | 12.01 | -70.58 | – 383 – |
| 120.4 | 13.19 | 33.69 | 6.56 | 437 699 308 |
| 130.4 | -14.49 | -9.17 | 19.65 | – – 578 |
| 140.4 | 11.38 | 5.13 | 39.50 | 474 318 882 |
| 150.4 | 14.92 | 17.54 | -32.58 | 581 630 – |
| 160.4 | 16.01 | -132.28 | 16.23 | 642 – 646 |
| 170.4 | 41.09 | 12.88 | 9.90 | 1092 612 536 |
| 180.4 | 18.79 | 9.11 | 19.63 | 782 544 799 |
| 190.4 | 984.21 | 24.90 | 25.84 | 5973 950 968 |
| 200.4 | 34.82 | 26.99 | 33.05 | 1182 1041 1152 |
| 210.4 | 26.72 | 25.16 | 32.45 | 1088 1055 1199 |
| 220.4 | 48.35 | 20.83 | 51.00 | 1533 1006 1574 |
| 230.4 | 23.11 | 24.97 | 29.21 | 1108 1151 1245 |
| 240.4 | 131.15 | 34.09 | 34.15 | 2753 1404 1405 |
| 250.4 | 121.83 | 27.69 | 50.83 | 2764 1318 1785 |
| 260.4 | 0.65 | 41.06 | 226.18 | 209 1669 3916 |
| 270.4 | 40.80 | 24.22 | 15.37 | 1727 1331 1060 |
| 280.4 | -560.08 | 49.86 | -297.03 | – 1980 – |
| 290.4 | 6.37 | -71.92 | 114.41 | 733 – 3106 |
| 300.4 | -62.80 | -90.58 | 7.17 | – – 805 |
| 310.4 | 43.51 | 71.87 | -30.22 | 2048 2631 – |
| 320.4 | -6.08 | 2.44 | 40.13 | – 500 2030 |
| 330.4 | -4.85 | 19.96 | -20.84 | – 1476 – |
| 340.4 | -3.83 | 25.99 | 45.67 | – 1735 2300 |
| 350.4 | -19.13 | -13.16 | -7.39 | – – – |
| 360.4 | -3.10 | -33.87 | 13.20 | – – 1309 |
| 370.4 | 1.73 | -5.34 | 2.53 | 488 – 589 |
| 380.4 | 59.88 | 16.08 | -0.08 | 2944 1525 – |
| 390.4 | 0.38 | 6.46 | 1.72 | 241 993 512 |
| 400.4 | 23.07 | 93.95 | 6.83 | 1923 3881 1046 |
| 410.4 | 6.03 | -10.19 | 6.62 | 1008 – 1056 |
| 420.4 | 8.57 | 3.08 | 11.09 | 1231 738 1400 |
| 430.4 | 10.68 | 7.63 | 5.57 | 1406 1189 1016 |
| 440.4 | 12.93 | 10.70 | 15.14 | 1584 1441 1713 |
| 450.4 | 15.34 | 13.80 | 19.95 | 1764 1673 2012 |
| 460.4 | 18.22 | 17.10 | 47.14 | 1965 1904 3161 |
| 470.4 | 21.92 | 21.39 | 9.51 | 2202 2175 1451 |
| 480.4 | 27.28 | 27.85 | 19.45 | 2509 2535 2119 |
| 490.4 | 36.21 | 39.93 | 26.83 | 2951 3099 2540 |
| 500.4 | 59.29 | 82.33 | 45.87 | 3853 4540 3389 |
| 510.4 | 96.73 | 207.91 | 50.36 | 5020 7360 3622 |
| 520.4 | 2045.55 | -24.25 | -26.95 | 23537 – – |
| 530.4 | -80.30 | -5.25 | 17.12 | – – 2195 |
| 540.4 | -38.69 | 19.94 | 28.61 | – 2413 2890 |
| 550.4 | -24.76 | -384.36 | 158.79 | – – 6936 |
| 560.4 | -15.39 | -39.09 | -107.24 | – – – |
| 570.4 | -10.46 | -20.90 | -39.42 | – – – |
| 580.4 | 28.88 | 124.22 | -18.63 | 3119 6469 – |
| 590.4 | -6.82 | -11.79 | -14.06 | – – – |
| 600.4 | -3.80 | -7.99 | -17.10 | – – – |
| 610.4 | -4.61 | -4.69 | -5.52 | – – – |
| 620.4 | -2.88 | -6.37 | -8.49 | – – – |
| 630.4 | -0.68 | -3.87 | -4.83 | – – – |
| 640.4 | -0.40 | -2.78 | 35.25 | – – 3802 |
| 650.4 | 0.42 | -2.02 | -2.06 | 422 – – |
| 660.4 | 1.16 | -1.22 | -0.89 | 711 – – |
| 670.4 | 1.79 | -0.55 | 0.05 | 898 – 153 |
| 680.4 | 2.40 | 0.03 | 0.85 | 1054 122 629 |
| 690.4 | 3.15 | 0.57 | 1.57 | 1226 519 864 |
| 700.4 | 4.61 | 1.08 | 2.24 | 1504 729 1048 |
| 710.4 | 2.32 | 1.32 | 2.92 | 1082 817 1215 |
| 720.4 | 3.19 | 1.81 | 2.92 | 1287 970 1231 |
| 730.4 | 3.62 | 6.68 | 1.53 | 1390 1887 903 |
| 740.4 | 3.97 | 2.38 | 3.21 | 1475 1141 1327 |
| 750.4 | 4.23 | 2.05 | -11.08 | 1543 1075 – |
| 760.4 | 4.55 | 2.62 | 2.40 | 1621 1230 1179 |
| 770.4 | 4.70 | 2.83 | 3.53 | 1669 1295 1448 |
| 780.4 | 4.94 | 3.07 | 4.07 | 1734 1368 1574 |
| 790.4 | 5.14 | 3.28 | 4.44 | 1792 1432 1666 |
| 800.4 | 5.32 | 3.47 | 4.74 | 1846 1491 1743 |
| 810.4 | 5.49 | 3.64 | 5.00 | 1899 1547 1812 |
| 820.4 | 5.65 | 3.80 | 5.23 | 1950 1600 1876 |
| 830.4 | 5.80 | 3.95 | 5.44 | 1999 1651 1936 |
| 840.4 | 5.94 | 4.09 | 5.63 | 2047 1700 1994 |
| 850.4 | 6.07 | 4.22 | 5.80 | 2094 1748 2049 |
| 860.4 | 6.19 | 4.35 | 5.97 | 2140 1794 2102 |
| 870.4 | 6.30 | 4.46 | 6.12 | 2185 1839 2153 |
| 880.4 | 6.41 | 4.57 | 6.26 | 2230 1883 2203 |
| 890.4 | 6.52 | 4.68 | 6.40 | 2273 1926 2252 |
| 900.4 | 6.62 | 4.78 | 6.52 | 2316 1968 2299 |
| 910.4 | 6.71 | 4.87 | 6.64 | 2358 2009 2346 |
| 920.4 | 6.80 | 4.96 | 6.75 | 2400 2049 2392 |
| 930.4 | 6.89 | 5.04 | 6.86 | 2441 2089 2437 |
| 940.4 | 6.97 | 5.12 | 6.96 | 2482 2128 2481 |
| 950.4 | 7.05 | 5.20 | 7.06 | 2523 2167 2525 |

Where some of the whole tensor's principal values are negative and others positive the crystal is hyperbolic, and guides light on cones. These are the ranges over which the number of negative values stays the same, leaving out those narrower than 3 cm⁻¹:

| From (cm⁻¹) | To (cm⁻¹) | Signs |
| --- | --- | --- |
| 28 | 32 | one principal value negative |
| 35 | 41 | one principal value negative |
| 53 | 57 | two negative |
| 64 | 68 | one principal value negative |
| 69 | 72 | one principal value negative |
| 73 | 76 | one principal value negative |
| 86 | 91 | one principal value negative |
| 94 | 98 | two negative |
| 124 | 128 | one principal value negative |
| 128 | 132 | two negative |
| 160 | 163 | one principal value negative |
| 257 | 260 | one principal value negative |
| 280 | 286 | one principal value negative |
| 289 | 293 | one principal value negative |
| 304 | 310 | two negative |
| 319 | 322 | one principal value negative |
| 351 | 361 | two negative |
| 362 | 367 | all three negative |
| 369 | 375 | one principal value negative |
| 376 | 380 | one principal value negative |
| 407 | 413 | one principal value negative |
| 413 | 417 | one principal value negative |
| 463 | 467 | one principal value negative |
| 516 | 521 | two negative |
| 521 | 525 | all three negative |
| 525 | 532 | two negative |
| 532 | 538 | one principal value negative |
| 539 | 549 | one principal value negative |
| 550 | 554 | two negative |
| 554 | 580 | all three negative |
| 581 | 584 | all three negative |
| 586 | 598 | all three negative |
| 599 | 608 | all three negative |
| 609 | 612 | all three negative |
| 616 | 632 | all three negative |
| 634 | 640 | all three negative |
| 641 | 646 | all three negative |
| 646 | 670 | two negative |
| 670 | 680 | one principal value negative |

A flat face binds a surface polariton near where ε rises through −1, and a small sphere resonates where it rises through −2. Taking each axis as if it were isotropic, and leaving out crossings that lie within 1 cm⁻¹ of a mode with strength along that axis:

| Axis | ε = −1 (cm⁻¹) | ε = −2 (cm⁻¹) |
| --- | --- | --- |
| x | 57, 76, 97, 112, 265, 277, 301, 321, 366, 389, 584, 607, 613, 629, 638, 705 | 57, 76, 97, 111, 265, 277, 301, 321, 365, 388, 584, 606, 612, 624, 636, 705 |
| y | 32, 71, 108, 139, 163, 307, 320, 329, 333, 345, 351, 374, 386, 416, 532, 663 | 32, 71, 108, 132, 139, 163, 307, 320, 329, 333, 344, 351, 373, 415, 532, 651 |
| z | 57, 91, 114, 117, 152, 169, 318, 333, 368, 388, 467, 525, 613, 659, 756 | 57, 91, 114, 117, 152, 169, 318, 332, 355, 367, 379, 387, 467, 524, 612, 639, 651, 755 |

With a break of under 0.5 cm⁻¹ taken as none, the widest band in which ε is under −1 is 520.8–584.4 cm⁻¹ along x, 549.5–613.6 cm⁻¹ along y and 554.3–598.3 cm⁻¹ along z. Such a band can end within 1 cm⁻¹ of a mode, and so at a crossing that the table leaves out.

Along x the end at 584.4 cm⁻¹ is only a weak mode's break. With breaks of under 2 cm⁻¹ passed over, as a little damping would close them, the band goes on to 613.3 cm⁻¹.

Along y the end at 613.6 cm⁻¹ is only a weak mode's break. With breaks of under 2 cm⁻¹ passed over, as a little damping would close them, the band goes on to 663.5 cm⁻¹.

Along z the end at 598.3 cm⁻¹ is only a weak mode's break. With breaks of under 2 cm⁻¹ passed over, as a little damping would close them, the band goes on to 659.3 cm⁻¹.

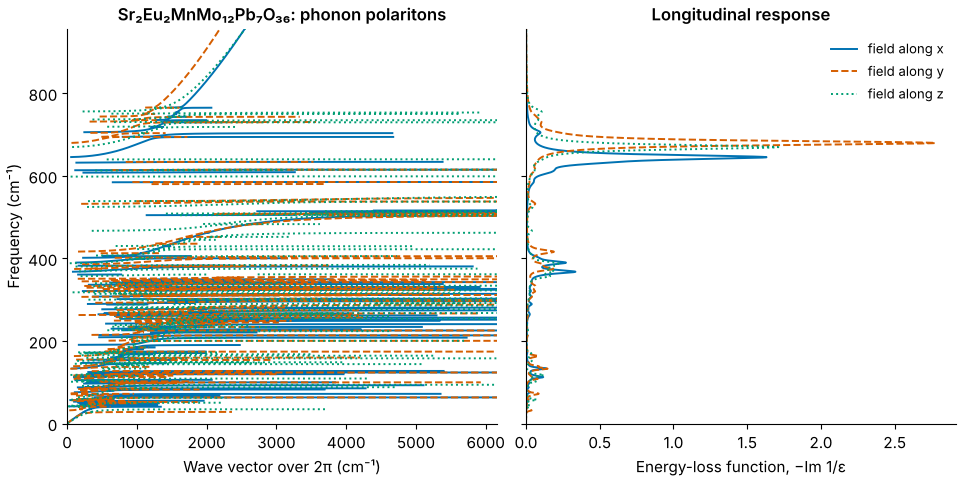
Left: the dispersion of light in polymorph F4 of Sr2Eu2MnMo12Pb7O36, without damping, for a field along each Cartesian axis. No wave travels where a curve is missing. Right: the energy-loss function with the assumed widths, which peaks at the longitudinal frequencies.

The widest ranges over which it is hyperbolic without a break, on a grid with steps of 0.16 cm⁻¹, are 646–680, 280–299 and 539–554 cm⁻¹.

## Isotope shifts of the vibrations: polymorph F4 of Sr2Eu2MnMo12Pb7O36

The state of this polymorph that was run is S629.

The modes are from r²SCAN+rVV10 with a Hubbard U of 8.55 eV on Eu, 3.2 eV on Mn and 3.42 eV on Mo, in our DFT code. The log of the vibrations tells of the spins and the U.

Changing an isotope changes the masses and leaves the force constants alone, so the shifts show which atoms each line belongs to. The dynamical matrix was built again from the force constants that were calculated for the vibrations at Γ, with each of the elements below in turn given another mass, and modes were paired by the overlap of their eigenvectors. A star marks a pair whose squared overlap is under 0.7, where the new mass mixes neighbouring modes and the shift means little. The masses are physical constants.

| Element | Usual mass (amu) | Substituted mass (amu) |
| --- | --- | --- |
| O | 15.999 | 17.999 |
| Sr | 87.620 | 85.909 |
| Mo | 95.950 | 99.907 |

| cm⁻¹ | Symmetry | O's share (%), and shift with ¹⁸O (cm⁻¹) | Sr's share (%), and shift with ⁸⁶Sr (cm⁻¹) | Mo's share (%), and shift with ¹⁰⁰Mo (cm⁻¹) |
| --- | --- | --- | --- | --- |
| 28.3 | A | 5, -0.08 | 1, 0.00 | 4, -0.02 |
| 34.8 | A | 9, -0.19 | 2, 0.01 | 6, -0.04 |
| 40.9 | A | 16, -0.44 | 6, 0.03 | 2, -0.02 |
| 42.7 | A | 4, -0.10 | 0, 0.00 | 2, -0.02 |
| 45.2 | A | 4, -0.12 | 2, 0.01 | 3, -0.03 |
| 45.4 | A | 11, -0.30 | 10, 0.04 | 2, -0.02 |
| 49.3 | A | 5, -0.17 | 2, 0.01 | 3, -0.03 |
| 49.6 | A | 4, -0.11 | 2, 0.01 | 2, -0.02 |
| 50.7 | A | 5, -0.17 | 1, 0.01 | 4, -0.04 |
| 51.3 | A | 7, -0.24 | 1, 0.01 | 3, -0.03 |
| 52.2 | A | 5, -0.18 | 1, 0.01 | 3, -0.03 |
| 52.7 | A | 11, -0.33 | 4, 0.02 | 4, -0.05 |
| 55.4 | A | 13, -0.41 | 5, 0.03 | 4, -0.05 |
| 59.1 | A | 10, -0.34 | 3, 0.02 | 3, -0.03 |
| 60.9 | A | 7, -0.30 | 1, 0.01 | 2, -0.03 |
| 62.4 | A | 3, -0.12 | 1, 0.00 | 1, -0.02 |
| 63.5 | A | 10, -0.38 | 2, 0.01 | 7, -0.09 |
| 68.2 | A | 17, -0.73 | 9, 0.06 | 6, -0.08 |
| 69.9 | A | 2, -0.10 | 6, 0.04 | 5, -0.07 |
| 72.1 | A | 7, -0.31 | 5, 0.03 | 7, -0.10 |
| 80.2 | A | 5, -0.25 | 12, 0.09 | 12, -0.19 |
| 82.6 | A | 5, -0.28 | 2, 0.02 | 10, -0.18 |
| 83.6 | A | 11, -0.62 | 6, 0.05 | 12, -0.20 |
| 85.5 | A | 34, -1.71 | 21, 0.18 | 17, -0.31 |
| 88.2 | A | 10, -0.61 | 60, 0.51 | 7, -0.12 |
| 93.0 | A | 27, -1.48 | 7, 0.06 | 26, -0.50 |
| 94.1 | A | 16, -0.97 | 12, 0.12 | 8, -0.15 |
| 98.0 | A | 23, -1.43 | 13, 0.12 | 30, -0.61 |
| 100.0 | A | 15, -0.89 | 3, 0.03 | 18, -0.37 |
| 102.0 | A | 33, -3.39* | 23, 0.23 | 6, -0.15 |
| 102.4 | A | 21, -1.33 | 25, 0.25 | 12, -0.22 |
| 104.5 | A | 48, -1.90* | 2, 0.02 | 3, -0.07 |
| 106.1 | A | 30, -2.03 | 26, 0.27 | 12, -0.25 |
| 109.3 | A | 25, -1.52 | 5, 0.05 | 6, -0.12 |
| 112.6 | A | 28, -1.60 | 28, 0.31 | 14, -0.34 |
| 115.1 | A | 40, -2.49 | 25, 0.28 | 3, -0.06 |
| 116.1 | A | 42, -2.96 | 22, 0.24 | 30, -0.74 |
| 119.7 | A | 33, -2.40 | 8, 0.10 | 48, -1.11 |
| 123.9 | A | 31, -2.40 | 13, 0.16 | 37, -0.92 |
| 127.6 | A | 31, -2.32 | 14, 0.18 | 33, -0.83 |
| 133.5 | A | 21, -1.79 | 0, 0.00 | 78, -2.10 |
| 137.5 | A | 55, -4.32 | 14, 0.20 | 15, -0.41 |
| 140.9 | A | 61, -5.55 | 12, 0.16 | 9, -0.30 |
| 144.1 | A | 33, -2.58 | 2, 0.02 | 38, -1.29 |
| 146.1 | A | 59, -5.00 | 22, 0.29 | 14, -0.35 |
| 146.5 | A | 27, -2.47 | 2, 0.06 | 64, -1.99 |
| 148.6 | A | 28, -2.56 | 3, 0.04 | 66, -2.02 |
| 149.5 | A | 31, -2.54 | 1, 0.02 | 57, -1.45 |
| 154.2 | A | 40, -3.68 | 3, 0.04 | 17, -0.54 |
| 158.1 | A | 70, -6.73 | 3, 0.04 | 24, -0.98 |
| 160.1 | A | 27, -2.34 | 44, 0.70 | 22, -0.70 |
| 164.5 | A | 21, -1.31 | 2, 0.03 | 77, -2.35 |
| 168.1 | A | 67, -6.55 | 15, 0.25 | 12, -0.51 |
| 171.0 | A | 44, -4.68 | 4, 0.07 | 44, -1.30* |
| 172.3 | A | 13, -1.34 | 0, 0.01 | 86, -3.11* |
| 174.4 | A | 35, -3.78 | 5, 0.09 | 52, -1.81 |
| 177.6 | A | 19, -4.05* | 0, 0.00 | 80, -2.94 |
| 180.2 | A | 24, -2.73 | 5, 0.09 | 63, -2.30 |
| 184.4 | A | 74, -5.88* | 1, 0.01 | 24, -0.82 |
| 190.4 | A | 42, -5.32 | 3, 0.06 | 46, -1.79 |
| 197.8 | A | 74, -8.71 | 4, 0.09 | 20, -0.86 |
| 200.2 | A | 66, -7.65 | 3, 0.06 | 28, -1.22 |
| 200.5 | A | 67, -7.58 | 3, 0.07 | 26, -0.98 |
| 207.6 | A | 44, -5.54 | 1, 0.02 | 54, -2.26 |
| 208.2 | A | 79, -9.47 | 2, 0.03 | 17, -0.70 |
| 213.9 | A | 72, -9.04 | 1, 0.02 | 19, -0.85 |
| 220.8 | A | 82, -10.35 | 1, 0.02 | 15, -0.65 |
| 224.1 | A | 65, -8.55 | 0, 0.01 | 32, -1.45 |
| 225.7 | A | 68, -9.23 | 1, 0.03 | 28, -1.31 |
| 228.9 | A | 84, -11.30 | 3, 0.06 | 11, -0.52 |
| 229.6 | A | 63, -8.60 | 0, 0.01 | 36, -1.76 |
| 233.8 | A | 42, -5.88 | 0, 0.00 | 46, -2.23 |
| 234.2 | A | 82, -11.27 | 3, 0.06 | 13, -0.59 |
| 238.4 | A | 68, -9.82 | 1, 0.03 | 28, -1.38 |
| 241.1 | A | 82, -11.32 | 0, 0.01 | 16, -0.79 |
| 244.2 | A | 33, -4.95 | 1, 0.02 | 62, -3.04 |
| 244.9 | A | 74, -10.54 | 1, 0.03 | 23, -1.14 |
| 248.6 | A | 52, -7.24 | 0, 0.00 | 47, -2.36 |
| 249.1 | A | 74, -11.29 | 1, 0.03 | 23, -1.21 |
| 251.9 | A | 76, -10.98 | 1, 0.03 | 22, -1.08 |
| 254.4 | A | 70, -11.12 | 0, 0.00 | 28, -1.55 |
| 257.1 | A | 76, -11.68 | 0, 0.01 | 22, -1.19 |
| 260.6 | A | 73, -11.95 | 1, 0.03 | 25, -1.59 |
| 262.3 | A | 80, -12.28 | 2, 0.04 | 17, -0.97 |
| 266.0 | A | 45, -5.38* | 0, 0.01 | 54, -3.43 |
| 266.9 | A | 65, -10.97* | 1, 0.03 | 32, -1.67 |
| 268.2 | A | 58, -11.84* | 2, 0.04 | 36, -1.90* |
| 269.3 | A | 49, -7.90 | 0, 0.01 | 50, -2.28* |
| 274.6 | A | 55, -9.45 | 1, 0.04 | 41, -2.40 |
| 277.9 | A | 72, -11.42* | 0, 0.01 | 27, -1.49 |
| 280.4 | A | 77, -11.70* | 0, 0.01 | 20, -1.35* |
| 281.2 | A | 67, -10.70 | 0, 0.01 | 31, -1.50* |
| 281.6 | A | 86, -14.31 | 1, 0.01 | 11, -0.61 |
| 286.2 | A | 69, -10.85 | 0, 0.01 | 29, -1.61 |
| 288.7 | A | 71, -11.85 | 2, 0.06 | 24, -1.42 |
| 291.4 | A | 78, -13.42 | 1, 0.04 | 20, -1.47 |
| 292.8 | A | 68, -10.57* | 0, 0.01 | 31, -1.42 |
| 296.6 | A | 49, -11.86* | 1, 0.02 | 48, -3.51 |
| 298.1 | A | 62, -11.07* | 1, 0.02 | 37, -2.61* |
| 298.7 | A | 70, -13.49* | 0, 0.01 | 28, -2.10* |
| 299.2 | A | 61, -6.18* | 0, 0.01 | 38, -0.98* |
| 302.7 | A | 69, -12.33 | 1, 0.03 | 29, -1.79 |
| 304.0 | A | 72, -12.49* | 0, 0.01 | 25, -1.48 |
| 308.3 | A | 85, -14.33 | 0, 0.00 | 15, -0.86 |
| 310.8 | A | 74, -13.54 | 0, 0.01 | 24, -1.14 |
| 311.7 | A | 43, -7.87* | 1, 0.03 | 51, -3.45 |
| 313.4 | A | 58, -9.03 | 0, 0.01 | 40, -2.35 |
| 314.6 | A | 74, -13.50 | 0, 0.01 | 25, -1.53 |
| 316.2 | A | 74, -12.93 | 1, 0.02 | 23, -1.42 |
| 323.0 | A | 83, -15.04 | 0, 0.01 | 16, -1.05 |
| 324.3 | A | 75, -12.48* | 0, 0.01 | 24, -1.61 |
| 325.3 | A | 62, -10.16* | 0, 0.01 | 36, -2.17 |
| 326.5 | A | 70, -13.54* | 0, 0.01 | 29, -1.79 |
| 331.1 | A | 75, -14.06 | 0, 0.01 | 22, -1.47 |
| 334.2 | A | 82, -15.50 | 0, 0.01 | 17, -1.09 |
| 336.8 | A | 69, -13.96* | 1, 0.02 | 29, -1.97 |
| 338.0 | A | 76, -14.14* | 1, 0.02 | 22, -1.50 |
| 340.6 | A | 76, -15.64 | 0, 0.02 | 21, -1.51 |
| 342.9 | A | 63, -12.92* | 1, 0.03 | 35, -2.37 |
| 346.9 | A | 68, -12.83* | 1, 0.02 | 28, -1.83 |
| 349.6 | A | 77, -13.72* | 0, 0.01 | 22, -1.54 |
| 353.7 | A | 80, -14.70 | 0, 0.00 | 18, -1.17 |
| 356.8 | A | 68, -12.77 | 0, 0.00 | 31, -2.05 |
| 361.3 | A | 65, -11.38 | 1, 0.03 | 33, -2.14 |
| 361.9 | A | 95, -19.71 | 0, 0.01 | 4, -0.29 |
| 375.5 | A | 92, -19.84 | 0, 0.00 | 8, -0.59 |
| 380.9 | A | 87, -18.41 | 0, 0.00 | 11, -0.81 |
| 383.0 | A | 82, -17.44 | 0, 0.01 | 17, -1.27 |
| 384.5 | A | 91, -19.80 | 0, 0.00 | 8, -0.61 |
| 399.2 | A | 94, -21.44 | 0, 0.00 | 6, -0.52 |
| 400.6 | A | 87, -19.99 | 0, 0.00 | 13, -1.10 |
| 405.9 | A | 82, -17.80* | 0, 0.01 | 18, -1.32 |
| 406.0 | A | 82, -18.49* | 0, 0.01 | 17, -1.28 |
| 412.9 | A | 95, -22.40 | 0, 0.00 | 5, -0.41 |
| 422.4 | A | 86, -21.03 | 0, 0.00 | 13, -1.15 |
| 429.8 | A | 71, -17.08 | 0, 0.01 | 28, -2.35 |
| 435.8 | A | 81, -19.47 | 0, 0.00 | 19, -1.59 |
| 445.3 | A | 77, -19.15 | 0, 0.00 | 23, -1.99 |
| 452.4 | A | 88, -22.23 | 0, 0.00 | 12, -1.01 |
| 462.8 | A | 77, -19.94 | 0, 0.01 | 23, -2.08 |
| 483.3 | A | 83, -22.84 | 0, 0.00 | 17, -1.60 |
| 504.1 | A | 91, -25.96 | 0, 0.00 | 9, -0.94 |
| 504.3 | A | 93, -26.90 | 0, 0.00 | 7, -0.65 |
| 505.8 | A | 93, -26.90 | 0, 0.00 | 7, -0.65 |
| 506.2 | A | 92, -26.48 | 0, 0.00 | 8, -0.78 |
| 507.8 | A | 94, -27.14 | 0, 0.00 | 6, -0.63 |
| 511.1 | A | 93, -27.09 | 0, 0.00 | 7, -0.69 |
| 512.1 | A | 94, -27.35 | 0, 0.00 | 6, -0.63 |
| 514.1 | A | 93, -27.22 | 0, 0.00 | 7, -0.73 |
| 515.4 | A | 94, -27.47 | 0, 0.00 | 6, -0.59 |
| 515.9 | A | 95, -27.78 | 0, 0.00 | 5, -0.54 |
| 520.8 | A | 95, -28.30 | 0, 0.00 | 5, -0.47 |
| 538.1 | A | 92, -27.98 | 0, 0.00 | 8, -0.90 |
| 538.3 | A | 96, -29.58 | 0, 0.00 | 4, -0.41 |
| 549.5 | A | 94, -29.27 | 0, 0.00 | 6, -0.70 |
| 554.3 | A | 93, -29.36 | 0, 0.00 | 7, -0.77 |
| 580.4 | A | 96, -31.78 | 0, 0.00 | 4, -0.47 |
| 585.5 | A | 96, -31.93 | 0, 0.00 | 4, -0.50 |
| 599.2 | A | 98, -33.60 | 0, 0.00 | 2, -0.21 |
| 609.2 | A | 96, -33.44 | 0, 0.00 | 4, -0.49 |
| 614.0 | A | 99, -34.77 | 0, 0.00 | 1, -0.12 |
| 615.3 | A | 99, -34.82* | 0, 0.00 | 1, -0.14 |
| 615.5 | A | 99, -34.73* | 0, 0.00 | 1, -0.10 |
| 627.6 | A | 99, -35.47 | 0, 0.00 | 1, -0.13 |
| 634.1 | A | 99, -35.86 | 0, 0.00 | 1, -0.11 |
| 640.5 | A | 99, -36.43 | 0, 0.00 | 1, -0.07 |
| 694.5 | A | 99, -39.21 | 0, 0.00 | 1, -0.15 |
| 703.9 | A | 99, -39.85 | 0, 0.01 | 1, -0.11 |
| 718.8 | A | 96, -39.45 | 0, 0.00 | 4, -0.51 |
| 730.0 | A | 98, -40.99 | 0, 0.00 | 2, -0.24 |
| 730.7 | A | 98, -41.02 | 0, 0.01 | 1, -0.21 |
| 735.2 | A | 99, -41.35 | 0, 0.00 | 1, -0.19 |
| 736.4 | A | 99, -41.86 | 0, 0.00 | 1, -0.08 |
| 743.3 | A | 99, -42.15 | 0, 0.00 | 1, -0.10 |
| 750.2 | A | 99, -42.53 | 0, 0.00 | 1, -0.12 |
| 753.7 | A | 98, -42.36 | 0, 0.00 | 2, -0.23 |
| 765.3 | A | 100, -43.71 | 0, 0.00 | 0, -0.01 |

For a small change of mass, or a mode that the element dominates, and unless the mode mixes with a near one of its own symmetry, a shift is close to ω[√(1 − s(1 − m/m′)) − 1], where m and m′ are the two masses and s is the element's share of the kinetic energy. That is exact for a diatomic molecule, and for any mode to first order in the change of mass. For the mode at 765 cm⁻¹ (A) with ¹⁸O that is 765.3 × [√(1 − 0.998 × 0.1111) − 1] = -43.71 cm⁻¹, against -43.71 from the whole matrix. The shifts are harmonic, and leave out the change of volume and the disorder of a mixture of isotopes.

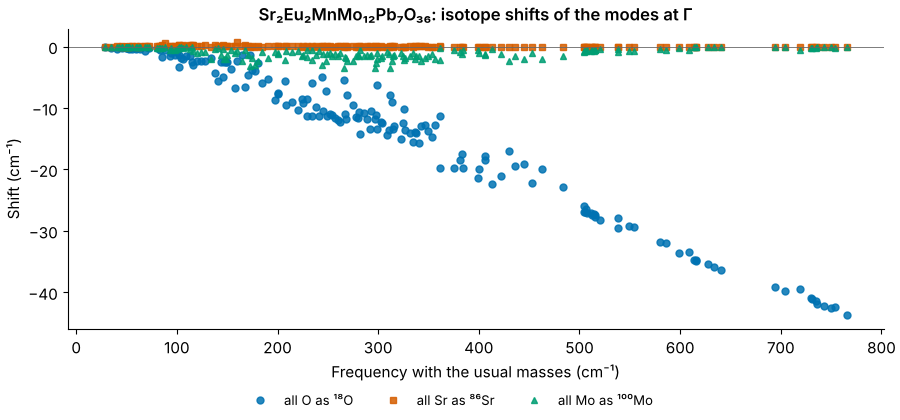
How far each real mode at Γ of polymorph F4 of Sr2Eu2MnMo12Pb7O36 moves when all atoms of one element are given another isotope's mass.

## Thermal expansion and heat capacity of polymorph F4

The phonons here are calculated in the learned interatomic potential that was used for the structure search.

A harmonic crystal doesn't expand. A real one does because its frequencies change with strain, so that straining it can lower the phonons' free energy at the cost of some elastic energy. Two routes are taken. The first expands to first order about the static structure, which gives every direction. The second finds the least of the free energy over several volumes, which also gives the bulk modulus against temperature, but it keeps the static shape of the cell at each volume. Neither includes the change of frequency that the phonons' own amplitudes bring.

Polymorph F4's values are those of ordering S629 (Imm2, 60 atoms) alone. It stands for 100% of the weight at 300 K, which is its own and that of any other orderings that weren't calculated and are assigned to it. It is periodic, so disorder among the sites isn't included.

### Polymorph F4

The ordering (Imm2, 60 atoms) was taken from DFT and relaxed again in the learned potential, since phonons need a structure at rest in the forces that are used. Its volume went from 12.580 to 12.388 Å³ per atom, a change of −1.5%, and the furthest that an atom moved within the cell was 0.170 Å. The conventional cell is then a = 7.919, b = 7.908 and c = 23.738 Å, with α = 90.0°, β = 90.0° and γ = 90.0°.

The force constants come from moving each of the 60 atoms of the primitive cell by ±0.02 Å along three axes, in a supercell of 3000 atoms whose shortest repeat is 36.0 Å. On a mesh of 8×8×4 wave vectors, which avoids Γ, the frequencies reach 19.57 THz and average 8.88 THz. The lowest is 0.36 THz, so none is imaginary.

The mesh's modes are spread as follows, per atom of the crystal. Each mode is divided among the elements by their shares of its kinetic energy.

| Frequency (THz) | All | O | Mn | Sr | Mo | Eu | Pb |
| --- | --- | --- | --- | --- | --- | --- | --- |
| 0.00 to 0.65 | 0.0014 | 0.0002 | 0.0000 | 0.0001 | 0.0004 | 0.0001 | 0.0007 |
| 0.65 to 1.30 | 0.0786 | 0.0017 | 0.0002 | 0.0006 | 0.0046 | 0.0014 | 0.0702 |
| 1.30 to 1.96 | 0.2611 | 0.0045 | 0.0014 | 0.0027 | 0.0117 | 0.0110 | 0.2296 |
| 1.96 to 2.61 | 0.0995 | 0.0070 | 0.0106 | 0.0052 | 0.0094 | 0.0391 | 0.0281 |
| 2.61 to 3.26 | 0.1224 | 0.0168 | 0.0102 | 0.0377 | 0.0190 | 0.0325 | 0.0063 |
| 3.26 to 3.91 | 0.0980 | 0.0286 | 0.0072 | 0.0270 | 0.0278 | 0.0056 | 0.0019 |
| 3.91 to 4.57 | 0.1271 | 0.0559 | 0.0066 | 0.0110 | 0.0488 | 0.0030 | 0.0017 |
| 4.57 to 5.22 | 0.1345 | 0.0660 | 0.0043 | 0.0052 | 0.0550 | 0.0024 | 0.0017 |
| 5.22 to 5.87 | 0.1220 | 0.0632 | 0.0035 | 0.0035 | 0.0490 | 0.0012 | 0.0015 |
| 5.87 to 6.52 | 0.1223 | 0.0664 | 0.0024 | 0.0019 | 0.0487 | 0.0011 | 0.0018 |
| 6.52 to 7.18 | 0.1417 | 0.0713 | 0.0012 | 0.0017 | 0.0644 | 0.0010 | 0.0021 |
| 7.18 to 7.83 | 0.1342 | 0.0791 | 0.0008 | 0.0014 | 0.0511 | 0.0005 | 0.0014 |
| 7.83 to 8.48 | 0.1276 | 0.0790 | 0.0005 | 0.0007 | 0.0462 | 0.0003 | 0.0009 |
| 8.48 to 9.13 | 0.1220 | 0.0911 | 0.0002 | 0.0004 | 0.0296 | 0.0002 | 0.0005 |
| 9.13 to 9.79 | 0.1120 | 0.0932 | 0.0002 | 0.0002 | 0.0180 | 0.0002 | 0.0003 |
| 9.79 to 10.44 | 0.1408 | 0.1203 | 0.0001 | 0.0002 | 0.0197 | 0.0001 | 0.0004 |
| 10.44 to 11.09 | 0.1473 | 0.1259 | 0.0001 | 0.0002 | 0.0206 | 0.0001 | 0.0004 |
| 11.09 to 11.74 | 0.1016 | 0.0862 | 0.0001 | 0.0002 | 0.0148 | 0.0001 | 0.0002 |
| 11.74 to 12.39 | 0.0698 | 0.0588 | 0.0001 | 0.0001 | 0.0107 | 0.0000 | 0.0001 |
| 12.39 to 13.05 | 0.0918 | 0.0768 | 0.0001 | 0.0001 | 0.0145 | 0.0001 | 0.0002 |
| 13.05 to 13.70 | 0.0410 | 0.0331 | 0.0000 | 0.0000 | 0.0078 | 0.0000 | 0.0001 |
| 13.70 to 14.35 | 0.0034 | 0.0027 | 0.0000 | 0.0000 | 0.0007 | 0.0000 | 0.0000 |
| 14.35 to 15.00 | 0.0146 | 0.0137 | 0.0000 | 0.0000 | 0.0008 | 0.0000 | 0.0000 |
| 15.00 to 15.66 | 0.0385 | 0.0369 | 0.0000 | 0.0000 | 0.0016 | 0.0000 | 0.0000 |
| 15.66 to 16.31 | 0.0137 | 0.0132 | 0.0000 | 0.0000 | 0.0004 | 0.0000 | 0.0000 |
| 16.31 to 16.96 | 0.0717 | 0.0680 | 0.0000 | 0.0000 | 0.0038 | 0.0000 | 0.0000 |
| 16.96 to 17.61 | 0.0977 | 0.0920 | 0.0000 | 0.0000 | 0.0056 | 0.0000 | 0.0000 |
| 17.61 to 18.27 | 0.1439 | 0.1381 | 0.0000 | 0.0000 | 0.0057 | 0.0000 | 0.0000 |
| 18.27 to 18.92 | 0.1305 | 0.1251 | 0.0000 | 0.0000 | 0.0053 | 0.0000 | 0.0000 |
| 18.92 to 19.57 | 0.0895 | 0.0853 | 0.0000 | 0.0000 | 0.0042 | 0.0000 | 0.0000 |

#### Heat capacity and entropy

With x = hν/kT, a mode adds k·x²eˣ/(eˣ − 1)² to the heat capacity, k[x/(eˣ − 1) − ln(1 − e⁻ˣ)] to the entropy, and hν/2 + kT ln(1 − e⁻ˣ) to the free energy. These are averaged over the mesh, and given per atom. The mean square frequency is 108.85 THz², which corresponds to a Debye temperature of (h/k)·√(5⟨ν²⟩/3) = 646 K.

| T (K) | Free energy (meV) | Energy (meV) | Entropy (k) | Cv (k) | Cv (J/(g K)) |
| --- | --- | --- | --- | --- | --- |
| 0 | 55.06 | 55.06 | 0.0000 | 0.0000 | 0.0000 |
| 30 | 54.95 | 55.33 | 0.1468 | 0.3016 | 0.0405 |
| 40 | 54.78 | 55.65 | 0.2528 | 0.4408 | 0.0592 |
| 50 | 54.51 | 56.09 | 0.3657 | 0.5758 | 0.0774 |
| 75 | 53.41 | 57.69 | 0.6618 | 0.9038 | 0.1215 |
| 100 | 51.66 | 59.96 | 0.9641 | 1.2069 | 0.1622 |
| 125 | 49.26 | 62.86 | 1.2627 | 1.4731 | 0.1980 |
| 150 | 46.22 | 66.28 | 1.5520 | 1.7003 | 0.2285 |
| 200 | 38.35 | 74.41 | 2.0921 | 2.0508 | 0.2756 |
| 250 | 28.27 | 83.80 | 2.5775 | 2.2930 | 0.3082 |
| 300 | 16.22 | 94.06 | 3.0113 | 2.4607 | 0.3307 |
| 350 | 2.39 | 104.93 | 3.4000 | 2.5786 | 0.3466 |
| 400 | −13.03 | 116.24 | 3.7501 | 2.6635 | 0.3580 |
| 450 | −29.88 | 127.85 | 4.0676 | 2.7260 | 0.3664 |
| 500 | −48.04 | 139.71 | 4.3574 | 2.7731 | 0.3727 |
| 600 | −87.85 | 163.90 | 4.8692 | 2.8377 | 0.3814 |
| 700 | −131.75 | 188.55 | 5.3099 | 2.8786 | 0.3869 |
| 800 | −179.21 | 213.48 | 5.6962 | 2.9059 | 0.3906 |
| 900 | −229.80 | 238.61 | 6.0396 | 2.9251 | 0.3931 |
| 1000 | −283.20 | 263.87 | 6.3486 | 2.9389 | 0.3950 |

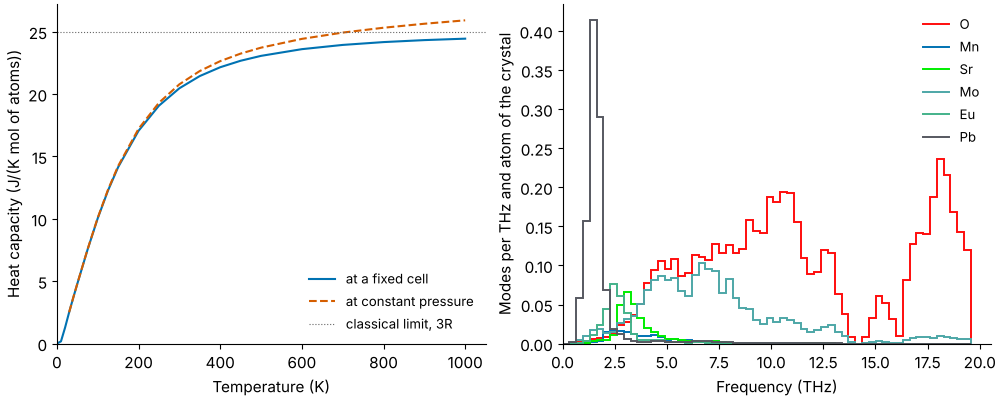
The lattice's heat capacity in F4 (left), and the density of the phonons from which it comes, divided among the elements by their shares of each mode's kinetic energy (right).

#### Stiffness

The cell was strained by ±0.6% in each of the six Voigt directions, with shears as engineering strains, and its atoms were relaxed each time. x, y and z are the Cartesian axes in which the conventional cell's unit vectors are a = (1.000, 0.000, 0.000), b = (0.000, −1.000, 0.000), c = (0.000, 0.000, −1.000). Stresses are in GPa, and positive in tension.

| Strain | xx | yy | zz | yz | xz | xy | Energy (meV/atom) | Largest shift (Å) |
| --- | --- | --- | --- | --- | --- | --- | --- | --- |
| +xx | 1.686 | 0.739 | 0.743 | 0.000 | 0.000 | 0.000 | 0.398 | 0.021 |
| −xx | −1.814 | −0.762 | −0.761 | 0.000 | 0.000 | 0.000 | 0.418 | 0.018 |
| +yy | 0.739 | 1.878 | 0.896 | 0.000 | 0.000 | 0.000 | 0.441 | 0.015 |
| −yy | −0.759 | −2.014 | −0.925 | 0.000 | 0.000 | 0.000 | 0.464 | 0.015 |
| +zz | 0.746 | 0.896 | 1.958 | 0.000 | 0.000 | 0.000 | 0.462 | 0.012 |
| −zz | −0.758 | −0.926 | −2.093 | 0.000 | 0.000 | 0.000 | 0.482 | 0.011 |
| +yz | −0.001 | 0.000 | −0.001 | 0.363 | 0.000 | 0.000 | 0.086 | 0.005 |
| −yz | −0.001 | 0.000 | −0.001 | −0.363 | 0.000 | 0.000 | 0.086 | 0.005 |
| +xz | −0.001 | 0.001 | 0.000 | 0.000 | 0.336 | 0.000 | 0.080 | 0.006 |
| −xz | −0.001 | 0.001 | −0.001 | 0.000 | −0.336 | 0.000 | 0.080 | 0.006 |
| +xy | −0.001 | −0.001 | −0.001 | 0.000 | 0.000 | 0.361 | 0.084 | 0.004 |
| −xy | −0.001 | −0.001 | −0.001 | 0.000 | 0.000 | −0.361 | 0.084 | 0.004 |

Each column of the stiffness is the difference between two such stresses over 0.012. So C₁₁ = (1.686 − (−1.814))/0.012 = 291.6 GPa. Making the matrix symmetric and giving it the relaxed structure's symmetry changes no entry by more than 0.1 GPa.

| C (GPa) | xx | yy | zz | yz | xz | xy |
| --- | --- | --- | --- | --- | --- | --- |
| xx | 291.6 | 124.9 | 125.3 | 0.0 | 0.0 | 0.0 |
| yy | 124.9 | 324.3 | 151.8 | 0.0 | 0.0 | 0.0 |
| zz | 125.3 | 151.8 | 337.6 | 0.0 | 0.0 | 0.0 |
| yz | 0.0 | 0.0 | 0.0 | 60.4 | 0.0 | 0.0 |
| xz | 0.0 | 0.0 | 0.0 | 0.0 | 56.0 | 0.0 |
| xy | 0.0 | 0.0 | 0.0 | 0.0 | 0.0 | 60.1 |

Its least eigenvalue is 56.0 GPa, so it resists every strain. Its inverse is the compliance S, and one over the sum of S's upper left nine entries is the static bulk modulus under even pressure, 193.5 GPa.

#### Grüneisen parameters

The force constants were calculated again in each of the twelve strained cells. A mode with eigenvector e and angular frequency ω then has γᵢ = −⟨e|∂D/∂εᵢ|e⟩/(2ω²) = −∂ln ω/∂εᵢ, where D is the dynamical matrix, and its volume parameter is the mean of γ along x, y and z. The optical modes at Γ are these. Each tensor is given the relaxed structure's symmetry, since a supercell can have less. Modes within 0.005 THz share their mean. No separate long-range electric term is added to the phonons, so the splitting of longitudinal from transverse optical modes is missing at Γ and rough near it.

| Mode | THz | Mostly | γ xx | γ yy | γ zz | γ volume |
| --- | --- | --- | --- | --- | --- | --- |
| 4 | 0.83 | Pb 93% | 17.27 | 9.32 | 14.56 | 13.72 |
| 5 | 1.05 | Pb 85% | 20.16 | 4.73 | 8.02 | 10.97 |
| 6 | 1.22 | Pb 96% | 6.16 | 7.41 | 5.23 | 6.27 |
| 7 | 1.29 | Pb 82% | 11.96 | 10.02 | 8.53 | 10.17 |
| 8 | 1.33 | Pb 97% | 6.16 | 2.09 | 7.09 | 5.11 |
| 9 | 1.34 | Pb 96% | 3.20 | 8.87 | 3.86 | 5.31 |
| 10 | 1.38 | Pb 91% | 3.59 | 6.53 | 6.19 | 5.44 |
| 11 | 1.43 | Pb 96% | 5.84 | 2.77 | 6.61 | 5.07 |
| 12 | 1.45 | Pb 88% | 5.91 | 4.96 | 4.95 | 5.27 |
| 13 | 1.46 | Pb 87% | 5.91 | 4.96 | 4.95 | 5.27 |
| 14 | 1.52 | Pb 90% | 4.01 | 5.18 | 5.72 | 4.97 |
| 15 | 1.52 | Pb 87% | 4.19 | 5.79 | 7.41 | 5.80 |
| 16 | 1.58 | Pb 78% | 9.36 | 3.99 | 3.70 | 5.68 |
| 17 | 1.61 | Pb 70% | 2.47 | 3.70 | 2.02 | 2.73 |
| 18 | 1.67 | Pb 68% | 7.89 | 1.74 | 6.03 | 5.22 |
| 19 | 1.75 | Pb 94% | 4.56 | 5.64 | 3.31 | 4.50 |
| 20 | 1.86 | Pb 89% | 3.70 | 5.28 | 5.42 | 4.80 |
| 21 | 1.93 | Pb 74% | 3.16 | 1.11 | 4.31 | 2.86 |
| 22 | 2.02 | Pb 39% | 1.21 | 2.61 | 2.91 | 2.24 |
| 23 | 2.16 | Pb 85% | 2.61 | 4.21 | 5.14 | 3.99 |
| 24 | 2.25 | Pb 53% | 2.87 | 1.38 | 2.19 | 2.14 |
| 25 | 2.32 | Eu 65% | 1.98 | 0.88 | 1.63 | 1.49 |
| 26 | 2.39 | Pb 77% | 3.68 | 3.04 | 3.49 | 3.40 |
| 27 | 2.55 | Mo 23% | 1.50 | 2.50 | 1.92 | 1.97 |
| 28 | 2.78 | Mn 29% | 0.82 | 0.27 | 2.67 | 1.26 |
| 29 | 2.81 | Eu 68% | 2.37 | 2.48 | 1.41 | 2.09 |
| 30 | 2.85 | Eu 39% | −0.48 | 1.76 | 1.44 | 0.91 |
| 31 | 2.94 | Eu 36% | 1.83 | 1.80 | 2.32 | 1.98 |
| 32 | 2.97 | Eu 28% | 2.21 | 1.74 | 1.34 | 1.76 |
| 33 | 2.99 | Sr 67% | 1.15 | 3.73 | 1.45 | 2.11 |
| 34 | 3.11 | Eu 76% | 2.64 | 2.30 | 1.76 | 2.23 |
| 35 | 3.19 | Mo 48% | 1.16 | 1.75 | 2.17 | 1.69 |
| 36 | 3.23 | Sr 35% | 2.22 | 1.62 | 0.83 | 1.56 |
| 37 | 3.44 | O 53% | 2.19 | −2.47 | 2.11 | 0.61 |
| 38 | 3.52 | Mo 48% | 1.70 | 0.75 | 1.11 | 1.19 |
| 39 | 3.60 | Sr 38% | 1.81 | 1.39 | 2.14 | 1.78 |
| 40 | 3.67 | O 96% | 4.59 | −4.02 | 0.19 | 0.25 |
| 41 | 3.69 | Mn 34% | 0.78 | 0.67 | 2.67 | 1.38 |
| 42 | 3.78 | Mo 34% | 2.07 | 1.50 | 1.53 | 1.70 |
| 43 | 3.98 | O 55% | 0.96 | 1.33 | 2.83 | 1.70 |
| 44 | 4.04 | Mo 74% | 1.48 | −0.63 | 0.51 | 0.45 |
| 45 | 4.05 | O 78% | 0.80 | −0.06 | 1.47 | 0.74 |
| 46 | 4.08 | O 69% | 1.99 | −0.68 | 0.57 | 0.63 |
| 47 | 4.08 | Mo 59% | 1.99 | −0.68 | 0.57 | 0.63 |
| 48 | 4.15 | O 57% | 2.05 | 1.72 | −1.20 | 0.86 |
| 49 | 4.20 | Mo 76% | 0.32 | 0.50 | 0.72 | 0.51 |
| 50 | 4.24 | Mo 76% | 0.74 | −0.11 | 0.82 | 0.49 |
| 51 | 4.37 | Sr 35% | 2.91 | 2.35 | 2.24 | 2.50 |
| 52 | 4.53 | O 46% | 2.16 | 2.30 | 2.22 | 2.23 |
| 53 | 4.60 | O 67% | 2.38 | 2.62 | 1.19 | 2.06 |
| 54 | 4.70 | O 72% | 3.74 | 0.94 | 0.71 | 1.80 |
| 55 | 4.86 | O 82% | 1.34 | 0.95 | 1.95 | 1.41 |
| 56 | 5.09 | Mo 91% | 0.68 | −0.68 | −0.70 | −0.23 |
| 57 | 5.10 | Mo 53% | 1.13 | 0.50 | 3.49 | 1.71 |
| 58 | 5.20 | Mo 90% | −0.36 | 0.19 | −0.43 | −0.20 |
| 59 | 5.25 | Mo 90% | −0.26 | −0.39 | 0.36 | −0.10 |
| 60 | 5.27 | Mo 63% | 0.65 | 1.02 | 3.57 | 1.75 |
| 61 | 5.36 | Mo 60% | 0.48 | 0.98 | 3.11 | 1.52 |
| 62 | 5.49 | Mo 55% | 1.11 | 0.53 | 3.02 | 1.55 |
| 63 | 5.70 | O 78% | 2.39 | 0.84 | 0.76 | 1.33 |
| 64 | 5.87 | Mo 57% | 1.17 | 1.51 | 5.04 | 2.57 |
| 65 | 6.03 | O 89% | 0.37 | 2.91 | 1.01 | 1.43 |
| 66 | 6.19 | O 59% | 3.48 | 1.42 | 1.96 | 2.29 |
| 67 | 6.28 | O 63% | 1.16 | 1.92 | 1.57 | 1.55 |
| 68 | 6.42 | Mo 49% | 1.52 | 1.81 | −0.50 | 0.94 |
| 69 | 6.45 | O 81% | 1.00 | 2.43 | 0.85 | 1.43 |
| 70 | 6.47 | Mo 50% | 1.11 | 1.77 | 3.04 | 1.97 |
| 71 | 6.54 | O 67% | 2.15 | 1.77 | 1.39 | 1.77 |
| 72 | 6.67 | O 59% | 3.13 | 1.30 | 2.08 | 2.17 |
| 73 | 6.82 | O 76% | 1.78 | 0.16 | 1.51 | 1.15 |
| 74 | 7.05 | O 49% | 3.05 | 0.35 | 2.03 | 1.81 |
| 75 | 7.13 | Mo 56% | 3.91 | 1.38 | 0.49 | 1.93 |
| 76 | 7.16 | O 51% | 0.58 | 1.10 | 0.99 | 0.89 |
| 77 | 7.23 | O 53% | 1.00 | 1.07 | 2.28 | 1.45 |
| 78 | 7.29 | O 78% | 0.83 | −0.94 | 2.29 | 0.73 |
| 79 | 7.32 | Mo 51% | 1.04 | 0.02 | 2.42 | 1.16 |
| 80 | 7.33 | Mo 91% | 1.04 | 0.02 | 2.42 | 1.16 |
| 81 | 7.42 | Mo 51% | 2.26 | −0.46 | 1.57 | 1.12 |
| 82 | 7.55 | Mo 53% | 1.56 | 0.27 | 3.37 | 1.73 |
| 83 | 7.57 | O 76% | 0.85 | 2.46 | 0.82 | 1.38 |
| 84 | 7.57 | Mo 55% | 0.85 | 2.46 | 0.82 | 1.38 |
| 85 | 7.60 | Mo 50% | 0.27 | 2.82 | 0.23 | 1.11 |
| 86 | 7.66 | O 72% | 0.28 | 0.58 | 1.39 | 0.75 |
| 87 | 7.70 | O 69% | 1.53 | 0.99 | 1.01 | 1.18 |
| 88 | 7.78 | Mo 65% | 0.01 | −0.25 | 3.32 | 1.02 |
| 89 | 7.79 | O 54% | 0.39 | 2.22 | 0.18 | 0.93 |
| 90 | 8.02 | O 86% | −0.46 | −0.16 | 1.96 | 0.45 |
| 91 | 8.12 | Mo 68% | 3.08 | −0.39 | 0.40 | 1.03 |
| 92 | 8.15 | O 69% | 0.37 | 1.97 | 0.43 | 0.92 |
| 93 | 8.45 | O 71% | 0.64 | −0.15 | 2.19 | 0.89 |
| 94 | 8.47 | O 74% | 0.04 | 1.33 | 0.32 | 0.56 |
| 95 | 8.48 | O 64% | 1.43 | 0.14 | 0.37 | 0.65 |
| 96 | 8.54 | O 74% | 1.01 | 0.25 | −0.95 | 0.10 |
| 97 | 8.80 | O 96% | 0.15 | 0.96 | −0.21 | 0.30 |
| 98 | 8.85 | O 99% | 0.43 | 0.22 | 1.52 | 0.72 |
| 99 | 8.91 | O 59% | 0.17 | 1.62 | 0.48 | 0.76 |
| 100 | 8.93 | O 94% | 2.05 | −0.74 | −0.19 | 0.37 |
| 101 | 8.96 | O 88% | −0.22 | 0.16 | 1.66 | 0.53 |
| 102 | 9.13 | O 92% | 0.45 | 1.41 | 0.33 | 0.73 |
| 103 | 9.31 | O 95% | 0.50 | 0.97 | 0.11 | 0.53 |
| 104 | 9.44 | O 82% | 0.06 | 0.91 | 0.36 | 0.44 |
| 105 | 9.45 | O 89% | 0.94 | 0.08 | 1.09 | 0.70 |
| 106 | 9.56 | O 72% | 1.00 | −0.38 | 1.03 | 0.55 |
| 107 | 9.64 | O 97% | 0.58 | 1.60 | 0.56 | 0.92 |
| 108 | 9.72 | O 67% | 0.47 | 1.10 | 0.80 | 0.79 |
| 109 | 9.82 | O 81% | 0.47 | 0.55 | 1.09 | 0.70 |
| 110 | 9.86 | O 97% | 1.25 | 0.71 | −0.07 | 0.63 |
| 111 | 9.98 | O 95% | 0.56 | 1.07 | 0.34 | 0.65 |
| 112 | 10.01 | O 81% | 0.80 | 0.69 | 1.03 | 0.84 |
| 113 | 10.01 | O 78% | 0.80 | 0.69 | 1.03 | 0.84 |
| 114 | 10.15 | O 75% | 1.27 | −0.79 | 0.41 | 0.30 |
| 115 | 10.29 | O 86% | 0.47 | 0.19 | 1.83 | 0.83 |
| 116 | 10.42 | O 97% | 1.18 | 0.65 | 0.30 | 0.71 |
| 117 | 10.57 | O 84% | 0.95 | 0.55 | 0.36 | 0.62 |
| 118 | 10.59 | O 80% | −0.68 | 1.14 | 1.47 | 0.64 |
| 119 | 10.69 | O 78% | 0.97 | 0.42 | 0.48 | 0.62 |
| 120 | 10.76 | O 96% | 1.12 | 0.87 | 0.94 | 0.98 |
| 121 | 10.82 | O 85% | 0.68 | 0.52 | 1.44 | 0.88 |
| 122 | 10.84 | O 78% | 0.07 | 1.34 | 0.96 | 0.79 |
| 123 | 10.87 | O 82% | 0.48 | 0.45 | 1.57 | 0.83 |
| 124 | 10.97 | O 87% | 0.35 | 1.20 | 0.73 | 0.76 |
| 125 | 10.99 | O 82% | −0.04 | 1.77 | 0.29 | 0.67 |
| 126 | 11.11 | O 84% | 0.38 | 1.37 | 0.53 | 0.76 |
| 127 | 11.11 | O 88% | 0.38 | 1.37 | 0.53 | 0.76 |
| 128 | 11.24 | O 80% | 1.56 | 0.16 | 0.66 | 0.79 |
| 129 | 11.41 | O 86% | −0.25 | 1.34 | 1.00 | 0.70 |
| 130 | 11.52 | O 79% | 1.07 | 0.63 | 0.31 | 0.67 |
| 131 | 11.65 | O 77% | 0.69 | 0.08 | 0.82 | 0.53 |
| 132 | 11.69 | O 97% | 0.85 | 0.97 | 0.32 | 0.71 |
| 133 | 11.85 | O 74% | −0.07 | 1.50 | 0.72 | 0.71 |
| 134 | 11.99 | O 87% | 1.02 | −0.06 | 0.83 | 0.60 |
| 135 | 12.05 | O 96% | 0.66 | 0.38 | 0.60 | 0.55 |
| 136 | 12.20 | O 84% | 0.24 | 1.08 | 1.16 | 0.83 |
| 137 | 12.50 | O 97% | 0.74 | 0.77 | 0.24 | 0.58 |
| 138 | 12.69 | O 97% | 0.40 | 0.76 | 0.81 | 0.66 |
| 139 | 12.90 | O 85% | 0.39 | 0.37 | 0.71 | 0.49 |
| 140 | 13.05 | O 76% | 0.47 | 0.72 | 0.48 | 0.55 |
| 141 | 13.17 | O 73% | 0.40 | 0.63 | 0.33 | 0.46 |
| 142 | 13.37 | O 77% | 0.30 | 0.77 | 0.25 | 0.44 |
| 143 | 13.60 | O 79% | 0.51 | 0.66 | 0.52 | 0.56 |
| 144 | 13.78 | O 81% | 0.54 | 0.56 | 0.83 | 0.64 |
| 145 | 14.56 | O 94% | 4.99 | 1.46 | 1.72 | 2.72 |
| 146 | 15.03 | O 96% | 4.16 | 1.58 | 1.78 | 2.51 |
| 147 | 15.29 | O 96% | 4.62 | 1.39 | 1.41 | 2.47 |
| 148 | 15.73 | O 97% | 3.54 | 1.61 | 1.97 | 2.37 |
| 149 | 16.29 | O 94% | 1.67 | 2.17 | 5.11 | 2.99 |
| 150 | 16.47 | O 94% | 1.43 | 4.34 | 2.32 | 2.69 |
| 151 | 16.64 | O 96% | 2.81 | 1.82 | 3.95 | 2.86 |
| 152 | 16.70 | O 95% | 1.08 | 3.37 | 2.88 | 2.44 |
| 153 | 16.86 | O 96% | 0.61 | 3.99 | 3.99 | 2.86 |
| 154 | 17.03 | O 94% | 0.48 | 3.90 | 4.30 | 2.90 |
| 155 | 17.13 | O 92% | 5.65 | 1.87 | 1.34 | 2.95 |
| 156 | 17.24 | O 93% | 0.57 | 4.42 | 2.16 | 2.38 |
| 157 | 17.29 | O 94% | 0.70 | 1.73 | 5.99 | 2.81 |
| 158 | 17.31 | O 94% | 1.45 | 3.83 | 2.22 | 2.50 |
| 159 | 17.35 | O 96% | 4.75 | 1.90 | 1.85 | 2.83 |
| 160 | 17.64 | O 99% | 1.64 | 3.52 | 2.44 | 2.53 |
| 161 | 17.77 | O 97% | 3.14 | 0.82 | 2.41 | 2.12 |
| 162 | 17.77 | O 98% | 0.77 | 4.56 | 2.33 | 2.56 |
| 163 | 17.80 | O 91% | 1.08 | 6.10 | 1.58 | 2.92 |
| 164 | 17.89 | O 98% | 3.02 | 2.08 | 3.16 | 2.76 |
| 165 | 17.95 | O 97% | 1.53 | 2.11 | 4.54 | 2.73 |
| 166 | 18.01 | O 95% | 0.95 | 4.50 | 2.21 | 2.55 |
| 167 | 18.10 | O 99% | 1.59 | 4.06 | 3.22 | 2.96 |
| 168 | 18.19 | O 99% | 1.70 | 3.63 | 3.07 | 2.80 |
| 169 | 18.19 | O 96% | 1.70 | 3.63 | 3.07 | 2.80 |
| 170 | 18.28 | O 95% | 4.57 | 2.07 | 1.81 | 2.82 |
| 171 | 18.33 | O 94% | 0.73 | 5.52 | 2.24 | 2.83 |
| 172 | 18.40 | O 96% | 0.87 | 1.88 | 5.13 | 2.63 |
| 173 | 18.45 | O 97% | 1.78 | 2.25 | 3.06 | 2.36 |
| 174 | 18.50 | O 95% | 0.89 | 4.86 | 1.85 | 2.53 |
| 175 | 18.74 | O 96% | 2.97 | 1.03 | 1.77 | 1.92 |
| 176 | 18.94 | O 96% | 0.64 | 2.27 | 4.79 | 2.57 |
| 177 | 19.23 | O 94% | 0.74 | 1.81 | 4.68 | 2.41 |
| 178 | 19.32 | O 94% | 0.67 | 1.88 | 4.64 | 2.40 |
| 179 | 19.41 | O 99% | 3.61 | 4.75 | 0.11 | 2.82 |
| 180 | 19.51 | O 95% | 0.76 | 1.82 | 4.53 | 2.37 |

Over the whole mesh, with the branches numbered by frequency at each wave vector:

| Branch | Range (THz) | Mean γ | Its standard deviation | Heat capacity at 300 K (k) | Mostly |
| --- | --- | --- | --- | --- | --- |
| 1 | 0.36 to 0.94 | 9.39 | 2.44 | 0.998 | Pb 92% |
| 2 | 0.38 to 1.23 | 5.85 | 1.71 | 0.998 | Pb 85% |
| 3 | 0.69 to 1.29 | 5.77 | 1.70 | 0.997 | Pb 86% |
| 4 | 0.85 to 1.35 | 6.35 | 1.30 | 0.997 | Pb 90% |
| 5 | 1.09 to 1.38 | 6.08 | 0.94 | 0.996 | Pb 91% |
| 6 | 1.20 to 1.43 | 5.25 | 0.63 | 0.996 | Pb 91% |
| 7 | 1.25 to 1.46 | 5.20 | 0.60 | 0.996 | Pb 93% |
| 8 | 1.28 to 1.51 | 5.14 | 0.39 | 0.996 | Pb 92% |
| 9 | 1.31 to 1.53 | 4.95 | 0.48 | 0.996 | Pb 93% |
| 10 | 1.36 to 1.57 | 5.03 | 0.30 | 0.995 | Pb 91% |
| 11 | 1.43 to 1.59 | 5.05 | 0.33 | 0.995 | Pb 92% |
| 12 | 1.45 to 1.61 | 4.65 | 0.40 | 0.995 | Pb 91% |
| 13 | 1.48 to 1.63 | 4.62 | 0.46 | 0.995 | Pb 91% |
| 14 | 1.53 to 1.67 | 4.65 | 0.41 | 0.994 | Pb 90% |
| 15 | 1.54 to 1.74 | 4.42 | 0.52 | 0.994 | Pb 85% |
| 16 | 1.60 to 1.77 | 4.47 | 0.33 | 0.994 | Pb 85% |
| 17 | 1.62 to 1.81 | 4.04 | 0.31 | 0.993 | Pb 84% |
| 18 | 1.69 to 1.87 | 4.14 | 0.27 | 0.993 | Pb 84% |
| 19 | 1.75 to 1.91 | 3.96 | 0.41 | 0.993 | Pb 83% |
| 20 | 1.83 to 1.96 | 3.35 | 0.50 | 0.992 | Pb 76% |
| 21 | 1.87 to 2.02 | 3.46 | 0.31 | 0.992 | Pb 76% |
| 22 | 1.97 to 2.13 | 2.46 | 0.43 | 0.991 | Eu 38% |
| 23 | 2.02 to 2.42 | 2.05 | 0.67 | 0.990 | Eu 30% |
| 24 | 2.13 to 2.49 | 1.93 | 0.44 | 0.989 | Eu 39% |
| 25 | 2.21 to 2.52 | 1.98 | 0.51 | 0.988 | Eu 56% |
| 26 | 2.24 to 2.58 | 1.72 | 0.42 | 0.987 | Eu 46% |
| 27 | 2.47 to 2.73 | 1.60 | 0.22 | 0.986 | Eu 50% |
| 28 | 2.66 to 2.80 | 1.69 | 0.19 | 0.984 | Eu 46% |
| 29 | 2.70 to 2.89 | 1.65 | 0.28 | 0.983 | Sr 36% |
| 30 | 2.80 to 2.96 | 1.78 | 0.22 | 0.982 | Sr 43% |
| 31 | 2.89 to 3.03 | 1.72 | 0.20 | 0.981 | Sr 37% |
| 32 | 2.92 to 3.13 | 1.83 | 0.21 | 0.981 | Sr 38% |
| 33 | 2.98 to 3.21 | 1.85 | 0.24 | 0.980 | Sr 33% |
| 34 | 3.10 to 3.33 | 1.85 | 0.26 | 0.978 | Sr 38% |
| 35 | 3.20 to 3.43 | 1.69 | 0.21 | 0.977 | Sr 34% |
| 36 | 3.24 to 3.66 | 1.76 | 0.19 | 0.975 | Sr 35% |
| 37 | 3.41 to 3.79 | 1.75 | 0.28 | 0.973 | Mo 30% |
| 38 | 3.49 to 4.00 | 1.69 | 0.31 | 0.971 | O 36% |
| 39 | 3.52 to 4.18 | 1.64 | 0.24 | 0.969 | O 38% |
| 40 | 3.65 to 4.37 | 1.62 | 0.28 | 0.967 | Mo 38% |
| 41 | 3.72 to 4.48 | 1.53 | 0.29 | 0.966 | O 44% |
| 42 | 3.77 to 4.57 | 1.54 | 0.26 | 0.965 | O 47% |
| 43 | 3.87 to 4.66 | 1.55 | 0.26 | 0.963 | O 43% |
| 44 | 3.90 to 4.72 | 1.46 | 0.30 | 0.962 | O 44% |
| 45 | 3.91 to 4.82 | 1.49 | 0.34 | 0.960 | O 45% |
| 46 | 3.99 to 4.88 | 1.41 | 0.36 | 0.959 | O 46% |
| 47 | 4.05 to 4.93 | 1.34 | 0.37 | 0.958 | O 47% |
| 48 | 4.12 to 4.95 | 1.49 | 0.41 | 0.956 | O 47% |
| 49 | 4.22 to 5.00 | 1.48 | 0.36 | 0.955 | O 47% |
| 50 | 4.27 to 5.08 | 1.47 | 0.36 | 0.954 | O 48% |
| 51 | 4.33 to 5.24 | 1.41 | 0.36 | 0.952 | O 48% |
| 52 | 4.49 to 5.31 | 1.44 | 0.41 | 0.951 | O 49% |
| 53 | 4.60 to 5.33 | 1.51 | 0.33 | 0.949 | O 51% |
| 54 | 4.61 to 5.38 | 1.50 | 0.37 | 0.947 | O 50% |
| 55 | 4.74 to 5.43 | 1.53 | 0.32 | 0.946 | O 51% |
| 56 | 4.86 to 5.45 | 1.35 | 0.57 | 0.944 | O 46% |
| 57 | 4.96 to 5.53 | 1.51 | 0.40 | 0.943 | O 52% |
| 58 | 5.02 to 5.58 | 1.46 | 0.45 | 0.941 | O 51% |
| 59 | 5.19 to 5.65 | 1.53 | 0.40 | 0.939 | O 52% |
| 60 | 5.25 to 5.74 | 1.55 | 0.43 | 0.937 | O 51% |
| 61 | 5.40 to 5.82 | 1.59 | 0.33 | 0.935 | O 49% |
| 62 | 5.49 to 5.92 | 1.62 | 0.33 | 0.933 | O 51% |
| 63 | 5.68 to 6.02 | 1.70 | 0.26 | 0.930 | O 53% |
| 64 | 5.80 to 6.11 | 1.69 | 0.28 | 0.928 | O 56% |
| 65 | 5.91 to 6.21 | 1.66 | 0.22 | 0.925 | O 57% |
| 66 | 5.98 to 6.33 | 1.67 | 0.27 | 0.923 | O 53% |
| 67 | 6.13 to 6.44 | 1.61 | 0.18 | 0.921 | O 55% |
| 68 | 6.18 to 6.52 | 1.58 | 0.19 | 0.919 | O 53% |
| 69 | 6.22 to 6.55 | 1.61 | 0.18 | 0.917 | O 52% |
| 70 | 6.31 to 6.60 | 1.61 | 0.20 | 0.915 | O 53% |
| 71 | 6.38 to 6.68 | 1.55 | 0.21 | 0.913 | O 53% |
| 72 | 6.47 to 6.78 | 1.59 | 0.26 | 0.911 | Mo 49% |
| 73 | 6.50 to 6.88 | 1.47 | 0.19 | 0.909 | O 50% |
| 74 | 6.62 to 7.02 | 1.45 | 0.22 | 0.907 | O 51% |
| 75 | 6.66 to 7.10 | 1.52 | 0.22 | 0.905 | Mo 48% |
| 76 | 6.77 to 7.16 | 1.34 | 0.17 | 0.903 | O 49% |
| 77 | 6.86 to 7.25 | 1.40 | 0.20 | 0.901 | O 53% |
| 78 | 6.91 to 7.29 | 1.31 | 0.16 | 0.899 | O 52% |
| 79 | 6.97 to 7.36 | 1.29 | 0.16 | 0.897 | O 53% |
| 80 | 7.06 to 7.41 | 1.26 | 0.18 | 0.895 | O 52% |
| 81 | 7.14 to 7.47 | 1.18 | 0.14 | 0.893 | O 54% |
| 82 | 7.21 to 7.54 | 1.13 | 0.17 | 0.891 | O 57% |
| 83 | 7.28 to 7.62 | 1.00 | 0.13 | 0.889 | O 63% |
| 84 | 7.40 to 7.71 | 0.89 | 0.22 | 0.887 | O 61% |
| 85 | 7.45 to 7.75 | 0.86 | 0.17 | 0.885 | O 60% |
| 86 | 7.60 to 7.84 | 0.93 | 0.15 | 0.881 | O 63% |
| 87 | 7.69 to 7.94 | 0.87 | 0.14 | 0.879 | O 66% |
| 88 | 7.79 to 7.98 | 0.79 | 0.16 | 0.877 | O 64% |
| 89 | 7.82 to 8.05 | 0.84 | 0.14 | 0.875 | O 54% |
| 90 | 7.95 to 8.17 | 0.84 | 0.17 | 0.872 | O 56% |
| 91 | 8.06 to 8.32 | 0.78 | 0.17 | 0.870 | O 61% |
| 92 | 8.12 to 8.36 | 0.76 | 0.09 | 0.868 | O 67% |
| 93 | 8.19 to 8.50 | 0.71 | 0.08 | 0.864 | O 65% |
| 94 | 8.26 to 8.56 | 0.68 | 0.08 | 0.862 | O 67% |
| 95 | 8.38 to 8.63 | 0.68 | 0.13 | 0.859 | O 67% |
| 96 | 8.48 to 8.78 | 0.64 | 0.12 | 0.856 | O 68% |
| 97 | 8.54 to 8.84 | 0.64 | 0.09 | 0.853 | O 76% |
| 98 | 8.65 to 8.93 | 0.65 | 0.09 | 0.850 | O 74% |
| 99 | 8.76 to 8.98 | 0.65 | 0.10 | 0.848 | O 75% |
| 100 | 8.84 to 9.09 | 0.61 | 0.09 | 0.845 | O 76% |
| 101 | 8.95 to 9.15 | 0.67 | 0.09 | 0.842 | O 79% |
| 102 | 9.04 to 9.22 | 0.71 | 0.09 | 0.840 | O 80% |
| 103 | 9.12 to 9.35 | 0.66 | 0.08 | 0.837 | O 82% |
| 104 | 9.20 to 9.43 | 0.66 | 0.07 | 0.833 | O 82% |
| 105 | 9.29 to 9.55 | 0.65 | 0.05 | 0.830 | O 83% |
| 106 | 9.39 to 9.67 | 0.65 | 0.04 | 0.827 | O 85% |
| 107 | 9.44 to 9.71 | 0.67 | 0.08 | 0.824 | O 85% |
| 108 | 9.52 to 9.85 | 0.64 | 0.08 | 0.821 | O 84% |
| 109 | 9.74 to 9.91 | 0.66 | 0.09 | 0.818 | O 84% |
| 110 | 9.79 to 10.01 | 0.67 | 0.07 | 0.815 | O 84% |
| 111 | 9.84 to 10.06 | 0.65 | 0.07 | 0.813 | O 85% |
| 112 | 9.93 to 10.13 | 0.65 | 0.06 | 0.810 | O 86% |
| 113 | 9.99 to 10.17 | 0.65 | 0.06 | 0.808 | O 86% |
| 114 | 10.08 to 10.31 | 0.65 | 0.07 | 0.805 | O 84% |
| 115 | 10.14 to 10.43 | 0.65 | 0.09 | 0.803 | O 86% |
| 116 | 10.20 to 10.50 | 0.66 | 0.07 | 0.800 | O 87% |
| 117 | 10.26 to 10.61 | 0.66 | 0.05 | 0.797 | O 87% |
| 118 | 10.34 to 10.67 | 0.69 | 0.05 | 0.794 | O 86% |
| 119 | 10.38 to 10.69 | 0.70 | 0.07 | 0.792 | O 85% |
| 120 | 10.46 to 10.79 | 0.73 | 0.08 | 0.790 | O 85% |
| 121 | 10.61 to 10.84 | 0.72 | 0.06 | 0.787 | O 84% |
| 122 | 10.68 to 10.88 | 0.69 | 0.07 | 0.785 | O 85% |
| 123 | 10.76 to 10.97 | 0.71 | 0.06 | 0.783 | O 85% |
| 124 | 10.86 to 11.07 | 0.77 | 0.05 | 0.780 | O 87% |
| 125 | 10.96 to 11.09 | 0.78 | 0.05 | 0.777 | O 87% |
| 126 | 11.02 to 11.22 | 0.77 | 0.04 | 0.774 | O 85% |
| 127 | 11.08 to 11.30 | 0.74 | 0.03 | 0.771 | O 85% |
| 128 | 11.15 to 11.37 | 0.75 | 0.04 | 0.769 | O 85% |
| 129 | 11.22 to 11.47 | 0.76 | 0.06 | 0.766 | O 86% |
| 130 | 11.31 to 11.52 | 0.73 | 0.04 | 0.762 | O 85% |
| 131 | 11.41 to 11.66 | 0.68 | 0.07 | 0.758 | O 84% |
| 132 | 11.58 to 11.84 | 0.69 | 0.04 | 0.752 | O 86% |
| 133 | 11.74 to 12.12 | 0.69 | 0.03 | 0.746 | O 84% |
| 134 | 11.87 to 12.20 | 0.67 | 0.04 | 0.741 | O 86% |
| 135 | 11.96 to 12.35 | 0.64 | 0.06 | 0.735 | O 82% |
| 136 | 12.14 to 12.46 | 0.65 | 0.06 | 0.730 | O 83% |
| 137 | 12.27 to 12.61 | 0.62 | 0.04 | 0.725 | O 85% |
| 138 | 12.50 to 12.82 | 0.63 | 0.03 | 0.720 | O 85% |
| 139 | 12.61 to 12.89 | 0.59 | 0.04 | 0.716 | O 84% |
| 140 | 12.65 to 12.99 | 0.59 | 0.04 | 0.712 | O 82% |
| 141 | 12.75 to 13.16 | 0.56 | 0.10 | 0.708 | O 81% |
| 142 | 12.84 to 13.38 | 0.65 | 0.06 | 0.701 | O 83% |
| 143 | 12.99 to 13.69 | 0.64 | 0.07 | 0.694 | O 80% |
| 144 | 13.15 to 13.93 | 0.69 | 0.06 | 0.687 | O 81% |
| 145 | 14.58 to 15.06 | 2.68 | 0.02 | 0.639 | O 94% |
| 146 | 15.03 to 15.47 | 2.49 | 0.02 | 0.623 | O 96% |
| 147 | 15.14 to 15.57 | 2.47 | 0.02 | 0.618 | O 96% |
| 148 | 15.51 to 16.08 | 2.36 | 0.03 | 0.602 | O 97% |
| 149 | 16.30 to 16.61 | 2.84 | 0.06 | 0.578 | O 95% |
| 150 | 16.49 to 16.73 | 2.79 | 0.08 | 0.573 | O 95% |
| 151 | 16.58 to 16.93 | 2.72 | 0.14 | 0.566 | O 95% |
| 152 | 16.70 to 17.03 | 2.69 | 0.14 | 0.563 | O 95% |
| 153 | 16.82 to 17.07 | 2.76 | 0.14 | 0.560 | O 95% |
| 154 | 16.93 to 17.19 | 2.77 | 0.11 | 0.556 | O 94% |
| 155 | 17.08 to 17.34 | 2.81 | 0.08 | 0.551 | O 94% |
| 156 | 17.20 to 17.55 | 2.55 | 0.22 | 0.546 | O 94% |
| 157 | 17.26 to 17.60 | 2.56 | 0.17 | 0.544 | O 94% |
| 158 | 17.32 to 17.73 | 2.62 | 0.21 | 0.540 | O 95% |
| 159 | 17.35 to 17.80 | 2.57 | 0.17 | 0.536 | O 95% |
| 160 | 17.61 to 17.84 | 2.48 | 0.12 | 0.531 | O 96% |
| 161 | 17.73 to 17.89 | 2.42 | 0.16 | 0.529 | O 96% |
| 162 | 17.79 to 18.01 | 2.58 | 0.12 | 0.526 | O 97% |
| 163 | 17.81 to 18.06 | 2.66 | 0.06 | 0.524 | O 96% |
| 164 | 17.89 to 18.11 | 2.62 | 0.06 | 0.522 | O 96% |
| 165 | 17.96 to 18.26 | 2.63 | 0.09 | 0.518 | O 95% |
| 166 | 18.03 to 18.29 | 2.63 | 0.11 | 0.516 | O 96% |
| 167 | 18.13 to 18.32 | 2.71 | 0.15 | 0.514 | O 96% |
| 168 | 18.20 to 18.60 | 2.76 | 0.16 | 0.510 | O 96% |
| 169 | 18.22 to 18.65 | 2.81 | 0.12 | 0.508 | O 96% |
| 170 | 18.28 to 18.71 | 2.67 | 0.22 | 0.506 | O 96% |
| 171 | 18.32 to 18.83 | 2.65 | 0.22 | 0.503 | O 96% |
| 172 | 18.34 to 18.86 | 2.55 | 0.15 | 0.501 | O 96% |
| 173 | 18.46 to 18.89 | 2.41 | 0.22 | 0.500 | O 96% |
| 174 | 18.49 to 18.93 | 2.61 | 0.26 | 0.496 | O 96% |
| 175 | 18.72 to 18.97 | 2.48 | 0.36 | 0.493 | O 96% |
| 176 | 18.92 to 19.02 | 2.70 | 0.11 | 0.489 | O 96% |
| 177 | 19.07 to 19.25 | 2.56 | 0.12 | 0.483 | O 96% |
| 178 | 19.13 to 19.33 | 2.45 | 0.11 | 0.480 | O 95% |
| 179 | 19.27 to 19.42 | 2.43 | 0.10 | 0.476 | O 95% |
| 180 | 19.37 to 19.57 | 2.37 | 0.01 | 0.472 | O 95% |

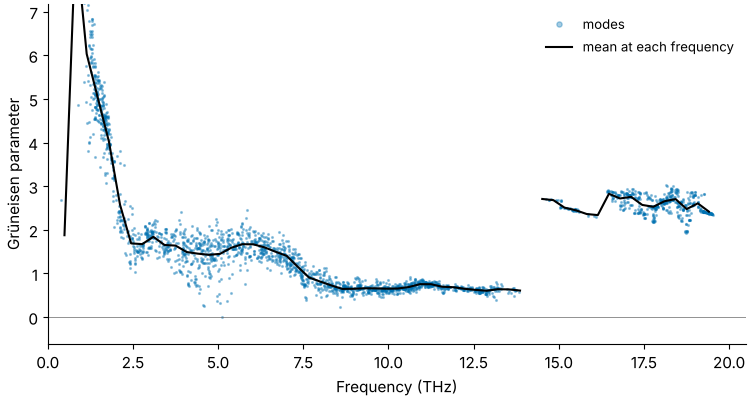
The volume Grüneisen parameters of 2,500 modes of F4 picked at random from the mesh, of which 17 lie outside the plot. A positive one softens as the crystal swells. Modes with a negative one hold 0.1% of the heat capacity at 300 K.

#### Expansion to first order

Warming at a fixed cell builds up a thermal pressure, positive in compression, whose slope with temperature is Σ c·γᵢ/V over the modes, where c is a mode's heat capacity. Letting the cell yield turns that into α = S·Σ c·γ/V. At 300 K, Cv = 2.4607 k per atom and V = 12.388 Å³ per atom, so Cv/V = 2.7425 MPa/K.

| Direction | γ, weighted by heat capacity | Thermal pressure's slope (MPa/K) | α (10⁻⁶/K) |
| --- | --- | --- | --- |
| xx | 1.909 | 5.236 | 11.11 |
| yy | 1.825 | 5.006 | 6.94 |
| zz | 2.001 | 5.487 | 9.01 |
| yz | 0.000 | 0.000 | 0.00 |
| xz | 0.000 | 0.000 | 0.00 |
| xy | 0.000 | 0.000 | 0.00 |

The first three add up to a volume coefficient of 27.1×10⁻⁶/K, and the shears are engineering strains. The tensor's principal values are 6.9, 9.0, 11.1×10⁻⁶/K. Zero-point motion alone swells the static cell by 0.61% in volume. The heat capacity at constant pressure adds T·V·α·C·α, which is 0.0383 k per atom at 300 K.

| T (K) | γ = αBV/Cv | α along a (10⁻⁶/K) | along b | along c | α volume | Volume over the static one (%) | Cp (J/(K mol of atoms)) |
| --- | --- | --- | --- | --- | --- | --- | --- |
| 30 | 4.334 | 3.69 | 1.73 | 2.10 | 7.53 | 0.622 | 2.510 |
| 40 | 3.829 | 4.73 | 2.25 | 2.75 | 9.72 | 0.630 | 3.671 |
| 50 | 3.445 | 5.54 | 2.63 | 3.25 | 11.42 | 0.641 | 4.797 |
| 75 | 2.808 | 7.04 | 3.30 | 4.28 | 14.61 | 0.674 | 7.538 |
| 100 | 2.442 | 8.06 | 3.80 | 5.11 | 16.97 | 0.713 | 10.077 |
| 125 | 2.229 | 8.81 | 4.27 | 5.83 | 18.91 | 0.758 | 12.313 |
| 150 | 2.103 | 9.39 | 4.73 | 6.47 | 20.59 | 0.808 | 14.230 |
| 200 | 1.981 | 10.21 | 5.62 | 7.56 | 23.40 | 0.918 | 17.210 |
| 250 | 1.932 | 10.75 | 6.37 | 8.39 | 25.51 | 1.041 | 19.302 |
| 300 | 1.910 | 11.11 | 6.94 | 9.01 | 27.06 | 1.172 | 20.778 |
| 350 | 1.898 | 11.36 | 7.37 | 9.46 | 28.19 | 1.310 | 21.843 |
| 400 | 1.892 | 11.54 | 7.69 | 9.79 | 29.02 | 1.454 | 22.634 |
| 450 | 1.888 | 11.67 | 7.93 | 10.04 | 29.64 | 1.600 | 23.239 |
| 500 | 1.886 | 11.76 | 8.12 | 10.23 | 30.12 | 1.750 | 23.715 |
| 600 | 1.883 | 11.89 | 8.38 | 10.50 | 30.77 | 2.054 | 24.419 |
| 700 | 1.882 | 11.97 | 8.55 | 10.67 | 31.19 | 2.364 | 24.922 |
| 800 | 1.881 | 12.03 | 8.67 | 10.78 | 31.48 | 2.678 | 25.311 |
| 900 | 1.880 | 12.07 | 8.75 | 10.86 | 31.67 | 2.994 | 25.631 |
| 1000 | 1.880 | 12.10 | 8.80 | 10.92 | 31.82 | 3.311 | 25.905 |

Under 30 K the mesh is too coarse for the few modes that count.

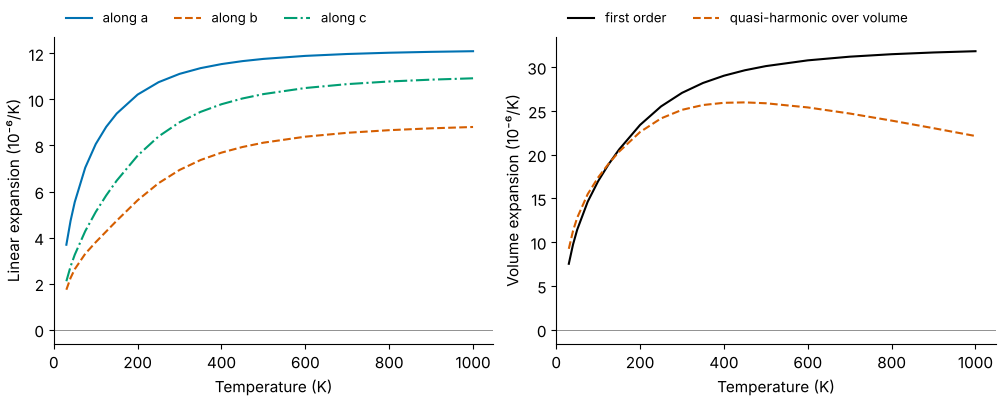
The coefficients of thermal expansion of F4, along the conventional cell's axes to first order (left) and of its volume (right). The quasi-harmonic curve ends where its least free energy leaves the volumes in the fit, or at 1,000 K.

#### The quasi-harmonic approximation over volume

At each of these volumes the cell's shape and the atoms were relaxed in the static potential, and the phonons were calculated again. Energies are in meV per atom, the static one being measured from the static minimum.

| Change (%) | Volume (Å³/atom) | Static energy | Static pressure (GPa) | Lowest mode (THz) | Mean (THz) | Phonons' free energy at 0 K | 300 K | 600 K | 900 K | In the fit |
| --- | --- | --- | --- | --- | --- | --- | --- | --- | --- | --- |
| −3.5 | 11.954 | 9.82 | 7.512 | 0.37 | 9.404 | 58.34 | 22.18 | −77.52 | −214.79 | no |
| −2.0 | 12.140 | 3.11 | 4.107 | 0.37 | 9.175 | 56.92 | 19.66 | −81.85 | −221.08 | no |
| −1.0 | 12.264 | 0.76 | 1.994 | 0.37 | 9.025 | 55.98 | 17.96 | −84.81 | −225.37 | no |
| 0.0 | 12.388 | 0.00 | 0.000 | 0.36 | 8.875 | 55.06 | 16.22 | −87.85 | −229.80 | yes |
| 1.0 | 12.511 | 0.73 | −1.878 | 0.36 | 8.729 | 54.15 | 14.45 | −90.95 | −234.32 | yes |
| 2.0 | 12.635 | 2.87 | −3.639 | 0.35 | 8.587 | 53.27 | 12.69 | −94.06 | −238.86 | yes |
| 3.5 | 12.821 | 8.52 | −6.054 | 0.32 | 8.389 | 52.04 | 10.23 | −98.42 | −245.24 | yes |
| 5.0 | 13.007 | 16.79 | −8.120 | 0.32 | 8.222 | 51.01 | 8.49 | −101.41 | −249.56 | yes |
| 7.0 | 13.255 | 31.19 | −10.459 | 0.30 | 8.020 | 49.76 | 6.46 | −104.88 | −254.60 | yes |
| 9.5 | 13.564 | 52.63 | −12.324 | 0.30 | 7.877 | 48.87 | 5.42 | −106.56 | −257.00 | yes |

Modes that are imaginary or under 0.1 THz are left out of the sums, and take their entropy with them. So the fit uses the longest run of volumes round the static one in which a real lowest mode keeps a third of its frequency, the share that is left out changes by under 0.05%, the cell relaxed, and the results lie on smooth curves.

The static energy is fitted by a third-order Birch–Murnaghan curve, which gives the calculated pressures within 0.35 GPa, and the phonons' free energy by a parabola, which misses it at 300 K by at most 0.131 meV per atom. Their sum F is least at the equilibrium volume. There B = V·∂²F/∂V², α = (∂s/∂V)/B with s the entropy, and Cp = Cv + T·V·B·α².

| T (K) | Volume (Å³/atom) | B (GPa) | α volume (10⁻⁶/K) | The same to first order | Cp (J/(K mol of atoms)) |
| --- | --- | --- | --- | --- | --- |
| 0 | 12.4747 | 216.4 | 0.0 | 0.0 | 0.000 |
| 50 | 12.4791 | 216.9 | 12.8 | 11.4 | 4.887 |
| 75 | 12.4835 | 217.2 | 15.5 | 14.6 | 7.636 |
| 100 | 12.4885 | 217.6 | 17.4 | 17.0 | 10.184 |
| 125 | 12.4941 | 217.9 | 19.0 | 18.9 | 12.434 |
| 150 | 12.5002 | 218.2 | 20.3 | 20.6 | 14.366 |
| 200 | 12.5138 | 218.8 | 22.6 | 23.4 | 17.366 |
| 250 | 12.5285 | 219.3 | 24.1 | 25.5 | 19.458 |
| 300 | 12.5438 | 219.9 | 25.1 | 27.1 | 20.919 |
| 350 | 12.5600 | 220.5 | 25.7 | 28.2 | 21.961 |
| 400 | 12.5762 | 221.2 | 25.9 | 29.0 | 22.722 |
| 450 | 12.5923 | 221.9 | 26.0 | 29.6 | 23.292 |
| 500 | 12.6088 | 222.7 | 25.9 | 30.1 | 23.729 |
| 600 | 12.6412 | 224.5 | 25.4 | 30.8 | 24.346 |
| 700 | 12.6729 | 226.7 | 24.7 | 31.2 | 24.750 |
| 800 | 12.7038 | 229.1 | 23.9 | 31.5 | 25.028 |
| 900 | 12.7336 | 231.9 | 23.0 | 31.7 | 25.227 |
| 1000 | 12.7624 | 234.9 | 22.1 | 31.8 | 25.371 |

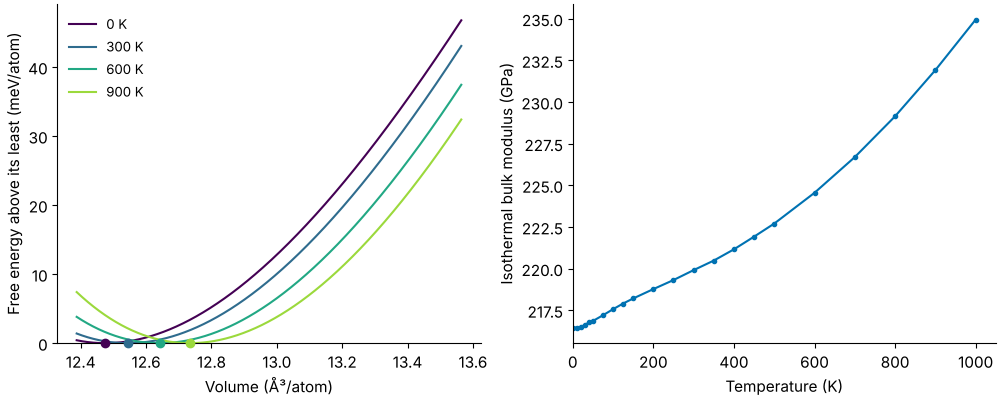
The fitted quasi-harmonic free energy of F4 against volume, each curve measured from its own lowest value, with a dot on each minimum that lies inside the range (left). The bulk modulus is the curvature at the minimum (right).

#### Error bars

The first-order calculation was repeated with a supercell of 1440 atoms, a mesh of 6×6×4 and strains of ±1.0%. Its lowest mode is 0.42 THz. At 300 K the two runs give the following.

| Run | α along a (10⁻⁶/K) | along b | along c | α volume | γ = αBV/Cv | Static B (GPa) | Cp (J/(K mol of atoms)) | Entropy (J/(K mol of atoms)) |
| --- | --- | --- | --- | --- | --- | --- | --- | --- |
| Main | 11.11 | 6.94 | 9.01 | 27.06 | 1.91 | 193.54 | 20.78 | 25.04 |
| Repeated | 11.29 | 6.78 | 8.94 | 27.00 | 1.91 | 193.50 | 20.78 | 25.04 |

The fit over volume was repeated without an outer volume.

| Fit | B (GPa) | α volume (10⁻⁶/K) |
| --- | --- | --- |
| All volumes | 219.91 | 25.12 |
| Without the largest | 206.23 | 26.39 |

| Value | Source | Arithmetic | Change |
| --- | --- | --- | --- |
| Volume expansion, first order (10⁻⁶/K) | supercell, mesh and strain | 27.00 − 27.06 | −0.06 |
| Volume expansion, first order (10⁻⁶/K) | the two theories | 25.12 − 27.06 | −1.94 |
| Volume expansion, quasi-harmonic over volume (10⁻⁶/K) | the two theories | 27.06 − 25.12 | 1.94 |
| Volume expansion, quasi-harmonic over volume (10⁻⁶/K) | the fit's range | 26.39 − 25.12 | 1.27 |
| Grüneisen parameter, αBV/Cv | supercell, mesh and strain | 1.91 − 1.91 | 0.00 |
| Grüneisen parameter, αBV/Cv | the two theories | −1.94 × 0.0706, which is BV/Cv in 10⁶ K | −0.14 |
| Cp (J/(K mol of atoms)) | supercell, mesh and strain | 20.78 − 20.78 | 0.00 |
| Cp (J/(K mol of atoms)) | the expansion's bar | 2 × 1.94/27.06 × 0.32, which is Cp − Cv | 0.05 |
| Vibrational entropy (J/(K mol of atoms)) | supercell, mesh and strain | 25.04 − 25.04 | 0.00 |
| Static bulk modulus (GPa) | supercell, mesh and strain | 193.50 − 193.54 | −0.04 |
| Bulk modulus, quasi-harmonic over volume (GPa) | the fit's range | 206.23 − 219.91 | −13.68 |

A value's bar is the root of the sum of the squares of its changes, and at least one in the last place that is printed.

### The polymorph's values

| At 300 K | Value | Error bar | The bar covers |
| --- | --- | --- | --- |
| Volume expansion, first order (10⁻⁶/K) | 27.1 | ±1.9 | supercell, mesh and strain; the two theories |
| Volume expansion, quasi-harmonic over volume (10⁻⁶/K) | 25.1 | ±2.3 | the two theories; the fit's range |
| Grüneisen parameter, αBV/Cv | 1.91 | ±0.14 | supercell, mesh and strain; the two theories |
| Cp (J/(K mol of atoms)) | 20.78 | ±0.05 | supercell, mesh and strain; the expansion's bar |
| Vibrational entropy (J/(K mol of atoms)) | 25.04 | ±0.01 | supercell, mesh and strain |
| Static bulk modulus (GPa) | 193.5 | ±0.1 | supercell, mesh and strain |
| Bulk modulus, quasi-harmonic over volume (GPa) | 219.9 | ±13.7 | the fit's range |
| Cp (J/(g K)) | 0.336 | ±0.001 | supercell, mesh and strain; the expansion's bar |
| Debye temperature of the hot limit, from the mean square frequency (K) | 646 | not calculated | nothing |

The linear expansion of F4 at 300 K, to first order and in 10⁻⁶/K, is:

| Run | Along a | Along b | Along c | Least principal value | Middle | Greatest |
| --- | --- | --- | --- | --- | --- | --- |
| Main | 11.1 | 6.9 | 9.0 | 6.9 | 9.0 | 11.1 |
| Repeated with other settings | 11.3 | 6.8 | 8.9 | 6.8 | 8.9 | 11.3 |

As a test, six supercells were drawn from the harmonic phonons' own distribution of displacements, with zero-point motion. This is the rms force that the harmonic constants miss in them, as a share of the whole, at the first of 100, 300 and 600 K where it passes 40%. The test's supercell is smaller than the phonons', and has harmonic constants of its own. A large share need not shift an element's mean frequency much.

| T (K) | All atoms of F4 | O | Mn | Sr | Mo | Eu | Pb |
| --- | --- | --- | --- | --- | --- | --- | --- |
| 300 | 26% | 24% | 54% | 25% | 25% | 29% | 48% |
| 600 | 40% | 38% | 53% | 43% | 32% | 36% | 68% |

No bar covers anharmonicity beyond the quasi-harmonic level or the functional's error. The potential has no spins, so magnetic order, its heat capacity and its coupling to the lattice are left out. In F4 40% of the rms force at 600 K isn't harmonic, so its values at that temperature and above are rough. For Mn in F4 54% of the rms force isn't harmonic at 300 K, so that element's motion is rough from there. No separate long-range electric term is added to the phonons, so the splitting of longitudinal from transverse optical modes is missing at Γ and rough near it. Values above room temperature assume that the phase survives. The electrons' heat capacity is left out.

The quasi-harmonic bulk modulus rises on warming here, which is suspect. The scan over volume keeps the shape of least static energy at each volume, and not that of least free energy. In another structure, where that was tested by freeing all six strains, it had left the expansion above 300 K too low. So the quasi-harmonic values are rough, most of all when hot.

## Thermal conductivity of the lattice of polymorph F4

The phonons here are calculated in the learned interatomic potential that was used for the structure search.

Phonons carry heat in two ways. Each mode travels as a particle until it is scattered, which gives κ = Σ c·v·v·τ/V from its heat capacity c, group velocity v and lifetime τ. Where branches lie closer together than their widths, heat also passes between them like a wave. That second part, the coherence, comes from the terms of the Green–Kubo formula that join two different branches at one wave vector, each weighted by a Lorentzian of their difference in frequency with the sum of their widths. It is negligible in simple crystals, but its share grows with temperature, and it can dominate in large or soft cells. Both need the modes' widths, and so the cubic part of the energy.

Polymorph F4's values are those of ordering S629 (Imm2, 60 atoms) alone. It stands for 100% of the weight at 300 K, which is its own and that of any other orderings that weren't calculated and are assigned to it. It is periodic, so disorder among the sites isn't included.

### Polymorph F4

The structure (60 atoms in the primitive cell) is at rest in the potential, and its harmonic constants come from a supercell of 3000 atoms.

#### How anharmonic it is

Six supercells were drawn at each temperature from the harmonic phonons' own distribution of displacements, with zero-point motion and without modes under 0.3 THz. The measure is the rms of the force that the harmonic constants miss, over the rms of the whole force. The test's supercell is smaller than the phonons', and has harmonic constants of its own. Perturbation theory is taken here to be rough where that passes 0.4.

| T (K) | All atoms | O | Mn | Sr | Mo | Eu | Pb |
| --- | --- | --- | --- | --- | --- | --- | --- |
| 100 | 0.174 | 0.150 | 0.323 | 0.175 | 0.201 | 0.198 | 0.253 |
| 300 | 0.264 | 0.239 | 0.542 | 0.250 | 0.250 | 0.288 | 0.479 |
| 600 | 0.401 | 0.378 | 0.532 | 0.433 | 0.321 | 0.364 | 0.675 |

#### Third-order force constants

Each atom of the primitive cell was moved by ±0.03 Å along each axis, together with each atom within 5.14 Å of it, in a supercell of 240 atoms. That took 106,560 supercells. From the force F on a third atom, Φ = −[F(+,+) − F(+,−) − F(−,+) + F(−,−)]/(4h²), where h is the step. The constants were kept for the 69,828 ordered sets of three atoms, the first in the primitive cell, that all lie within that range of one another. They should not depend on the order of the three, and averaging over the orders changed them by 0.90%. They should also sum to zero over any one atom, since moving the whole crystal costs nothing. The cut-off breaks that rule slightly, and restoring it changed them by 3.99%.

#### Widths

A mode decays into two others, or merges with one, at a rate given by the golden rule, and its width is that rate over 2π. The sum runs over a mesh of 100 wave vectors, of which 27 are distinct, with tetrahedra for the conservation of energy. Natural isotopes add a width that doesn't depend on temperature. Widths here are full widths in THz, and a lifetime is τ = 1/(2π × width). These are the optical modes at Γ. The rule fails for a mode that is wider than its frequency, and overstates the isotopes' width in a flat branch. No separate long-range electric term is added to the phonons, so the splitting of longitudinal from transverse optical modes is missing at Γ and rough near it.

| Mode | THz | Width at 100 K | 300 K | 600 K | From isotopes | Lifetime at 300 K (ps) |
| --- | --- | --- | --- | --- | --- | --- |
| 4 | 0.83 | 0.0053 | 0.0219 | 0.0460 | 0.0001 | 7.24 |
| 5 | 1.05 | 0.0246 | 0.1038 | 0.2198 | 0.0000 | 1.53 |
| 6 | 1.22 | 0.0108 | 0.0420 | 0.0876 | 0.0001 | 3.79 |
| 7 | 1.29 | 0.0071 | 0.0309 | 0.0656 | 0.0000 | 5.15 |
| 8 | 1.33 | 0.0054 | 0.0206 | 0.0428 | 0.0001 | 7.68 |
| 9 | 1.34 | 0.0115 | 0.0445 | 0.0923 | 0.0001 | 3.57 |
| 10 | 1.38 | 0.0048 | 0.0201 | 0.0420 | 0.0001 | 7.88 |
| 11 | 1.43 | 0.0066 | 0.0265 | 0.0553 | 0.0001 | 6.00 |
| 12 | 1.45 | 0.0062 | 0.0236 | 0.0488 | 0.0001 | 6.71 |
| 13 | 1.46 | 0.0096 | 0.0397 | 0.0830 | 0.0001 | 4.00 |
| 14 | 1.52 | 0.0069 | 0.0280 | 0.0587 | 0.0001 | 5.67 |
| 15 | 1.52 | 0.0095 | 0.0403 | 0.0848 | 0.0001 | 3.95 |
| 16 | 1.58 | 0.0128 | 0.0569 | 0.1203 | 0.0001 | 2.79 |
| 17 | 1.61 | 0.0047 | 0.0197 | 0.0416 | 0.0002 | 7.98 |
| 18 | 1.67 | 0.0077 | 0.0308 | 0.0640 | 0.0000 | 5.17 |
| 19 | 1.75 | 0.0140 | 0.0530 | 0.1092 | 0.0000 | 3.00 |
| 20 | 1.86 | 0.0113 | 0.0486 | 0.1023 | 0.0001 | 3.27 |
| 21 | 1.93 | 0.0085 | 0.0339 | 0.0706 | 0.0003 | 4.66 |
| 22 | 2.02 | 0.0085 | 0.0347 | 0.0722 | 0.0000 | 4.59 |
| 23 | 2.16 | 0.0136 | 0.0544 | 0.1138 | 0.0000 | 2.93 |
| 24 | 2.25 | 0.0085 | 0.0326 | 0.0673 | 0.0001 | 4.88 |
| 25 | 2.32 | 0.0093 | 0.0401 | 0.0840 | 0.0003 | 3.95 |
| 26 | 2.39 | 0.0532 | 0.1800 | 0.3667 | 0.0000 | 0.884 |
| 27 | 2.55 | 0.0154 | 0.0588 | 0.1218 | 0.0001 | 2.70 |
| 28 | 2.78 | 0.0307 | 0.1003 | 0.2034 | 0.0002 | 1.58 |
| 29 | 2.81 | 0.0303 | 0.1079 | 0.2210 | 0.0002 | 1.47 |
| 30 | 2.85 | 0.0392 | 0.1500 | 0.3109 | 0.0001 | 1.06 |
| 31 | 2.94 | 0.0510 | 0.1861 | 0.3824 | 0.0003 | 0.854 |
| 32 | 2.97 | 0.0428 | 0.1411 | 0.2865 | 0.0005 | 1.12 |
| 33 | 2.99 | 0.0323 | 0.1196 | 0.2462 | 0.0010 | 1.32 |
| 34 | 3.11 | 0.0355 | 0.1233 | 0.2519 | 0.0002 | 1.29 |
| 35 | 3.19 | 0.0440 | 0.1808 | 0.3768 | 0.0002 | 0.880 |
| 36 | 3.23 | 0.0288 | 0.1012 | 0.2072 | 0.0007 | 1.56 |
| 37 | 3.44 | 0.0407 | 0.1497 | 0.3083 | 0.0003 | 1.06 |
| 38 | 3.52 | 0.0497 | 0.1678 | 0.3416 | 0.0007 | 0.945 |
| 39 | 3.60 | 0.0305 | 0.1132 | 0.2335 | 0.0005 | 1.40 |
| 40 | 3.67 | 0.0639 | 0.2363 | 0.4876 | 0.0000 | 0.673 |
| 41 | 3.69 | 0.0504 | 0.1929 | 0.3992 | 0.0003 | 0.824 |
| 42 | 3.78 | 0.0319 | 0.1225 | 0.2533 | 0.0007 | 1.29 |
| 43 | 3.98 | 0.0611 | 0.2400 | 0.4980 | 0.0003 | 0.662 |
| 44 | 4.04 | 0.0231 | 0.0792 | 0.1624 | 0.0016 | 1.97 |
| 45 | 4.05 | 0.0456 | 0.1708 | 0.3533 | 0.0001 | 0.931 |
| 46 | 4.08 | 0.0487 | 0.1750 | 0.3597 | 0.0006 | 0.907 |
| 47 | 4.08 | 0.0301 | 0.1083 | 0.2228 | 0.0013 | 1.45 |
| 48 | 4.15 | 0.0595 | 0.2171 | 0.4472 | 0.0001 | 0.732 |
| 49 | 4.20 | 0.0198 | 0.0686 | 0.1410 | 0.0013 | 2.28 |
| 50 | 4.24 | 0.0181 | 0.0703 | 0.1465 | 0.0013 | 2.22 |
| 51 | 4.37 | 0.0449 | 0.1975 | 0.4158 | 0.0010 | 0.802 |
| 52 | 4.53 | 0.0690 | 0.2907 | 0.6085 | 0.0003 | 0.547 |
| 53 | 4.60 | 0.0611 | 0.2436 | 0.5076 | 0.0002 | 0.653 |
| 54 | 4.70 | 0.0595 | 0.2239 | 0.4635 | 0.0003 | 0.710 |
| 55 | 4.86 | 0.0788 | 0.2966 | 0.6136 | 0.0004 | 0.536 |
| 56 | 5.09 | 0.0100 | 0.0384 | 0.0809 | 0.0027 | 3.87 |
| 57 | 5.10 | 0.0597 | 0.2253 | 0.4667 | 0.0017 | 0.701 |
| 58 | 5.20 | 0.0085 | 0.0344 | 0.0739 | 0.0029 | 4.27 |
| 59 | 5.25 | 0.0096 | 0.0374 | 0.0790 | 0.0042 | 3.83 |
| 60 | 5.27 | 0.0471 | 0.1631 | 0.3350 | 0.0033 | 0.956 |
| 61 | 5.36 | 0.0452 | 0.1529 | 0.3132 | 0.0031 | 1.02 |
| 62 | 5.49 | 0.0443 | 0.1595 | 0.3298 | 0.0025 | 0.983 |
| 63 | 5.70 | 0.0862 | 0.2876 | 0.5869 | 0.0009 | 0.552 |
| 64 | 5.87 | 0.0781 | 0.2511 | 0.5110 | 0.0029 | 0.626 |
| 65 | 6.03 | 0.1580 | 0.6149 | 1.2871 | 0.0006 | 0.259 |
| 66 | 6.19 | 0.1078 | 0.3833 | 0.7906 | 0.0017 | 0.413 |
| 67 | 6.28 | 0.1011 | 0.3286 | 0.6708 | 0.0026 | 0.481 |
| 68 | 6.42 | 0.2640 | 0.8679 | 1.7686 | 0.0051 | 0.182 |
| 69 | 6.45 | 0.1546 | 0.6169 | 1.2962 | 0.0017 | 0.257 |
| 70 | 6.47 | 0.0925 | 0.2925 | 0.5947 | 0.0034 | 0.538 |
| 71 | 6.54 | 0.0823 | 0.2773 | 0.5710 | 0.0026 | 0.568 |
| 72 | 6.67 | 0.1020 | 0.3247 | 0.6598 | 0.0025 | 0.486 |
| 73 | 6.82 | 0.1453 | 0.4653 | 0.9509 | 0.0025 | 0.340 |
| 74 | 7.05 | 0.0690 | 0.2418 | 0.5030 | 0.0039 | 0.648 |
| 75 | 7.13 | 0.0659 | 0.2134 | 0.4378 | 0.0043 | 0.731 |
| 76 | 7.16 | 0.1913 | 0.5907 | 1.2026 | 0.0043 | 0.268 |
| 77 | 7.23 | 0.1195 | 0.3839 | 0.7878 | 0.0039 | 0.410 |
| 78 | 7.29 | 0.1584 | 0.5357 | 1.1043 | 0.0022 | 0.296 |
| 79 | 7.32 | 0.0847 | 0.2864 | 0.5917 | 0.0059 | 0.544 |
| 80 | 7.33 | 0.0862 | 0.2922 | 0.6057 | 0.0091 | 0.528 |
| 81 | 7.42 | 0.1135 | 0.3859 | 0.8000 | 0.0040 | 0.408 |
| 82 | 7.55 | 0.1186 | 0.3926 | 0.8098 | 0.0088 | 0.397 |
| 83 | 7.57 | 0.1121 | 0.3670 | 0.7543 | 0.0025 | 0.431 |
| 84 | 7.57 | 0.0828 | 0.2598 | 0.5305 | 0.0053 | 0.600 |
| 85 | 7.60 | 0.0907 | 0.2919 | 0.5986 | 0.0032 | 0.539 |
| 86 | 7.66 | 0.0922 | 0.3118 | 0.6459 | 0.0014 | 0.508 |
| 87 | 7.70 | 0.1071 | 0.3387 | 0.6911 | 0.0028 | 0.466 |
| 88 | 7.78 | 0.0861 | 0.2977 | 0.6236 | 0.0027 | 0.530 |
| 89 | 7.79 | 0.0847 | 0.2765 | 0.5694 | 0.0047 | 0.566 |
| 90 | 8.02 | 0.0769 | 0.2528 | 0.5230 | 0.0008 | 0.627 |
| 91 | 8.12 | 0.0865 | 0.2787 | 0.5759 | 0.0144 | 0.543 |
| 92 | 8.15 | 0.0781 | 0.2756 | 0.5758 | 0.0031 | 0.571 |
| 93 | 8.45 | 0.0704 | 0.2418 | 0.5056 | 0.0049 | 0.645 |
| 94 | 8.47 | 0.0849 | 0.2793 | 0.5767 | 0.0018 | 0.566 |
| 95 | 8.48 | 0.1669 | 0.4992 | 1.0107 | 0.0028 | 0.317 |
| 96 | 8.54 | 0.2116 | 0.6323 | 1.2766 | 0.0016 | 0.251 |
| 97 | 8.80 | 0.0721 | 0.2460 | 0.5143 | 0.0013 | 0.644 |
| 98 | 8.85 | 0.0685 | 0.2399 | 0.5042 | 0.0005 | 0.662 |
| 99 | 8.91 | 0.1600 | 0.4624 | 0.9320 | 0.0040 | 0.341 |
| 100 | 8.93 | 0.0920 | 0.2826 | 0.5784 | 0.0008 | 0.562 |
| 101 | 8.96 | 0.0666 | 0.2138 | 0.4440 | 0.0016 | 0.739 |
| 102 | 9.13 | 0.0771 | 0.2431 | 0.5012 | 0.0010 | 0.652 |
| 103 | 9.31 | 0.1599 | 0.4389 | 0.8782 | 0.0006 | 0.362 |
| 104 | 9.44 | 0.1225 | 0.3508 | 0.7088 | 0.0019 | 0.451 |
| 105 | 9.45 | 0.1363 | 0.3884 | 0.7856 | 0.0012 | 0.409 |
| 106 | 9.56 | 0.2001 | 0.5389 | 1.0776 | 0.0018 | 0.294 |
| 107 | 9.64 | 0.2340 | 0.5955 | 1.1771 | 0.0007 | 0.267 |
| 108 | 9.72 | 0.1472 | 0.4140 | 0.8351 | 0.0019 | 0.383 |
| 109 | 9.82 | 0.1507 | 0.4176 | 0.8392 | 0.0015 | 0.380 |
| 110 | 9.86 | 0.1053 | 0.2943 | 0.5921 | 0.0015 | 0.538 |
| 111 | 9.98 | 0.1915 | 0.4986 | 0.9917 | 0.0008 | 0.319 |
| 112 | 10.01 | 0.1482 | 0.4051 | 0.8157 | 0.0036 | 0.389 |
| 113 | 10.01 | 0.1060 | 0.3111 | 0.6355 | 0.0044 | 0.504 |
| 114 | 10.15 | 0.1625 | 0.4418 | 0.8856 | 0.0010 | 0.359 |
| 115 | 10.29 | 0.0753 | 0.2232 | 0.4572 | 0.0012 | 0.709 |
| 116 | 10.42 | 0.1403 | 0.3722 | 0.7434 | 0.0009 | 0.427 |
| 117 | 10.57 | 0.1225 | 0.3248 | 0.6507 | 0.0019 | 0.487 |
| 118 | 10.59 | 0.1440 | 0.3865 | 0.7735 | 0.0029 | 0.409 |
| 119 | 10.69 | 0.1211 | 0.3378 | 0.6835 | 0.0023 | 0.468 |
| 120 | 10.76 | 0.1778 | 0.4407 | 0.8703 | 0.0012 | 0.360 |
| 121 | 10.82 | 0.0880 | 0.2506 | 0.5120 | 0.0029 | 0.628 |
| 122 | 10.84 | 0.1065 | 0.2893 | 0.5814 | 0.0033 | 0.544 |
| 123 | 10.87 | 0.1484 | 0.3900 | 0.7829 | 0.0015 | 0.406 |
| 124 | 10.97 | 0.1831 | 0.4658 | 0.9284 | 0.0011 | 0.341 |
| 125 | 10.99 | 0.0798 | 0.2292 | 0.4656 | 0.0012 | 0.691 |
| 126 | 11.11 | 0.1865 | 0.4660 | 0.9217 | 0.0034 | 0.339 |
| 127 | 11.11 | 0.2405 | 0.5856 | 1.1518 | 0.0028 | 0.270 |
| 128 | 11.24 | 0.0727 | 0.1975 | 0.3997 | 0.0035 | 0.792 |
| 129 | 11.41 | 0.1091 | 0.2941 | 0.5881 | 0.0028 | 0.536 |
| 130 | 11.52 | 0.1707 | 0.4199 | 0.8272 | 0.0008 | 0.378 |
| 131 | 11.65 | 0.0904 | 0.2474 | 0.4974 | 0.0017 | 0.639 |
| 132 | 11.69 | 0.1838 | 0.4495 | 0.8873 | 0.0007 | 0.353 |
| 133 | 11.85 | 0.0793 | 0.2179 | 0.4387 | 0.0013 | 0.726 |
| 134 | 11.99 | 0.1074 | 0.2629 | 0.5196 | 0.0016 | 0.602 |
| 135 | 12.05 | 0.1545 | 0.3766 | 0.7408 | 0.0006 | 0.422 |
| 136 | 12.20 | 0.0760 | 0.1894 | 0.3759 | 0.0023 | 0.830 |
| 137 | 12.50 | 0.0832 | 0.2006 | 0.3932 | 0.0009 | 0.790 |
| 138 | 12.69 | 0.1158 | 0.2761 | 0.5397 | 0.0021 | 0.572 |
| 139 | 12.90 | 0.1243 | 0.2826 | 0.5490 | 0.0018 | 0.560 |
| 140 | 13.05 | 0.1618 | 0.3594 | 0.6968 | 0.0012 | 0.441 |
| 141 | 13.17 | 0.0934 | 0.2162 | 0.4220 | 0.0008 | 0.733 |
| 142 | 13.37 | 0.1073 | 0.2548 | 0.4997 | 0.0011 | 0.622 |
| 143 | 13.60 | 0.1071 | 0.2478 | 0.4841 | 0.0015 | 0.638 |
| 144 | 13.78 | 0.4277 | 0.8423 | 1.5913 | 0.0009 | 0.189 |
| 145 | 14.56 | 0.2305 | 0.4981 | 0.9578 | 0.0000 | 0.320 |
| 146 | 15.03 | 0.1810 | 0.3958 | 0.7632 | 0.0007 | 0.401 |
| 147 | 15.29 | 0.1388 | 0.3037 | 0.5857 | 0.0119 | 0.504 |
| 148 | 15.73 | 0.1426 | 0.3293 | 0.6404 | 0.0045 | 0.477 |
| 149 | 16.29 | 0.2012 | 0.5283 | 1.0463 | 0.0000 | 0.301 |
| 150 | 16.47 | 0.2450 | 0.7167 | 1.4406 | 0.0026 | 0.221 |
| 151 | 16.64 | 0.1943 | 0.4619 | 0.8993 | 0.0056 | 0.340 |
| 152 | 16.70 | 0.2149 | 0.6033 | 1.2040 | 0.0096 | 0.260 |
| 153 | 16.86 | 0.1410 | 0.2973 | 0.5674 | 0.0154 | 0.509 |
| 154 | 17.03 | 0.1716 | 0.3617 | 0.6898 | 0.0149 | 0.423 |
| 155 | 17.13 | 0.1503 | 0.3769 | 0.7418 | 0.0033 | 0.419 |
| 156 | 17.24 | 0.1460 | 0.2996 | 0.5683 | 0.0140 | 0.508 |
| 157 | 17.29 | 0.1486 | 0.3213 | 0.6148 | 0.0060 | 0.486 |
| 158 | 17.31 | 0.1271 | 0.2790 | 0.5362 | 0.0058 | 0.559 |
| 159 | 17.35 | 0.1588 | 0.3204 | 0.6047 | 0.0165 | 0.472 |
| 160 | 17.64 | 0.2961 | 0.6359 | 1.2110 | 0.0064 | 0.248 |
| 161 | 17.77 | 0.3162 | 0.6363 | 1.1962 | 0.0490 | 0.232 |
| 162 | 17.77 | 0.1889 | 0.3874 | 0.7343 | 0.0328 | 0.379 |
| 163 | 17.80 | 0.1155 | 0.2733 | 0.5316 | 0.0038 | 0.574 |
| 164 | 17.89 | 0.1947 | 0.3595 | 0.6652 | 0.0022 | 0.440 |
| 165 | 17.95 | 0.1510 | 0.3118 | 0.5902 | 0.0154 | 0.486 |
| 166 | 18.01 | 0.1812 | 0.3500 | 0.6533 | 0.0134 | 0.438 |
| 167 | 18.10 | 0.2141 | 0.4164 | 0.7771 | 0.0064 | 0.376 |
| 168 | 18.19 | 0.2078 | 0.3692 | 0.6767 | 0.0100 | 0.420 |
| 169 | 18.19 | 0.1729 | 0.3123 | 0.5741 | 0.0192 | 0.480 |
| 170 | 18.28 | 0.1494 | 0.2650 | 0.4850 | 0.0150 | 0.568 |
| 171 | 18.33 | 0.1390 | 0.2426 | 0.4425 | 0.0104 | 0.629 |
| 172 | 18.40 | 0.1669 | 0.3308 | 0.6186 | 0.0076 | 0.470 |
| 173 | 18.45 | 0.2067 | 0.3695 | 0.6773 | 0.0069 | 0.423 |
| 174 | 18.50 | 0.1382 | 0.2510 | 0.4614 | 0.0243 | 0.578 |
| 175 | 18.74 | 0.1780 | 0.3026 | 0.5483 | 0.0292 | 0.480 |
| 176 | 18.94 | 0.2508 | 0.4496 | 0.8231 | 0.0305 | 0.332 |
| 177 | 19.23 | 0.1729 | 0.3140 | 0.5758 | 0.0571 | 0.429 |
| 178 | 19.32 | 0.1684 | 0.3138 | 0.5784 | 0.0584 | 0.428 |
| 179 | 19.41 | 0.3154 | 0.6003 | 1.1114 | 0.0007 | 0.265 |
| 180 | 19.51 | 0.1522 | 0.2946 | 0.5467 | 0.0228 | 0.501 |

Over the whole mesh at 300 K, with the branches numbered by frequency and the means weighted by heat capacity:

| Branch | Mean THz | Heat capacity (kJ/(m³ K)) | Mean speed (km/s) | Mean width (THz) | Particle conductivity (mW/(m K)) |
| --- | --- | --- | --- | --- | --- |
| 1 | 0.86 | 18.4 | 0.422 | 0.0217 | 82.2 |
| 2 | 1.06 | 18.3 | 0.820 | 0.0273 | 119.7 |
| 3 | 1.16 | 18.3 | 0.582 | 0.0240 | 32.7 |
| 4 | 1.25 | 18.5 | 0.385 | 0.0368 | 7.6 |
| 5 | 1.29 | 18.5 | 0.279 | 0.0359 | 4.9 |
| 6 | 1.34 | 18.5 | 0.294 | 0.0340 | 3.5 |
| 7 | 1.37 | 18.5 | 0.297 | 0.0314 | 3.7 |
| 8 | 1.41 | 18.5 | 0.323 | 0.0283 | 5.7 |
| 9 | 1.45 | 18.5 | 0.258 | 0.0270 | 3.1 |
| 10 | 1.49 | 18.5 | 0.253 | 0.0304 | 2.5 |
| 11 | 1.53 | 18.5 | 0.230 | 0.0345 | 2.4 |
| 12 | 1.56 | 18.5 | 0.242 | 0.0358 | 3.0 |
| 13 | 1.59 | 18.5 | 0.180 | 0.0324 | 1.3 |
| 14 | 1.63 | 18.5 | 0.201 | 0.0364 | 1.7 |
| 15 | 1.66 | 18.5 | 0.316 | 0.0364 | 3.5 |
| 16 | 1.71 | 18.5 | 0.295 | 0.0390 | 3.0 |
| 17 | 1.75 | 18.5 | 0.270 | 0.0361 | 2.5 |
| 18 | 1.80 | 18.4 | 0.285 | 0.0336 | 3.7 |
| 19 | 1.84 | 18.4 | 0.291 | 0.0376 | 4.7 |
| 20 | 1.91 | 18.4 | 0.225 | 0.0332 | 2.3 |
| 21 | 1.97 | 18.4 | 0.318 | 0.0391 | 3.7 |
| 22 | 2.07 | 18.4 | 0.245 | 0.0391 | 2.1 |
| 23 | 2.20 | 18.4 | 0.607 | 0.0439 | 11.1 |
| 24 | 2.29 | 18.4 | 0.645 | 0.0546 | 9.3 |
| 25 | 2.40 | 18.3 | 0.480 | 0.0627 | 6.2 |
| 26 | 2.50 | 18.3 | 0.430 | 0.0766 | 4.4 |
| 27 | 2.60 | 18.3 | 0.342 | 0.0893 | 2.2 |
| 28 | 2.73 | 18.3 | 0.430 | 0.0995 | 2.4 |
| 29 | 2.81 | 18.3 | 0.374 | 0.1110 | 2.0 |
| 30 | 2.90 | 18.2 | 0.237 | 0.1267 | 0.8 |
| 31 | 2.96 | 18.2 | 0.359 | 0.1285 | 1.2 |
| 32 | 3.04 | 18.2 | 0.328 | 0.1216 | 1.2 |
| 33 | 3.11 | 18.2 | 0.450 | 0.1247 | 2.0 |
| 34 | 3.23 | 18.2 | 0.471 | 0.1256 | 2.2 |
| 35 | 3.34 | 18.1 | 0.438 | 0.1376 | 2.1 |
| 36 | 3.47 | 18.1 | 0.648 | 0.1445 | 3.9 |
| 37 | 3.58 | 18.1 | 0.750 | 0.1761 | 4.3 |
| 38 | 3.69 | 18.0 | 0.935 | 0.1853 | 6.4 |
| 39 | 3.82 | 18.0 | 1.065 | 0.1875 | 6.9 |
| 40 | 3.94 | 18.0 | 1.063 | 0.1617 | 8.6 |
| 41 | 4.04 | 17.9 | 1.082 | 0.1763 | 8.1 |
| 42 | 4.12 | 17.9 | 1.067 | 0.1674 | 8.2 |
| 43 | 4.20 | 17.9 | 1.135 | 0.1710 | 8.6 |
| 44 | 4.27 | 17.9 | 1.248 | 0.1689 | 11.3 |
| 45 | 4.35 | 17.8 | 1.139 | 0.1761 | 8.6 |
| 46 | 4.44 | 17.8 | 1.320 | 0.1842 | 12.4 |
| 47 | 4.51 | 17.8 | 1.249 | 0.1746 | 10.8 |
| 48 | 4.58 | 17.8 | 1.308 | 0.1949 | 11.2 |
| 49 | 4.65 | 17.7 | 1.339 | 0.1915 | 11.8 |
| 50 | 4.71 | 17.7 | 1.325 | 0.1820 | 11.4 |
| 51 | 4.79 | 17.7 | 1.598 | 0.2036 | 14.8 |
| 52 | 4.86 | 17.7 | 1.336 | 0.2030 | 12.2 |
| 53 | 4.95 | 17.6 | 1.293 | 0.2163 | 11.9 |
| 54 | 5.03 | 17.6 | 1.151 | 0.2275 | 7.4 |
| 55 | 5.12 | 17.6 | 1.082 | 0.2409 | 5.2 |
| 56 | 5.21 | 17.5 | 0.862 | 0.2116 | 4.6 |
| 57 | 5.29 | 17.5 | 0.926 | 0.2233 | 5.8 |
| 58 | 5.37 | 17.5 | 1.171 | 0.2442 | 7.3 |
| 59 | 5.45 | 17.4 | 1.322 | 0.2381 | 9.4 |
| 60 | 5.53 | 17.4 | 1.274 | 0.2688 | 8.2 |
| 61 | 5.64 | 17.4 | 1.003 | 0.2786 | 6.7 |
| 62 | 5.71 | 17.3 | 1.401 | 0.2608 | 11.2 |
| 63 | 5.84 | 17.3 | 1.077 | 0.3206 | 5.9 |
| 64 | 5.95 | 17.2 | 0.769 | 0.3577 | 2.1 |
| 65 | 6.05 | 17.2 | 0.902 | 0.3557 | 3.5 |
| 66 | 6.17 | 17.1 | 0.919 | 0.3400 | 4.6 |
| 67 | 6.26 | 17.1 | 1.028 | 0.3315 | 3.9 |
| 68 | 6.33 | 17.1 | 0.786 | 0.3688 | 2.2 |
| 69 | 6.40 | 17.0 | 0.925 | 0.3166 | 3.4 |
| 70 | 6.48 | 17.0 | 0.944 | 0.3160 | 3.4 |
| 71 | 6.55 | 17.0 | 0.597 | 0.3189 | 1.8 |
| 72 | 6.63 | 16.9 | 0.623 | 0.2912 | 2.1 |
| 73 | 6.72 | 16.9 | 0.776 | 0.3018 | 2.8 |
| 74 | 6.79 | 16.8 | 0.678 | 0.3275 | 1.5 |
| 75 | 6.87 | 16.8 | 0.814 | 0.3361 | 2.9 |
| 76 | 6.96 | 16.8 | 0.856 | 0.3179 | 2.7 |
| 77 | 7.03 | 16.7 | 0.668 | 0.3562 | 1.5 |
| 78 | 7.09 | 16.7 | 0.800 | 0.3575 | 2.1 |
| 79 | 7.16 | 16.7 | 0.656 | 0.3409 | 1.5 |
| 80 | 7.24 | 16.6 | 0.690 | 0.3537 | 1.8 |
| 81 | 7.31 | 16.6 | 0.495 | 0.3541 | 0.9 |
| 82 | 7.39 | 16.6 | 0.605 | 0.4121 | 1.1 |
| 83 | 7.46 | 16.5 | 0.706 | 0.4137 | 1.5 |
| 84 | 7.55 | 16.5 | 0.570 | 0.4192 | 0.9 |
| 85 | 7.60 | 16.4 | 0.735 | 0.4499 | 1.3 |
| 86 | 7.74 | 16.4 | 0.385 | 0.4378 | 0.4 |
| 87 | 7.82 | 16.3 | 0.531 | 0.4453 | 0.9 |
| 88 | 7.90 | 16.3 | 0.474 | 0.4123 | 0.7 |
| 89 | 7.97 | 16.3 | 0.378 | 0.3760 | 0.5 |
| 90 | 8.06 | 16.2 | 0.493 | 0.3589 | 0.9 |
| 91 | 8.14 | 16.2 | 0.548 | 0.3680 | 0.9 |
| 92 | 8.21 | 16.1 | 0.528 | 0.3499 | 0.8 |
| 93 | 8.33 | 16.1 | 0.575 | 0.3898 | 1.0 |
| 94 | 8.41 | 16.0 | 0.669 | 0.4120 | 1.2 |
| 95 | 8.50 | 16.0 | 0.503 | 0.4011 | 0.8 |
| 96 | 8.61 | 15.9 | 0.601 | 0.3792 | 1.2 |
| 97 | 8.71 | 15.8 | 0.756 | 0.3474 | 1.7 |
| 98 | 8.79 | 15.8 | 0.559 | 0.3660 | 1.2 |
| 99 | 8.88 | 15.7 | 0.474 | 0.3635 | 0.7 |
| 100 | 8.96 | 15.7 | 0.598 | 0.3859 | 1.0 |
| 101 | 9.05 | 15.6 | 0.474 | 0.3631 | 0.7 |
| 102 | 9.13 | 15.6 | 0.445 | 0.3550 | 0.7 |
| 103 | 9.22 | 15.5 | 0.583 | 0.3804 | 1.1 |
| 104 | 9.33 | 15.5 | 0.759 | 0.3746 | 2.1 |
| 105 | 9.42 | 15.4 | 0.562 | 0.3857 | 1.1 |
| 106 | 9.52 | 15.4 | 0.696 | 0.4115 | 1.8 |
| 107 | 9.61 | 15.3 | 0.412 | 0.3896 | 0.6 |
| 108 | 9.71 | 15.3 | 0.722 | 0.3799 | 1.8 |
| 109 | 9.80 | 15.2 | 0.505 | 0.3898 | 0.9 |
| 110 | 9.88 | 15.1 | 0.438 | 0.3622 | 0.6 |
| 111 | 9.96 | 15.1 | 0.577 | 0.3575 | 1.5 |
| 112 | 10.03 | 15.1 | 0.510 | 0.3505 | 1.0 |
| 113 | 10.10 | 15.0 | 0.429 | 0.3757 | 0.5 |
| 114 | 10.19 | 15.0 | 0.659 | 0.3638 | 1.6 |
| 115 | 10.25 | 14.9 | 0.627 | 0.3666 | 1.6 |
| 116 | 10.34 | 14.9 | 0.719 | 0.3631 | 1.8 |
| 117 | 10.43 | 14.8 | 0.498 | 0.3679 | 0.7 |
| 118 | 10.51 | 14.8 | 0.509 | 0.3639 | 0.7 |
| 119 | 10.57 | 14.7 | 0.487 | 0.3683 | 0.7 |
| 120 | 10.64 | 14.7 | 0.571 | 0.3572 | 1.0 |
| 121 | 10.71 | 14.6 | 0.432 | 0.3541 | 0.6 |
| 122 | 10.77 | 14.6 | 0.503 | 0.3610 | 1.0 |
| 123 | 10.85 | 14.5 | 0.291 | 0.3721 | 0.3 |
| 124 | 10.93 | 14.5 | 0.367 | 0.3924 | 0.5 |
| 125 | 11.01 | 14.4 | 0.290 | 0.3999 | 0.3 |
| 126 | 11.10 | 14.4 | 0.405 | 0.3408 | 0.5 |
| 127 | 11.17 | 14.3 | 0.639 | 0.3390 | 1.1 |
| 128 | 11.25 | 14.3 | 0.366 | 0.3522 | 0.4 |
| 129 | 11.32 | 14.2 | 0.360 | 0.3326 | 0.4 |
| 130 | 11.44 | 14.2 | 0.367 | 0.3120 | 0.5 |
| 131 | 11.56 | 14.1 | 0.590 | 0.2962 | 1.2 |
| 132 | 11.71 | 14.0 | 0.557 | 0.3224 | 0.9 |
| 133 | 11.91 | 13.8 | 0.770 | 0.3067 | 1.8 |
| 134 | 12.04 | 13.8 | 0.704 | 0.2916 | 1.5 |
| 135 | 12.21 | 13.6 | 0.853 | 0.2940 | 2.8 |
| 136 | 12.34 | 13.6 | 0.760 | 0.3085 | 1.6 |
| 137 | 12.49 | 13.5 | 0.666 | 0.2924 | 1.5 |
| 138 | 12.61 | 13.4 | 0.609 | 0.2676 | 1.4 |
| 139 | 12.71 | 13.3 | 0.478 | 0.2810 | 0.7 |
| 140 | 12.82 | 13.2 | 0.489 | 0.2854 | 0.8 |
| 141 | 12.94 | 13.2 | 0.665 | 0.2507 | 1.4 |
| 142 | 13.12 | 13.0 | 0.843 | 0.3086 | 1.9 |
| 143 | 13.31 | 12.9 | 0.949 | 0.3074 | 2.4 |
| 144 | 13.51 | 12.8 | 1.081 | 0.7414 | 1.2 |
| 145 | 14.82 | 11.9 | 0.645 | 0.4606 | 0.7 |
| 146 | 15.25 | 11.6 | 0.689 | 0.4143 | 0.8 |
| 147 | 15.38 | 11.5 | 0.668 | 0.4044 | 0.8 |
| 148 | 15.81 | 11.2 | 0.750 | 0.3284 | 1.1 |
| 149 | 16.47 | 10.7 | 0.382 | 0.5906 | 0.2 |
| 150 | 16.61 | 10.6 | 0.382 | 0.5223 | 0.2 |
| 151 | 16.78 | 10.5 | 0.474 | 0.4588 | 0.3 |
| 152 | 16.88 | 10.5 | 0.461 | 0.4526 | 0.3 |
| 153 | 16.96 | 10.4 | 0.388 | 0.3942 | 0.3 |
| 154 | 17.08 | 10.3 | 0.500 | 0.3492 | 0.6 |
| 155 | 17.20 | 10.2 | 0.353 | 0.3675 | 0.2 |
| 156 | 17.35 | 10.1 | 0.549 | 0.3272 | 0.9 |
| 157 | 17.41 | 10.1 | 0.599 | 0.3194 | 0.8 |
| 158 | 17.52 | 10.0 | 0.484 | 0.3612 | 0.5 |
| 159 | 17.62 | 10.0 | 0.675 | 0.3854 | 1.1 |
| 160 | 17.76 | 9.9 | 0.308 | 0.5597 | 0.1 |
| 161 | 17.82 | 9.8 | 0.215 | 0.5497 | 0.1 |
| 162 | 17.91 | 9.8 | 0.418 | 0.4361 | 0.3 |
| 163 | 17.97 | 9.7 | 0.315 | 0.4055 | 0.2 |
| 164 | 18.04 | 9.7 | 0.424 | 0.3719 | 0.4 |
| 165 | 18.12 | 9.6 | 0.342 | 0.3622 | 0.2 |
| 166 | 18.20 | 9.6 | 0.425 | 0.3632 | 0.5 |
| 167 | 18.24 | 9.6 | 0.419 | 0.3335 | 0.6 |
| 168 | 18.35 | 9.5 | 0.470 | 0.3406 | 0.7 |
| 169 | 18.41 | 9.4 | 0.710 | 0.3180 | 1.2 |
| 170 | 18.49 | 9.4 | 0.769 | 0.2790 | 1.4 |
| 171 | 18.55 | 9.4 | 0.870 | 0.2927 | 1.9 |
| 172 | 18.60 | 9.3 | 0.606 | 0.3165 | 0.7 |
| 173 | 18.64 | 9.3 | 0.613 | 0.3228 | 1.0 |
| 174 | 18.76 | 9.2 | 0.688 | 0.2800 | 1.3 |
| 175 | 18.85 | 9.2 | 0.398 | 0.3185 | 0.3 |
| 176 | 18.95 | 9.1 | 0.455 | 0.3316 | 0.5 |
| 177 | 19.13 | 9.0 | 0.374 | 0.3890 | 0.3 |
| 178 | 19.22 | 8.9 | 0.346 | 0.3843 | 0.2 |
| 179 | 19.33 | 8.8 | 0.253 | 0.3791 | 0.1 |
| 180 | 19.47 | 8.8 | 0.250 | 0.3318 | 0.1 |

The heat capacity comes to 2.74 MJ/(m³ K), and the last column to 0.723 W/(m K). The mean mode moves at 0.64 km/s and has a width of 0.26 THz, against a mean spacing between branches of 19.57/180 = 0.11 THz. Weighted by the particle conductivity, the median speed is 1.57 km/s, the median lifetime 1.4 ps and the median mean free path 2.0 nm.

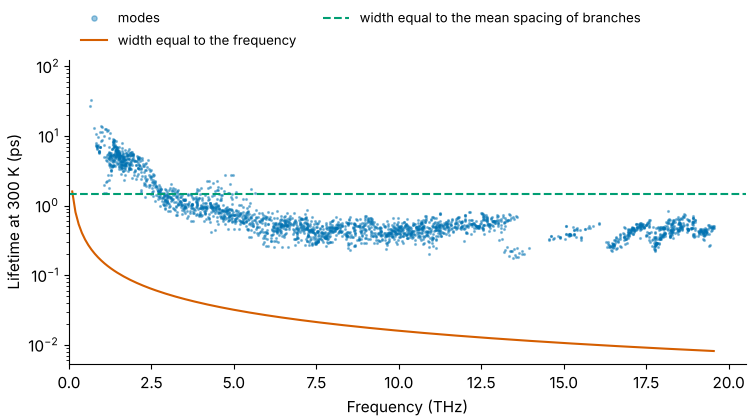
The lifetimes at 300 K of 2,500 modes of F4, picked at random from the mesh's distinct wave vectors. Modes below the dashed line overlap their neighbours, as do some above it where branches crowd. Below the solid line a mode would hardly oscillate, and none of those drawn lies there.

#### The conductivity

Conductivities are in W/(m K). x, y and z are the Cartesian axes in which the conventional cell's unit vectors are a = (1.000, 0.000, 0.000), b = (0.000, −1.000, 0.000), c = (0.000, 0.000, −1.000).

| T (K) | xx | yy | zz | yz | xz | xy | Mean as particles | Mean between branches | Mean in total | Width ÷ frequency, capped at 100%, mean by heat capacity |
| --- | --- | --- | --- | --- | --- | --- | --- | --- | --- | --- |
| 50 | 3.769 | 5.311 | 3.970 | 0.000 | 0.000 | 0.000 | 4.264 | 0.087 | 4.350 | 0.3% |
| 100 | 2.385 | 2.994 | 1.996 | 0.000 | 0.000 | 0.000 | 2.062 | 0.396 | 2.458 | 1.0% |
| 150 | 1.995 | 2.379 | 1.658 | 0.000 | 0.000 | 0.000 | 1.393 | 0.618 | 2.011 | 1.7% |
| 200 | 1.794 | 2.082 | 1.527 | 0.000 | 0.000 | 0.000 | 1.060 | 0.741 | 1.801 | 2.4% |
| 300 | 1.557 | 1.755 | 1.389 | 0.000 | 0.000 | 0.000 | 0.723 | 0.844 | 1.567 | 3.5% |
| 400 | 1.407 | 1.562 | 1.302 | 0.000 | 0.000 | 0.000 | 0.550 | 0.874 | 1.424 | 4.7% |
| 500 | 1.300 | 1.429 | 1.238 | 0.000 | 0.000 | 0.000 | 0.443 | 0.879 | 1.323 | 5.9% |
| 600 | 1.220 | 1.332 | 1.188 | 0.000 | 0.000 | 0.000 | 0.371 | 0.875 | 1.246 | 7.0% |
| 750 | 1.129 | 1.225 | 1.128 | 0.000 | 0.000 | 0.000 | 0.298 | 0.862 | 1.161 | 8.7% |
| 900 | 1.061 | 1.147 | 1.080 | 0.000 | 0.000 | 0.000 | 0.249 | 0.847 | 1.096 | 10.5% |

At 300 K the principal values are 1.39, 1.56 and 1.76, and the terms between branches give 54% of the mean. From 300 to 600 K the mean goes as T to the power −0.33, where particles with a classical heat capacity would give −1. The value at 50 K hangs on few modes, and is the least sure.

With the heat capacity C, the mean conductivity gives the diffusivity κ/C, which sets how fast a change of temperature spreads, and the effusivity √(κC), which sets how much heat a surface takes up.

| T (K) | κ (W/(m K)) | C (MJ/(m³ K)) | Diffusivity (mm²/s) | Effusivity (W √s/(m² K)) |
| --- | --- | --- | --- | --- |
| 100 | 2.46 | 1.34 | 1.83 | 1820 |
| 300 | 1.57 | 2.74 | 0.571 | 2070 |
| 600 | 1.25 | 3.16 | 0.394 | 1990 |

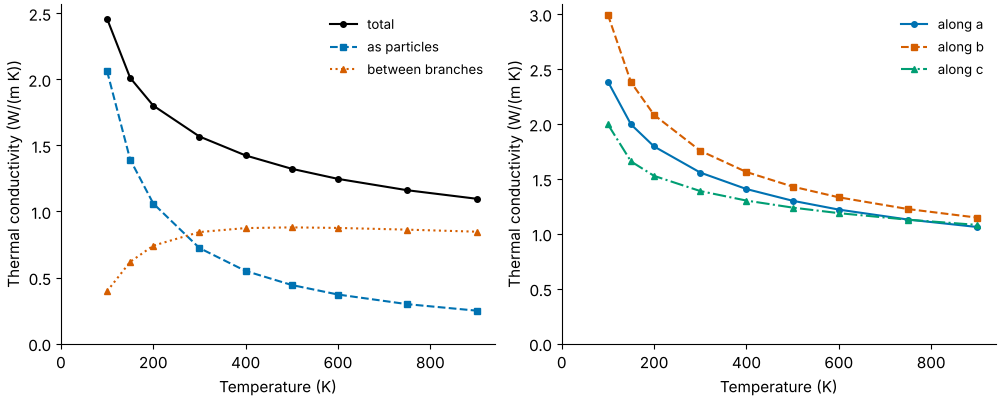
The lattice's thermal conductivity of F4, from the first run (on a mesh, with Lorentzian lines), as the mean over directions with its two parts (left), and in total along the conventional cell's axes (right).

#### Which phonons carry it

| Frequency (THz) | Particle conductivity at 300 K (mW/(m K)) |
| --- | --- |
| 0.00 to 0.98 | 196.5 |
| 0.98 to 1.96 | 98.0 |
| 1.96 to 2.94 | 43.4 |
| 2.94 to 3.92 | 32.8 |
| 3.92 to 4.90 | 138.6 |
| 4.90 to 5.87 | 77.8 |
| 5.87 to 6.85 | 34.4 |
| 6.85 to 7.83 | 18.4 |
| 7.83 to 8.81 | 10.9 |
| 8.81 to 9.79 | 12.6 |
| 9.79 to 10.77 | 13.1 |
| 10.77 to 11.75 | 6.5 |
| 11.75 to 12.73 | 11.4 |
| 12.73 to 13.71 | 7.6 |
| 13.71 to 14.69 | 0.2 |
| 14.69 to 15.66 | 2.5 |
| 15.66 to 16.64 | 1.0 |
| 16.64 to 17.62 | 4.8 |
| 17.62 to 18.60 | 8.5 |
| 18.60 to 19.58 | 3.9 |

| Mean free path up to (nm) | Share of the particle conductivity |
| --- | --- |
| 0.12 | 0.2% |
| 0.24 | 2.1% |
| 0.48 | 9.4% |
| 0.96 | 23.7% |
| 1.9 | 48.8% |
| 3.9 | 63.3% |
| 7.7 | 68.5% |
| 15 | 73.8% |
| 31 | 76.9% |
| 62 | 87.8% |
| 124 | 94.4% |

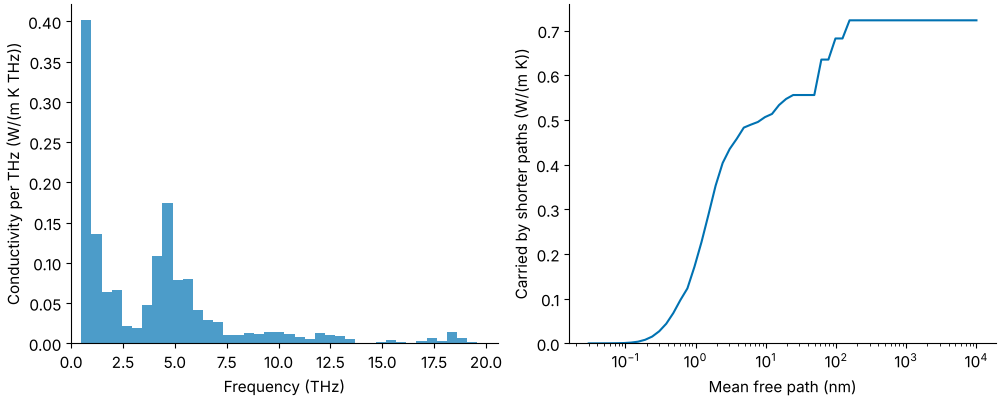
Which phonons of F4 carry the particle part of the conductivity at 300 K, by frequency (left) and accumulated over mean free path (right). Half of it comes from under 3.7 THz, and half from paths shorter than 2.0 nm.

Walls a distance L apart add a rate of about v/L to each mode. This is the mean conductivity with them, taking the terms between branches as unchanged, beside that of an isotopically pure crystal.

| T (K) | Large crystal | L = 10 nm | L = 30 nm | L = 100 nm | L = 1,000 nm | No isotopes |
| --- | --- | --- | --- | --- | --- | --- |
| 100 | 2.46 | 1.18 | 1.50 | 1.81 | 2.28 | 2.49 |
| 300 | 1.57 | 1.32 | 1.40 | 1.48 | 1.55 | 1.57 |
| 600 | 1.25 | 1.15 | 1.19 | 1.22 | 1.24 | 1.25 |

#### Convergence

At 300 K, as means over directions in W/(m K):

| Run | Wave vectors | Range of the constants (Å) | As particles | Between branches | Total |
| --- | --- | --- | --- | --- | --- |
| Main | 100 | 5.14 | 0.723 | 0.844 | 1.567 |
| Coarser mesh | 32 | 5.14 | 0.573 | 0.849 | 1.422 |
| Coarser mesh and shorter range | 32 | 4.20 | 0.552 | 0.849 | 1.401 |

The runs' differences give an error bar on the mean at 300 K. Where the finer mesh gives more, what a mesh misses is taken to go as its spacing.

| Source | Arithmetic | Change (W/(m K)) |
| --- | --- | --- |
| Mesh, carried on to an endless one | (1.567 − 1.422)/(∛(100/32) − 1) | 0.314 |
| Range of the constants | 1.401 − 1.422 | −0.021 |

The root of the sum of their squares is 0.315 W/(m K).

A finite mesh misses the longest sound waves, and relaxation times treat collisions that keep the crystal momentum as if they resisted the flow. Both tend to make the value too low, and leaving out four-phonon scattering and defects makes it too high.

### The polymorph's values

At 300 K the mean is 1.6 ± 0.3 W/(m K). That bar is the mean's alone, and covers the mesh and the range of the third-order constants, but those constants weren't tested against DFT for F4. It doesn't cover the harmonic supercell's size, four-phonon scattering, the shift of frequencies with temperature or defects, which may matter more.

At 300 K F4 conducts 1.56, 1.76 and 1.39 W/(m K) along its conventional axes a, b and c. Half of its particle part comes from mean free paths under 2.0 nm, and grains of 30 nm would bring the mean down to 1.40 W/(m K).

This is the lattice's part alone. If it is a metal, as in the DFT that relaxed it, the electrons carry heat too and scatter the phonons, and both are left out. The potential has no spins, so magnetic order, its heat capacity and its coupling to the lattice are left out. In F4 40% of the rms force at 600 K isn't harmonic, so its values at that temperature and above are rough. For Mn in F4 54% of the rms force isn't harmonic at 300 K, so that element's motion is rough from there. No separate long-range electric term is added to the phonons, so the splitting of longitudinal from transverse optical modes is missing at Γ and rough near it. The values are for a perfect crystal, and assume that the phase survives at each temperature.

## Local structure and the atoms' vibrations of polymorph F4

The phonons here are calculated in the learned interatomic potential that was used for the structure search.

Total scattering and X-ray absorption fine structure see distances between atoms, blurred by vibration. Neighbours tend to move together, so the blur is less than their separate motions would give. For two atoms joined by the unit vector d, the mean square relative displacement is σ² = d·U₁·d + d·U₂·d − 2⟨(d·u₁)(d·u₂)⟩, where U is an atom's own mean square displacement and the last term is summed over all the phonons with their phases.

Polymorph F4's values are those of ordering S629 (Imm2, 60 atoms) alone. It stands for 100% of the weight at 300 K, which is its own and that of any other orderings that weren't calculated and are assigned to it. It is periodic, so disorder among the sites isn't included.

### Polymorph F4

The phonons are the learned potential's, from a supercell of 3000 atoms and a mesh of 8×8×4 wave vectors. Distances are those of its static structure, with no thermal expansion.

#### Near contacts

Each row is a set of contacts that symmetry makes equal, in the first shell of its two elements. Two elements are listed if their shortest distance is within 1.25 times the larger of their nearest-neighbour distances. A shell ends at the widest gap in their distances that begins within 1.35 times the shortest. σ² is in Å². The last column is the share of the two atoms' separate motion at 300 K that their moving together removes.

| Pair | Length (Å) | In the primitive cell | σ² at 20 K | σ² at 100 K | σ² at 200 K | σ² at 300 K | σ² at 450 K | σ² at 600 K | Correlation |
| --- | --- | --- | --- | --- | --- | --- | --- | --- | --- |
| Mn–O | 2.215 | 2 | 0.0057 | 0.0065 | 0.0092 | 0.0126 | 0.0180 | 0.0236 | 34% |
| Mn–O | 2.223 | 2 | 0.0058 | 0.0067 | 0.0096 | 0.0131 | 0.0188 | 0.0247 | 30% |
| Sr–O | 2.579 | 2 | 0.0047 | 0.0053 | 0.0073 | 0.0098 | 0.0139 | 0.0182 | 37% |
| Sr–O | 2.601 | 2 | 0.0047 | 0.0054 | 0.0075 | 0.0101 | 0.0144 | 0.0188 | 33% |
| Sr–O | 2.618 | 4 | 0.0048 | 0.0054 | 0.0076 | 0.0103 | 0.0147 | 0.0192 | 32% |
| Sr–O | 2.728 | 2 | 0.0059 | 0.0073 | 0.0111 | 0.0155 | 0.0225 | 0.0296 | 16% |
| Sr–O | 2.750 | 2 | 0.0056 | 0.0070 | 0.0106 | 0.0147 | 0.0213 | 0.0281 | 14% |
| Sr–O | 2.797 | 2 | 0.0055 | 0.0068 | 0.0102 | 0.0142 | 0.0205 | 0.0270 | 12% |
| Sr–O | 2.883 | 2 | 0.0058 | 0.0073 | 0.0112 | 0.0157 | 0.0228 | 0.0300 | 5% |
| Sr–O | 2.912 | 4 | 0.0063 | 0.0083 | 0.0130 | 0.0184 | 0.0268 | 0.0353 | 0% |
| Sr–O | 2.969 | 2 | 0.0067 | 0.0090 | 0.0144 | 0.0205 | 0.0299 | 0.0395 | −3% |
| Sr–O | 2.996 | 2 | 0.0067 | 0.0091 | 0.0145 | 0.0206 | 0.0301 | 0.0398 | −3% |
| Mo–O | 1.962 | 4 | 0.0022 | 0.0023 | 0.0026 | 0.0030 | 0.0038 | 0.0047 | 56% |
| Mo–O | 1.964 | 4 | 0.0022 | 0.0023 | 0.0026 | 0.0030 | 0.0038 | 0.0048 | 56% |
| Mo–O | 1.977 | 4 | 0.0023 | 0.0024 | 0.0027 | 0.0032 | 0.0041 | 0.0051 | 52% |
| Mo–O | 1.978 | 4 | 0.0023 | 0.0024 | 0.0027 | 0.0031 | 0.0040 | 0.0050 | 52% |
| Mo–O | 1.987 | 4 | 0.0023 | 0.0024 | 0.0027 | 0.0032 | 0.0042 | 0.0052 | 54% |
| Mo–O | 1.987 | 4 | 0.0023 | 0.0024 | 0.0027 | 0.0032 | 0.0042 | 0.0052 | 55% |
| Mo–O | 1.987 | 4 | 0.0023 | 0.0024 | 0.0027 | 0.0032 | 0.0040 | 0.0050 | 54% |
| Mo–O | 1.988 | 4 | 0.0023 | 0.0025 | 0.0028 | 0.0034 | 0.0044 | 0.0055 | 50% |
| Mo–O | 1.991 | 4 | 0.0024 | 0.0025 | 0.0029 | 0.0035 | 0.0045 | 0.0057 | 50% |
| Mo–O | 2.003 | 4 | 0.0025 | 0.0028 | 0.0034 | 0.0041 | 0.0055 | 0.0070 | 48% |
| Mo–O | 2.003 | 4 | 0.0024 | 0.0026 | 0.0030 | 0.0036 | 0.0048 | 0.0060 | 50% |
| Mo–O | 2.005 | 4 | 0.0025 | 0.0026 | 0.0030 | 0.0037 | 0.0048 | 0.0060 | 48% |
| Mo–O | 2.006 | 4 | 0.0025 | 0.0027 | 0.0032 | 0.0038 | 0.0051 | 0.0064 | 50% |
| Mo–O | 2.010 | 4 | 0.0025 | 0.0027 | 0.0032 | 0.0039 | 0.0052 | 0.0066 | 46% |
| Mo–O | 2.014 | 4 | 0.0025 | 0.0027 | 0.0032 | 0.0039 | 0.0051 | 0.0065 | 48% |
| Mo–O | 2.015 | 4 | 0.0026 | 0.0028 | 0.0034 | 0.0041 | 0.0055 | 0.0070 | 48% |
| Mo–O | 2.065 | 4 | 0.0028 | 0.0030 | 0.0035 | 0.0043 | 0.0057 | 0.0072 | 52% |
| Mo–O | 2.076 | 4 | 0.0028 | 0.0030 | 0.0035 | 0.0043 | 0.0057 | 0.0073 | 46% |
| Eu–O | 2.542 | 2 | 0.0043 | 0.0049 | 0.0067 | 0.0091 | 0.0128 | 0.0168 | 37% |
| Eu–O | 2.576 | 2 | 0.0045 | 0.0052 | 0.0073 | 0.0100 | 0.0142 | 0.0186 | 32% |
| Eu–O | 2.590 | 2 | 0.0045 | 0.0052 | 0.0074 | 0.0101 | 0.0144 | 0.0188 | 30% |
| Eu–O | 2.630 | 2 | 0.0045 | 0.0054 | 0.0078 | 0.0106 | 0.0152 | 0.0199 | 28% |
| Eu–O | 2.634 | 4 | 0.0047 | 0.0056 | 0.0082 | 0.0113 | 0.0162 | 0.0212 | 25% |
| Eu–O | 2.650 | 2 | 0.0047 | 0.0059 | 0.0087 | 0.0120 | 0.0173 | 0.0227 | 31% |
| Eu–O | 2.931 | 4 | 0.0061 | 0.0089 | 0.0145 | 0.0207 | 0.0303 | 0.0401 | −4% |
| Eu–O | 3.073 | 2 | 0.0061 | 0.0088 | 0.0143 | 0.0204 | 0.0298 | 0.0394 | −3% |
| Eu–O | 3.123 | 2 | 0.0050 | 0.0066 | 0.0101 | 0.0141 | 0.0205 | 0.0269 | 4% |
| Eu–O | 3.155 | 2 | 0.0055 | 0.0072 | 0.0112 | 0.0157 | 0.0228 | 0.0301 | 2% |
| Pb–O | 2.457 | 2 | 0.0055 | 0.0083 | 0.0135 | 0.0192 | 0.0280 | 0.0370 | 8% |
| Pb–O | 2.500 | 2 | 0.0058 | 0.0089 | 0.0146 | 0.0208 | 0.0305 | 0.0403 | 10% |
| Pb–O | 2.574 | 2 | 0.0060 | 0.0099 | 0.0166 | 0.0239 | 0.0351 | 0.0465 | −1% |
| Pb–O | 2.588 | 2 | 0.0060 | 0.0099 | 0.0167 | 0.0240 | 0.0352 | 0.0466 | −2% |
| Pb–O | 2.619 | 2 | 0.0067 | 0.0112 | 0.0190 | 0.0275 | 0.0404 | 0.0536 | −3% |
| Pb–O | 2.639 | 2 | 0.0070 | 0.0125 | 0.0218 | 0.0316 | 0.0467 | 0.0619 | −8% |
| Pb–O | 2.645 | 2 | 0.0063 | 0.0102 | 0.0172 | 0.0247 | 0.0364 | 0.0481 | −3% |
| Pb–O | 2.657 | 4 | 0.0059 | 0.0092 | 0.0153 | 0.0219 | 0.0321 | 0.0424 | 2% |
| Pb–O | 2.663 | 4 | 0.0060 | 0.0095 | 0.0159 | 0.0228 | 0.0334 | 0.0443 | 0% |
| Pb–O | 2.676 | 4 | 0.0060 | 0.0096 | 0.0160 | 0.0229 | 0.0337 | 0.0445 | 0% |
| Pb–O | 2.682 | 2 | 0.0065 | 0.0110 | 0.0187 | 0.0270 | 0.0398 | 0.0527 | −7% |
| Pb–O | 2.691 | 4 | 0.0060 | 0.0097 | 0.0163 | 0.0234 | 0.0344 | 0.0456 | 0% |
| Pb–O | 2.692 | 2 | 0.0058 | 0.0094 | 0.0157 | 0.0225 | 0.0330 | 0.0436 | 3% |
| Pb–O | 2.728 | 2 | 0.0057 | 0.0088 | 0.0144 | 0.0206 | 0.0301 | 0.0398 | 2% |
| Pb–O | 2.776 | 2 | 0.0059 | 0.0097 | 0.0164 | 0.0236 | 0.0346 | 0.0458 | 0% |
| Pb–O | 2.781 | 2 | 0.0054 | 0.0082 | 0.0133 | 0.0189 | 0.0277 | 0.0366 | 12% |
| Pb–O | 2.805 | 2 | 0.0058 | 0.0092 | 0.0153 | 0.0219 | 0.0322 | 0.0426 | 2% |
| Pb–O | 2.820 | 2 | 0.0058 | 0.0093 | 0.0155 | 0.0222 | 0.0326 | 0.0431 | 3% |
| Pb–O | 2.874 | 2 | 0.0063 | 0.0103 | 0.0173 | 0.0250 | 0.0367 | 0.0486 | −3% |
| Pb–O | 2.893 | 2 | 0.0085 | 0.0190 | 0.0347 | 0.0510 | 0.0758 | 0.1008 | −19% |
| Pb–O | 2.895 | 2 | 0.0053 | 0.0083 | 0.0135 | 0.0193 | 0.0282 | 0.0373 | 6% |
| Pb–O | 2.908 | 2 | 0.0054 | 0.0088 | 0.0147 | 0.0210 | 0.0308 | 0.0407 | 6% |
| Pb–O | 2.910 | 2 | 0.0060 | 0.0104 | 0.0176 | 0.0254 | 0.0375 | 0.0496 | −2% |
| Pb–O | 2.917 | 2 | 0.0055 | 0.0086 | 0.0142 | 0.0203 | 0.0297 | 0.0393 | 5% |
| Pb–O | 2.925 | 2 | 0.0053 | 0.0085 | 0.0141 | 0.0201 | 0.0295 | 0.0390 | 5% |
| Pb–O | 2.941 | 2 | 0.0059 | 0.0097 | 0.0163 | 0.0234 | 0.0343 | 0.0454 | 0% |
| Pb–O | 2.942 | 4 | 0.0060 | 0.0093 | 0.0155 | 0.0222 | 0.0325 | 0.0430 | 1% |
| Pb–O | 2.948 | 2 | 0.0085 | 0.0191 | 0.0348 | 0.0511 | 0.0760 | 0.1009 | −18% |
| Pb–O | 2.953 | 4 | 0.0060 | 0.0094 | 0.0157 | 0.0224 | 0.0329 | 0.0436 | 1% |
| Pb–O | 2.974 | 4 | 0.0059 | 0.0110 | 0.0190 | 0.0275 | 0.0406 | 0.0538 | 8% |
| Pb–O | 3.061 | 2 | 0.0060 | 0.0093 | 0.0155 | 0.0222 | 0.0326 | 0.0431 | 4% |
| Pb–O | 3.084 | 2 | 0.0061 | 0.0105 | 0.0178 | 0.0257 | 0.0379 | 0.0502 | 2% |
| Pb–O | 3.147 | 2 | 0.0055 | 0.0090 | 0.0150 | 0.0214 | 0.0314 | 0.0415 | 5% |

Where a shell is narrow, a measurement sees its thermal σ² and the static variance of its lengths added together. By kind, and split at any gap of over 0.2 Å, these are:

| Pair | Contacts in the primitive cell | Mean length (Å) | Static variance (Å²) | Thermal σ² at 20 K (Å²) | At 300 K | Range of lengths (Å) | Range of σ² at 300 K |
| --- | --- | --- | --- | --- | --- | --- | --- |
| Mn–O | 4 | 2.219 | 0.0000 | 0.0058 | 0.0129 | 2.215 to 2.223 | 0.0126 to 0.0131 |
| Sr–O | 24 | 2.780 | 0.0214 | 0.0057 | 0.0149 | 2.579 to 2.996 | 0.0098 to 0.0206 |
| Mo–O | 72 | 2.001 | 0.0008 | 0.0024 | 0.0036 | 1.962 to 2.076 | 0.0030 to 0.0043 |
| Eu–O from 2.54 Å | 14 | 2.608 | 0.0013 | 0.0045 | 0.0106 | 2.542 to 2.650 | 0.0091 to 0.0120 |
| Eu–O from 2.93 Å | 10 | 3.043 | 0.0090 | 0.0057 | 0.0183 | 2.931 to 3.155 | 0.0141 to 0.0207 |
| Pb–O | 80 | 2.798 | 0.0272 | 0.0061 | 0.0245 | 2.457 to 3.147 | 0.0189 to 0.0511 |

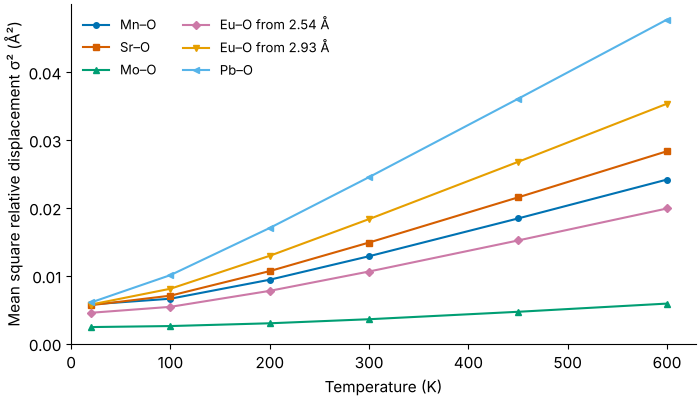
The mean σ² of each kind of near contact in F4. A stiff bond has a small value that rises slowly.

#### Pair distribution

Every pair within 13.5 Å adds a Gaussian of variance σ² at its distance. With ρᵢⱼ(r) the pairs of two elements per Å and per atom, each counted from both of its atoms, ρ the atoms per Å³ and w an element's weight, G(r) = Σ wᵢ·wⱼ·ρᵢⱼ(r)/(⟨w⟩²·r) − 4πr·ρ. Here ρ = 1/12.388. For X-rays w is taken as the atomic number, and for neutrons it is the natural element's scattering length in pymatgen's table. That length is negative for Mn, whose pairs with the other elements give negative peaks. At 300 K, in 1/Å²:

| r (Å) | X-rays | neutrons |
| --- | --- | --- |
| 1.20 | −1.22 | −1.22 |
| 1.30 | −1.32 | −1.32 |
| 1.40 | −1.42 | −1.42 |
| 1.50 | −1.52 | −1.52 |
| 1.60 | −1.62 | −1.62 |
| 1.70 | −1.72 | −1.72 |
| 1.80 | −1.80 | −1.78 |
| 1.90 | −0.78 | 0.40 |
| 2.00 | 1.48 | 5.07 |
| 2.10 | −1.08 | −0.14 |
| 2.20 | −2.06 | −2.15 |
| 2.30 | −2.12 | −2.16 |
| 2.40 | −1.89 | −1.67 |
| 2.50 | −1.30 | −0.62 |
| 2.60 | −0.69 | 0.77 |
| 2.70 | −0.41 | 3.20 |
| 2.80 | −0.35 | 5.66 |
| 2.90 | −0.84 | 3.36 |
| 3.00 | −1.52 | 0.14 |
| 3.10 | −1.88 | −1.39 |
| 3.20 | −0.72 | −1.73 |
| 3.30 | 4.17 | −0.47 |
| 3.40 | 9.21 | 1.06 |
| 3.50 | 6.42 | −0.03 |
| 3.60 | 0.85 | −2.03 |
| 3.70 | −1.58 | −2.95 |
| 3.80 | −0.39 | −2.51 |
| 3.90 | 4.17 | −0.02 |
| 4.00 | 4.77 | 1.12 |
| 4.10 | 0.53 | −0.62 |
| 4.20 | −1.78 | −1.34 |
| 4.30 | −2.35 | −0.54 |
| 4.40 | −2.02 | 1.18 |
| 4.50 | −2.04 | 1.57 |
| 4.60 | −1.98 | 1.49 |
| 4.70 | −1.31 | 2.31 |
| 4.80 | −0.88 | 2.99 |
| 4.90 | −1.37 | 2.33 |
| 5.00 | −2.60 | 0.27 |
| 5.10 | −3.72 | −1.86 |
| 5.20 | −4.10 | −3.02 |
| 5.30 | −3.49 | −3.34 |
| 5.40 | −1.52 | −2.87 |
| 5.50 | 3.12 | −0.57 |
| 5.60 | 7.09 | 1.97 |
| 5.70 | 3.05 | 0.75 |
| 5.80 | −0.87 | −0.21 |
| 5.90 | −1.95 | 0.83 |
| 6.00 | −2.47 | 0.98 |
| 6.10 | −2.93 | 0.31 |
| 6.20 | −2.89 | 0.05 |
| 6.30 | −1.70 | −0.53 |
| 6.40 | 3.20 | −0.25 |
| 6.50 | 11.29 | 1.73 |
| 6.60 | 12.67 | 1.96 |
| 6.70 | 6.13 | −0.36 |
| 6.80 | 2.52 | −1.34 |
| 6.90 | 0.58 | −1.42 |
| 7.00 | −2.16 | −1.07 |
| 7.10 | −2.63 | 0.81 |
| 7.20 | −2.71 | 1.75 |
| 7.30 | −2.92 | 1.65 |
| 7.40 | −3.20 | 1.22 |
| 7.50 | −3.82 | 0.14 |
| 7.60 | −4.61 | −1.50 |
| 7.70 | −4.95 | −2.91 |
| 7.80 | −3.88 | −2.90 |
| 7.90 | −1.91 | −1.48 |
| 8.00 | −2.66 | −1.19 |

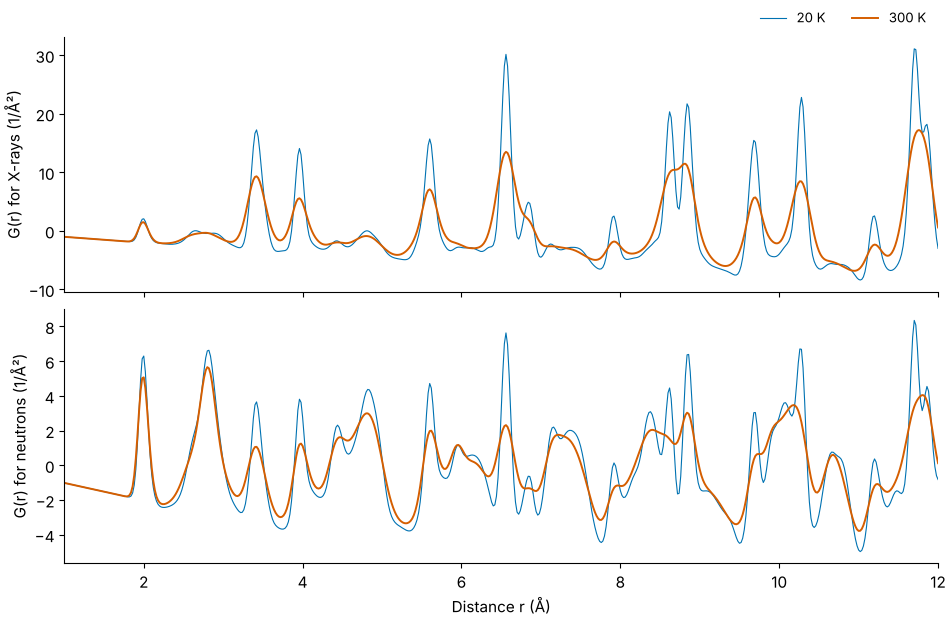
The reduced pair distribution function of F4 at 20 and 300 K, weighted for X-rays and for neutrons. The peaks' widths come from harmonic vibration alone, with no instrument's blur.

#### Kinetic energies and isotopes

An atom's kinetic energy K is half of its share of every mode's energy, and its mean force constant is its mass times its mean square angular frequency. K exceeds the classical 3kT/2 by an amount that, when hot, goes as the force constant over the mass, so among one element's sites the stiffest draws the heavy isotopes most. Modes too soft to count elsewhere are given their classical energy here. For a nominal isotope one unit heavier than the element's mean mass m, whether or not it has one, ln β = (K/kT − 3/2)/(m + 1), to first order in the mass. For the first site below at 300 K that is (49.670/25.852 − 1.5)/(16.00 + 1) = 24.78×10⁻³. Between two phases at equilibrium the difference of their 1000 ln β is the vibrational part of the fractionation, per thousand. In the heaviest elements the nucleus's size matters more.

| Element | Atoms | Nearest neighbour (Å) | K at 20 K (meV) | K at 300 K | K at 600 K | Force constant (N/m) | 1000 ln β at 300 K | At 600 K |
| --- | --- | --- | --- | --- | --- | --- | --- | --- |
| O | 2 | 2.003 | 34.077 | 49.670 | 83.363 | 151 | 24.78 | 6.61 |
| O | 2 | 2.010 | 34.030 | 49.607 | 83.322 | 150 | 24.64 | 6.56 |
| O | 2 | 1.991 | 35.649 | 50.446 | 83.786 | 162 | 26.55 | 7.09 |
| O | 2 | 2.015 | 34.652 | 49.936 | 83.508 | 155 | 25.39 | 6.77 |
| O | 2 | 1.987 | 38.075 | 51.789 | 84.538 | 182 | 29.61 | 7.94 |
| O | 2 | 1.977 | 37.458 | 51.599 | 84.447 | 180 | 29.18 | 7.84 |
| O | 4 | 1.962 | 38.903 | 52.445 | 84.930 | 193 | 31.10 | 8.39 |
| O | 4 | 1.988 | 35.831 | 50.733 | 83.965 | 167 | 27.20 | 7.29 |
| O | 2 | 2.065 | 31.652 | 48.150 | 82.499 | 128 | 21.33 | 5.62 |
| O | 2 | 2.076 | 31.433 | 47.982 | 82.405 | 125 | 20.94 | 5.52 |
| O | 2 | 1.978 | 37.844 | 51.781 | 84.545 | 182 | 29.59 | 7.95 |
| O | 2 | 2.006 | 35.716 | 50.514 | 83.830 | 163 | 26.70 | 7.14 |
| O | 4 | 2.005 | 34.151 | 49.609 | 83.320 | 150 | 24.65 | 6.56 |
| O | 2 | 1.987 | 37.589 | 51.591 | 84.437 | 179 | 29.16 | 7.83 |
| O | 2 | 1.987 | 38.373 | 51.994 | 84.656 | 185 | 30.07 | 8.08 |
| Mn | 1 | 2.215 | 12.042 | 40.241 | 78.296 | 65 | 1.01 | 0.26 |
| Sr | 1 | 2.618 | 11.465 | 40.047 | 78.196 | 89 | 0.55 | 0.14 |
| Sr | 1 | 2.579 | 11.467 | 40.047 | 78.196 | 89 | 0.55 | 0.14 |
| Mo | 4 | 1.962 | 22.856 | 44.001 | 80.271 | 419 | 2.08 | 0.54 |
| Mo | 4 | 1.964 | 22.242 | 43.754 | 80.140 | 399 | 1.99 | 0.52 |
| Mo | 4 | 1.977 | 22.938 | 44.039 | 80.291 | 422 | 2.10 | 0.55 |
| Eu | 1 | 2.576 | 9.302 | 39.624 | 77.982 | 103 | 0.21 | 0.05 |
| Eu | 1 | 2.542 | 8.446 | 39.500 | 77.920 | 88 | 0.18 | 0.05 |
| Pb | 1 | 2.457 | 5.991 | 39.163 | 77.750 | 64 | 0.07 | 0.02 |
| Pb | 1 | 2.500 | 5.924 | 39.162 | 77.750 | 64 | 0.07 | 0.02 |
| Pb | 1 | 2.639 | 5.639 | 39.128 | 77.733 | 58 | 0.07 | 0.02 |
| Pb | 1 | 2.682 | 5.725 | 39.133 | 77.735 | 59 | 0.07 | 0.02 |
| Pb | 1 | 2.574 | 5.448 | 39.117 | 77.727 | 56 | 0.06 | 0.02 |
| Pb | 1 | 2.619 | 5.869 | 39.151 | 77.744 | 62 | 0.07 | 0.02 |
| Pb | 1 | 2.645 | 5.887 | 39.149 | 77.743 | 62 | 0.07 | 0.02 |

### Limits

As a test, six supercells were drawn from the harmonic phonons' own distribution of displacements, with zero-point motion. This is the rms force that the harmonic constants miss in them, as a share of the whole, at the first of 100, 300 and 600 K where it passes 40%. The test's supercell is smaller than the phonons', and has harmonic constants of its own. A large share need not shift an element's mean frequency much.

| T (K) | All atoms of F4 | O | Mn | Sr | Mo | Eu | Pb |
| --- | --- | --- | --- | --- | --- | --- | --- |
| 300 | 26% | 24% | 54% | 25% | 25% | 29% | 48% |
| 600 | 40% | 38% | 53% | 43% | 32% | 36% | 68% |

The motion is harmonic, so the peaks are symmetric. These values have no error bar of their own. The potential has no spins, so magnetic order, its heat capacity and its coupling to the lattice are left out. In F4 40% of the rms force at 600 K isn't harmonic, so its values at that temperature and above are rough. For Mn in F4 54% of the rms force isn't harmonic at 300 K, so that element's motion is rough from there. No separate long-range electric term is added to the phonons, so the splitting of longitudinal from transverse optical modes is missing at Γ and rough near it. Neutrons are strongly absorbed by natural Eu, and that absorption is left out.

## Adsorption of small molecules on Sr₂Eu₂MnMo₁₂Pb₇O₃₆, polymorph F4

### Set-up

The slabs are cut from polymorph F4, in its state S629, as DFT relaxed it. Its indices are those of the surface energies.

The adsorption energy is E = E_both − E_slab − E_molecule, which is negative where the molecule binds. It bears on how the crystal takes to air, and on its use as a sensor or a catalyst.

The face is (001), on its best cut, which breaks Pb–O and Mo–O bonds. It is the upper side of the (001) slab, whose other side differs and isn't searched. It is in a slab of 60 atoms whose surface cell is 7.94 by 7.96 Å at 90.0°, with one molecule in it. The sites are searched in PET-MAD, an open machine-learned potential trained on r²SCAN, with the D3 dispersion correction added. D3 alone treats Mn as Cu and Mo as Ag. In each try the molecule is turned at random, lowered at a random place until it touches, and relaxed together with 2 of the slab's atoms. Those over 4 Å under the top are held. So are the magnetic atoms and their nearest neighbours, out to 1.15 times each one's shortest distance, where PET-OMat had relaxed them, since PET-MAD has no spin. Any binding to them is therefore unsure, in either direction. Water is also started split, as OH and H. A molecule counts as split if its own bonds have changed. After each try the molecule is taken away and the face relaxed again. If that lies over 0.05 eV under the clean face, the molecule has also set off a change of the face, and E_slab is the changed face's energy. A try doesn't count if it gains over 6 eV, if it only swaps an H with the slab, or if the molecule or a piece of it ends over 4.5 Å from the slab.

### The search

PET-MAD returned −507.9138 eV for the clean slab, and the following for the molecules alone.

| Molecule | Energy (eV) | Bonds (Å) |
| --- | --- | --- |
| H₂O | −15.3019 | O–H 0.96, O–H 0.96 |
| CO₂ | −24.7570 | C–O 1.16, C–O 1.16 |
| CO | −16.0395 | O–C 1.13 |
| NH₃ | −20.7768 | N–H 1.01, N–H 1.01, N–H 1.01 |

#### H₂O

The contacts are the shortest distance from each of the molecule's elements to the slab, and name the molecule's atom first. The height is its mean above the face's outermost atom.

| Started | Ended | Energy (eV) | E_slab (eV) | Adsorption energy (eV) | Its bonds (Å) | Closest contacts (Å) | Height (Å) | Face's largest move (Å) | Counts |
| --- | --- | --- | --- | --- | --- | --- | --- | --- | --- |
| split | split | −525.0475 | −507.9138 | −1.832 | O–H 0.98 | H–Mo 1.73, O–Mo 1.88 | 1.34 | 0.06 | yes |
| split | split | −525.0475 | −507.9138 | −1.832 | O–H 0.98 | H–Mo 1.73, O–Mo 1.88 | 1.34 | 0.07 | yes |
| split | split | −524.9886 | −507.9138 | −1.773 | O–H 0.97 | H–Mo 1.71, O–Mo 1.89 | 1.46 | 0.05 | yes |
| split | split | −524.9627 | −507.9138 | −1.747 | O–H 0.96 | H–Mo 1.71, O–Mo 1.90 | 1.47 | 0.05 | yes |
| split | split | −524.9377 | −507.9138 | −1.722 | O–H 0.96 | H–Mo 1.70, O–Mo 1.91 | 1.56 | 0.05 | yes |
| split | split | −524.8397 | −507.9138 | −1.624 | O–H 0.96 | H–Mo 1.70, O–Mo 1.89 | 1.55 | 0.07 | yes |
| whole | whole | −524.5123 | −507.9138 | −1.297 | O–H 0.96, O–H 0.97 | O–Mo 2.19, H–O 2.37 | 1.71 | 0.01 | yes |
| whole | whole | −524.5086 | −507.9138 | −1.293 | O–H 0.96, O–H 0.97 | O–Mo 2.21, H–Mo 2.68 | 2.05 | 0.02 | yes |
| whole | whole | −524.5084 | −507.9138 | −1.293 | O–H 0.96, O–H 0.97 | O–Mo 2.21, H–Mo 2.68 | 2.05 | 0.01 | yes |
| whole | whole | −524.5054 | −507.9138 | −1.290 | O–H 0.96, O–H 0.97 | O–Mo 2.21, H–Mo 2.62 | 1.96 | 0.01 | yes |
| whole | whole | −524.5047 | −507.9138 | −1.289 | O–H 0.96, O–H 0.96 | O–Mo 2.21, H–Mo 2.70 | 2.05 | 0.02 | yes |
| whole | whole | −524.5043 | −507.9138 | −1.289 | O–H 0.96, O–H 0.97 | O–Mo 2.21, H–O 2.54 | 1.87 | 0.02 | yes |
| split | whole | −524.5041 | −507.9138 | −1.288 | O–H 0.96, O–H 0.97 | O–Mo 2.21, H–Mo 2.68 | 2.05 | 0.02 | yes |
| whole | whole | −524.5036 | −507.9138 | −1.288 | O–H 0.97, O–H 0.97 | O–Mo 2.21, H–Mo 2.70 | 2.05 | 0.02 | yes |
| whole | whole | −524.5019 | −507.9138 | −1.286 | O–H 0.96, O–H 0.97 | O–Mo 2.21, H–O 2.59 | 2.01 | 0.02 | yes |
| whole | whole | −524.5005 | −507.9138 | −1.285 | O–H 0.96, O–H 0.96 | O–Mo 2.21, H–Mo 2.70 | 2.05 | 0.01 | yes |
| whole | whole | −524.4996 | −507.9138 | −1.284 | O–H 0.96, O–H 0.97 | O–Mo 2.21, H–O 2.44 | 1.96 | 0.02 | yes |
| whole | whole | −524.4978 | −507.9138 | −1.282 | O–H 0.96, O–H 0.97 | O–Mo 2.19, H–O 2.40 | 1.80 | 0.01 | yes |
| split | whole | −524.4963 | −507.9138 | −1.281 | O–H 0.96, O–H 0.97 | O–Mo 2.21, H–O 2.48 | 1.97 | 0.01 | yes |
| whole | whole | −524.4932 | −507.9138 | −1.277 | O–H 0.97, O–H 0.97 | O–Mo 2.21, H–Mo 2.60 | 1.93 | 0.01 | yes |
| whole | whole | −524.4889 | −507.9138 | −1.273 | O–H 0.96, O–H 0.97 | O–Mo 2.21, H–Mo 2.60 | 1.88 | 0.01 | yes |
| split | split | −524.4627 | −507.9138 | −1.247 | O–H 0.96 | H–Mn 1.46, O–Mo 1.91 | 0.25 | 0.03 | yes |
| split | split | −524.0308 | −507.9138 | −0.815 | O–H 0.96 | H–O 0.97, O–Mo 1.94 | 1.44 | 0.16 | yes |
| split | split | −523.6461 | −507.9138 | −0.430 | O–H 0.96 | H–O 0.99, O–Mo 1.92 | 1.03 | 0.27 | yes |
| split | split | −523.6290 | −507.9138 | −0.413 | O–H 0.96 | H–O 0.99, O–Mo 1.94 | 1.37 | 0.02 | yes |
| whole | whole | −523.6034 | −507.9138 | −0.388 | O–H 0.96, O–H 0.97 | H–O 1.97, O–O 2.91 | 1.97 | 0.03 | yes |
| split | split | −523.5449 | −507.9138 | −0.329 | O–H 0.96 | H–O 0.99, O–Mo 1.93 | 1.25 | 0.02 | yes |
| split | split | −523.2658 | −507.9138 | −0.050 | O–H 0.96 | H–O 1.01, O–Mo 1.93 | 1.09 | 0.02 | yes |

#### CO₂

| Started | Ended | Energy (eV) | E_slab (eV) | Adsorption energy (eV) | Its bonds (Å) | Closest contacts (Å) | Height (Å) | Face's largest move (Å) | Counts |
| --- | --- | --- | --- | --- | --- | --- | --- | --- | --- |
| whole | whole | −533.9282 | −507.9138 | −1.257 | C–O 1.17, C–O 1.17 | O–Mo 2.35, C–O 2.80 | 1.85 | 0.02 | yes |
| whole | whole | −533.9250 | −507.9138 | −1.254 | C–O 1.17, C–O 1.17 | O–Mo 2.35, C–O 2.80 | 1.84 | 0.02 | yes |
| whole | whole | −533.7100 | −507.9138 | −1.039 | C–O 1.16, C–O 1.16 | C–O 2.50, O–Mo 2.59 | 2.02 | 0.02 | yes |
| whole | whole | −533.6421 | −507.9138 | −0.971 | C–O 1.15, C–O 1.17 | O–Mo 2.37, C–O 2.77 | 2.15 | 0.02 | yes |
| whole | whole | −533.6311 | −507.9138 | −0.960 | C–O 1.15, C–O 1.17 | O–Mo 2.35, C–O 2.95 | 2.15 | 0.02 | yes |
| whole | whole | −533.6215 | −507.9138 | −0.951 | C–O 1.15, C–O 1.17 | O–Mo 2.33, C–Mo 3.14 | 2.58 | 0.02 | yes |
| whole | whole | −533.6197 | −507.9138 | −0.949 | C–O 1.15, C–O 1.17 | O–Mo 2.34, C–O 2.94 | 2.48 | 0.01 | yes |
| whole | whole | −533.6152 | −507.9138 | −0.944 | C–O 1.15, C–O 1.17 | O–Mo 2.33, C–O 3.07 | 2.62 | 0.01 | yes |
| whole | whole | −533.6122 | −507.9138 | −0.941 | C–O 1.15, C–O 1.17 | O–Mo 2.32, C–Mo 3.16 | 2.24 | 0.02 | yes |
| whole | whole | −533.6060 | −507.9138 | −0.935 | C–O 1.15, C–O 1.17 | O–Mo 2.29, C–Mo 3.27 | 2.88 | 0.01 | yes |
| whole | whole | −533.6058 | −507.9138 | −0.935 | C–O 1.15, C–O 1.17 | O–Mo 2.29, C–Mo 3.28 | 2.88 | 0.01 | yes |
| whole | whole | −533.6005 | −507.9138 | −0.930 | C–O 1.15, C–O 1.17 | O–Mo 2.30, C–Mo 3.24 | 2.80 | 0.01 | yes |
| whole | whole | −533.5979 | −507.9138 | −0.927 | C–O 1.15, C–O 1.17 | O–Mo 2.33, C–O 3.05 | 2.69 | 0.02 | yes |
| whole | whole | −533.5965 | −507.9138 | −0.926 | C–O 1.15, C–O 1.17 | O–Mo 2.32, C–Mo 3.10 | 2.66 | 0.01 | yes |

#### CO

| Started | Ended | Energy (eV) | E_slab (eV) | Adsorption energy (eV) | Its bonds (Å) | Closest contacts (Å) | Height (Å) | Face's largest move (Å) | Counts |
| --- | --- | --- | --- | --- | --- | --- | --- | --- | --- |
| whole | whole | −525.9203 | −507.9138 | −1.967 | O–C 1.15 | C–Mo 2.02, O–Mo 3.17 | 2.13 | 0.04 | yes |
| whole | whole | −525.9203 | −507.9138 | −1.967 | O–C 1.15 | C–Mo 2.02, O–Mo 3.17 | 2.13 | 0.04 | yes |
| whole | whole | −525.9202 | −507.9138 | −1.967 | O–C 1.15 | C–Mo 2.02, O–Mo 3.17 | 2.13 | 0.04 | yes |
| whole | whole | −525.9201 | −507.9138 | −1.967 | O–C 1.15 | C–Mo 2.02, O–Mo 3.17 | 2.12 | 0.04 | yes |
| whole | whole | −525.9198 | −507.9138 | −1.966 | O–C 1.15 | C–Mo 2.03, O–Mo 3.18 | 2.14 | 0.04 | yes |
| whole | whole | −525.9167 | −507.9138 | −1.963 | O–C 1.15 | C–Mo 2.03, O–Mo 3.18 | 2.13 | 0.04 | yes |
| whole | whole | −525.9167 | −507.9138 | −1.963 | O–C 1.15 | C–Mo 2.03, O–Mo 3.18 | 2.13 | 0.04 | yes |
| whole | whole | −525.9165 | −507.9138 | −1.963 | O–C 1.15 | C–Mo 2.03, O–Mo 3.18 | 2.13 | 0.04 | yes |
| whole | whole | −525.9165 | −507.9138 | −1.963 | O–C 1.15 | C–Mo 2.03, O–Mo 3.18 | 2.13 | 0.04 | yes |
| whole | whole | −525.9157 | −507.9138 | −1.962 | O–C 1.15 | C–Mo 2.03, O–Mo 3.18 | 2.13 | 0.04 | yes |
| whole | whole | −525.9156 | −507.9138 | −1.962 | O–C 1.15 | C–Mo 2.03, O–Mo 3.18 | 2.13 | 0.04 | yes |
| whole | whole | −525.9155 | −507.9138 | −1.962 | O–C 1.15 | C–Mo 2.03, O–Mo 3.18 | 2.13 | 0.04 | yes |
| whole | whole | −525.8889 | −507.9138 | −1.936 | O–C 1.15 | C–Mo 2.02, O–Mo 3.17 | 2.12 | 0.05 | yes, though still falling |
| whole | whole | −524.2912 | −507.9138 | −0.338 | O–C 1.14 | C–O 3.15, O–O 3.20 | 2.11 | 0.02 | yes, though still falling |

#### NH₃

| Started | Ended | Energy (eV) | E_slab (eV) | Adsorption energy (eV) | Its bonds (Å) | Closest contacts (Å) | Height (Å) | Face's largest move (Å) | Counts |
| --- | --- | --- | --- | --- | --- | --- | --- | --- | --- |
| whole | whole | −530.4964 | −507.9138 | −1.806 | N–H 1.01, N–H 1.02, N–H 1.02 | N–Mo 2.21, H–Mo 2.71 | 2.00 | 0.02 | yes |
| whole | whole | −530.4961 | −507.9138 | −1.806 | N–H 1.01, N–H 1.02, N–H 1.02 | N–Mo 2.21, H–Mo 2.73 | 2.00 | 0.01 | yes |
| whole | whole | −530.4953 | −507.9138 | −1.805 | N–H 1.02, N–H 1.02, N–H 1.02 | N–Mo 2.21, H–Mo 2.73 | 2.02 | 0.01 | yes |
| whole | whole | −530.4891 | −507.9138 | −1.798 | N–H 1.02, N–H 1.02, N–H 1.02 | N–Mo 2.21, H–Mo 2.74 | 2.03 | 0.02 | yes |
| whole | whole | −530.4851 | −507.9138 | −1.794 | N–H 1.01, N–H 1.02, N–H 1.02 | N–Mo 2.21, H–Mo 2.72 | 2.00 | 0.01 | yes |
| whole | whole | −530.4833 | −507.9138 | −1.793 | N–H 1.02, N–H 1.02, N–H 1.02 | N–Mo 2.21, H–Mo 2.73 | 1.99 | 0.01 | yes |
| whole | whole | −530.4828 | −507.9138 | −1.792 | N–H 1.01, N–H 1.01, N–H 1.02 | N–Mo 2.21, H–O 2.68 | 1.99 | 0.02 | yes |
| whole | whole | −530.4824 | −507.9138 | −1.792 | N–H 1.01, N–H 1.02, N–H 1.02 | N–Mo 2.21, H–Mo 2.71 | 2.00 | 0.02 | yes |
| whole | whole | −530.4822 | −507.9138 | −1.792 | N–H 1.02, N–H 1.02, N–H 1.02 | N–Mo 2.21, H–Mo 2.73 | 2.02 | 0.01 | yes |
| whole | whole | −530.4817 | −507.9138 | −1.791 | N–H 1.02, N–H 1.02, N–H 1.02 | N–Mo 2.21, H–Mo 2.72 | 1.98 | 0.01 | yes |
| whole | whole | −530.4815 | −507.9138 | −1.791 | N–H 1.01, N–H 1.02, N–H 1.02 | N–Mo 2.21, H–Mo 2.71 | 1.98 | 0.01 | yes |
| whole | whole | −530.4769 | −507.9138 | −1.786 | N–H 1.02, N–H 1.02, N–H 1.02 | N–Mo 2.21, H–Mo 2.74 | 2.02 | 0.02 | yes |
| whole | whole | −529.1047 | −507.9138 | −0.414 | N–H 1.01, N–H 1.01, N–H 1.01 | H–O 2.34, N–O 2.95 | 2.04 | 0.01 | yes |
| whole | whole | −529.0921 | −507.9138 | −0.402 | N–H 1.01, N–H 1.02, N–H 1.02 | H–O 1.89, N–O 2.79 | 2.31 | 0.02 | yes, though still falling |

For the most strongly bound try, CO, E = −525.9203 − (−507.9138) − (−16.0395) = −1.967 eV.

### Result

| Molecule | PET-MAD (eV) | Closest contacts (Å) |
| --- | --- | --- |
| CO | −1.97 | C–Mo 2.02, O–Mo 3.17 |
| H₂O, split | −1.83 | H–Mo 1.73, O–Mo 1.88 |
| NH₃ | −1.81 | N–Mo 2.21, H–Mo 2.71 |
| H₂O | −1.30 | O–Mo 2.19, H–O 2.37 |
| CO₂ | −1.26 | O–Mo 2.35, C–O 2.80 |

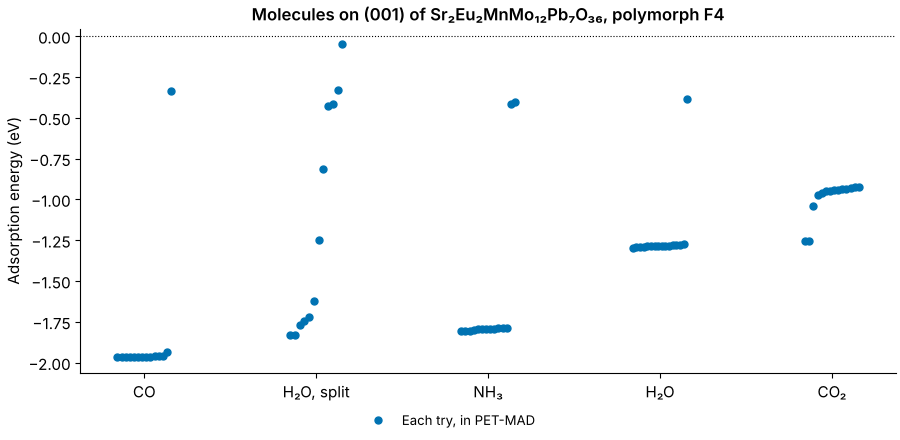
The adsorption energy at the end of each try that counts. Below zero the molecule is bound.

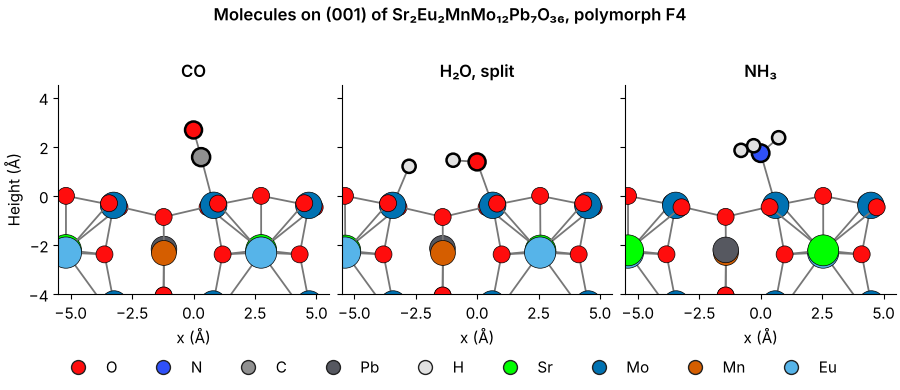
The geometries of the most strongly bound molecules in PET-MAD, seen along y, with a slice of the slab 7.2 Å deep. The molecule's atoms have heavy outlines and are drawn in front, and heights are from the face's outermost atom, which can lie outside the slice.

### Limits

These are static energies at 0 K for one molecule in each cell, with no zero-point energy or entropy. No barrier to splitting was calculated, and a search from random starts can miss the lowest site. Molecules with a spin, such as O₂, were left out, as PET-MAD has none. CO₂ was only started straight, and its lowest try stayed nearly so. Bent and bonded to the face, it might bind far more strongly. Spin–orbit coupling is left out, though it is strong in Pb. No try has a value in DFT, so these have no error bar.
